# Simulated properties of Al5Bi2Cl21, polymorph F1 (part 2 of 7)

The nominal charges in Al5Bi2Cl21 are Al +3, Bi +3 and Cl -1. A structure search gave the polymorphs and their orderings their names. “The learned potential” is the interatomic potential of that search. PET-MAD and PET-OMat are open learned potentials, and are named wherever they're used. Our DFT code, like VASP, is a plane-wave DFT code. These logs supplement a report on the compound, whose other calculations supply the inputs that aren't derived here.

F1-1, one ordering of polymorph F1, as relaxed in r²SCAN+rVV10 with no U, in fractional coordinates:
P1; a 10.136, b 10.767, c 13.074, α 87.6, β 89.6, γ 76.0
Al 0.271 0.934 0.327
Al 0.163 0.342 0.819
Al 0.749 0.064 0.683
Al 0.123 0.524 0.596
Al 0.384 0.376 0.007
Al 0.305 0.751 0.549
Al 0.713 0.244 0.456
Al 0.575 0.598 0.980
Al 0.976 0.118 0.862
Al 0.896 0.473 0.419
Bi 0.549 0.813 0.743
Bi 0.477 0.171 0.251
Bi 0.809 0.668 0.176
Bi 0.017 0.935 0.118
Cl 0.920 0.429 0.245
Cl 0.951 0.177 0.031
Cl 0.223 0.156 0.293
Cl 0.740 0.194 0.286
Cl 0.613 0.378 0.010
Cl 0.153 0.390 0.991
Cl 0.189 0.308 0.645
Cl 0.254 0.968 0.502
Cl 0.520 0.066 0.687
Cl 0.980 0.063 0.692
Cl 0.941 0.255 0.460
Cl 0.481 0.252 0.442
Cl 0.441 0.158 0.042
Cl 0.519 0.819 0.952
Cl 0.749 0.930 0.125
Cl 0.287 0.898 0.153
Cl 0.205 0.122 0.855
Cl 0.746 0.118 0.853
Cl 0.769 0.028 0.508
Cl 0.829 0.692 0.381
Cl 0.077 0.743 0.554
Cl 0.538 0.739 0.552
Cl 0.503 0.925 0.326
Cl 0.039 0.948 0.325
Cl 0.041 0.902 0.914
Cl 0.103 0.559 0.770
Cl 0.347 0.597 0.973
Cl 0.807 0.588 0.984
Cl 0.807 0.845 0.722
Cl 0.286 0.807 0.719
Cl 0.319 0.717 0.373
Cl 0.358 0.412 0.182
Cl 0.669 0.464 0.419
Cl 0.125 0.471 0.425
Cl 0.070 0.679 0.143
Cl 0.558 0.628 0.156
Cl 0.603 0.564 0.805
Cl 0.688 0.281 0.630
Cl 0.936 0.335 0.817
Cl 0.392 0.338 0.833
Cl 0.350 0.533 0.589
Cl 0.893 0.525 0.591
Al has 6 Cl at 2.30–2.35 Å; Bi has 6 Cl at 2.67–2.79 Å.
By those neighbours, the Al polyhedra share edges with one another and form isolated groups; the Bi polyhedra share edges with one another and form isolated groups. All the bonds between cations and anions together form sheets.

F1-3, an ordering of polymorph F1, as relaxed in r²SCAN+rVV10 with no U, in fractional coordinates:
P1; a 10.158, b 10.767, c 13.055, α 87.5, β 89.7, γ 76.0
Al 0.279 0.968 0.303
Al 0.144 0.323 0.824
Al 0.557 0.831 0.730
Al 0.469 0.191 0.274
Al 0.844 0.651 0.192
Al 0.737 0.056 0.677
Al 0.106 0.507 0.598
Al 0.694 0.238 0.454
Al 0.961 0.096 0.861
Al 0.880 0.465 0.414
Bi 0.047 0.886 0.104
Bi 0.383 0.381 0.027
Bi 0.308 0.757 0.543
Bi 0.588 0.651 0.984
Cl 0.895 0.433 0.238
Cl 0.938 0.129 0.037
Cl 0.240 0.187 0.270
Cl 0.698 0.188 0.283
Cl 0.643 0.394 0.002
Cl 0.124 0.366 0.997
Cl 0.163 0.290 0.649
Cl 0.244 0.006 0.477
Cl 0.510 0.046 0.678
Cl 0.966 0.054 0.686
Cl 0.921 0.246 0.448
Cl 0.465 0.239 0.445
Cl 0.498 0.142 0.101
Cl 0.539 0.893 0.899
Cl 0.794 0.873 0.155
Cl 0.302 0.927 0.129
Cl 0.187 0.104 0.860
Cl 0.730 0.108 0.849
Cl 0.759 0.021 0.503
Cl 0.827 0.682 0.367
Cl 0.051 0.726 0.562
Cl 0.570 0.767 0.561
Cl 0.506 0.972 0.315
Cl 0.047 0.979 0.291
Cl 0.022 0.878 0.895
Cl 0.085 0.540 0.775
Cl 0.317 0.641 0.986
Cl 0.855 0.618 0.015
Cl 0.782 0.838 0.721
Cl 0.328 0.831 0.736
Cl 0.330 0.747 0.336
Cl 0.404 0.409 0.233
Cl 0.651 0.459 0.419
Cl 0.112 0.456 0.427
Cl 0.073 0.641 0.190
Cl 0.614 0.663 0.190
Cl 0.622 0.615 0.782
Cl 0.674 0.272 0.628
Cl 0.917 0.316 0.825
Cl 0.375 0.315 0.831
Cl 0.335 0.503 0.596
Cl 0.876 0.511 0.586
Al has 6 Cl at 2.30–2.35 Å; Bi has 6 Cl at 2.68–2.78 Å.
By those neighbours, the Al polyhedra share edges with one another and form isolated groups; the Bi polyhedra share edges with one another and form isolated groups. All the bonds between cations and anions together form sheets.

F1-28, an ordering of polymorph F1, as relaxed in r²SCAN+rVV10 with no U, in fractional coordinates:
P1; a 10.196, b 10.866, c 12.943, α 86.5, β 89.3, γ 75.5
Al 0.241 0.943 0.295
Al 0.754 0.061 0.697
Al 0.700 0.244 0.465
Al 0.606 0.618 0.985
Al 0.972 0.078 0.894
Al 0.873 0.472 0.394
Al 0.828 0.662 0.168
Al 0.009 0.890 0.122
Al 0.424 0.397 0.030
Al 0.306 0.779 0.532
Bi 0.183 0.314 0.846
Bi 0.554 0.814 0.733
Bi 0.435 0.198 0.275
Bi 0.126 0.523 0.585
Cl 0.885 0.443 0.218
Cl 0.944 0.105 0.071
Cl 0.180 0.157 0.249
Cl 0.701 0.181 0.294
Cl 0.650 0.401 0.031
Cl 0.195 0.398 0.037
Cl 0.193 0.269 0.643
Cl 0.233 0.991 0.470
Cl 0.524 0.068 0.704
Cl 0.982 0.050 0.716
Cl 0.924 0.255 0.443
Cl 0.472 0.254 0.477
Cl 0.487 0.178 0.073
Cl 0.541 0.835 0.940
Cl 0.783 0.882 0.133
Cl 0.240 0.882 0.128
Cl 0.203 0.063 0.897
Cl 0.742 0.094 0.873
Cl 0.770 0.030 0.521
Cl 0.811 0.689 0.344
Cl 0.078 0.774 0.540
Cl 0.533 0.786 0.526
Cl 0.471 0.943 0.283
Cl 0.013 0.937 0.295
Cl 0.021 0.861 0.944
Cl 0.086 0.564 0.788
Cl 0.379 0.613 0.984
Cl 0.835 0.615 0.996
Cl 0.810 0.839 0.727
Cl 0.286 0.835 0.702
Cl 0.313 0.731 0.359
Cl 0.402 0.444 0.204
Cl 0.650 0.460 0.410
Cl 0.105 0.461 0.387
Cl 0.054 0.672 0.161
Cl 0.599 0.667 0.158
Cl 0.637 0.570 0.813
Cl 0.702 0.278 0.643
Cl 0.925 0.299 0.865
Cl 0.439 0.348 0.857
Cl 0.379 0.564 0.583
Cl 0.862 0.530 0.566
Al has 6 Cl at 2.30–2.36 Å; Bi has 6 Cl at 2.67–2.77 Å.
By those neighbours, the Al polyhedra share edges with one another and form chains; the Bi polyhedra share edges with one another and form isolated groups. All the bonds between cations and anions together form sheets.

A calculation below may use another cell or other axes, or relax the structure again.

## Vibrations at the zone centre, in DFT: polymorph F1 of Al5Bi2Cl21

Polymorph F1 of Al5Bi2Cl21 has several orderings, and each that is calculated stands for those nearest to it. At 300 K, ordering F1-1 (P1) stands for 50%, ordering F1-3 (P1) stands for 39% and ordering F1-28 (P1) stands for 11% of the polymorph.

### Ordering F1-28 (P1)

#### The relaxed cell

Frequencies are curvatures of the energy at its minimum, and a low one moves a lot with a small error in the structure. So the cell and the atoms were relaxed again with the settings that give the forces: r²SCAN+rVV10 in our DFT code, with projector-augmented waves up to 500 eV and a mesh of 3×2×2 k-points through Γ. All the runs here are without spin polarisation or spin–orbit coupling. Our DFT code's steps follow, between which the energy can also shift slightly as the basis follows the cell. The aim was forces under 0.004 eV/Å and stresses under 0.01 GPa.

| Step | Energy above the lowest (meV/atom) | Largest force component (eV/Å) | Pressure (GPa) |
| --- | --- | --- | --- |
| 1 | 0.041 | 0.0352 | 0.085 |
| 2 | 0.027 | 0.0464 | 0.052 |
| 3 | 0.007 | 0.0107 | 0.012 |
| 4 | 0.006 | 0.0085 | -0.002 |
| 5 | 0.005 | 0.0049 | -0.009 |
| 6 | 0.003 | 0.0035 | 0.000 |
| 7 | 0.000 | 0.0035 | 0.000 |

The volume went from 24.743 to 24.781 Å³ per atom. The total energy at rest is -1796.4385 eV per atom, which compares only with runs of the same build and settings. The space group is P1 and the point group 1. The gap on this mesh is 4.13 eV. The primitive cell that it returned, averaged over that symmetry, has these vectors, as rows in Å. They fix the Cartesian axes x, y and z of every tensor below:

```
10.1930  -0.0019  -0.0056
 2.7168  10.5221   0.0049
 0.1442   0.7874  12.9386
```

| Atom | Fractional coordinates in the primitive cell |
| --- | --- |
| Al1 | 0.24107 0.94346 0.29560 |
| Al2 | 0.75408 0.06144 0.69702 |
| Al3 | 0.69987 0.24435 0.46465 |
| Al4 | 0.60599 0.61787 0.98473 |
| Al5 | 0.97219 0.07803 0.89431 |
| Al6 | 0.87347 0.47211 0.39425 |
| Al7 | 0.82790 0.66174 0.16814 |
| Al8 | 0.00921 0.88987 0.12213 |
| Al9 | 0.42315 0.39714 0.02991 |
| Al10 | 0.30671 0.77906 0.53185 |
| Bi1 | 0.18280 0.31402 0.84596 |
| Bi2 | 0.55517 0.81341 0.73261 |
| Bi3 | 0.43487 0.19828 0.27487 |
| Bi4 | 0.12659 0.52278 0.58484 |
| Cl1 | 0.88452 0.44329 0.21808 |
| Cl2 | 0.94424 0.10527 0.07060 |
| Cl3 | 0.17948 0.15772 0.24833 |
| Cl4 | 0.70117 0.18054 0.29469 |
| Cl5 | 0.64943 0.40100 0.03130 |
| Cl6 | 0.19413 0.39809 0.03620 |
| Cl7 | 0.19320 0.26831 0.64275 |
| Cl8 | 0.23305 0.99107 0.46956 |
| Cl9 | 0.52364 0.06738 0.70349 |
| Cl10 | 0.98255 0.05058 0.71624 |
| Cl11 | 0.92404 0.25577 0.44312 |
| Cl12 | 0.47170 0.25477 0.47650 |
| Cl13 | 0.48611 0.17757 0.07385 |
| Cl14 | 0.54011 0.83516 0.93964 |
| Cl15 | 0.78280 0.88200 0.13243 |
| Cl16 | 0.24039 0.88149 0.12799 |
| Cl17 | 0.20342 0.06287 0.89761 |
| Cl18 | 0.74253 0.09376 0.87300 |
| Cl19 | 0.76999 0.03041 0.52082 |
| Cl20 | 0.81072 0.68889 0.34384 |
| Cl21 | 0.07772 0.77357 0.53993 |
| Cl22 | 0.53291 0.78636 0.52613 |
| Cl23 | 0.47071 0.94357 0.28312 |
| Cl24 | 0.01275 0.93728 0.29471 |
| Cl25 | 0.02122 0.86084 0.94391 |
| Cl26 | 0.08549 0.56358 0.78753 |
| Cl27 | 0.37821 0.61318 0.98332 |
| Cl28 | 0.83506 0.61468 0.99596 |
| Cl29 | 0.81061 0.83902 0.72634 |
| Cl30 | 0.28693 0.83533 0.70224 |
| Cl31 | 0.31276 0.73069 0.35900 |
| Cl32 | 0.40058 0.44395 0.20349 |
| Cl33 | 0.64963 0.45989 0.41002 |
| Cl34 | 0.10578 0.46120 0.38681 |
| Cl35 | 0.05398 0.67175 0.16090 |
| Cl36 | 0.59881 0.66718 0.15754 |
| Cl37 | 0.63820 0.56884 0.81274 |
| Cl38 | 0.70188 0.27797 0.64283 |
| Cl39 | 0.92512 0.29933 0.86564 |
| Cl40 | 0.43915 0.34799 0.85760 |
| Cl41 | 0.37972 0.56427 0.58350 |
| Cl42 | 0.86211 0.53033 0.56600 |

#### Displaced cells and force constants

Each atom that symmetry doesn't relate to an earlier one was moved by 0.015 Å, in as many directions as its site's symmetry needs, and in both senses unless symmetry turns one into the other. That takes 336 cells, where there would be 336 without symmetry. Our DFT code returned these energies in eV (at zero smearing) and forces along x, y and z in eV/Å, with the shifts in Å:

```
at rest; energy -100600.553435
Al1 0.00051 0.00101 0.00029
Al2 0.00042 -0.00022 -0.00076
Al3 0.00062 -0.00027 0.00015
Al4 -0.00150 -0.00026 -0.00105
Al5 -0.00041 0.00040 -0.00089
Al6 -0.00018 -0.00031 0.00081
Al7 -0.00100 -0.00018 -0.00004
Al8 -0.00063 0.00001 0.00017
Al9 0.00046 0.00062 0.00001
Al10 0.00157 0.00014 0.00245
Bi1 -0.00037 0.00058 -0.00263
Bi2 -0.00064 -0.00131 0.00088
Bi3 0.00012 0.00128 -0.00012
Bi4 0.00017 -0.00255 0.00348
Cl1 0.00008 -0.00035 -0.00074
Cl2 0.00022 -0.00015 -0.00009
Cl3 0.00088 0.00012 0.00004
Cl4 -0.00111 0.00003 -0.00006
Cl5 0.00008 -0.00037 0.00034
Cl6 0.00016 -0.00005 -0.00023
Cl7 -0.00019 0.00115 -0.00080
Cl8 -0.00035 -0.00071 -0.00019
Cl9 -0.00060 0.00009 -0.00005
Cl10 0.00030 -0.00008 0.00055
Cl11 0.00040 0.00037 -0.00019
Cl12 -0.00094 0.00013 0.00046
Cl13 0.00025 -0.00018 -0.00050
Cl14 0.00038 -0.00065 -0.00044
Cl15 0.00042 -0.00014 -0.00030
Cl16 0.00021 -0.00047 -0.00028
Cl17 -0.00018 0.00030 0.00058
Cl18 -0.00001 -0.00002 0.00081
Cl19 0.00043 0.00018 0.00029
Cl20 -0.00050 0.00022 -0.00011
Cl21 -0.00003 0.00024 -0.00003
Cl22 -0.00047 0.00036 -0.00107
Cl23 0.00020 -0.00011 0.00007
Cl24 -0.00008 0.00019 -0.00026
Cl25 0.00032 0.00004 -0.00016
Cl26 -0.00039 0.00070 -0.00045
Cl27 -0.00013 -0.00006 0.00004
Cl28 0.00087 0.00015 0.00012
Cl29 0.00036 0.00030 -0.00002
Cl30 0.00077 0.00078 -0.00029
Cl31 -0.00059 -0.00017 -0.00024
Cl32 -0.00042 -0.00045 0.00047
Cl33 0.00014 0.00029 0.00016
Cl34 0.00001 -0.00019 -0.00109
Cl35 0.00058 0.00014 -0.00004
Cl36 0.00010 0.00011 -0.00015
Cl37 -0.00035 -0.00001 0.00038
Cl38 -0.00017 -0.00020 0.00036
Cl39 -0.00084 0.00007 0.00041
Cl40 0.00068 -0.00010 -0.00002
Cl41 0.00019 -0.00028 -0.00022
Cl42 0.00021 -0.00018 0.00016

Al1 moved by 0.01500 0.00000 -0.00001; energy -100600.552417
Al1 -0.13627 -0.00284 -0.00767
Al2 0.00090 -0.00043 -0.00088
Al3 0.00409 -0.00120 0.00064
Al4 -0.00085 -0.00014 -0.00265
Al5 -0.00055 0.00071 0.00323
Al6 0.00003 -0.00052 0.00081
Al7 0.00492 0.00207 -0.00017
Al8 0.00436 0.01010 0.03303
Al9 -0.00012 0.00264 -0.00393
Al10 -0.00252 -0.00031 0.00462
Bi1 -0.00213 -0.00032 -0.00307
Bi2 0.00000 -0.00064 0.00306
Bi3 0.00668 0.03745 -0.00391
Bi4 -0.00061 -0.00041 0.00356
Cl1 -0.00038 -0.00083 -0.00063
Cl2 0.00040 0.00108 -0.00543
Cl3 0.01519 -0.00312 0.00217
Cl4 -0.00348 -0.00064 -0.00067
Cl5 -0.00056 -0.00068 0.00091
Cl6 0.00128 -0.00015 0.00025
Cl7 -0.00009 0.00068 -0.00057
Cl8 0.00871 0.00002 0.00079
Cl9 -0.00114 -0.00008 -0.00004
Cl10 0.00014 -0.00005 0.00026
Cl11 -0.00017 0.00101 -0.00068
Cl12 -0.00328 -0.00019 -0.00151
Cl13 0.00011 -0.00250 0.00118
Cl14 0.00034 -0.00077 -0.00121
Cl15 -0.00578 -0.00254 -0.00264
Cl16 0.01480 -0.00097 -0.00122
Cl17 0.00063 0.00081 0.00003
Cl18 -0.00062 -0.00005 -0.00001
Cl19 0.00025 0.00069 0.00051
Cl20 -0.00082 -0.00046 0.00022
Cl21 0.00151 -0.00098 -0.00022
Cl22 0.00021 0.00000 -0.00258
Cl23 0.04528 -0.02019 -0.00271
Cl24 0.04533 -0.00273 -0.01710
Cl25 0.00085 -0.00021 -0.00056
Cl26 -0.00033 0.00069 -0.00048
Cl27 -0.00002 -0.00083 0.00095
Cl28 -0.00058 -0.00016 -0.00004
Cl29 -0.00006 0.00013 0.00001
Cl30 0.00111 0.00066 -0.00043
Cl31 0.00738 -0.00318 0.00044
Cl32 -0.00180 -0.00750 0.00555
Cl33 -0.00081 0.00012 0.00023
Cl34 0.00040 -0.00023 -0.00125
Cl35 -0.00164 -0.00352 -0.00177
Cl36 -0.00145 0.00000 0.00080
Cl37 -0.00049 0.00004 0.00032
Cl38 -0.00061 0.00020 0.00008
Cl39 -0.00020 0.00093 -0.00039
Cl40 0.00133 -0.00032 0.00087
Cl41 0.00081 -0.00027 -0.00045
Cl42 0.00030 -0.00008 0.00033

Al1 moved by -0.01500 0.00000 0.00001; energy -100600.552401
Al1 0.13740 0.00503 0.00881
Al2 -0.00006 -0.00001 -0.00063
Al3 -0.00283 0.00067 -0.00033
Al4 -0.00217 -0.00038 0.00052
Al5 -0.00026 0.00007 -0.00503
Al6 -0.00038 -0.00012 0.00082
Al7 -0.00692 -0.00244 0.00009
Al8 -0.00558 -0.01018 -0.03302
Al9 0.00102 -0.00139 0.00392
Al10 0.00565 0.00067 0.00015
Bi1 0.00138 0.00147 -0.00220
Bi2 -0.00130 -0.00199 -0.00131
Bi3 -0.00645 -0.03462 0.00364
Bi4 0.00098 -0.00469 0.00340
Cl1 0.00053 0.00014 -0.00085
Cl2 0.00003 -0.00137 0.00530
Cl3 -0.01331 0.00276 -0.00192
Cl4 0.00130 0.00070 0.00054
Cl5 0.00072 -0.00006 -0.00022
Cl6 -0.00095 0.00006 -0.00070
Cl7 -0.00029 0.00162 -0.00102
Cl8 -0.00944 -0.00161 -0.00164
Cl9 -0.00005 0.00026 -0.00007
Cl10 0.00046 -0.00012 0.00084
Cl11 0.00096 -0.00027 0.00029
Cl12 0.00139 0.00044 0.00241
Cl13 0.00038 0.00213 -0.00218
Cl14 0.00042 -0.00053 0.00035
Cl15 0.00662 0.00227 0.00204
Cl16 -0.01440 0.00023 0.00120
Cl17 -0.00099 -0.00021 0.00113
Cl18 0.00059 0.00002 0.00163
Cl19 0.00061 -0.00034 0.00007
Cl20 -0.00018 0.00092 -0.00045
Cl21 -0.00160 0.00147 0.00016
Cl22 -0.00113 0.00072 0.00045
Cl23 -0.03942 0.01984 0.00245
Cl24 -0.05109 0.00298 0.01670
Cl25 -0.00022 0.00030 0.00023
Cl26 -0.00045 0.00071 -0.00041
Cl27 -0.00024 0.00070 -0.00087
Cl28 0.00232 0.00047 0.00029
Cl29 0.00079 0.00046 -0.00005
Cl30 0.00044 0.00088 -0.00013
Cl31 -0.00862 0.00331 -0.00104
Cl32 0.00095 0.00655 -0.00456
Cl33 0.00108 0.00046 0.00009
Cl34 -0.00040 -0.00015 -0.00093
Cl35 0.00280 0.00384 0.00172
Cl36 0.00165 0.00022 -0.00109
Cl37 -0.00021 -0.00006 0.00045
Cl38 0.00027 -0.00061 0.00064
Cl39 -0.00149 -0.00079 0.00122
Cl40 0.00003 0.00013 -0.00090
Cl41 -0.00044 -0.00030 0.00003
Cl42 0.00011 -0.00028 -0.00002

Al1 moved by 0.00375 0.01452 0.00001; energy -100600.552284
Al1 -0.03761 -0.15019 -0.00063
Al2 0.00037 -0.00118 -0.00013
Al3 0.00128 0.00128 0.00320
Al4 -0.00134 0.00143 -0.00092
Al5 0.00020 -0.00126 -0.00013
Al6 -0.00070 0.00296 0.00202
Al7 0.00130 0.00191 -0.00113
Al8 0.01199 -0.00116 0.00954
Al9 0.00194 0.00440 -0.00214
Al10 -0.00023 -0.01961 -0.02355
Bi1 -0.00146 -0.00031 -0.00523
Bi2 -0.00007 -0.00227 -0.00044
Bi3 0.03526 0.01668 0.00165
Bi4 0.00506 0.00293 0.00277
Cl1 -0.00024 -0.00262 -0.00057
Cl2 -0.00088 0.00272 -0.00141
Cl3 -0.01410 0.05560 -0.01661
Cl4 -0.00962 -0.00001 -0.00258
Cl5 -0.00030 -0.00149 0.00073
Cl6 -0.00016 -0.00034 0.00162
Cl7 -0.00016 -0.00001 -0.00002
Cl8 0.00183 0.02326 0.01170
Cl9 -0.00050 0.00072 -0.00018
Cl10 0.00011 0.00012 0.00020
Cl11 0.00111 -0.00110 -0.00054
Cl12 -0.00249 -0.00103 -0.00231
Cl13 -0.00075 -0.00197 0.00222
Cl14 0.00036 -0.00078 -0.00016
Cl15 -0.00142 0.00000 -0.00074
Cl16 -0.00067 0.01336 0.01607
Cl17 0.00013 0.00143 0.00013
Cl18 -0.00019 0.00025 0.00078
Cl19 0.00040 0.00096 -0.00063
Cl20 -0.00057 -0.00055 -0.00013
Cl21 -0.00236 0.00036 0.00263
Cl22 0.00155 0.00226 0.00185
Cl23 0.00731 0.00832 -0.00005
Cl24 0.01129 0.00783 -0.00266
Cl25 -0.00078 0.00106 -0.00180
Cl26 -0.00041 0.00030 -0.00009
Cl27 -0.00036 -0.00115 0.00069
Cl28 0.00061 -0.00031 -0.00019
Cl29 0.00022 0.00081 -0.00013
Cl30 0.00021 0.00228 -0.00202
Cl31 0.00025 0.04747 0.00383
Cl32 -0.00085 -0.00440 0.00227
Cl33 0.00037 -0.00147 0.00030
Cl34 -0.00073 -0.00154 -0.00255
Cl35 -0.00231 -0.00103 0.00003
Cl36 0.00057 -0.00016 0.00007
Cl37 -0.00038 -0.00015 0.00046
Cl38 -0.00030 -0.00012 -0.00043
Cl39 -0.00065 0.00038 0.00027
Cl40 0.00077 -0.00045 0.00104
Cl41 -0.00118 -0.00380 0.00456
Cl42 -0.00073 -0.00067 -0.00052

Al1 moved by -0.00375 -0.01452 -0.00001; energy -100600.552259
Al1 0.03837 0.15064 0.00154
Al2 0.00047 0.00075 -0.00139
Al3 -0.00004 -0.00184 -0.00289
Al4 -0.00166 -0.00194 -0.00119
Al5 -0.00102 0.00203 -0.00164
Al6 0.00033 -0.00357 -0.00041
Al7 -0.00330 -0.00223 0.00106
Al8 -0.01320 0.00123 -0.00916
Al9 -0.00102 -0.00315 0.00214
Al10 0.00341 0.02004 0.02862
Bi1 0.00071 0.00146 -0.00003
Bi2 -0.00121 -0.00035 0.00221
Bi3 -0.03474 -0.01406 -0.00189
Bi4 -0.00472 -0.00804 0.00421
Cl1 0.00040 0.00191 -0.00092
Cl2 0.00132 -0.00299 0.00124
Cl3 0.01556 -0.04998 0.01507
Cl4 0.00737 0.00007 0.00245
Cl5 0.00046 0.00075 -0.00004
Cl6 0.00048 0.00024 -0.00207
Cl7 -0.00022 0.00232 -0.00158
Cl8 -0.00257 -0.02481 -0.01208
Cl9 -0.00069 -0.00055 0.00008
Cl10 0.00049 -0.00029 0.00090
Cl11 -0.00030 0.00185 0.00015
Cl12 0.00060 0.00129 0.00322
Cl13 0.00123 0.00161 -0.00320
Cl14 0.00040 -0.00052 -0.00072
Cl15 0.00224 -0.00030 0.00012
Cl16 0.00107 -0.01421 -0.01690
Cl17 -0.00049 -0.00083 0.00103
Cl18 0.00016 -0.00027 0.00084
Cl19 0.00046 -0.00061 0.00122
Cl20 -0.00043 0.00097 -0.00010
Cl21 0.00233 0.00012 -0.00272
Cl22 -0.00252 -0.00155 -0.00402
Cl23 -0.00708 -0.00852 0.00022
Cl24 -0.01141 -0.00735 0.00210
Cl25 0.00140 -0.00097 0.00146
Cl26 -0.00037 0.00110 -0.00081
Cl27 0.00010 0.00102 -0.00061
Cl28 0.00113 0.00062 0.00044
Cl29 0.00050 -0.00022 0.00009
Cl30 0.00133 -0.00074 0.00144
Cl31 -0.00099 -0.05193 -0.00281
Cl32 0.00003 0.00352 -0.00132
Cl33 -0.00010 0.00204 0.00002
Cl34 0.00075 0.00115 0.00036
Cl35 0.00347 0.00129 -0.00011
Cl36 -0.00037 0.00038 -0.00038
Cl37 -0.00032 0.00013 0.00031
Cl38 -0.00003 -0.00028 0.00116
Cl39 -0.00104 -0.00024 0.00056
Cl40 0.00059 0.00025 -0.00107
Cl41 0.00156 0.00325 -0.00501
Cl42 0.00115 0.00031 0.00084

Al1 moved by 0.00017 0.00091 0.01497; energy -100600.552241
Al1 -0.00938 -0.00688 -0.15929
Al2 0.00078 0.00047 0.00112
Al3 -0.00026 -0.00112 -0.00181
Al4 -0.00312 -0.00011 0.00132
Al5 0.00098 -0.00249 0.00645
Al6 0.00018 0.00118 -0.00289
Al7 0.00153 0.00003 -0.00145
Al8 0.03271 -0.00066 -0.00176
Al9 0.00094 0.00192 -0.00005
Al10 0.00441 -0.02899 0.02147
Bi1 -0.00080 -0.00211 0.00363
Bi2 0.00439 -0.00192 0.01056
Bi3 -0.00530 -0.00058 -0.00698
Bi4 -0.00202 -0.00766 0.00534
Cl1 -0.00021 -0.00104 0.00092
Cl2 -0.00210 0.00243 -0.00205
Cl3 0.00601 -0.00965 0.01414
Cl4 0.00110 0.00067 0.00174
Cl5 0.00042 -0.00053 0.00011
Cl6 -0.00024 -0.00075 -0.00154
Cl7 -0.00023 0.00185 -0.00415
Cl8 -0.00072 0.02470 0.04529
Cl9 -0.00145 -0.00006 -0.00040
Cl10 0.00009 -0.00016 -0.00159
Cl11 0.00069 0.00010 0.00045
Cl12 -0.00136 0.00066 0.00252
Cl13 0.00016 0.00051 0.00017
Cl14 0.00054 -0.00071 -0.00412
Cl15 0.00009 0.00019 0.00080
Cl16 -0.01279 0.01696 0.05407
Cl17 0.00037 0.00270 -0.00100
Cl18 -0.00065 -0.00003 -0.00138
Cl19 0.00044 -0.00020 0.00061
Cl20 -0.00076 -0.00018 0.00182
Cl21 0.00354 0.00541 -0.00178
Cl22 -0.00562 0.00218 -0.00550
Cl23 -0.00167 0.00175 0.00996
Cl24 -0.00393 0.00307 0.01667
Cl25 -0.00247 0.00121 -0.00544
Cl26 -0.00041 0.00194 -0.00238
Cl27 0.00077 -0.00147 0.00011
Cl28 0.00029 -0.00009 -0.00060
Cl29 -0.00086 -0.00020 -0.00035
Cl30 -0.00177 0.00235 -0.00623
Cl31 -0.00002 -0.00514 0.01372
Cl32 -0.00056 0.00011 0.00102
Cl33 0.00017 0.00013 0.00065
Cl34 0.00059 0.00026 0.00025
Cl35 -0.00447 -0.00219 0.00102
Cl36 0.00084 0.00052 -0.00021
Cl37 -0.00026 0.00071 -0.00170
Cl38 -0.00013 -0.00018 -0.00004
Cl39 -0.00062 0.00071 -0.00042
Cl40 0.00055 -0.00068 -0.00107
Cl41 0.00071 0.00110 -0.00056
Cl42 0.00085 -0.00008 0.00081

Al1 moved by -0.00017 -0.00091 -0.01497; energy -100600.552231
Al1 0.01081 0.00993 0.15976
Al2 0.00006 -0.00089 -0.00265
Al3 0.00149 0.00057 0.00207
Al4 0.00012 -0.00043 -0.00342
Al5 -0.00182 0.00329 -0.00823
Al6 -0.00054 -0.00180 0.00449
Al7 -0.00355 -0.00037 0.00139
Al8 -0.03427 0.00068 0.00217
Al9 -0.00003 -0.00069 0.00009
Al10 -0.00124 0.02893 -0.01642
Bi1 0.00007 0.00329 -0.00888
Bi2 -0.00565 -0.00071 -0.00879
Bi3 0.00545 0.00301 0.00674
Bi4 0.00237 0.00254 0.00160
Cl1 0.00037 0.00035 -0.00240
Cl2 0.00256 -0.00274 0.00187
Cl3 -0.00420 0.00962 -0.01384
Cl4 -0.00330 -0.00061 -0.00184
Cl5 -0.00026 -0.00020 0.00057
Cl6 0.00056 0.00066 0.00107
Cl7 -0.00015 0.00044 0.00254
Cl8 0.00017 -0.02447 -0.04054
Cl9 0.00025 0.00023 0.00029
Cl10 0.00052 -0.00001 0.00269
Cl11 0.00011 0.00063 -0.00083
Cl12 -0.00052 -0.00040 -0.00158
Cl13 0.00033 -0.00086 -0.00118
Cl14 0.00023 -0.00058 0.00325
Cl15 0.00074 -0.00049 -0.00142
Cl16 0.01281 -0.02003 -0.06000
Cl17 -0.00073 -0.00212 0.00217
Cl18 0.00063 0.00000 0.00300
Cl19 0.00042 0.00055 -0.00001
Cl20 -0.00024 0.00061 -0.00205
Cl21 -0.00357 -0.00486 0.00171
Cl22 0.00464 -0.00143 0.00336
Cl23 0.00159 -0.00193 -0.00976
Cl24 0.00428 -0.00271 -0.01727
Cl25 0.00310 -0.00112 0.00512
Cl26 -0.00037 -0.00054 0.00149
Cl27 -0.00104 0.00136 -0.00004
Cl28 0.00145 0.00040 0.00085
Cl29 0.00158 0.00078 0.00031
Cl30 0.00330 -0.00080 0.00564
Cl31 -0.00115 0.00484 -0.01422
Cl32 -0.00027 -0.00097 -0.00010
Cl33 0.00010 0.00045 -0.00032
Cl34 -0.00057 -0.00064 -0.00242
Cl35 0.00569 0.00249 -0.00111
Cl36 -0.00065 -0.00031 -0.00011
Cl37 -0.00044 -0.00073 0.00247
Cl38 -0.00021 -0.00023 0.00077
Cl39 -0.00107 -0.00058 0.00124
Cl40 0.00080 0.00048 0.00102
Cl41 -0.00034 -0.00165 0.00014
Cl42 -0.00043 -0.00028 -0.00048

Al2 moved by 0.01500 0.00000 -0.00001; energy -100600.552301
Al1 0.00098 0.00084 0.00065
Al2 -0.15174 -0.00205 -0.00683
Al3 -0.00291 0.00018 -0.00061
Al4 -0.00182 0.00116 -0.00469
Al5 -0.00152 0.00754 0.03305
Al6 -0.00036 0.00110 0.00088
Al7 -0.00208 -0.00050 -0.00031
Al8 -0.00069 0.00051 0.00343
Al9 0.00117 0.00102 -0.00128
Al10 0.00564 -0.00015 0.00265
Bi1 0.00806 0.00351 -0.00378
Bi2 0.00527 0.03433 -0.00589
Bi3 0.00046 0.00192 0.00153
Bi4 0.00028 -0.00340 0.00355
Cl1 0.00018 -0.00064 -0.00049
Cl2 0.00103 -0.00038 -0.00005
Cl3 0.00057 0.00006 0.00001
Cl4 -0.00080 -0.00036 0.00027
Cl5 0.00004 -0.00096 0.00118
Cl6 -0.00070 -0.00026 -0.00032
Cl7 -0.00145 0.00145 -0.00064
Cl8 -0.00059 -0.00030 -0.00024
Cl9 0.04265 -0.01993 0.00294
Cl10 0.06451 -0.00494 -0.01180
Cl11 0.00104 -0.00041 -0.00031
Cl12 0.00022 -0.00020 -0.00048
Cl13 0.00027 -0.00038 -0.00099
Cl14 0.00035 -0.00227 0.00102
Cl15 0.00112 0.00018 -0.00068
Cl16 -0.00027 -0.00057 -0.00093
Cl17 -0.00682 -0.00187 -0.00244
Cl18 0.01571 -0.00183 -0.00520
Cl19 0.00960 -0.00015 -0.00002
Cl20 -0.00037 0.00018 -0.00024
Cl21 -0.00058 0.00104 -0.00040
Cl22 -0.00287 -0.00034 -0.00325
Cl23 -0.00020 -0.00017 0.00000
Cl24 -0.00020 0.00017 -0.00055
Cl25 0.00059 0.00092 -0.00487
Cl26 -0.00036 -0.00033 0.00002
Cl27 -0.00075 -0.00031 0.00052
Cl28 0.00177 0.00008 0.00076
Cl29 0.01321 -0.00261 0.00053
Cl30 -0.00257 0.00065 -0.00071
Cl31 -0.00109 0.00003 -0.00057
Cl32 -0.00053 -0.00050 0.00043
Cl33 0.00062 -0.00008 0.00033
Cl34 -0.00008 -0.00023 -0.00104
Cl35 0.00100 0.00070 -0.00060
Cl36 0.00055 -0.00009 0.00051
Cl37 0.00068 -0.00672 0.00577
Cl38 0.00811 0.00015 0.00118
Cl39 -0.00315 -0.00415 -0.00164
Cl40 -0.00120 -0.00004 0.00092
Cl41 -0.00051 -0.00043 -0.00018
Cl42 0.00052 -0.00020 -0.00009

Al2 moved by -0.01500 0.00000 0.00001; energy -100600.552290
Al1 0.00002 0.00119 -0.00008
Al2 0.15222 0.00190 0.00418
Al3 0.00418 -0.00080 0.00104
Al4 -0.00118 -0.00169 0.00260
Al5 0.00062 -0.00669 -0.03450
Al6 -0.00001 -0.00173 0.00074
Al7 0.00008 0.00015 0.00025
Al8 -0.00057 -0.00048 -0.00307
Al9 -0.00025 0.00022 0.00131
Al10 -0.00250 0.00042 0.00225
Bi1 -0.00880 -0.00232 -0.00146
Bi2 -0.00652 -0.03725 0.00771
Bi3 -0.00020 0.00064 -0.00177
Bi4 0.00005 -0.00167 0.00340
Cl1 -0.00002 -0.00005 -0.00099
Cl2 -0.00058 0.00009 -0.00013
Cl3 0.00119 0.00018 0.00007
Cl4 -0.00144 0.00042 -0.00043
Cl5 0.00012 0.00023 -0.00050
Cl6 0.00102 0.00017 -0.00014
Cl7 0.00107 0.00083 -0.00096
Cl8 -0.00012 -0.00112 -0.00012
Cl9 -0.04958 0.02038 -0.00282
Cl10 -0.05771 0.00445 0.01345
Cl11 -0.00023 0.00117 -0.00008
Cl12 -0.00215 0.00046 0.00140
Cl13 0.00022 0.00002 -0.00001
Cl14 0.00041 0.00098 -0.00189
Cl15 -0.00028 -0.00047 0.00007
Cl16 0.00069 -0.00037 0.00037
Cl17 0.00645 0.00246 0.00360
Cl18 -0.01563 0.00167 0.00624
Cl19 -0.00877 0.00064 0.00113
Cl20 -0.00063 0.00025 0.00001
Cl21 0.00053 -0.00054 0.00034
Cl22 0.00192 0.00107 0.00113
Cl23 0.00059 -0.00006 0.00015
Cl24 0.00004 0.00021 0.00003
Cl25 0.00006 -0.00084 0.00451
Cl26 -0.00041 0.00172 -0.00091
Cl27 0.00048 0.00018 -0.00046
Cl28 -0.00003 0.00023 -0.00051
Cl29 -0.01257 0.00368 -0.00064
Cl30 0.00408 0.00090 0.00013
Cl31 -0.00008 -0.00036 0.00010
Cl32 -0.00030 -0.00039 0.00052
Cl33 -0.00035 0.00067 -0.00003
Cl34 0.00009 -0.00015 -0.00114
Cl35 0.00016 -0.00042 0.00052
Cl36 -0.00036 0.00030 -0.00083
Cl37 -0.00139 0.00675 -0.00504
Cl38 -0.00846 -0.00104 -0.00035
Cl39 0.00146 0.00426 0.00243
Cl40 0.00255 -0.00016 -0.00097
Cl41 0.00089 -0.00012 -0.00026
Cl42 -0.00008 -0.00016 0.00041

Al2 moved by 0.00375 0.01452 0.00001; energy -100600.552415
Al1 0.00042 0.00006 0.00110
Al2 -0.03934 -0.13008 -0.00096
Al3 -0.00178 -0.01631 -0.02883
Al4 -0.00062 0.00290 -0.00389
Al5 0.00667 -0.00219 0.00728
Al6 0.00329 0.00290 -0.00014
Al7 -0.00144 -0.00011 -0.00172
Al8 -0.00013 -0.00104 0.00025
Al9 0.00087 0.00250 0.00050
Al10 0.00278 0.00227 0.00535
Bi1 0.00224 0.00246 -0.00431
Bi2 0.03618 0.00914 -0.00092
Bi3 0.00011 -0.00030 -0.00239
Bi4 0.00041 0.00181 0.00556
Cl1 -0.00025 -0.00119 0.00031
Cl2 -0.00041 0.00073 -0.00099
Cl3 0.00098 0.00073 -0.00020
Cl4 -0.00169 0.00126 -0.00137
Cl5 -0.00025 -0.00130 0.00089
Cl6 0.00037 -0.00027 -0.00027
Cl7 -0.00061 0.00090 -0.00061
Cl8 -0.00050 0.00012 -0.00126
Cl9 0.00730 0.00930 0.00034
Cl10 0.01123 0.00629 -0.00108
Cl11 -0.00199 0.00043 0.00248
Cl12 0.00255 0.00210 0.00417
Cl13 -0.00003 -0.00029 0.00022
Cl14 -0.00005 -0.00206 0.00273
Cl15 0.00061 0.00036 -0.00029
Cl16 0.00015 -0.00024 -0.00019
Cl17 -0.00214 -0.00007 0.00026
Cl18 -0.00004 0.01017 0.00788
Cl19 0.00220 0.02156 0.01228
Cl20 -0.00072 -0.00044 0.00015
Cl21 0.00060 -0.00139 -0.00039
Cl22 -0.00272 -0.00034 -0.00289
Cl23 0.00041 0.00070 -0.00017
Cl24 -0.00022 0.00034 -0.00056
Cl25 -0.00054 0.00216 -0.00080
Cl26 0.00000 -0.00178 -0.00059
Cl27 -0.00069 -0.00116 0.00045
Cl28 0.00104 0.00014 0.00127
Cl29 -0.01486 0.03694 -0.00537
Cl30 -0.00783 0.00119 -0.00372
Cl31 -0.00070 -0.00028 -0.00108
Cl32 -0.00048 -0.00062 0.00072
Cl33 -0.00136 -0.00258 0.00392
Cl34 -0.00051 -0.00076 -0.00178
Cl35 0.00061 0.00016 0.00004
Cl36 0.00022 -0.00015 0.00084
Cl37 -0.00057 -0.00316 0.00251
Cl38 0.00459 0.05275 0.00647
Cl39 -0.00302 -0.00039 0.00018
Cl40 0.00063 -0.00035 -0.00050
Cl41 0.00017 -0.00231 0.00011
Cl42 -0.00116 -0.00124 -0.00100

Al2 moved by -0.00375 -0.01452 -0.00001; energy -100600.552415
Al1 0.00058 0.00197 -0.00052
Al2 0.04045 0.13014 0.00013
Al3 0.00298 0.01561 0.02892
Al4 -0.00238 -0.00343 0.00179
Al5 -0.00758 0.00293 -0.00913
Al6 -0.00364 -0.00351 0.00174
Al7 -0.00056 -0.00023 0.00164
Al8 -0.00112 0.00107 0.00009
Al9 0.00004 -0.00127 -0.00048
Al10 0.00036 -0.00198 -0.00046
Bi1 -0.00299 -0.00134 -0.00094
Bi2 -0.03778 -0.01180 0.00270
Bi3 0.00014 0.00285 0.00213
Bi4 -0.00006 -0.00692 0.00140
Cl1 0.00041 0.00050 -0.00179
Cl2 0.00086 -0.00103 0.00083
Cl3 0.00078 -0.00049 0.00027
Cl4 -0.00054 -0.00119 0.00124
Cl5 0.00041 0.00057 -0.00021
Cl6 -0.00004 0.00018 -0.00019
Cl7 0.00023 0.00141 -0.00099
Cl8 -0.00021 -0.00154 0.00089
Cl9 -0.00827 -0.00915 -0.00045
Cl10 -0.01093 -0.00655 0.00219
Cl11 0.00276 0.00032 -0.00283
Cl12 -0.00440 -0.00182 -0.00321
Cl13 0.00052 -0.00007 -0.00120
Cl14 0.00082 0.00075 -0.00361
Cl15 0.00022 -0.00065 -0.00032
Cl16 0.00026 -0.00069 -0.00036
Cl17 0.00180 0.00068 0.00091
Cl18 0.00003 -0.01035 -0.00651
Cl19 -0.00132 -0.02100 -0.01141
Cl20 -0.00027 0.00087 -0.00037
Cl21 -0.00067 0.00189 0.00034
Cl22 0.00178 0.00106 0.00076
Cl23 -0.00002 -0.00092 0.00032
Cl24 0.00006 0.00003 0.00004
Cl25 0.00118 -0.00210 0.00049
Cl26 -0.00078 0.00319 -0.00031
Cl27 0.00043 0.00104 -0.00038
Cl28 0.00070 0.00017 -0.00102
Cl29 0.01568 -0.04119 0.00617
Cl30 0.00942 0.00035 0.00315
Cl31 -0.00047 -0.00007 0.00061
Cl32 -0.00035 -0.00027 0.00023
Cl33 0.00163 0.00315 -0.00360
Cl34 0.00052 0.00038 -0.00040
Cl35 0.00055 0.00012 -0.00011
Cl36 -0.00002 0.00036 -0.00115
Cl37 -0.00014 0.00312 -0.00174
Cl38 -0.00493 -0.04850 -0.00715
Cl39 0.00133 0.00057 0.00065
Cl40 0.00073 0.00016 0.00045
Cl41 0.00022 0.00175 -0.00055
Cl42 0.00157 0.00088 0.00133

Al2 moved by 0.00017 0.00091 0.01497; energy -100600.552212
Al1 0.00037 0.00163 0.00219
Al2 -0.00712 -0.00772 -0.16203
Al3 0.00305 -0.03116 0.01574
Al4 -0.00116 -0.00017 -0.00075
Al5 0.03382 -0.00048 0.00344
Al6 -0.00132 -0.00442 0.00266
Al7 -0.00124 -0.00243 0.00346
Al8 0.00091 -0.00253 0.00815
Al9 -0.00055 0.00130 0.00336
Al10 0.00122 -0.00079 0.00075
Bi1 0.00298 0.00167 -0.00513
Bi2 -0.00429 -0.00238 -0.00568
Bi3 0.00582 0.00155 0.00929
Bi4 0.00019 -0.00081 -0.00110
Cl1 0.00028 0.00031 -0.00252
Cl2 -0.00254 0.00111 -0.00560
Cl3 -0.00036 -0.00044 -0.00043
Cl4 -0.00457 0.00152 -0.00636
Cl5 0.00041 -0.00116 0.00038
Cl6 0.00013 -0.00011 -0.00050
Cl7 -0.00028 -0.00016 0.00164
Cl8 -0.00036 -0.00103 0.00001
Cl9 -0.00128 0.00081 0.00948
Cl10 0.00056 0.00164 0.01639
Cl11 0.00298 0.00550 -0.00226
Cl12 -0.00623 0.00203 -0.00306
Cl13 0.00059 -0.00047 -0.00450
Cl14 0.00040 0.00061 0.00053
Cl15 0.00066 0.00114 -0.00134
Cl16 -0.00046 -0.00076 -0.00243
Cl17 -0.00087 0.00018 0.00155
Cl18 -0.01664 0.01222 0.05722
Cl19 -0.00174 0.02434 0.04785
Cl20 -0.00033 0.00057 -0.00145
Cl21 0.00031 -0.00067 0.00048
Cl22 -0.00103 0.00071 0.00100
Cl23 -0.00055 -0.00028 -0.00020
Cl24 -0.00011 0.00000 -0.00264
Cl25 -0.00220 0.00314 -0.00329
Cl26 -0.00058 -0.00002 0.00170
Cl27 0.00006 -0.00005 -0.00038
Cl28 0.00091 0.00022 -0.00057
Cl29 0.00238 -0.00245 0.01039
Cl30 0.00149 0.00142 0.00138
Cl31 -0.00053 -0.00018 -0.00074
Cl32 -0.00027 0.00013 -0.00156
Cl33 0.00037 0.00165 -0.00002
Cl34 0.00108 0.00068 -0.00045
Cl35 0.00070 0.00081 -0.00108
Cl36 -0.00008 -0.00009 -0.00132
Cl37 -0.00048 0.00003 0.00121
Cl38 -0.00036 -0.00333 0.01556
Cl39 -0.00600 -0.00309 0.00125
Cl40 0.00066 -0.00034 -0.00081
Cl41 0.00015 -0.00010 0.00003
Cl42 0.00103 0.00065 0.00111

Al2 moved by -0.00017 -0.00091 -0.01497; energy -100600.552234
Al1 0.00064 0.00039 -0.00160
Al2 0.00765 0.00683 0.16070
Al3 -0.00182 0.03096 -0.01554
Al4 -0.00184 -0.00034 -0.00140
Al5 -0.03430 0.00127 -0.00522
Al6 0.00095 0.00381 -0.00103
Al7 -0.00077 0.00207 -0.00354
Al8 -0.00216 0.00254 -0.00780
Al9 0.00146 -0.00004 -0.00335
Al10 0.00194 0.00108 0.00419
Bi1 -0.00371 -0.00053 -0.00016
Bi2 0.00312 -0.00014 0.00740
Bi3 -0.00559 0.00101 -0.00954
Bi4 0.00015 -0.00429 0.00808
Cl1 -0.00012 -0.00101 0.00104
Cl2 0.00298 -0.00140 0.00542
Cl3 0.00213 0.00068 0.00050
Cl4 0.00235 -0.00146 0.00624
Cl5 -0.00025 0.00041 0.00031
Cl6 0.00020 0.00002 0.00005
Cl7 -0.00009 0.00247 -0.00324
Cl8 -0.00036 -0.00038 -0.00039
Cl9 0.00062 -0.00070 -0.00959
Cl10 -0.00050 -0.00177 -0.01530
Cl11 -0.00220 -0.00481 0.00189
Cl12 0.00437 -0.00180 0.00398
Cl13 -0.00010 0.00010 0.00351
Cl14 0.00037 -0.00190 -0.00139
Cl15 0.00017 -0.00142 0.00073
Cl16 0.00087 -0.00018 0.00188
Cl17 0.00051 0.00042 -0.00038
Cl18 0.01646 -0.01094 -0.04985
Cl19 0.00276 -0.02537 -0.05298
Cl20 -0.00067 -0.00013 0.00122
Cl21 -0.00038 0.00117 -0.00055
Cl22 0.00009 0.00001 -0.00315
Cl23 0.00095 0.00006 0.00035
Cl24 -0.00006 0.00038 0.00212
Cl25 0.00281 -0.00303 0.00297
Cl26 -0.00019 0.00141 -0.00259
Cl27 -0.00033 -0.00008 0.00045
Cl28 0.00083 0.00009 0.00083
Cl29 -0.00170 0.00346 -0.01055
Cl30 0.00002 0.00012 -0.00200
Cl31 -0.00064 -0.00015 0.00026
Cl32 -0.00057 -0.00103 0.00251
Cl33 -0.00009 -0.00108 0.00032
Cl34 -0.00108 -0.00107 -0.00174
Cl35 0.00047 -0.00052 0.00100
Cl36 0.00028 0.00030 0.00101
Cl37 -0.00022 -0.00008 -0.00041
Cl38 0.00002 0.00273 -0.01479
Cl39 0.00425 0.00320 -0.00041
Cl40 0.00070 0.00014 0.00078
Cl41 0.00022 -0.00046 -0.00047
Cl42 -0.00061 -0.00102 -0.00080

Al3 moved by 0.01500 0.00000 -0.00001; energy -100600.552256
Al1 0.00396 0.00079 -0.00062
Al2 -0.00312 -0.00170 0.00175
Al3 -0.15769 -0.00379 0.00178
Al4 -0.00260 -0.00082 -0.00105
Al5 -0.00022 0.00094 0.00079
Al6 0.00086 0.03325 -0.00886
Al7 -0.00143 0.00351 -0.00138
Al8 -0.00075 0.00062 -0.00075
Al9 0.00065 -0.00194 0.00302
Al10 0.00206 -0.00131 0.00298
Bi1 0.00079 0.00004 -0.00174
Bi2 -0.00146 0.00062 0.00119
Bi3 0.00963 0.01143 0.03230
Bi4 0.00849 -0.00329 0.00642
Cl1 0.00002 -0.00434 0.00240
Cl2 0.00019 -0.00038 -0.00033
Cl3 -0.00333 -0.00037 0.00065
Cl4 0.01120 -0.00041 -0.00101
Cl5 0.00089 0.00032 -0.00003
Cl6 -0.00082 0.00005 -0.00088
Cl7 -0.00141 0.00191 -0.00084
Cl8 -0.00070 -0.00050 0.00014
Cl9 0.00091 -0.00094 -0.00031
Cl10 0.00067 -0.00052 -0.00051
Cl11 0.05788 -0.01462 -0.00074
Cl12 0.05150 -0.00624 -0.02004
Cl13 0.00202 0.00032 -0.00848
Cl14 0.00052 -0.00091 -0.00047
Cl15 0.00071 -0.00059 -0.00010
Cl16 -0.00061 -0.00051 -0.00022
Cl17 -0.00057 0.00034 0.00038
Cl18 0.00048 0.00001 0.00008
Cl19 0.00955 -0.00214 0.00043
Cl20 0.00021 -0.00010 -0.00003
Cl21 -0.00073 0.00019 -0.00005
Cl22 -0.00035 0.00037 -0.00131
Cl23 -0.00204 -0.00269 0.00033
Cl24 -0.00041 0.00005 0.00062
Cl25 0.00028 -0.00004 -0.00050
Cl26 -0.00052 0.00105 -0.00153
Cl27 0.00014 0.00040 -0.00044
Cl28 0.00139 -0.00018 0.00089
Cl29 0.00087 0.00034 -0.00060
Cl30 0.00076 0.00105 -0.00024
Cl31 -0.00099 -0.00036 0.00016
Cl32 -0.00026 0.00098 -0.00141
Cl33 0.01585 -0.00428 0.00116
Cl34 -0.00726 -0.00348 -0.00156
Cl35 0.00033 -0.00039 0.00026
Cl36 0.00096 -0.00011 0.00026
Cl37 -0.00011 -0.00038 0.00031
Cl38 0.00823 0.00151 0.00127
Cl39 -0.00107 -0.00001 0.00043
Cl40 0.00027 0.00029 -0.00102
Cl41 -0.00156 0.00070 -0.00051
Cl42 -0.00222 -0.00377 -0.00243

Al3 moved by -0.01500 0.00000 0.00001; energy -100600.552233
Al1 -0.00296 0.00122 0.00119
Al2 0.00397 0.00135 -0.00339
Al3 0.15978 0.00249 -0.00097
Al4 -0.00040 0.00030 -0.00106
Al5 -0.00062 -0.00015 -0.00256
Al6 -0.00128 -0.03356 0.01038
Al7 -0.00058 -0.00384 0.00131
Al8 -0.00052 -0.00059 0.00108
Al9 0.00027 0.00319 -0.00302
Al10 0.00109 0.00159 0.00193
Bi1 -0.00154 0.00111 -0.00351
Bi2 0.00020 -0.00325 0.00058
Bi3 -0.00939 -0.00895 -0.03278
Bi4 -0.00814 -0.00177 0.00056
Cl1 0.00015 0.00360 -0.00386
Cl2 0.00025 0.00008 0.00016
Cl3 0.00508 0.00062 -0.00058
Cl4 -0.01346 0.00064 0.00132
Cl5 -0.00073 -0.00106 0.00072
Cl6 0.00115 -0.00014 0.00043
Cl7 0.00102 0.00038 -0.00078
Cl8 -0.00001 -0.00090 -0.00051
Cl9 -0.00214 0.00112 0.00020
Cl10 -0.00004 0.00034 0.00162
Cl11 -0.05128 0.01547 -0.00037
Cl12 -0.05985 0.00690 0.02149
Cl13 -0.00155 -0.00068 0.00753
Cl14 0.00024 -0.00039 -0.00040
Cl15 0.00013 0.00030 -0.00050
Cl16 0.00102 -0.00043 -0.00032
Cl17 0.00022 0.00026 0.00078
Cl18 -0.00049 -0.00005 0.00156
Cl19 -0.00875 0.00301 0.00002
Cl20 -0.00119 0.00054 -0.00020
Cl21 0.00067 0.00029 -0.00002
Cl22 -0.00061 0.00036 -0.00083
Cl23 0.00243 0.00248 -0.00019
Cl24 0.00025 0.00033 -0.00113
Cl25 0.00036 0.00012 0.00018
Cl26 -0.00025 0.00035 0.00063
Cl27 -0.00040 -0.00053 0.00051
Cl28 0.00036 0.00048 -0.00063
Cl29 -0.00016 0.00023 0.00059
Cl30 0.00077 0.00050 -0.00036
Cl31 -0.00018 0.00002 -0.00063
Cl32 -0.00058 -0.00188 0.00237
Cl33 -0.01551 0.00432 -0.00068
Cl34 0.00726 0.00309 -0.00062
Cl35 0.00084 0.00067 -0.00034
Cl36 -0.00075 0.00032 -0.00057
Cl37 -0.00060 0.00036 0.00046
Cl38 -0.00861 -0.00205 -0.00096
Cl39 -0.00061 0.00015 0.00040
Cl40 0.00109 -0.00049 0.00099
Cl41 0.00194 -0.00128 0.00007
Cl42 0.00264 0.00337 0.00273

Al3 moved by 0.00375 0.01452 0.00001; energy -100600.552291
Al1 0.00047 0.00277 -0.00086
Al2 0.00000 -0.01661 -0.02916
Al3 -0.04253 -0.14653 0.01303
Al4 -0.00218 -0.00061 -0.00327
Al5 0.00014 -0.00051 -0.00237
Al6 0.03260 0.00882 -0.00450
Al7 0.00046 0.00373 -0.00433
Al8 -0.00009 0.00190 0.00061
Al9 0.00084 -0.00122 0.00031
Al10 0.00061 0.00296 0.00358
Bi1 -0.00022 -0.00123 -0.00197
Bi2 0.00444 0.00322 0.00039
Bi3 0.01396 -0.00025 0.00811
Bi4 0.00537 -0.00106 0.00503
Cl1 -0.00267 -0.00193 0.00369
Cl2 0.00011 -0.00031 -0.00056
Cl3 -0.00255 -0.00064 -0.00004
Cl4 -0.00417 0.01326 0.01015
Cl5 0.00044 0.00032 0.00037
Cl6 -0.00007 0.00021 -0.00018
Cl7 -0.00062 0.00164 -0.00119
Cl8 -0.00032 -0.00099 -0.00025
Cl9 -0.00320 0.00016 0.00244
Cl10 0.00131 0.00145 0.00416
Cl11 0.01029 0.01145 -0.00219
Cl12 0.01025 0.00915 -0.00244
Cl13 -0.00013 0.00074 -0.00261
Cl14 0.00041 -0.00146 0.00042
Cl15 0.00000 -0.00139 0.00032
Cl16 0.00038 -0.00087 -0.00055
Cl17 0.00039 0.00097 0.00077
Cl18 -0.00030 0.00138 -0.00014
Cl19 -0.00020 0.05368 0.00396
Cl20 -0.00309 -0.00361 0.00263
Cl21 0.00058 -0.00152 0.00010
Cl22 -0.00149 -0.00054 -0.00217
Cl23 -0.00114 -0.00065 0.00005
Cl24 0.00034 -0.00034 -0.00062
Cl25 0.00023 -0.00030 0.00035
Cl26 -0.00050 0.00095 -0.00170
Cl27 -0.00001 0.00001 0.00013
Cl28 0.00093 -0.00009 0.00124
Cl29 -0.00210 -0.00406 0.00434
Cl30 -0.00018 0.00040 -0.00108
Cl31 -0.00058 -0.00184 -0.00001
Cl32 -0.00041 0.00183 0.00037
Cl33 -0.01129 0.04872 -0.01132
Cl34 -0.00216 -0.00010 -0.00159
Cl35 -0.00023 -0.00111 0.00053
Cl36 0.00037 0.00021 0.00159
Cl37 -0.00023 -0.00099 0.00082
Cl38 0.00312 0.02322 0.00866
Cl39 -0.00077 0.00095 0.00045
Cl40 0.00061 0.00019 -0.00034
Cl41 0.00001 -0.00185 0.00010
Cl42 -0.00527 -0.00171 -0.00323

Al3 moved by -0.00375 -0.01452 -0.00001; energy -100600.552296
Al1 0.00055 -0.00072 0.00143
Al2 0.00085 0.01631 0.02784
Al3 0.04286 0.14580 -0.01227
Al4 -0.00083 0.00008 0.00116
Al5 -0.00097 0.00131 0.00062
Al6 -0.03265 -0.00944 0.00605
Al7 -0.00246 -0.00407 0.00424
Al8 -0.00116 -0.00187 -0.00028
Al9 0.00007 0.00244 -0.00029
Al10 0.00252 -0.00266 0.00132
Bi1 -0.00052 0.00238 -0.00329
Bi2 -0.00572 -0.00586 0.00140
Bi3 -0.01366 0.00286 -0.00829
Bi4 -0.00500 -0.00407 0.00193
Cl1 0.00280 0.00124 -0.00515
Cl2 0.00033 0.00001 0.00038
Cl3 0.00429 0.00086 0.00011
Cl4 0.00191 -0.01319 -0.01051
Cl5 -0.00027 -0.00105 0.00032
Cl6 0.00039 -0.00030 -0.00027
Cl7 0.00024 0.00067 -0.00041
Cl8 -0.00039 -0.00043 -0.00012
Cl9 0.00202 0.00001 -0.00258
Cl10 -0.00072 -0.00163 -0.00309
Cl11 -0.00956 -0.01073 0.00179
Cl12 -0.01180 -0.00880 0.00328
Cl13 0.00062 -0.00109 0.00158
Cl14 0.00036 0.00016 -0.00129
Cl15 0.00083 0.00111 -0.00093
Cl16 0.00003 -0.00007 0.00000
Cl17 -0.00075 -0.00037 0.00038
Cl18 0.00028 -0.00142 0.00176
Cl19 0.00151 -0.05795 -0.00188
Cl20 0.00210 0.00404 -0.00285
Cl21 -0.00064 0.00202 -0.00016
Cl22 0.00055 0.00126 0.00003
Cl23 0.00153 0.00041 0.00010
Cl24 -0.00051 0.00071 0.00011
Cl25 0.00040 0.00038 -0.00067
Cl26 -0.00028 0.00045 0.00081
Cl27 -0.00026 -0.00014 -0.00006
Cl28 0.00081 0.00040 -0.00099
Cl29 0.00283 0.00466 -0.00437
Cl30 0.00172 0.00115 0.00049
Cl31 -0.00060 0.00149 -0.00046
Cl32 -0.00041 -0.00271 0.00059
Cl33 0.01150 -0.04345 0.01003
Cl34 0.00218 -0.00026 -0.00059
Cl35 0.00139 0.00139 -0.00061
Cl36 -0.00017 0.00000 -0.00189
Cl37 -0.00047 0.00097 -0.00006
Cl38 -0.00348 -0.02377 -0.00805
Cl39 -0.00092 -0.00082 0.00038
Cl40 0.00074 -0.00039 0.00030
Cl41 0.00038 0.00130 -0.00054
Cl42 0.00564 0.00135 0.00353

Al3 moved by 0.00017 0.00091 0.01497; energy -100600.552431
Al1 0.00098 0.00413 -0.00189
Al2 -0.00042 -0.03098 0.01494
Al3 -0.00001 0.00369 -0.13462
Al4 -0.00158 -0.00154 0.00399
Al5 0.00271 -0.00052 0.00736
Al6 -0.00844 -0.00377 -0.00302
Al7 -0.00081 -0.00056 0.00150
Al8 -0.00135 0.00090 0.00376
Al9 0.00135 -0.00052 0.00708
Al10 0.00178 0.00150 -0.00146
Bi1 0.00102 0.00179 -0.00039
Bi2 -0.00279 -0.00565 0.00167
Bi3 0.03377 0.00060 0.00073
Bi4 -0.00037 -0.00371 0.00093
Cl1 0.00045 0.00100 -0.00108
Cl2 0.00001 -0.00029 -0.00311
Cl3 -0.00577 -0.00331 -0.00047
Cl4 -0.01788 0.01194 0.03808
Cl5 0.00024 0.00066 -0.00076
Cl6 -0.00046 -0.00038 -0.00223
Cl7 -0.00040 0.00089 -0.00039
Cl8 -0.00033 -0.00136 0.00189
Cl9 0.00353 0.00483 -0.00142
Cl10 -0.00320 0.00217 -0.00317
Cl11 -0.00397 0.00003 0.00864
Cl12 -0.00478 0.00268 0.01552
Cl13 -0.00138 0.00102 -0.00202
Cl14 0.00044 -0.00029 -0.00178
Cl15 0.00084 -0.00105 -0.00058
Cl16 -0.00014 -0.00108 -0.00131
Cl17 -0.00070 0.00031 -0.00036
Cl18 -0.00166 0.00170 -0.00450
Cl19 0.00130 -0.00466 0.01419
Cl20 0.00005 0.00099 0.00029
Cl21 -0.00044 0.00028 0.00042
Cl22 0.00032 0.00060 0.00045
Cl23 -0.00165 -0.00109 0.00017
Cl24 0.00048 -0.00033 -0.00067
Cl25 0.00010 0.00050 -0.00268
Cl26 -0.00050 0.00066 0.00012
Cl27 0.00008 0.00038 -0.00114
Cl28 0.00049 -0.00008 -0.00155
Cl29 0.00099 0.00154 -0.00006
Cl30 0.00134 0.00086 0.00063
Cl31 -0.00059 -0.00080 0.00148
Cl32 -0.00080 0.00119 -0.00245
Cl33 0.00380 -0.00992 0.01225
Cl34 0.00063 0.00048 0.00038
Cl35 0.00087 0.00013 -0.00056
Cl36 -0.00003 0.00005 -0.00123
Cl37 -0.00026 0.00079 -0.00232
Cl38 0.00380 0.02341 0.04028
Cl39 -0.00242 0.00003 -0.00048
Cl40 0.00062 -0.00043 -0.00263
Cl41 0.00039 -0.00045 0.00046
Cl42 0.00077 0.00100 0.00310

Al3 moved by -0.00017 -0.00091 -0.01497; energy -100600.552429
Al1 0.00004 -0.00212 0.00250
Al2 0.00125 0.03020 -0.01636
Al3 0.00136 -0.00337 0.13441
Al4 -0.00142 0.00103 -0.00609
Al5 -0.00352 0.00131 -0.00913
Al6 0.00801 0.00305 0.00469
Al7 -0.00120 0.00021 -0.00155
Al8 0.00010 -0.00089 -0.00342
Al9 -0.00044 0.00175 -0.00707
Al10 0.00136 -0.00122 0.00635
Bi1 -0.00176 -0.00063 -0.00489
Bi2 0.00152 0.00301 0.00007
Bi3 -0.03378 0.00195 -0.00093
Bi4 0.00071 -0.00139 0.00599
Cl1 -0.00028 -0.00170 -0.00043
Cl2 0.00042 0.00000 0.00293
Cl3 0.00758 0.00358 0.00054
Cl4 0.01536 -0.01368 -0.04276
Cl5 -0.00008 -0.00140 0.00145
Cl6 0.00079 0.00029 0.00179
Cl7 0.00002 0.00140 -0.00119
Cl8 -0.00038 -0.00006 -0.00227
Cl9 -0.00470 -0.00461 0.00131
Cl10 0.00378 -0.00231 0.00426
Cl11 0.00430 0.00073 -0.00893
Cl12 0.00347 -0.00248 -0.01476
Cl13 0.00187 -0.00137 0.00099
Cl14 0.00033 -0.00101 0.00091
Cl15 -0.00001 0.00078 -0.00003
Cl16 0.00055 0.00014 0.00076
Cl17 0.00034 0.00028 0.00151
Cl18 0.00164 -0.00173 0.00612
Cl19 -0.00045 0.00519 -0.01368
Cl20 -0.00104 -0.00054 -0.00054
Cl21 0.00038 0.00020 -0.00048
Cl22 -0.00127 0.00013 -0.00257
Cl23 0.00205 0.00086 -0.00002
Cl24 -0.00066 0.00071 0.00015
Cl25 0.00053 -0.00041 0.00236
Cl26 -0.00028 0.00074 -0.00100
Cl27 -0.00034 -0.00051 0.00121
Cl28 0.00125 0.00039 0.00180
Cl29 -0.00028 -0.00095 0.00005
Cl30 0.00020 0.00069 -0.00121
Cl31 -0.00058 0.00046 -0.00195
Cl32 -0.00003 -0.00209 0.00340
Cl33 -0.00349 0.01040 -0.01178
Cl34 -0.00060 -0.00083 -0.00256
Cl35 0.00029 0.00016 0.00047
Cl36 0.00022 0.00016 0.00092
Cl37 -0.00044 -0.00081 0.00309
Cl38 -0.00383 -0.02261 -0.03466
Cl39 0.00073 0.00011 0.00130
Cl40 0.00075 0.00023 0.00259
Cl41 -0.00001 -0.00010 -0.00089
Cl42 -0.00035 -0.00135 -0.00275

Al4 moved by 0.01500 0.00000 -0.00001; energy -100600.552274
Al1 0.00117 0.00101 -0.00133
Al2 0.00008 0.00078 -0.00048
Al3 -0.00048 -0.00068 0.00010
Al4 -0.15335 -0.00600 -0.00561
Al5 -0.00044 0.00052 -0.00095
Al6 -0.00007 0.00031 0.00476
Al7 0.00004 0.00951 0.03382
Al8 0.00508 0.00301 -0.00031
Al9 0.00406 0.03486 -0.00964
Al10 0.00166 0.00052 0.00324
Bi1 0.00634 0.00113 -0.00029
Bi2 -0.00486 0.00098 0.00171
Bi3 0.00032 0.00581 -0.00170
Bi4 0.00073 -0.00295 0.00420
Cl1 0.00044 0.00085 -0.00618
Cl2 -0.00024 -0.00067 0.00006
Cl3 0.00064 0.00025 0.00019
Cl4 -0.00040 0.00003 0.00027
Cl5 0.01532 -0.00315 0.00124
Cl6 -0.00578 -0.00363 -0.00051
Cl7 -0.00031 0.00139 -0.00179
Cl8 -0.00045 -0.00073 -0.00040
Cl9 -0.00045 -0.00084 -0.00017
Cl10 0.00027 -0.00005 0.00066
Cl11 0.00071 0.00096 -0.00086
Cl12 -0.00039 0.00027 0.00091
Cl13 0.00092 -0.00023 -0.00027
Cl14 0.00995 -0.00249 -0.00071
Cl15 -0.00111 -0.00381 -0.00203
Cl16 -0.00115 -0.00055 0.00084
Cl17 -0.00088 -0.00002 0.00064
Cl18 0.00037 -0.00004 0.00067
Cl19 0.00057 -0.00005 0.00049
Cl20 0.00032 -0.00006 -0.00024
Cl21 -0.00028 0.00025 -0.00011
Cl22 -0.00024 0.00027 -0.00138
Cl23 -0.00002 -0.00181 0.00009
Cl24 -0.00145 -0.00023 -0.00034
Cl25 -0.00006 -0.00080 0.00039
Cl26 -0.00104 0.00143 -0.00070
Cl27 0.04863 -0.01553 0.00473
Cl28 0.05798 -0.00454 -0.01355
Cl29 0.00117 -0.00046 0.00012
Cl30 0.00158 0.00066 -0.00102
Cl31 -0.00068 -0.00038 -0.00022
Cl32 -0.00100 -0.00467 0.00491
Cl33 0.00089 0.00064 -0.00036
Cl34 -0.00084 -0.00020 -0.00169
Cl35 -0.00521 -0.00269 -0.00268
Cl36 0.01639 -0.00116 -0.00402
Cl37 0.00975 -0.00253 -0.00168
Cl38 -0.00004 -0.00021 0.00022
Cl39 -0.00242 0.00067 0.00038
Cl40 -0.00187 -0.00442 -0.00296
Cl41 0.00009 -0.00031 -0.00025
Cl42 0.00002 -0.00021 -0.00025

Al4 moved by -0.01500 0.00000 0.00001; energy -100600.552319
Al1 -0.00015 0.00102 0.00194
Al2 0.00073 -0.00121 -0.00104
Al3 0.00172 0.00013 0.00020
Al4 0.15031 0.00582 0.00301
Al5 -0.00039 0.00028 -0.00083
Al6 -0.00030 -0.00092 -0.00311
Al7 -0.00210 -0.00977 -0.03356
Al8 -0.00633 -0.00297 0.00065
Al9 -0.00311 -0.03396 0.00975
Al10 0.00151 -0.00023 0.00167
Bi1 -0.00709 0.00000 -0.00500
Bi2 0.00360 -0.00369 0.00019
Bi3 -0.00007 -0.00329 0.00146
Bi4 -0.00039 -0.00214 0.00274
Cl1 -0.00027 -0.00154 0.00463
Cl2 0.00068 0.00038 -0.00024
Cl3 0.00112 -0.00001 -0.00012
Cl4 -0.00183 0.00003 -0.00040
Cl5 -0.01520 0.00295 -0.00070
Cl6 0.00610 0.00355 0.00007
Cl7 -0.00006 0.00091 0.00020
Cl8 -0.00026 -0.00068 0.00002
Cl9 -0.00072 0.00105 0.00005
Cl10 0.00034 -0.00012 0.00045
Cl11 0.00008 -0.00021 0.00047
Cl12 -0.00150 -0.00001 0.00000
Cl13 -0.00044 -0.00012 -0.00072
Cl14 -0.00916 0.00064 -0.00007
Cl15 0.00194 0.00350 0.00140
Cl16 0.00157 -0.00040 -0.00141
Cl17 0.00052 0.00062 0.00051
Cl18 -0.00038 0.00001 0.00095
Cl19 0.00029 0.00040 0.00010
Cl20 -0.00131 0.00049 0.00001
Cl21 0.00022 0.00023 0.00004
Cl22 -0.00073 0.00045 -0.00079
Cl23 0.00041 0.00160 0.00005
Cl24 0.00129 0.00060 -0.00019
Cl25 0.00069 0.00086 -0.00071
Cl26 0.00026 -0.00002 -0.00017
Cl27 -0.05475 0.01542 -0.00474
Cl28 -0.05033 0.00473 0.01403
Cl29 -0.00043 0.00105 -0.00015
Cl30 -0.00006 0.00089 0.00044
Cl31 -0.00050 0.00004 -0.00026
Cl32 0.00016 0.00382 -0.00401
Cl33 -0.00062 -0.00007 0.00067
Cl34 0.00086 -0.00018 -0.00050
Cl35 0.00637 0.00297 0.00259
Cl36 -0.01613 0.00122 0.00319
Cl37 -0.01052 0.00271 0.00293
Cl38 -0.00029 -0.00020 0.00051
Cl39 0.00074 -0.00052 0.00045
Cl40 0.00322 0.00427 0.00295
Cl41 0.00028 -0.00024 -0.00019
Cl42 0.00041 -0.00016 0.00056

Al4 moved by 0.00375 0.01452 0.00001; energy -100600.552285
Al1 0.00079 0.00267 -0.00006
Al2 0.00171 0.00285 -0.00080
Al3 -0.00020 -0.00058 -0.00108
Al4 -0.04475 -0.14602 0.00062
Al5 -0.00132 0.00354 0.00024
Al6 0.00050 -0.00183 0.00116
Al7 0.00820 -0.00198 0.00859
Al8 0.00150 0.00194 -0.00094
Al9 0.03382 0.00947 -0.00303
Al10 -0.00133 -0.00088 0.00190
Bi1 0.00350 0.00292 -0.00139
Bi2 -0.00133 -0.01503 -0.02993
Bi3 0.00250 0.00675 -0.00486
Bi4 -0.00002 -0.00425 0.00425
Cl1 -0.00084 0.00230 -0.00174
Cl2 0.00008 -0.00214 0.00009
Cl3 0.00018 -0.00085 0.00025
Cl4 -0.00103 0.00021 0.00124
Cl5 -0.00968 0.04710 -0.01147
Cl6 -0.00165 -0.00020 -0.00062
Cl7 -0.00025 0.00139 -0.00197
Cl8 -0.00010 -0.00122 0.00032
Cl9 -0.00089 0.00121 0.00061
Cl10 0.00020 -0.00071 0.00024
Cl11 0.00045 0.00054 -0.00019
Cl12 -0.00040 0.00040 0.00159
Cl13 -0.00300 -0.00454 0.00247
Cl14 0.00151 0.05342 0.00796
Cl15 -0.00206 -0.00089 -0.00033
Cl16 0.00071 -0.00080 0.00001
Cl17 0.00089 -0.00157 0.00074
Cl18 -0.00074 -0.00051 -0.00018
Cl19 0.00038 -0.00072 0.00114
Cl20 -0.00138 0.00124 -0.00118
Cl21 0.00030 0.00099 -0.00003
Cl22 0.00272 0.00147 0.00625
Cl23 -0.00037 -0.00247 0.00036
Cl24 -0.00033 -0.00030 -0.00051
Cl25 0.00023 -0.00046 -0.00024
Cl26 -0.00055 0.00110 -0.00086
Cl27 0.00863 0.01067 -0.00088
Cl28 0.01257 0.00785 -0.00165
Cl29 -0.00167 -0.00124 0.00053
Cl30 0.00149 0.00088 0.00044
Cl31 -0.00021 -0.00029 0.00006
Cl32 -0.00368 -0.00224 0.00572
Cl33 0.00043 0.00106 -0.00005
Cl34 -0.00027 0.00008 -0.00095
Cl35 -0.00080 0.00030 -0.00037
Cl36 0.00005 0.01057 0.01167
Cl37 0.00041 0.02203 0.00993
Cl38 -0.00013 -0.00068 0.00033
Cl39 -0.00116 -0.00142 0.00065
Cl40 -0.00430 -0.00194 -0.00337
Cl41 0.00052 0.00083 -0.00049
Cl42 0.00017 -0.00004 -0.00019

Al4 moved by -0.00375 -0.01452 -0.00001; energy -100600.552301
Al1 0.00022 -0.00064 0.00065
Al2 -0.00088 -0.00327 -0.00073
Al3 0.00145 0.00004 0.00139
Al4 0.04257 0.14588 -0.00293
Al5 0.00050 -0.00277 -0.00201
Al6 -0.00086 0.00122 0.00045
Al7 -0.01026 0.00156 -0.00872
Al8 -0.00275 -0.00195 0.00128
Al9 -0.03326 -0.00824 0.00307
Al10 0.00446 0.00116 0.00300
Bi1 -0.00425 -0.00173 -0.00386
Bi2 0.00003 0.01229 0.03154
Bi3 -0.00227 -0.00421 0.00463
Bi4 0.00036 -0.00084 0.00271
Cl1 0.00100 -0.00302 0.00026
Cl2 0.00036 0.00186 -0.00027
Cl3 0.00159 0.00109 -0.00018
Cl4 -0.00119 -0.00016 -0.00137
Cl5 0.00972 -0.05292 0.01365
Cl6 0.00197 0.00009 0.00017
Cl7 -0.00013 0.00090 0.00037
Cl8 -0.00060 -0.00019 -0.00069
Cl9 -0.00030 -0.00101 -0.00073
Cl10 0.00040 0.00054 0.00086
Cl11 0.00034 0.00020 -0.00019
Cl12 -0.00149 -0.00014 -0.00067
Cl13 0.00349 0.00418 -0.00348
Cl14 -0.00107 -0.04981 -0.01009
Cl15 0.00289 0.00064 -0.00027
Cl16 -0.00029 -0.00013 -0.00057
Cl17 -0.00125 0.00216 0.00042
Cl18 0.00071 0.00048 0.00180
Cl19 0.00048 0.00106 -0.00055
Cl20 0.00039 -0.00081 0.00097
Cl21 -0.00035 -0.00050 -0.00003
Cl22 -0.00365 -0.00073 -0.00834
Cl23 0.00077 0.00225 -0.00022
Cl24 0.00017 0.00067 -0.00001
Cl25 0.00040 0.00055 -0.00008
Cl26 -0.00023 0.00029 -0.00003
Cl27 -0.00878 -0.01078 0.00097
Cl28 -0.01101 -0.00765 0.00192
Cl29 0.00239 0.00183 -0.00056
Cl30 0.00005 0.00067 -0.00103
Cl31 -0.00097 -0.00004 -0.00053
Cl32 0.00288 0.00134 -0.00480
Cl33 -0.00016 -0.00049 0.00037
Cl34 0.00029 -0.00046 -0.00124
Cl35 0.00198 0.00000 0.00030
Cl36 0.00016 -0.01050 -0.01200
Cl37 -0.00108 -0.02186 -0.00910
Cl38 -0.00020 0.00027 0.00040
Cl39 -0.00054 0.00156 0.00018
Cl40 0.00569 0.00174 0.00335
Cl41 -0.00014 -0.00138 0.00005
Cl42 0.00026 -0.00032 0.00051

Al4 moved by 0.00017 0.00091 0.01497; energy -100600.552276
Al1 -0.00107 0.00167 0.00263
Al2 -0.00313 -0.00202 -0.00027
Al3 0.00058 -0.00258 0.00525
Al4 -0.00834 -0.00656 -0.15320
Al5 -0.00023 0.00207 -0.00454
Al6 0.00144 -0.00290 0.00906
Al7 0.03295 -0.00005 0.00139
Al8 0.00193 0.00045 -0.00147
Al9 -0.00698 0.00039 -0.00641
Al10 0.00392 -0.00002 0.00880
Bi1 -0.00029 -0.00061 -0.00466
Bi2 0.00097 -0.03332 0.02062
Bi3 0.00075 0.00159 0.00161
Bi4 0.00120 -0.00171 0.00643
Cl1 -0.00236 0.00240 -0.00341
Cl2 -0.00023 -0.00104 0.00177
Cl3 0.00112 -0.00002 -0.00024
Cl4 -0.00142 0.00003 -0.00113
Cl5 0.00369 -0.00888 0.01084
Cl6 0.00016 0.00021 0.00132
Cl7 -0.00021 0.00142 -0.00064
Cl8 -0.00049 -0.00050 -0.00239
Cl9 0.00288 0.00817 -0.00084
Cl10 0.00079 0.00020 0.00104
Cl11 0.00050 0.00108 -0.00140
Cl12 -0.00134 0.00004 -0.00125
Cl13 0.00095 0.00066 -0.00036
Cl14 0.00069 -0.00437 0.01179
Cl15 -0.00440 -0.00272 0.00056
Cl16 0.00099 -0.00027 -0.00015
Cl17 -0.00062 0.00013 0.00100
Cl18 0.00098 0.00028 0.00237
Cl19 0.00070 0.00053 -0.00180
Cl20 -0.00366 0.00132 -0.00565
Cl21 -0.00031 0.00018 -0.00094
Cl22 -0.00227 -0.00038 -0.00468
Cl23 0.00096 -0.00125 -0.00036
Cl24 -0.00062 -0.00010 -0.00094
Cl25 0.00005 -0.00058 0.00189
Cl26 -0.00017 0.00055 -0.00069
Cl27 0.00271 -0.00174 0.00996
Cl28 -0.00177 0.00236 0.01506
Cl29 0.00234 0.00246 -0.00060
Cl30 -0.00213 0.00041 -0.00281
Cl31 -0.00091 -0.00047 -0.00269
Cl32 0.00006 0.00051 0.00128
Cl33 0.00028 0.00177 -0.00114
Cl34 -0.00091 -0.00043 -0.00334
Cl35 0.00013 0.00036 0.00091
Cl36 -0.01488 0.01403 0.05449
Cl37 -0.00392 0.02782 0.03977
Cl38 0.00029 0.00011 -0.00156
Cl39 -0.00095 -0.00036 0.00091
Cl40 0.00079 0.00066 0.00271
Cl41 -0.00118 -0.00039 -0.00114
Cl42 -0.00001 -0.00061 -0.00275

Al4 moved by -0.00017 -0.00091 -0.01497; energy -100600.552308
Al1 0.00207 0.00037 -0.00205
Al2 0.00398 0.00159 -0.00123
Al3 0.00066 0.00203 -0.00496
Al4 0.00451 0.00581 0.15133
Al5 -0.00059 -0.00129 0.00278
Al6 -0.00180 0.00227 -0.00744
Al7 -0.03462 -0.00030 -0.00152
Al8 -0.00317 -0.00044 0.00179
Al9 0.00799 0.00095 0.00637
Al10 -0.00077 0.00031 -0.00390
Bi1 -0.00045 0.00177 -0.00056
Bi2 -0.00225 0.03097 -0.01899
Bi3 -0.00050 0.00097 -0.00188
Bi4 -0.00085 -0.00339 0.00054
Cl1 0.00249 -0.00307 0.00193
Cl2 0.00067 0.00075 -0.00194
Cl3 0.00064 0.00026 0.00031
Cl4 -0.00080 0.00003 0.00101
Cl5 -0.00355 0.00840 -0.01034
Cl6 0.00015 -0.00032 -0.00178
Cl7 -0.00017 0.00088 -0.00097
Cl8 -0.00022 -0.00092 0.00202
Cl9 -0.00409 -0.00804 0.00073
Cl10 -0.00019 -0.00037 0.00006
Cl11 0.00029 -0.00033 0.00102
Cl12 -0.00054 0.00022 0.00217
Cl13 -0.00047 -0.00104 -0.00061
Cl14 0.00009 0.00274 -0.01259
Cl15 0.00518 0.00243 -0.00115
Cl16 -0.00056 -0.00066 -0.00040
Cl17 0.00025 0.00047 0.00015
Cl18 -0.00100 -0.00031 -0.00076
Cl19 0.00016 -0.00018 0.00239
Cl20 0.00266 -0.00088 0.00541
Cl21 0.00025 0.00031 0.00088
Cl22 0.00132 0.00111 0.00253
Cl23 -0.00056 0.00100 0.00051
Cl24 0.00046 0.00048 0.00042
Cl25 0.00058 0.00067 -0.00221
Cl26 -0.00061 0.00085 -0.00021
Cl27 -0.00246 0.00159 -0.00985
Cl28 0.00296 -0.00203 -0.01478
Cl29 -0.00162 -0.00187 0.00057
Cl30 0.00369 0.00114 0.00223
Cl31 -0.00026 0.00013 0.00222
Cl32 -0.00090 -0.00140 -0.00029
Cl33 -0.00001 -0.00119 0.00145
Cl34 0.00092 0.00005 0.00115
Cl35 0.00104 -0.00007 -0.00098
Cl36 0.01514 -0.01212 -0.04945
Cl37 0.00367 -0.02956 -0.04432
Cl38 -0.00063 -0.00051 0.00229
Cl39 -0.00074 0.00051 -0.00008
Cl40 0.00057 -0.00087 -0.00278
Cl41 0.00157 -0.00016 0.00070
Cl42 0.00043 0.00025 0.00307

Al5 moved by 0.01500 0.00000 -0.00001; energy -100600.552268
Al1 0.00035 0.00168 0.00165
Al2 -0.00061 0.00737 0.03275
Al3 0.00082 0.00024 0.00322
Al4 -0.00152 -0.00120 -0.00081
Al5 -0.15530 -0.00103 -0.00469
Al6 -0.00129 -0.00055 0.00064
Al7 -0.00106 0.00157 0.00007
Al8 -0.00464 0.00229 -0.00196
Al9 0.00401 -0.00009 0.00020
Al10 0.00234 0.00037 0.00119
Bi1 0.00859 0.03647 -0.01121
Bi2 0.00667 0.00193 -0.00025
Bi3 0.00094 0.00108 0.00023
Bi4 -0.00012 -0.00050 -0.00096
Cl1 0.00024 -0.00039 -0.00078
Cl2 0.00919 -0.00216 -0.00352
Cl3 0.00091 0.00015 -0.00003
Cl4 -0.00132 0.00004 -0.00031
Cl5 -0.00034 0.00022 -0.00009
Cl6 -0.00205 -0.00089 -0.00214
Cl7 -0.00036 0.00001 0.00209
Cl8 -0.00045 -0.00087 -0.00005
Cl9 -0.00745 -0.00276 -0.00301
Cl10 0.01646 -0.00140 -0.00455
Cl11 0.00107 0.00069 -0.00062
Cl12 -0.00162 0.00016 0.00005
Cl13 -0.00020 0.00015 -0.00061
Cl14 -0.00007 -0.00047 0.00001
Cl15 0.00093 -0.00130 -0.00027
Cl16 0.00178 -0.00119 -0.00090
Cl17 0.05159 -0.02119 0.00670
Cl18 0.05622 -0.00585 -0.01121
Cl19 0.00117 -0.00003 0.00022
Cl20 -0.00041 -0.00016 0.00022
Cl21 -0.00011 -0.00105 0.00045
Cl22 -0.00132 0.00021 -0.00118
Cl23 -0.00017 -0.00022 -0.00002
Cl24 0.00075 -0.00027 0.00017
Cl25 0.00845 0.00110 0.00032
Cl26 0.00085 -0.00707 0.00421
Cl27 -0.00098 -0.00010 0.00003
Cl28 0.00106 0.00023 -0.00014
Cl29 -0.00164 -0.00391 -0.00202
Cl30 -0.00097 0.00105 0.00064
Cl31 -0.00067 -0.00021 -0.00054
Cl32 -0.00088 -0.00022 0.00005
Cl33 0.00039 0.00075 -0.00033
Cl34 0.00070 0.00008 -0.00012
Cl35 0.00100 -0.00042 0.00015
Cl36 -0.00002 0.00009 -0.00019
Cl37 -0.00025 -0.00099 0.00108
Cl38 -0.00005 0.00071 -0.00437
Cl39 0.01170 -0.00210 0.00056
Cl40 -0.00315 0.00020 -0.00049
Cl41 -0.00016 -0.00012 -0.00006
Cl42 0.00097 -0.00014 0.00052

Al5 moved by -0.01500 0.00000 0.00001; energy -100600.552281
Al1 0.00064 0.00035 -0.00106
Al2 0.00153 -0.00786 -0.03459
Al3 0.00043 -0.00080 -0.00294
Al4 -0.00147 0.00067 -0.00129
Al5 0.15431 0.00164 0.00379
Al6 0.00092 -0.00008 0.00096
Al7 -0.00093 -0.00192 -0.00015
Al8 0.00338 -0.00220 0.00217
Al9 -0.00309 0.00134 -0.00018
Al10 0.00080 -0.00008 0.00369
Bi1 -0.00932 -0.03504 0.00589
Bi2 -0.00795 -0.00458 0.00200
Bi3 -0.00069 0.00147 -0.00045
Bi4 0.00045 -0.00459 0.00790
Cl1 -0.00008 -0.00030 -0.00070
Cl2 -0.00869 0.00174 0.00286
Cl3 0.00085 0.00010 0.00010
Cl4 -0.00091 0.00002 0.00019
Cl5 0.00049 -0.00097 0.00078
Cl6 0.00238 0.00080 0.00168
Cl7 -0.00002 0.00228 -0.00368
Cl8 -0.00026 -0.00055 -0.00032
Cl9 0.00626 0.00294 0.00290
Cl10 -0.01596 0.00134 0.00617
Cl11 -0.00028 0.00006 0.00024
Cl12 -0.00026 0.00010 0.00087
Cl13 0.00070 -0.00051 -0.00039
Cl14 0.00084 -0.00082 -0.00088
Cl15 -0.00012 0.00102 -0.00033
Cl16 -0.00134 0.00025 0.00035
Cl17 -0.04593 0.02127 -0.00542
Cl18 -0.06227 0.00630 0.01223
Cl19 -0.00032 0.00038 0.00037
Cl20 -0.00059 0.00059 -0.00044
Cl21 0.00005 0.00153 -0.00050
Cl22 0.00037 0.00051 -0.00094
Cl23 0.00057 0.00000 0.00017
Cl24 -0.00090 0.00063 -0.00067
Cl25 -0.00777 -0.00050 -0.00074
Cl26 -0.00161 0.00843 -0.00509
Cl27 0.00071 -0.00002 0.00003
Cl28 0.00067 0.00008 0.00038
Cl29 0.00236 0.00453 0.00202
Cl30 0.00251 0.00051 -0.00121
Cl31 -0.00050 -0.00013 0.00007
Cl32 0.00005 -0.00068 0.00090
Cl33 -0.00012 -0.00018 0.00065
Cl34 -0.00068 -0.00046 -0.00206
Cl35 0.00016 0.00069 -0.00021
Cl36 0.00022 0.00012 -0.00012
Cl37 -0.00046 0.00098 -0.00032
Cl38 -0.00029 -0.00112 0.00514
Cl39 -0.01333 0.00173 0.00033
Cl40 0.00451 -0.00039 0.00045
Cl41 0.00054 -0.00043 -0.00037
Cl42 -0.00055 -0.00022 -0.00020

Al5 moved by 0.00375 0.01452 0.00001; energy -100600.552375
Al1 0.00077 -0.00054 -0.00206
Al2 0.00710 -0.00262 0.00704
Al3 0.00120 -0.00120 0.00010
Al4 -0.00139 0.00264 0.00044
Al5 -0.04058 -0.13588 0.00287
Al6 -0.00049 0.00003 -0.00031
Al7 0.00302 0.00333 -0.00051
Al8 -0.00070 -0.01420 -0.03015
Al9 0.00136 0.00230 0.00311
Al10 0.00207 0.00122 0.00270
Bi1 0.03715 0.01086 -0.00729
Bi2 0.00210 0.00111 -0.00060
Bi3 0.00006 -0.00024 0.00075
Bi4 0.00108 0.00114 -0.00025
Cl1 -0.00019 -0.00113 -0.00057
Cl2 0.00125 0.02035 0.01019
Cl3 0.00102 0.00112 0.00004
Cl4 -0.00128 0.00018 -0.00024
Cl5 0.00067 -0.00188 0.00022
Cl6 -0.00199 -0.00097 -0.00177
Cl7 -0.00048 -0.00009 0.00303
Cl8 -0.00049 -0.00062 -0.00029
Cl9 -0.00229 -0.00048 -0.00022
Cl10 0.00078 0.00949 0.00555
Cl11 0.00055 0.00076 -0.00021
Cl12 -0.00121 0.00027 0.00055
Cl13 0.00018 0.00065 -0.00140
Cl14 0.00017 -0.00084 -0.00045
Cl15 -0.00214 -0.00006 0.00220
Cl16 0.00236 0.00141 0.00353
Cl17 0.00698 0.00980 0.00091
Cl18 0.00978 0.00672 -0.00060
Cl19 -0.00012 0.00099 -0.00046
Cl20 -0.00083 -0.00071 0.00093
Cl21 -0.00039 -0.00115 0.00031
Cl22 -0.00044 0.00020 -0.00111
Cl23 0.00077 0.00078 0.00036
Cl24 -0.00046 0.00149 -0.00098
Cl25 0.00497 0.05103 0.00716
Cl26 -0.00137 -0.00230 0.00178
Cl27 0.00029 -0.00179 0.00013
Cl28 -0.00053 -0.00060 -0.00112
Cl29 -0.00189 -0.00013 -0.00037
Cl30 0.00042 0.00065 -0.00066
Cl31 -0.00059 -0.00037 0.00044
Cl32 -0.00056 -0.00039 -0.00070
Cl33 0.00009 0.00027 0.00025
Cl34 0.00034 -0.00013 -0.00008
Cl35 -0.00164 -0.00347 0.00400
Cl36 -0.00024 -0.00040 -0.00052
Cl37 -0.00015 -0.00241 0.00057
Cl38 -0.00101 0.00181 -0.00034
Cl39 -0.01523 0.04716 -0.00434
Cl40 -0.00791 -0.00201 -0.00268
Cl41 -0.00025 -0.00108 0.00004
Cl42 0.00034 -0.00011 0.00106

Al5 moved by -0.00375 -0.01452 -0.00001; energy -100600.552369
Al1 0.00023 0.00258 0.00266
Al2 -0.00618 0.00224 -0.00848
Al3 0.00005 0.00063 0.00021
Al4 -0.00162 -0.00314 -0.00256
Al5 0.03940 0.13621 -0.00519
Al6 0.00012 -0.00067 0.00193
Al7 -0.00503 -0.00369 0.00045
Al8 -0.00053 0.01436 0.03072
Al9 -0.00046 -0.00108 -0.00307
Al10 0.00108 -0.00093 0.00220
Bi1 -0.03758 -0.00969 0.00199
Bi2 -0.00338 -0.00369 0.00235
Bi3 0.00019 0.00279 -0.00099
Bi4 -0.00072 -0.00622 0.00720
Cl1 0.00035 0.00044 -0.00092
Cl2 -0.00081 -0.02084 -0.01072
Cl3 0.00074 -0.00089 0.00003
Cl4 -0.00095 -0.00012 0.00011
Cl5 -0.00049 0.00114 0.00046
Cl6 0.00231 0.00088 0.00132
Cl7 0.00010 0.00239 -0.00461
Cl8 -0.00022 -0.00080 -0.00009
Cl9 0.00107 0.00063 0.00010
Cl10 -0.00020 -0.00953 -0.00417
Cl11 0.00025 -0.00001 -0.00018
Cl12 -0.00068 -0.00001 0.00036
Cl13 0.00031 -0.00100 0.00041
Cl14 0.00060 -0.00047 -0.00041
Cl15 0.00299 -0.00023 -0.00284
Cl16 -0.00196 -0.00237 -0.00413
Cl17 -0.00769 -0.00916 0.00023
Cl18 -0.00945 -0.00668 0.00223
Cl19 0.00096 -0.00064 0.00103
Cl20 -0.00017 0.00114 -0.00116
Cl21 0.00034 0.00163 -0.00037
Cl22 -0.00051 0.00052 -0.00102
Cl23 -0.00037 -0.00101 -0.00021
Cl24 0.00030 -0.00113 0.00046
Cl25 -0.00440 -0.05588 -0.00614
Cl26 0.00060 0.00373 -0.00268
Cl27 -0.00056 0.00166 -0.00006
Cl28 0.00229 0.00091 0.00136
Cl29 0.00262 0.00069 0.00034
Cl30 0.00112 0.00089 0.00008
Cl31 -0.00058 0.00003 -0.00091
Cl32 -0.00027 -0.00051 0.00164
Cl33 0.00019 0.00031 0.00007
Cl34 -0.00033 -0.00025 -0.00210
Cl35 0.00280 0.00376 -0.00408
Cl36 0.00044 0.00061 0.00021
Cl37 -0.00055 0.00237 0.00020
Cl38 0.00068 -0.00220 0.00106
Cl39 0.01366 -0.04185 0.00429
Cl40 0.00922 0.00181 0.00262
Cl41 0.00063 0.00053 -0.00048
Cl42 0.00008 -0.00025 -0.00073

Al5 moved by 0.00017 0.00091 0.01497; energy -100600.552264
Al1 0.00466 0.00062 0.00746
Al2 0.03438 -0.00065 0.00355
Al3 0.00233 -0.00231 0.00847
Al4 -0.00155 0.00111 -0.00470
Al5 -0.00614 -0.00271 -0.15539
Al6 -0.00035 -0.00233 0.00472
Al7 -0.00207 -0.00416 0.00085
Al8 0.00001 -0.03214 0.01412
Al9 -0.00042 -0.00004 -0.00195
Al10 0.00077 0.00094 0.00681
Bi1 -0.00454 -0.00046 -0.00875
Bi2 0.00212 -0.00017 -0.00133
Bi3 0.00215 0.00281 0.00219
Bi4 0.00059 -0.00262 0.00428
Cl1 0.00020 -0.00020 -0.00195
Cl2 -0.00376 0.02490 0.05335
Cl3 -0.00140 -0.00035 -0.00118
Cl4 -0.00185 -0.00035 -0.00281
Cl5 0.00030 -0.00063 0.00099
Cl6 0.00017 0.00057 0.00147
Cl7 0.00032 0.00279 0.00031
Cl8 -0.00082 -0.00072 -0.00299
Cl9 -0.00110 0.00005 0.00085
Cl10 -0.01661 0.00857 0.04510
Cl11 0.00061 0.00149 -0.00130
Cl12 -0.00189 -0.00013 -0.00186
Cl13 0.00044 -0.00050 -0.00027
Cl14 0.00037 -0.00124 0.00151
Cl15 0.00345 0.00518 -0.00180
Cl16 -0.00355 0.00135 -0.00279
Cl17 0.00094 -0.00037 0.01080
Cl18 0.00086 0.00161 0.01601
Cl19 -0.00256 0.00116 -0.00495
Cl20 -0.00037 0.00090 -0.00194
Cl21 0.00049 -0.00034 -0.00050
Cl22 -0.00057 0.00025 -0.00169
Cl23 -0.00029 -0.00036 -0.00068
Cl24 -0.00256 0.00167 -0.00591
Cl25 -0.00014 -0.00231 0.01524
Cl26 -0.00037 0.00026 0.00026
Cl27 -0.00021 -0.00018 0.00052
Cl28 0.00170 0.00085 0.00150
Cl29 -0.00423 -0.00313 0.00050
Cl30 0.00085 0.00067 -0.00122
Cl31 -0.00097 0.00031 -0.00269
Cl32 -0.00023 -0.00060 0.00057
Cl33 0.00020 0.00083 -0.00093
Cl34 -0.00014 -0.00030 -0.00222
Cl35 0.00088 0.00140 0.00014
Cl36 0.00088 0.00047 0.00038
Cl37 -0.00041 -0.00079 0.00234
Cl38 -0.00288 0.00291 -0.00305
Cl39 0.00077 -0.00350 0.01062
Cl40 0.00130 0.00059 0.00149
Cl41 0.00016 -0.00051 -0.00071
Cl42 0.00006 -0.00018 -0.00087

Al5 moved by -0.00017 -0.00091 -0.01497; energy -100600.552292
Al1 -0.00364 0.00140 -0.00686
Al2 -0.03389 0.00022 -0.00506
Al3 -0.00109 0.00177 -0.00818
Al4 -0.00145 -0.00162 0.00258
Al5 0.00605 0.00381 0.15317
Al6 -0.00001 0.00171 -0.00310
Al7 0.00008 0.00379 -0.00095
Al8 -0.00127 0.03181 -0.01369
Al9 0.00132 0.00128 0.00193
Al10 0.00238 -0.00067 -0.00191
Bi1 0.00369 0.00152 0.00356
Bi2 -0.00340 -0.00245 0.00312
Bi3 -0.00190 -0.00024 -0.00245
Bi4 -0.00025 -0.00248 0.00272
Cl1 -0.00005 -0.00051 0.00047
Cl2 0.00367 -0.02393 -0.04783
Cl3 0.00314 0.00059 0.00124
Cl4 -0.00036 0.00040 0.00268
Cl5 -0.00013 -0.00011 -0.00030
Cl6 0.00016 -0.00066 -0.00191
Cl7 -0.00072 -0.00051 -0.00193
Cl8 0.00011 -0.00069 0.00262
Cl9 -0.00010 0.00012 -0.00098
Cl10 0.01737 -0.00981 -0.04942
Cl11 0.00018 -0.00075 0.00092
Cl12 0.00001 0.00039 0.00278
Cl13 0.00005 0.00013 -0.00071
Cl14 0.00040 -0.00007 -0.00239
Cl15 -0.00261 -0.00541 0.00119
Cl16 0.00394 -0.00225 0.00223
Cl17 -0.00185 0.00105 -0.00970
Cl18 -0.00036 -0.00168 -0.01436
Cl19 0.00342 -0.00081 0.00554
Cl20 -0.00063 -0.00046 0.00171
Cl21 -0.00054 0.00085 0.00044
Cl22 -0.00038 0.00047 -0.00045
Cl23 0.00068 0.00013 0.00082
Cl24 0.00239 -0.00130 0.00538
Cl25 0.00078 0.00267 -0.01562
Cl26 -0.00040 0.00119 -0.00120
Cl27 -0.00005 0.00006 -0.00045
Cl28 0.00003 -0.00054 -0.00123
Cl29 0.00502 0.00375 -0.00055
Cl30 0.00067 0.00089 0.00063
Cl31 -0.00021 -0.00064 0.00222
Cl32 -0.00060 -0.00030 0.00038
Cl33 0.00008 -0.00026 0.00125
Cl34 0.00015 -0.00008 0.00003
Cl35 0.00028 -0.00111 -0.00021
Cl36 -0.00067 -0.00025 -0.00068
Cl37 -0.00029 0.00078 -0.00158
Cl38 0.00258 -0.00334 0.00379
Cl39 -0.00243 0.00318 -0.00967
Cl40 0.00008 -0.00078 -0.00151
Cl41 0.00023 -0.00004 0.00027
Cl42 0.00036 -0.00018 0.00118

Al6 moved by 0.01500 0.00000 -0.00001; energy -100600.552342
Al1 0.00071 0.00043 0.00069
Al2 0.00025 0.00340 -0.00212
Al3 0.00172 0.03299 -0.01008
Al4 -0.00138 0.00041 0.00053
Al5 -0.00152 0.00036 -0.00104
Al6 -0.14556 -0.00552 0.00194
Al7 -0.00493 -0.00042 0.00127
Al8 -0.00113 0.00176 0.00055
Al9 0.00138 0.00025 0.00095
Al10 0.00547 0.00027 0.00217
Bi1 0.00001 -0.00226 0.00080
Bi2 -0.00075 -0.00061 -0.00026
Bi3 0.00877 0.00026 0.00244
Bi4 0.00732 0.00855 0.03792
Cl1 0.00781 0.00008 -0.00193
Cl2 0.00039 -0.00025 -0.00035
Cl3 -0.00059 0.00096 -0.00029
Cl4 -0.00391 -0.00357 -0.00258
Cl5 0.00000 -0.00029 0.00037
Cl6 -0.00079 -0.00027 -0.00156
Cl7 -0.00045 0.00259 -0.00305
Cl8 -0.00077 -0.00116 0.00002
Cl9 -0.00106 -0.00048 0.00020
Cl10 0.00105 -0.00036 0.00107
Cl11 0.01572 -0.00385 0.00051
Cl12 -0.00831 -0.00341 0.00017
Cl13 0.00011 0.00009 -0.00143
Cl14 0.00033 -0.00059 -0.00055
Cl15 0.00112 -0.00037 -0.00067
Cl16 0.00007 -0.00043 -0.00038
Cl17 0.00042 0.00121 0.00035
Cl18 0.00041 -0.00032 0.00144
Cl19 0.00112 -0.00013 0.00033
Cl20 0.00833 -0.00061 -0.00018
Cl21 -0.00198 -0.00203 0.00019
Cl22 -0.00114 0.00042 -0.00012
Cl23 -0.00058 -0.00026 0.00009
Cl24 0.00023 0.00017 -0.00044
Cl25 0.00049 -0.00041 -0.00002
Cl26 0.00074 0.00111 -0.00912
Cl27 -0.00056 -0.00014 -0.00017
Cl28 0.00141 0.00002 -0.00034
Cl29 0.00049 -0.00018 0.00012
Cl30 0.00006 0.00077 -0.00032
Cl31 -0.00079 -0.00041 -0.00002
Cl32 -0.00103 -0.00010 0.00011
Cl33 0.05493 -0.01439 0.00266
Cl34 0.04419 -0.00604 -0.01982
Cl35 0.00184 -0.00089 -0.00033
Cl36 0.00089 -0.00053 -0.00109
Cl37 -0.00029 -0.00034 0.00026
Cl38 -0.00009 -0.00390 0.00358
Cl39 -0.00030 0.00053 0.00031
Cl40 0.00008 -0.00010 -0.00033
Cl41 -0.00332 -0.00060 0.00012
Cl42 0.01335 -0.00145 -0.00255

Al6 moved by -0.01500 0.00000 0.00001; energy -100600.552345
Al1 0.00030 0.00160 -0.00011
Al2 0.00060 -0.00385 0.00059
Al3 -0.00042 -0.03386 0.01049
Al4 -0.00160 -0.00094 -0.00263
Al5 0.00069 0.00043 -0.00072
Al6 0.14563 0.00558 -0.00098
Al7 0.00292 -0.00001 -0.00122
Al8 -0.00014 -0.00174 -0.00021
Al9 -0.00046 0.00099 -0.00096
Al10 -0.00232 0.00003 0.00275
Bi1 -0.00076 0.00341 -0.00604
Bi2 -0.00051 -0.00203 0.00204
Bi3 -0.00854 0.00227 -0.00271
Bi4 -0.00698 -0.01356 -0.03068
Cl1 -0.00765 -0.00063 0.00101
Cl2 0.00005 -0.00004 0.00017
Cl3 0.00235 -0.00070 0.00036
Cl4 0.00169 0.00367 0.00246
Cl5 0.00015 -0.00045 0.00032
Cl6 0.00112 0.00017 0.00110
Cl7 0.00008 -0.00028 0.00143
Cl8 0.00006 -0.00026 -0.00039
Cl9 -0.00014 0.00066 -0.00031
Cl10 -0.00045 0.00020 0.00004
Cl11 -0.01500 0.00516 -0.00104
Cl12 0.00643 0.00368 0.00075
Cl13 0.00038 -0.00045 0.00045
Cl14 0.00044 -0.00071 -0.00032
Cl15 -0.00028 0.00010 0.00005
Cl16 0.00034 -0.00050 -0.00017
Cl17 -0.00078 -0.00061 0.00080
Cl18 -0.00043 0.00030 0.00018
Cl19 -0.00028 0.00048 0.00027
Cl20 -0.00931 0.00054 0.00006
Cl21 0.00192 0.00250 -0.00025
Cl22 0.00018 0.00029 -0.00202
Cl23 0.00098 0.00004 0.00006
Cl24 -0.00039 0.00020 -0.00008
Cl25 0.00015 0.00049 -0.00030
Cl26 -0.00149 0.00028 0.00817
Cl27 0.00029 0.00001 0.00024
Cl28 0.00032 0.00030 0.00056
Cl29 0.00023 0.00078 -0.00015
Cl30 0.00147 0.00078 -0.00027
Cl31 -0.00038 0.00005 -0.00045
Cl32 0.00020 -0.00078 0.00085
Cl33 -0.06072 0.01481 -0.00181
Cl34 -0.03866 0.00531 0.01731
Cl35 -0.00064 0.00117 0.00025
Cl36 -0.00072 0.00075 0.00078
Cl37 -0.00041 0.00032 0.00050
Cl38 -0.00026 0.00353 -0.00287
Cl39 -0.00138 -0.00039 0.00052
Cl40 0.00127 -0.00010 0.00030
Cl41 0.00372 0.00004 -0.00056
Cl42 -0.01286 0.00093 0.00241

Al6 moved by 0.00375 0.01452 0.00001; energy -100600.552278
Al1 0.00037 0.00418 0.00164
Al2 0.00174 0.00354 -0.00527
Al3 0.03307 0.00886 -0.00611
Al4 -0.00087 -0.00178 -0.00307
Al5 -0.00091 0.00080 -0.00290
Al6 -0.04159 -0.14816 0.00914
Al7 -0.00095 -0.01562 -0.03011
Al8 0.00330 0.00353 -0.00041
Al9 0.00039 -0.00073 0.00075
Al10 0.00186 0.00222 0.00132
Bi1 0.00003 -0.00136 -0.00227
Bi2 -0.00003 0.00090 0.00156
Bi3 0.00524 0.00206 0.00163
Bi4 0.01322 -0.00424 0.01204
Cl1 0.00260 0.02242 0.01039
Cl2 -0.00011 -0.00100 0.00014
Cl3 0.00070 -0.00163 -0.00001
Cl4 -0.00676 -0.00151 -0.00328
Cl5 0.00017 0.00066 0.00037
Cl6 0.00004 0.00022 -0.00038
Cl7 -0.00008 0.00342 -0.00084
Cl8 -0.00034 -0.00290 0.00000
Cl9 -0.00165 -0.00114 0.00055
Cl10 0.00060 -0.00017 0.00214
Cl11 -0.01107 0.04803 -0.00952
Cl12 -0.00317 0.00019 0.00000
Cl13 0.00016 -0.00005 -0.00157
Cl14 0.00036 -0.00089 -0.00014
Cl15 -0.00177 -0.00371 0.00364
Cl16 -0.00011 -0.00104 -0.00062
Cl17 0.00013 0.00057 0.00067
Cl18 0.00001 -0.00032 0.00181
Cl19 -0.00233 -0.00370 0.00347
Cl20 0.00012 0.05657 0.00427
Cl21 -0.00181 -0.00006 -0.00006
Cl22 0.00050 -0.00003 -0.00141
Cl23 0.00080 -0.00152 -0.00012
Cl24 -0.00153 -0.00050 -0.00142
Cl25 0.00001 -0.00092 0.00100
Cl26 -0.00067 0.00140 -0.00261
Cl27 0.00037 0.00064 0.00014
Cl28 0.00040 0.00174 -0.00109
Cl29 -0.00008 -0.00109 0.00065
Cl30 0.00069 0.00048 -0.00067
Cl31 -0.00061 -0.00071 -0.00032
Cl32 -0.00056 0.00002 -0.00009
Cl33 0.01124 0.01147 -0.00162
Cl34 0.00783 0.00886 -0.00316
Cl35 -0.00206 0.00003 0.00236
Cl36 0.00185 0.00201 0.00385
Cl37 -0.00032 -0.00037 0.00028
Cl38 -0.00256 -0.00168 0.00512
Cl39 -0.00070 0.00046 0.00053
Cl40 0.00048 0.00011 -0.00003
Cl41 -0.00317 -0.00073 0.00000
Cl42 -0.00244 0.01218 0.00960

Al6 moved by -0.00375 -0.01452 -0.00001; energy -100600.552286
Al1 0.00065 -0.00216 -0.00105
Al2 -0.00091 -0.00399 0.00377
Al3 -0.03215 -0.00941 0.00648
Al4 -0.00212 0.00124 0.00095
Al5 0.00009 0.00000 0.00113
Al6 0.04191 0.14785 -0.00806
Al7 -0.00106 0.01514 0.02982
Al8 -0.00454 -0.00350 0.00073
Al9 0.00053 0.00197 -0.00074
Al10 0.00128 -0.00197 0.00359
Bi1 -0.00078 0.00255 -0.00299
Bi2 -0.00124 -0.00354 0.00021
Bi3 -0.00502 0.00054 -0.00186
Bi4 -0.01294 -0.00092 -0.00514
Cl1 -0.00241 -0.02292 -0.01160
Cl2 0.00054 0.00071 -0.00031
Cl3 0.00105 0.00187 0.00008
Cl4 0.00459 0.00156 0.00317
Cl5 -0.00001 -0.00140 0.00032
Cl6 0.00029 -0.00031 -0.00008
Cl7 -0.00030 -0.00114 -0.00076
Cl8 -0.00037 0.00149 -0.00037
Cl9 0.00046 0.00132 -0.00066
Cl10 0.00000 0.00000 -0.00105
Cl11 0.01193 -0.05231 0.01067
Cl12 0.00128 0.00005 0.00091
Cl13 0.00034 -0.00032 0.00058
Cl14 0.00041 -0.00041 -0.00073
Cl15 0.00260 0.00342 -0.00424
Cl16 0.00051 0.00010 0.00007
Cl17 -0.00050 0.00002 0.00049
Cl18 -0.00003 0.00029 -0.00020
Cl19 0.00319 0.00405 -0.00289
Cl20 -0.00138 -0.05136 -0.00583
Cl21 0.00175 0.00057 -0.00001
Cl22 -0.00144 0.00076 -0.00073
Cl23 -0.00040 0.00129 0.00027
Cl24 0.00136 0.00088 0.00091
Cl25 0.00062 0.00100 -0.00132
Cl26 -0.00010 0.00000 0.00176
Cl27 -0.00064 -0.00077 -0.00007
Cl28 0.00133 -0.00142 0.00134
Cl29 0.00081 0.00169 -0.00069
Cl30 0.00085 0.00108 0.00008
Cl31 -0.00056 0.00038 -0.00016
Cl32 -0.00027 -0.00092 0.00103
Cl33 -0.01093 -0.01085 0.00196
Cl34 -0.00808 -0.00929 0.00104
Cl35 0.00321 0.00027 -0.00242
Cl36 -0.00163 -0.00177 -0.00412
Cl37 -0.00038 0.00035 0.00049
Cl38 0.00226 0.00127 -0.00442
Cl39 -0.00098 -0.00033 0.00030
Cl40 0.00087 -0.00031 -0.00001
Cl41 0.00358 0.00020 -0.00045
Cl42 0.00287 -0.01260 -0.00918

Al6 moved by 0.00017 0.00091 0.01497; energy -100600.552318
Al1 0.00049 0.00247 -0.00338
Al2 0.00058 -0.00099 0.00085
Al3 -0.00691 -0.00276 -0.00380
Al4 0.00246 -0.00101 0.00705
Al5 -0.00060 -0.00069 0.00296
Al6 -0.00096 -0.00142 -0.14965
Al7 -0.00104 -0.03172 0.01435
Al8 -0.00186 -0.00362 0.00107
Al9 0.00218 0.00133 0.00106
Al10 0.00240 0.00313 0.00001
Bi1 0.00074 -0.00035 0.00547
Bi2 -0.00198 0.00014 0.00594
Bi3 -0.00102 0.00014 -0.00277
Bi4 0.03581 -0.00216 0.00418
Cl1 0.00201 0.02429 0.04962
Cl2 0.00050 -0.00007 -0.00117
Cl3 0.00131 -0.00024 0.00089
Cl4 -0.00021 0.00099 0.00227
Cl5 -0.00212 -0.00026 -0.00045
Cl6 0.00045 -0.00101 -0.00263
Cl7 -0.00077 0.00307 -0.00465
Cl8 -0.00045 -0.00128 0.00155
Cl9 -0.00024 0.00037 -0.00040
Cl10 0.00008 -0.00013 -0.00059
Cl11 0.00351 -0.00909 0.01135
Cl12 -0.00049 0.00049 0.00190
Cl13 0.00006 -0.00046 0.00004
Cl14 -0.00001 0.00018 -0.00334
Cl15 0.00079 0.00110 -0.00025
Cl16 0.00091 -0.00008 0.00014
Cl17 0.00046 0.00123 -0.00011
Cl18 -0.00035 -0.00016 -0.00075
Cl19 0.00082 0.00083 0.00072
Cl20 -0.00010 -0.00218 0.01375
Cl21 -0.00183 -0.00105 0.00035
Cl22 -0.00035 -0.00068 -0.00170
Cl23 0.00002 -0.00014 0.00057
Cl24 0.00080 0.00078 0.00113
Cl25 0.00054 0.00071 -0.00206
Cl26 -0.00160 0.00208 -0.00218
Cl27 -0.00066 0.00014 -0.00082
Cl28 -0.00135 0.00195 -0.00572
Cl29 0.00079 -0.00081 -0.00025
Cl30 0.00057 0.00025 -0.00087
Cl31 -0.00061 -0.00067 0.00185
Cl32 -0.00078 -0.00057 0.00132
Cl33 -0.00262 -0.00087 0.00902
Cl34 -0.00381 0.00260 0.01365
Cl35 0.00352 0.00488 -0.00150
Cl36 -0.00376 0.00226 -0.00329
Cl37 -0.00059 -0.00029 -0.00318
Cl38 0.00011 0.00141 0.00026
Cl39 -0.00072 0.00047 -0.00024
Cl40 -0.00002 -0.00071 -0.00183
Cl41 -0.00740 -0.00373 0.00047
Cl42 -0.01673 0.01188 0.04381

Al6 moved by -0.00017 -0.00091 -0.01497; energy -100600.552289
Al1 0.00052 -0.00044 0.00398
Al2 0.00026 0.00055 -0.00239
Al3 0.00822 0.00230 0.00403
Al4 -0.00548 0.00049 -0.00917
Al5 -0.00023 0.00148 -0.00474
Al6 0.00022 0.00009 0.15257
Al7 -0.00096 0.03173 -0.01451
Al8 0.00060 0.00366 -0.00072
Al9 -0.00128 -0.00009 -0.00103
Al10 0.00074 -0.00283 0.00488
Bi1 -0.00148 0.00151 -0.01073
Bi2 0.00070 -0.00275 -0.00418
Bi3 0.00128 0.00243 0.00256
Bi4 -0.03519 -0.00292 0.00273
Cl1 -0.00181 -0.02634 -0.05699
Cl2 -0.00007 -0.00021 0.00099
Cl3 0.00044 0.00048 -0.00082
Cl4 -0.00202 -0.00095 -0.00242
Cl5 0.00230 -0.00047 0.00114
Cl6 -0.00014 0.00092 0.00218
Cl7 0.00039 -0.00077 0.00305
Cl8 -0.00025 -0.00014 -0.00192
Cl9 -0.00096 -0.00020 0.00030
Cl10 0.00052 -0.00004 0.00170
Cl11 -0.00274 0.01004 -0.01192
Cl12 -0.00142 -0.00025 -0.00098
Cl13 0.00043 0.00011 -0.00104
Cl14 0.00078 -0.00149 0.00248
Cl15 0.00005 -0.00138 -0.00037
Cl16 -0.00050 -0.00087 -0.00070
Cl17 -0.00082 -0.00063 0.00127
Cl18 0.00033 0.00013 0.00237
Cl19 0.00002 -0.00049 -0.00011
Cl20 -0.00089 0.00234 -0.01390
Cl21 0.00177 0.00153 -0.00041
Cl22 -0.00059 0.00139 -0.00043
Cl23 0.00037 -0.00009 -0.00043
Cl24 -0.00097 -0.00041 -0.00166
Cl25 0.00010 -0.00063 0.00174
Cl26 0.00083 -0.00068 0.00132
Cl27 0.00040 -0.00027 0.00089
Cl28 0.00309 -0.00164 0.00597
Cl29 -0.00006 0.00139 0.00022
Cl30 0.00097 0.00130 0.00029
Cl31 -0.00056 0.00034 -0.00232
Cl32 -0.00005 -0.00033 -0.00039
Cl33 0.00342 0.00144 -0.00877
Cl34 0.00332 -0.00294 -0.01573
Cl35 -0.00237 -0.00464 0.00143
Cl36 0.00399 -0.00207 0.00300
Cl37 -0.00011 0.00026 0.00395
Cl38 -0.00044 -0.00180 0.00050
Cl39 -0.00097 -0.00033 0.00107
Cl40 0.00137 0.00051 0.00179
Cl41 0.00773 0.00316 -0.00091
Cl42 0.01720 -0.01053 -0.03872

Al7 moved by 0.01500 0.00000 -0.00001; energy -100600.552280
Al1 0.00643 0.00187 0.00273
Al2 -0.00067 -0.00039 -0.00098
Al3 0.00020 0.00135 0.00025
Al4 -0.00040 0.00893 0.03206
Al5 -0.00048 0.00459 -0.00221
Al6 -0.00411 0.00082 0.00068
Al7 -0.15295 -0.00763 -0.00268
Al8 0.00180 0.03447 -0.00740
Al9 0.00638 0.00319 -0.00009
Al10 0.00259 0.00005 0.00321
Bi1 -0.00015 0.00074 -0.00445
Bi2 -0.00063 -0.00128 0.00560
Bi3 0.00031 0.00052 0.00007
Bi4 0.00033 -0.00173 0.00534
Cl1 0.00897 0.00055 -0.00124
Cl2 0.00094 -0.00063 -0.00014
Cl3 -0.00029 -0.00057 -0.00017
Cl4 -0.00086 -0.00008 -0.00028
Cl5 -0.00175 -0.00427 -0.00131
Cl6 -0.00117 0.00020 0.00093
Cl7 -0.00023 0.00123 -0.00039
Cl8 -0.00099 -0.00060 -0.00059
Cl9 -0.00015 0.00058 -0.00025
Cl10 0.00070 -0.00042 0.00131
Cl11 0.00105 0.00006 -0.00026
Cl12 -0.00104 0.00003 0.00054
Cl13 -0.00036 -0.00065 -0.00042
Cl14 0.00048 0.00119 -0.00634
Cl15 0.01621 -0.00353 -0.00001
Cl16 -0.00579 -0.00402 -0.00131
Cl17 -0.00086 -0.00035 0.00082
Cl18 0.00080 -0.00035 0.00130
Cl19 0.00056 0.00013 0.00013
Cl20 0.00832 -0.00067 -0.00188
Cl21 -0.00028 0.00019 -0.00003
Cl22 -0.00131 0.00012 -0.00273
Cl23 -0.00098 0.00068 -0.00025
Cl24 -0.00222 -0.00326 -0.00263
Cl25 0.00027 -0.00435 0.00350
Cl26 -0.00022 0.00034 -0.00107
Cl27 -0.00549 -0.00217 -0.00263
Cl28 0.01658 -0.00114 -0.00320
Cl29 0.00105 0.00068 -0.00006
Cl30 0.00038 0.00078 -0.00060
Cl31 -0.00101 0.00015 -0.00094
Cl32 -0.00113 -0.00076 0.00083
Cl33 0.00100 -0.00075 0.00003
Cl34 0.00118 -0.00072 -0.00219
Cl35 0.05654 -0.01560 0.00264
Cl36 0.05280 -0.00531 -0.01454
Cl37 0.00054 0.00005 0.00053
Cl38 -0.00002 -0.00052 0.00057
Cl39 -0.00079 -0.00036 0.00056
Cl40 -0.00046 -0.00058 -0.00038
Cl41 -0.00016 -0.00030 -0.00032
Cl42 0.00055 -0.00053 0.00037

Al7 moved by -0.01500 0.00000 0.00001; energy -100600.552310
Al1 -0.00541 0.00018 -0.00213
Al2 0.00150 -0.00005 -0.00055
Al3 0.00106 -0.00189 0.00005
Al4 -0.00254 -0.00954 -0.03449
Al5 -0.00035 -0.00377 0.00045
Al6 0.00374 -0.00137 0.00081
Al7 0.15111 0.00676 0.00345
Al8 -0.00311 -0.03412 0.00767
Al9 -0.00548 -0.00197 0.00010
Al10 0.00056 0.00023 0.00171
Bi1 -0.00061 0.00042 -0.00083
Bi2 -0.00064 -0.00136 -0.00387
Bi3 -0.00004 0.00203 -0.00031
Bi4 -0.00001 -0.00336 0.00162
Cl1 -0.00880 -0.00078 -0.00034
Cl2 -0.00049 0.00034 -0.00005
Cl3 0.00205 0.00080 0.00024
Cl4 -0.00138 0.00014 0.00015
Cl5 0.00190 0.00357 0.00202
Cl6 0.00150 -0.00027 -0.00136
Cl7 -0.00014 0.00107 -0.00120
Cl8 0.00028 -0.00082 0.00021
Cl9 -0.00105 -0.00040 0.00015
Cl10 -0.00010 0.00025 -0.00020
Cl11 -0.00026 0.00067 -0.00010
Cl12 -0.00086 0.00022 0.00038
Cl13 0.00085 0.00030 -0.00057
Cl14 0.00028 -0.00251 0.00554
Cl15 -0.01534 0.00274 -0.00050
Cl16 0.00621 0.00308 0.00075
Cl17 0.00050 0.00094 0.00033
Cl18 -0.00082 0.00032 0.00032
Cl19 0.00030 0.00022 0.00047
Cl20 -0.00928 0.00096 0.00107
Cl21 0.00023 0.00030 -0.00003
Cl22 0.00036 0.00060 0.00061
Cl23 0.00137 -0.00093 0.00039
Cl24 0.00206 0.00360 0.00209
Cl25 0.00037 0.00438 -0.00379
Cl26 -0.00055 0.00106 0.00018
Cl27 0.00523 0.00205 0.00270
Cl28 -0.01489 0.00162 0.00404
Cl29 -0.00033 -0.00009 0.00003
Cl30 0.00116 0.00077 0.00002
Cl31 -0.00016 -0.00050 0.00045
Cl32 0.00030 -0.00012 0.00012
Cl33 -0.00075 0.00132 0.00030
Cl34 -0.00113 0.00034 0.00001
Cl35 -0.04952 0.01598 -0.00295
Cl36 -0.05865 0.00572 0.01400
Cl37 -0.00126 -0.00006 0.00023
Cl38 -0.00032 0.00012 0.00016
Cl39 -0.00089 0.00049 0.00027
Cl40 0.00182 0.00039 0.00035
Cl41 0.00054 -0.00025 -0.00012
Cl42 -0.00011 0.00016 -0.00003

Al7 moved by 0.00375 0.01452 0.00001; energy -100600.552332
Al1 0.00418 0.00272 0.00097
Al2 -0.00017 -0.00012 -0.00300
Al3 0.00407 0.00310 -0.00041
Al4 0.00815 -0.00210 0.00757
Al5 0.00126 0.00452 -0.00529
Al6 -0.00137 -0.01530 -0.02894
Al7 -0.04629 -0.13959 -0.00264
Al8 0.03329 0.00868 -0.00388
Al9 0.00287 0.00217 -0.00090
Al10 0.00155 -0.00086 0.00342
Bi1 0.00022 0.00323 -0.00282
Bi2 -0.00016 -0.00298 0.00176
Bi3 -0.00051 0.00478 0.00170
Bi4 0.00050 -0.00447 0.00090
Cl1 0.00235 0.04606 0.00744
Cl2 -0.00281 -0.00439 0.00306
Cl3 0.00068 -0.00221 0.00050
Cl4 -0.00203 -0.00090 -0.00140
Cl5 -0.00270 -0.00073 0.00034
Cl6 0.00102 -0.00021 -0.00008
Cl7 -0.00018 0.00111 -0.00064
Cl8 -0.00075 -0.00095 -0.00122
Cl9 -0.00022 0.00051 0.00007
Cl10 0.00029 -0.00037 0.00161
Cl11 -0.00131 -0.00269 0.00367
Cl12 -0.00137 -0.00041 -0.00012
Cl13 0.00015 -0.00224 -0.00065
Cl14 -0.00055 0.00198 -0.00161
Cl15 -0.01000 0.04992 -0.00863
Cl16 -0.00159 -0.00058 -0.00058
Cl17 -0.00135 -0.00104 0.00125
Cl18 0.00019 -0.00009 0.00248
Cl19 0.00015 -0.00048 0.00052
Cl20 0.00107 0.02175 0.01146
Cl21 0.00008 0.00109 -0.00031
Cl22 -0.00061 0.00047 -0.00141
Cl23 0.00134 -0.00117 0.00001
Cl24 -0.00580 -0.00121 -0.00299
Cl25 -0.00233 -0.00164 0.00431
Cl26 -0.00041 0.00011 0.00068
Cl27 -0.00151 0.00038 -0.00044
Cl28 0.00045 0.01223 0.01233
Cl29 0.00056 0.00080 0.00008
Cl30 0.00059 0.00095 -0.00032
Cl31 -0.00092 0.00072 -0.00122
Cl32 -0.00064 -0.00088 0.00085
Cl33 -0.00227 0.00003 0.00273
Cl34 0.00317 0.00177 0.00279
Cl35 0.01056 0.01159 -0.00091
Cl36 0.01196 0.00759 -0.00136
Cl37 -0.00123 0.00067 -0.00111
Cl38 -0.00041 -0.00104 0.00153
Cl39 -0.00134 -0.00132 0.00110
Cl40 0.00021 -0.00052 -0.00044
Cl41 0.00021 0.00033 -0.00045
Cl42 -0.00029 0.00120 -0.00136

Al7 moved by -0.00375 -0.01452 -0.00001; energy -100600.552350
Al1 -0.00315 -0.00072 -0.00040
Al2 0.00100 -0.00032 0.00148
Al3 -0.00283 -0.00366 0.00073
Al4 -0.01109 0.00165 -0.00962
Al5 -0.00208 -0.00371 0.00350
Al6 0.00103 0.01481 0.03077
Al7 0.04361 0.13849 0.00263
Al8 -0.03419 -0.00866 0.00418
Al9 -0.00196 -0.00091 0.00091
Al10 0.00160 0.00114 0.00148
Bi1 -0.00096 -0.00206 -0.00245
Bi2 -0.00112 0.00034 0.00001
Bi3 0.00074 -0.00221 -0.00195
Bi4 -0.00016 -0.00061 0.00608
Cl1 -0.00210 -0.05135 -0.00767
Cl2 0.00325 0.00411 -0.00323
Cl3 0.00107 0.00245 -0.00043
Cl4 -0.00019 0.00095 0.00126
Cl5 0.00286 -0.00005 0.00035
Cl6 -0.00071 0.00012 -0.00037
Cl7 -0.00020 0.00119 -0.00096
Cl8 0.00004 -0.00046 0.00084
Cl9 -0.00097 -0.00033 -0.00018
Cl10 0.00031 0.00020 -0.00051
Cl11 0.00211 0.00344 -0.00406
Cl12 -0.00051 0.00067 0.00104
Cl13 0.00035 0.00187 -0.00034
Cl14 0.00131 -0.00326 0.00074
Cl15 0.01093 -0.04507 0.00692
Cl16 0.00201 -0.00033 0.00004
Cl17 0.00098 0.00163 -0.00009
Cl18 -0.00021 0.00006 -0.00085
Cl19 0.00071 0.00083 0.00007
Cl20 -0.00209 -0.02153 -0.01204
Cl21 -0.00013 -0.00060 0.00024
Cl22 -0.00035 0.00025 -0.00072
Cl23 -0.00093 0.00094 0.00013
Cl24 0.00559 0.00160 0.00246
Cl25 0.00294 0.00172 -0.00461
Cl26 -0.00036 0.00129 -0.00158
Cl27 0.00123 -0.00052 0.00050
Cl28 0.00130 -0.01177 -0.01202
Cl29 0.00016 -0.00020 -0.00012
Cl30 0.00095 0.00061 -0.00027
Cl31 -0.00026 -0.00105 0.00075
Cl32 -0.00020 -0.00003 0.00011
Cl33 0.00256 0.00054 -0.00244
Cl34 -0.00319 -0.00217 -0.00502
Cl35 -0.00945 -0.01132 0.00081
Cl36 -0.01154 -0.00727 0.00102
Cl37 0.00052 -0.00069 0.00185
Cl38 0.00008 0.00064 -0.00081
Cl39 -0.00035 0.00145 -0.00027
Cl40 0.00115 0.00032 0.00041
Cl41 0.00017 -0.00088 0.00001
Cl42 0.00072 -0.00158 0.00169

Al7 moved by 0.00017 0.00091 0.01497; energy -100600.552157
Al1 0.00058 0.00002 -0.00104
Al2 0.00011 -0.00187 0.00271
Al3 -0.00050 -0.00415 0.00189
Al4 0.03256 -0.00018 0.00042
Al5 -0.00020 0.00011 -0.00021
Al6 0.00101 -0.03266 0.01529
Al7 -0.00597 -0.01031 -0.17002
Al8 -0.00566 -0.00125 -0.00454
Al9 0.00292 0.00093 -0.00146
Al10 0.00187 0.00078 0.00342
Bi1 -0.00180 0.00143 0.00095
Bi2 0.00153 -0.00483 0.01158
Bi3 0.00052 0.00232 -0.00407
Bi4 0.00577 -0.00275 0.01323
Cl1 -0.00019 -0.00126 0.01368
Cl2 0.00035 0.00036 0.00060
Cl3 0.00071 0.00027 0.00019
Cl4 -0.00037 0.00077 0.00100
Cl5 -0.00445 -0.00262 0.00112
Cl6 0.00075 -0.00025 -0.00080
Cl7 -0.00032 0.00214 -0.00325
Cl8 -0.00033 -0.00078 -0.00026
Cl9 0.00001 0.00148 -0.00070
Cl10 0.00007 -0.00019 -0.00076
Cl11 0.00068 0.00165 -0.00023
Cl12 0.00014 0.00102 0.00095
Cl13 -0.00031 -0.00105 0.00136
Cl14 -0.00238 0.00223 -0.00423
Cl15 0.00231 -0.00554 0.01045
Cl16 0.00033 0.00000 0.00098
Cl17 0.00028 0.00060 0.00035
Cl18 -0.00012 0.00000 0.00008
Cl19 0.00061 0.00043 -0.00101
Cl20 -0.00269 0.02676 0.05949
Cl21 -0.00136 0.00046 -0.00037
Cl22 -0.00029 -0.00024 -0.00429
Cl23 0.00031 -0.00042 0.00016
Cl24 -0.00004 0.00103 0.00168
Cl25 0.00037 0.00135 0.00036
Cl26 0.00004 0.00029 -0.00483
Cl27 -0.00061 0.00003 0.00102
Cl28 -0.01390 0.01342 0.05484
Cl29 0.00033 0.00110 -0.00074
Cl30 -0.00011 0.00032 -0.00222
Cl31 -0.00070 -0.00032 0.00045
Cl32 -0.00093 -0.00119 0.00265
Cl33 0.00274 0.00525 -0.00186
Cl34 -0.00490 0.00172 -0.00464
Cl35 0.00022 -0.00029 0.00937
Cl36 -0.00173 0.00283 0.01539
Cl37 -0.00377 0.00121 -0.00598
Cl38 0.00001 0.00045 -0.00142
Cl39 -0.00032 -0.00105 0.00040
Cl40 0.00046 -0.00037 -0.00037
Cl41 -0.00098 -0.00067 -0.00046
Cl42 -0.00265 0.00147 -0.00631

Al7 moved by -0.00017 -0.00091 -0.01497; energy -100600.552162
Al1 0.00043 0.00200 0.00160
Al2 0.00073 0.00144 -0.00422
Al3 0.00175 0.00358 -0.00161
Al4 -0.03589 -0.00035 -0.00248
Al5 -0.00063 0.00068 -0.00154
Al6 -0.00137 0.03167 -0.01359
Al7 0.00458 0.01086 0.16934
Al8 0.00432 0.00117 0.00493
Al9 -0.00201 0.00032 0.00149
Al10 0.00127 -0.00049 0.00146
Bi1 0.00106 -0.00028 -0.00619
Bi2 -0.00281 0.00221 -0.00983
Bi3 -0.00028 0.00024 0.00381
Bi4 -0.00541 -0.00235 -0.00626
Cl1 0.00034 0.00083 -0.01521
Cl2 0.00010 -0.00064 -0.00080
Cl3 0.00106 -0.00003 -0.00012
Cl4 -0.00186 -0.00071 -0.00112
Cl5 0.00466 0.00189 -0.00045
Cl6 -0.00044 0.00016 0.00034
Cl7 -0.00006 0.00016 0.00164
Cl8 -0.00038 -0.00064 -0.00011
Cl9 -0.00121 -0.00131 0.00059
Cl10 0.00053 0.00003 0.00186
Cl11 0.00011 -0.00090 -0.00013
Cl12 -0.00202 -0.00076 -0.00003
Cl13 0.00080 0.00070 -0.00236
Cl14 0.00317 -0.00355 0.00336
Cl15 -0.00147 0.00488 -0.01090
Cl16 0.00010 -0.00091 -0.00152
Cl17 -0.00064 0.00000 0.00080
Cl18 0.00010 -0.00004 0.00154
Cl19 0.00025 -0.00008 0.00160
Cl20 0.00145 -0.02496 -0.05362
Cl21 0.00129 0.00003 0.00031
Cl22 -0.00064 0.00095 0.00215
Cl23 0.00009 0.00019 -0.00001
Cl24 -0.00012 -0.00064 -0.00218
Cl25 0.00027 -0.00128 -0.00072
Cl26 -0.00082 0.00112 0.00394
Cl27 0.00035 -0.00016 -0.00096
Cl28 0.01558 -0.01487 -0.06033
Cl29 0.00039 -0.00052 0.00071
Cl30 0.00165 0.00123 0.00163
Cl31 -0.00047 -0.00002 -0.00091
Cl32 0.00010 0.00028 -0.00170
Cl33 -0.00246 -0.00462 0.00217
Cl34 0.00489 -0.00206 0.00245
Cl35 0.00040 0.00059 -0.00945
Cl36 0.00249 -0.00264 -0.01572
Cl37 0.00307 -0.00123 0.00676
Cl38 -0.00034 -0.00085 0.00215
Cl39 -0.00137 0.00120 0.00043
Cl40 0.00089 0.00018 0.00033
Cl41 0.00136 0.00012 0.00002
Cl42 0.00307 -0.00184 0.00662

Al8 moved by 0.01500 0.00000 -0.00001; energy -100600.552298
Al1 0.00546 0.01278 0.03325
Al2 0.00036 0.00031 0.00075
Al3 0.00051 0.00031 -0.00061
Al4 0.00420 0.00045 0.00138
Al5 -0.00443 0.00132 -0.00020
Al6 -0.00067 0.00385 -0.00068
Al7 0.00148 0.03387 -0.00711
Al8 -0.15094 -0.00578 -0.00390
Al9 0.00077 -0.00140 0.00046
Al10 0.00210 0.00098 0.00623
Bi1 -0.00067 0.00314 -0.00248
Bi2 -0.00004 -0.00159 0.00259
Bi3 0.00620 0.00366 -0.00094
Bi4 -0.00148 -0.00344 0.00326
Cl1 0.00071 -0.00093 -0.00072
Cl2 0.00940 -0.00256 -0.00051
Cl3 -0.00159 -0.00455 -0.00206
Cl4 -0.00258 0.00020 0.00056
Cl5 -0.00116 -0.00070 0.00013
Cl6 0.00020 -0.00012 -0.00065
Cl7 -0.00017 0.00112 -0.00089
Cl8 0.00013 -0.00085 -0.00044
Cl9 -0.00082 0.00014 -0.00021
Cl10 0.00088 -0.00019 0.00035
Cl11 0.00065 -0.00005 -0.00002
Cl12 -0.00150 0.00002 0.00038
Cl13 -0.00002 0.00017 0.00023
Cl14 -0.00030 -0.00043 -0.00153
Cl15 0.05096 -0.01560 0.00113
Cl16 0.05410 -0.00769 -0.01575
Cl17 0.00113 -0.00120 0.00078
Cl18 0.00076 -0.00060 0.00013
Cl19 0.00043 0.00000 0.00013
Cl20 -0.00029 -0.00430 0.00324
Cl21 0.00069 0.00069 -0.00058
Cl22 -0.00140 0.00023 -0.00206
Cl23 -0.00651 -0.00284 -0.00242
Cl24 0.01546 -0.00035 -0.00210
Cl25 0.00923 0.00002 0.00007
Cl26 -0.00018 0.00008 -0.00024
Cl27 -0.00158 0.00088 -0.00050
Cl28 -0.00087 -0.00300 -0.00206
Cl29 0.00053 0.00028 0.00003
Cl30 0.00048 0.00078 -0.00061
Cl31 -0.00098 0.00040 -0.00570
Cl32 -0.00054 -0.00110 0.00106
Cl33 -0.00020 -0.00029 0.00054
Cl34 0.00091 -0.00064 -0.00070
Cl35 0.01626 -0.00234 0.00026
Cl36 -0.00578 -0.00326 -0.00124
Cl37 -0.00094 0.00017 -0.00015
Cl38 -0.00019 -0.00025 0.00003
Cl39 -0.00026 0.00002 -0.00011
Cl40 0.00065 0.00023 0.00001
Cl41 0.00054 0.00050 -0.00108
Cl42 0.00092 -0.00056 0.00127

Al8 moved by -0.01500 0.00000 0.00001; energy -100600.552317
Al1 -0.00448 -0.01064 -0.03233
Al2 0.00049 -0.00074 -0.00226
Al3 0.00074 -0.00086 0.00092
Al4 -0.00721 -0.00099 -0.00351
Al5 0.00358 -0.00061 -0.00145
Al6 0.00032 -0.00451 0.00229
Al7 -0.00343 -0.03456 0.00710
Al8 0.14977 0.00634 0.00348
Al9 0.00014 0.00263 -0.00045
Al10 0.00103 -0.00068 -0.00130
Bi1 -0.00009 -0.00197 -0.00278
Bi2 -0.00123 -0.00103 -0.00086
Bi3 -0.00594 -0.00107 0.00071
Bi4 0.00182 -0.00165 0.00370
Cl1 -0.00057 0.00024 -0.00075
Cl2 -0.00893 0.00173 0.00045
Cl3 0.00336 0.00476 0.00210
Cl4 0.00035 -0.00015 -0.00070
Cl5 0.00132 -0.00003 0.00056
Cl6 0.00013 0.00003 0.00019
Cl7 -0.00021 0.00117 -0.00071
Cl8 -0.00082 -0.00057 0.00007
Cl9 -0.00038 0.00003 0.00010
Cl10 -0.00028 0.00004 0.00073
Cl11 0.00013 0.00080 -0.00036
Cl12 -0.00039 0.00024 0.00054
Cl13 0.00052 -0.00055 -0.00122
Cl14 0.00107 -0.00087 0.00068
Cl15 -0.05602 0.01528 -0.00139
Cl16 -0.04789 0.00647 0.01525
Cl17 -0.00145 0.00178 0.00038
Cl18 -0.00081 0.00057 0.00148
Cl19 0.00043 0.00036 0.00046
Cl20 -0.00072 0.00478 -0.00350
Cl21 -0.00074 -0.00021 0.00052
Cl22 0.00045 0.00049 -0.00007
Cl23 0.00691 0.00261 0.00256
Cl24 -0.01560 0.00057 0.00107
Cl25 -0.00859 0.00019 0.00008
Cl26 -0.00059 0.00132 -0.00065
Cl27 0.00131 -0.00098 0.00058
Cl28 0.00260 0.00335 0.00233
Cl29 0.00019 0.00030 -0.00006
Cl30 0.00106 0.00077 0.00002
Cl31 -0.00019 -0.00074 0.00517
Cl32 -0.00030 0.00020 -0.00011
Cl33 0.00047 0.00086 -0.00022
Cl34 -0.00090 0.00026 -0.00148
Cl35 -0.01515 0.00320 -0.00046
Cl36 0.00598 0.00348 0.00093
Cl37 0.00024 -0.00019 0.00092
Cl38 -0.00015 -0.00015 0.00070
Cl39 -0.00141 0.00014 0.00091
Cl40 0.00072 -0.00042 -0.00004
Cl41 -0.00015 -0.00105 0.00063
Cl42 -0.00050 0.00020 -0.00096

Al8 moved by 0.00375 0.01452 0.00001; energy -100600.552236
Al1 0.01156 0.00017 0.00793
Al2 0.00089 -0.00127 -0.00278
Al3 0.00118 0.00160 0.00072
Al4 0.00281 0.00113 -0.00011
Al5 0.00074 -0.01427 -0.03097
Al6 0.00138 0.00381 -0.00329
Al7 0.03265 0.00847 -0.00335
Al8 -0.04362 -0.15356 0.00651
Al9 -0.00143 0.00249 0.00129
Al10 0.00245 -0.00101 0.00308
Bi1 0.00505 0.00593 -0.00209
Bi2 -0.00047 -0.00298 0.00203
Bi3 0.00250 0.00365 -0.00077
Bi4 -0.00112 -0.00372 0.00055
Cl1 -0.00255 -0.00448 0.00191
Cl2 -0.00045 0.05910 0.00329
Cl3 -0.00190 -0.00086 -0.00057
Cl4 -0.00155 -0.00038 -0.00075
Cl5 -0.00018 -0.00212 0.00054
Cl6 0.00007 -0.00132 -0.00210
Cl7 -0.00023 0.00068 -0.00074
Cl8 -0.00117 -0.00004 -0.00128
Cl9 0.00018 0.00089 0.00027
Cl10 0.00000 0.00123 -0.00013
Cl11 -0.00009 -0.00079 0.00041
Cl12 -0.00070 -0.00028 0.00009
Cl13 0.00043 -0.00079 -0.00028
Cl14 -0.00009 0.00029 -0.00142
Cl15 0.01010 0.01185 -0.00122
Cl16 0.00968 0.00754 -0.00150
Cl17 -0.00288 0.00024 0.00328
Cl18 0.00120 0.00151 0.00498
Cl19 0.00031 0.00012 -0.00004
Cl20 -0.00317 -0.00150 0.00408
Cl21 0.00018 0.00126 -0.00050
Cl22 -0.00088 0.00051 -0.00117
Cl23 -0.00156 -0.00030 0.00000
Cl24 0.00001 0.01158 0.01105
Cl25 0.00275 0.02216 0.00901
Cl26 -0.00047 -0.00039 0.00064
Cl27 0.00065 -0.00062 0.00021
Cl28 -0.00473 -0.00099 -0.00277
Cl29 0.00049 0.00123 0.00004
Cl30 0.00053 0.00097 -0.00041
Cl31 -0.00183 0.00184 -0.00153
Cl32 -0.00032 -0.00241 0.00063
Cl33 -0.00061 -0.00100 0.00083
Cl34 0.00037 -0.00039 0.00116
Cl35 -0.01017 0.05076 -0.00919
Cl36 -0.00175 0.00005 -0.00053
Cl37 -0.00091 0.00002 -0.00102
Cl38 -0.00022 -0.00055 0.00095
Cl39 -0.00387 -0.00410 0.00481
Cl40 -0.00013 -0.00062 -0.00076
Cl41 0.00042 0.00007 -0.00040
Cl42 0.00049 -0.00042 0.00134

Al8 moved by -0.00375 -0.01452 -0.00001; energy -100600.552236
Al1 -0.01060 0.00178 -0.00739
Al2 -0.00005 0.00083 0.00125
Al3 0.00007 -0.00215 -0.00041
Al4 -0.00584 -0.00162 -0.00199
Al5 -0.00156 0.01493 0.02899
Al6 -0.00176 -0.00444 0.00492
Al7 -0.03499 -0.00883 0.00331
Al8 0.04325 0.15430 -0.00620
Al9 0.00236 -0.00125 -0.00128
Al10 0.00069 0.00130 0.00181
Bi1 -0.00578 -0.00477 -0.00319
Bi2 -0.00080 0.00036 -0.00027
Bi3 -0.00225 -0.00113 0.00053
Bi4 0.00148 -0.00136 0.00642
Cl1 0.00270 0.00378 -0.00340
Cl2 0.00054 -0.05450 -0.00490
Cl3 0.00365 0.00114 0.00063
Cl4 -0.00068 0.00043 0.00061
Cl5 0.00035 0.00138 0.00014
Cl6 0.00024 0.00124 0.00166
Cl7 -0.00015 0.00162 -0.00085
Cl8 0.00048 -0.00138 0.00092
Cl9 -0.00137 -0.00071 -0.00037
Cl10 0.00060 -0.00139 0.00123
Cl11 0.00088 0.00155 -0.00080
Cl12 -0.00118 0.00054 0.00083
Cl13 0.00006 0.00044 -0.00071
Cl14 0.00085 -0.00160 0.00055
Cl15 -0.00916 -0.01211 0.00062
Cl16 -0.00951 -0.00854 0.00098
Cl17 0.00250 0.00036 -0.00210
Cl18 -0.00121 -0.00152 -0.00332
Cl19 0.00055 0.00023 0.00063
Cl20 0.00221 0.00193 -0.00433
Cl21 -0.00024 -0.00078 0.00043
Cl22 -0.00006 0.00021 -0.00097
Cl23 0.00198 0.00010 0.00015
Cl24 -0.00017 -0.01132 -0.01157
Cl25 -0.00209 -0.02191 -0.00909
Cl26 -0.00030 0.00179 -0.00153
Cl27 -0.00092 0.00048 -0.00013
Cl28 0.00652 0.00129 0.00303
Cl29 0.00023 -0.00063 -0.00008
Cl30 0.00101 0.00058 -0.00018
Cl31 0.00066 -0.00219 0.00107
Cl32 -0.00052 0.00152 0.00032
Cl33 0.00088 0.00158 -0.00051
Cl34 -0.00036 0.00001 -0.00336
Cl35 0.01122 -0.05589 0.01041
Cl36 0.00195 0.00015 0.00022
Cl37 0.00022 -0.00004 0.00179
Cl38 -0.00011 0.00015 -0.00022
Cl39 0.00218 0.00423 -0.00398
Cl40 0.00148 0.00043 0.00073
Cl41 -0.00005 -0.00063 -0.00004
Cl42 -0.00007 0.00006 -0.00102

Al8 moved by 0.00017 0.00091 0.01497; energy -100600.552320
Al1 0.03430 0.00204 -0.00182
Al2 0.00369 -0.00104 0.00709
Al3 -0.00026 0.00054 0.00375
Al4 -0.00173 -0.00119 -0.00255
Al5 -0.00237 -0.03120 0.01300
Al6 0.00030 -0.00076 0.00148
Al7 -0.00637 -0.00195 -0.00475
Al8 -0.00679 -0.00258 -0.14884
Al9 0.00118 0.00180 -0.00317
Al10 0.00346 -0.00166 0.01000
Bi1 -0.00270 -0.00404 -0.00135
Bi2 0.00171 -0.00044 0.00336
Bi3 0.00227 0.00252 -0.00167
Bi4 -0.00019 -0.00544 0.00965
Cl1 0.00028 0.00027 -0.00010
Cl2 0.00017 -0.00427 0.01456
Cl3 -0.00342 -0.00352 0.00104
Cl4 -0.00093 -0.00004 -0.00068
Cl5 -0.00017 -0.00053 0.00075
Cl6 0.00052 0.00039 0.00120
Cl7 -0.00011 0.00229 -0.00265
Cl8 -0.00361 -0.00035 -0.00507
Cl9 -0.00115 -0.00006 -0.00091
Cl10 -0.00126 0.00167 -0.00468
Cl11 0.00074 -0.00037 -0.00027
Cl12 -0.00086 -0.00003 -0.00021
Cl13 0.00005 -0.00052 0.00122
Cl14 0.00047 -0.00086 -0.00017
Cl15 -0.00012 -0.00003 0.00897
Cl16 -0.00325 0.00264 0.01554
Cl17 0.00459 0.00515 -0.00075
Cl18 -0.00331 0.00233 -0.00248
Cl19 0.00011 0.00007 -0.00242
Cl20 -0.00045 0.00147 0.00030
Cl21 0.00012 0.00256 -0.00147
Cl22 -0.00151 0.00030 -0.00322
Cl23 -0.00015 -0.00001 0.00095
Cl24 -0.01353 0.01316 0.05585
Cl25 0.00137 0.02290 0.03939
Cl26 -0.00022 0.00159 -0.00344
Cl27 0.00014 -0.00017 0.00059
Cl28 0.00096 0.00102 0.00231
Cl29 -0.00167 0.00014 -0.00100
Cl30 0.00005 0.00047 -0.00288
Cl31 -0.00345 0.00231 -0.00269
Cl32 -0.00049 -0.00096 0.00218
Cl33 0.00042 0.00031 -0.00029
Cl34 -0.00043 -0.00068 -0.00235
Cl35 0.00288 -0.00694 0.01008
Cl36 0.00033 0.00063 0.00125
Cl37 -0.00028 0.00003 0.00031
Cl38 -0.00049 0.00026 -0.00202
Cl39 -0.00019 0.00112 0.00049
Cl40 0.00119 -0.00003 0.00076
Cl41 0.00018 0.00019 -0.00112
Cl42 -0.00002 -0.00052 -0.00103

Al8 moved by -0.00017 -0.00091 -0.01497; energy -100600.552315
Al1 -0.03297 -0.00001 0.00232
Al2 -0.00287 0.00061 -0.00862
Al3 0.00149 -0.00107 -0.00345
Al4 -0.00126 0.00068 0.00047
Al5 0.00156 0.03234 -0.01485
Al6 -0.00066 0.00014 0.00011
Al7 0.00446 0.00170 0.00464
Al8 0.00485 0.00165 0.14926
Al9 -0.00026 -0.00056 0.00319
Al10 -0.00030 0.00194 -0.00509
Bi1 0.00195 0.00522 -0.00389
Bi2 -0.00298 -0.00220 -0.00158
Bi3 -0.00202 0.00003 0.00141
Bi4 0.00052 0.00033 -0.00270
Cl1 -0.00014 -0.00098 -0.00137
Cl2 0.00029 0.00371 -0.01465
Cl3 0.00514 0.00373 -0.00095
Cl4 -0.00128 0.00008 0.00055
Cl5 0.00033 -0.00020 -0.00007
Cl6 -0.00019 -0.00048 -0.00166
Cl7 -0.00027 0.00000 0.00105
Cl8 0.00290 -0.00107 0.00469
Cl9 -0.00005 0.00023 0.00081
Cl10 0.00186 -0.00184 0.00579
Cl11 0.00006 0.00110 -0.00011
Cl12 -0.00102 0.00029 0.00113
Cl13 0.00045 0.00017 -0.00221
Cl14 0.00030 -0.00044 -0.00071
Cl15 0.00148 -0.00027 -0.00961
Cl16 0.00312 -0.00354 -0.01604
Cl17 -0.00498 -0.00461 0.00191
Cl18 0.00331 -0.00239 0.00411
Cl19 0.00075 0.00027 0.00301
Cl20 -0.00056 -0.00103 -0.00050
Cl21 -0.00018 -0.00206 0.00140
Cl22 0.00056 0.00043 0.00108
Cl23 0.00055 -0.00020 -0.00079
Cl24 0.01371 -0.01112 -0.05096
Cl25 -0.00068 -0.02400 -0.04497
Cl26 -0.00055 -0.00018 0.00255
Cl27 -0.00041 0.00005 -0.00052
Cl28 0.00078 -0.00073 -0.00209
Cl29 0.00240 0.00045 0.00098
Cl30 0.00148 0.00108 0.00229
Cl31 0.00224 -0.00263 0.00222
Cl32 -0.00034 0.00006 -0.00123
Cl33 -0.00015 0.00026 0.00062
Cl34 0.00044 0.00030 0.00018
Cl35 -0.00174 0.00760 -0.01035
Cl36 -0.00015 -0.00043 -0.00157
Cl37 -0.00042 -0.00004 0.00045
Cl38 0.00016 -0.00067 0.00275
Cl39 -0.00149 -0.00098 0.00031
Cl40 0.00016 -0.00016 -0.00080
Cl41 0.00020 -0.00074 0.00068
Cl42 0.00044 0.00016 0.00136

Al9 moved by 0.01500 0.00000 -0.00001; energy -100600.552291
Al1 -0.00004 0.00269 0.00068
Al2 0.00112 0.00003 -0.00180
Al3 0.00080 0.00007 0.00102
Al4 0.00207 0.03363 -0.01069
Al5 0.00314 0.00041 -0.00180
Al6 0.00074 -0.00063 0.00256
Al7 0.00493 0.00080 0.00232
Al8 -0.00031 -0.00203 0.00102
Al9 -0.15312 -0.00860 0.00050
Al10 0.00042 0.00003 0.00230
Bi1 0.00704 0.01428 0.03196
Bi2 -0.00126 0.00331 -0.00165
Bi3 -0.00470 0.00331 -0.00145
Bi4 -0.00003 -0.00551 0.00737
Cl1 -0.00045 -0.00032 -0.00193
Cl2 0.00003 0.00026 0.00031
Cl3 0.00192 -0.00131 0.00058
Cl4 -0.00011 -0.00029 -0.00074
Cl5 0.06252 -0.01573 0.00595
Cl6 0.04416 -0.00858 -0.01837
Cl7 -0.00027 0.00155 -0.00998
Cl8 -0.00013 -0.00113 0.00000
Cl9 -0.00094 -0.00159 0.00023
Cl10 -0.00054 -0.00013 0.00058
Cl11 -0.00002 0.00043 -0.00036
Cl12 -0.00055 -0.00009 0.00014
Cl13 0.00962 -0.00109 -0.00085
Cl14 0.00122 -0.00074 -0.00017
Cl15 -0.00088 -0.00041 -0.00049
Cl16 0.00028 -0.00051 -0.00059
Cl17 -0.00231 -0.00165 0.00100
Cl18 -0.00065 -0.00018 0.00163
Cl19 0.00035 0.00014 0.00009
Cl20 -0.00107 0.00027 -0.00079
Cl21 0.00046 0.00136 -0.00029
Cl22 0.00008 0.00054 -0.00051
Cl23 0.00073 -0.00052 -0.00022
Cl24 -0.00032 0.00024 -0.00044
Cl25 -0.00009 -0.00008 0.00015
Cl26 -0.00055 0.00167 -0.00344
Cl27 0.01522 -0.00349 0.00145
Cl28 -0.00469 -0.00301 -0.00056
Cl29 0.00011 0.00025 0.00015
Cl30 0.00155 0.00088 0.00015
Cl31 -0.00045 -0.00026 -0.00046
Cl32 0.00787 -0.00070 -0.00146
Cl33 0.00013 0.00043 0.00005
Cl34 -0.00101 -0.00035 -0.00263
Cl35 -0.00072 0.00102 -0.00064
Cl36 -0.00193 -0.00329 -0.00273
Cl37 -0.00020 -0.00413 0.00548
Cl38 -0.00026 -0.00040 0.00034
Cl39 -0.00378 -0.00066 0.00039
Cl40 0.01437 -0.00025 -0.00288
Cl41 0.00085 0.00013 -0.00025
Cl42 -0.00037 -0.00012 -0.00021

Al9 moved by -0.01500 0.00000 0.00001; energy -100600.552279
Al1 0.00108 -0.00067 -0.00010
Al2 -0.00030 -0.00046 0.00027
Al3 0.00042 -0.00062 -0.00072
Al4 -0.00511 -0.03380 0.00849
Al5 -0.00397 0.00037 0.00002
Al6 -0.00111 0.00000 -0.00092
Al7 -0.00693 -0.00113 -0.00238
Al8 -0.00093 0.00205 -0.00067
Al9 0.15360 0.00965 -0.00059
Al10 0.00274 0.00025 0.00260
Bi1 -0.00778 -0.01323 -0.03749
Bi2 -0.00003 -0.00590 0.00340
Bi3 0.00499 -0.00067 0.00108
Bi4 0.00039 0.00043 -0.00043
Cl1 0.00060 -0.00038 0.00043
Cl2 0.00041 -0.00054 -0.00049
Cl3 -0.00018 0.00156 -0.00052
Cl4 -0.00210 0.00034 0.00061
Cl5 -0.05606 0.01497 -0.00518
Cl6 -0.04964 0.00858 0.01822
Cl7 -0.00011 0.00074 0.00844
Cl8 -0.00059 -0.00028 -0.00037
Cl9 -0.00025 0.00175 -0.00033
Cl10 0.00114 -0.00004 0.00053
Cl11 0.00082 0.00032 -0.00002
Cl12 -0.00131 0.00035 0.00081
Cl13 -0.00915 0.00123 -0.00022
Cl14 -0.00044 -0.00056 -0.00070
Cl15 0.00171 0.00012 -0.00012
Cl16 0.00012 -0.00042 0.00004
Cl17 0.00196 0.00226 0.00015
Cl18 0.00063 0.00015 -0.00001
Cl19 0.00051 0.00021 0.00050
Cl20 0.00007 0.00016 0.00056
Cl21 -0.00052 -0.00088 0.00023
Cl22 -0.00103 0.00019 -0.00162
Cl23 -0.00036 0.00026 0.00038
Cl24 0.00015 0.00013 -0.00008
Cl25 0.00073 0.00016 -0.00047
Cl26 -0.00022 -0.00027 0.00257
Cl27 -0.01544 0.00280 -0.00124
Cl28 0.00642 0.00331 0.00081
Cl29 0.00062 0.00034 -0.00019
Cl30 0.00000 0.00068 -0.00074
Cl31 -0.00073 -0.00008 0.00000
Cl32 -0.00868 -0.00040 0.00191
Cl33 0.00015 0.00015 0.00026
Cl34 0.00102 -0.00003 0.00045
Cl35 0.00188 -0.00076 0.00055
Cl36 0.00213 0.00346 0.00241
Cl37 -0.00049 0.00406 -0.00466
Cl38 -0.00007 -0.00001 0.00039
Cl39 0.00206 0.00079 0.00043
Cl40 -0.01312 0.00020 0.00337
Cl41 -0.00048 -0.00068 -0.00019
Cl42 0.00079 -0.00024 0.00053

Al9 moved by 0.00375 0.01452 0.00001; energy -100600.552291
Al1 0.00231 0.00470 0.00145
Al2 0.00098 0.00163 -0.00048
Al3 -0.00180 -0.00137 -0.00063
Al4 0.03289 0.00843 -0.00413
Al5 -0.00022 0.00229 -0.00186
Al6 -0.00031 -0.00165 0.00201
Al7 0.00299 0.00095 0.00075
Al8 -0.00250 0.00188 0.00140
Al9 -0.04698 -0.14632 0.00426
Al10 0.00080 0.00003 0.00130
Bi1 0.01233 0.00202 0.00776
Bi2 0.00118 0.00400 -0.00546
Bi3 0.00065 -0.01381 -0.03231
Bi4 0.00076 -0.00466 0.00449
Cl1 -0.00021 0.00043 -0.00174
Cl2 0.00037 -0.00092 -0.00013
Cl3 -0.00085 -0.00206 0.00046
Cl4 -0.00045 0.00093 0.00194
Cl5 0.01016 0.01042 -0.00065
Cl6 0.01091 0.00771 -0.00355
Cl7 -0.00041 0.00175 -0.00316
Cl8 -0.00037 -0.00157 0.00063
Cl9 -0.00138 -0.00205 0.00032
Cl10 0.00050 -0.00049 0.00029
Cl11 0.00081 0.00112 -0.00023
Cl12 0.00254 0.00226 0.00600
Cl13 -0.00141 0.04420 0.00997
Cl14 -0.00285 -0.00555 0.00289
Cl15 0.00019 -0.00189 -0.00023
Cl16 0.00023 -0.00138 -0.00205
Cl17 -0.00161 -0.00048 0.00064
Cl18 0.00038 -0.00055 0.00053
Cl19 0.00058 -0.00040 0.00093
Cl20 -0.00095 0.00029 -0.00121
Cl21 0.00026 0.00078 -0.00005
Cl22 0.00003 0.00058 0.00033
Cl23 -0.00086 0.00065 0.00142
Cl24 0.00008 -0.00041 -0.00088
Cl25 0.00032 -0.00171 0.00007
Cl26 -0.00067 0.00252 -0.00112
Cl27 -0.01008 0.05645 -0.01349
Cl28 -0.00086 0.00019 -0.00011
Cl29 -0.00051 -0.00082 0.00023
Cl30 0.00090 0.00096 0.00107
Cl31 -0.00068 -0.00069 -0.00041
Cl32 0.00307 0.02170 0.00969
Cl33 0.00050 0.00140 -0.00012
Cl34 -0.00023 -0.00004 -0.00154
Cl35 0.00134 -0.00017 -0.00002
Cl36 -0.00507 -0.00086 -0.00273
Cl37 -0.00321 -0.00136 0.00567
Cl38 0.00026 -0.00047 0.00061
Cl39 -0.00377 -0.00015 0.00090
Cl40 -0.00040 0.01101 0.01049
Cl41 0.00034 0.00050 -0.00032
Cl42 -0.00003 0.00005 0.00013

Al9 moved by -0.00375 -0.01452 -0.00001; energy -100600.552274
Al1 -0.00130 -0.00269 -0.00084
Al2 -0.00015 -0.00206 -0.00104
Al3 0.00307 0.00083 0.00093
Al4 -0.03553 -0.00894 0.00199
Al5 -0.00060 -0.00146 0.00008
Al6 -0.00005 0.00102 -0.00040
Al7 -0.00497 -0.00132 -0.00084
Al8 0.00124 -0.00185 -0.00106
Al9 0.04732 0.14672 -0.00383
Al10 0.00234 0.00024 0.00360
Bi1 -0.01303 -0.00077 -0.01299
Bi2 -0.00245 -0.00661 0.00719
Bi3 -0.00040 0.01649 0.03227
Bi4 -0.00042 -0.00046 0.00249
Cl1 0.00037 -0.00111 0.00027
Cl2 0.00006 0.00063 -0.00004
Cl3 0.00262 0.00230 -0.00039
Cl4 -0.00177 -0.00088 -0.00208
Cl5 -0.01015 -0.01119 0.00132
Cl6 -0.01043 -0.00773 0.00305
Cl7 0.00003 0.00055 0.00152
Cl8 -0.00034 0.00015 -0.00101
Cl9 0.00018 0.00222 -0.00043
Cl10 0.00009 0.00032 0.00081
Cl11 -0.00002 -0.00038 -0.00015
Cl12 -0.00445 -0.00202 -0.00512
Cl13 0.00213 -0.04917 -0.00986
Cl14 0.00361 0.00425 -0.00375
Cl15 0.00063 0.00161 -0.00037
Cl16 0.00019 0.00043 0.00148
Cl17 0.00125 0.00105 0.00053
Cl18 -0.00041 0.00051 0.00109
Cl19 0.00028 0.00075 -0.00035
Cl20 -0.00005 0.00015 0.00097
Cl21 -0.00032 -0.00029 -0.00001
Cl22 -0.00097 0.00015 -0.00246
Cl23 0.00125 -0.00089 -0.00127
Cl24 -0.00024 0.00079 0.00036
Cl25 0.00032 0.00179 -0.00039
Cl26 -0.00010 -0.00111 0.00022
Cl27 0.00989 -0.05130 0.01199
Cl28 0.00260 0.00014 0.00037
Cl29 0.00123 0.00141 -0.00026
Cl30 0.00064 0.00059 -0.00165
Cl31 -0.00049 0.00036 -0.00006
Cl32 -0.00394 -0.02277 -0.00880
Cl33 -0.00023 -0.00083 0.00044
Cl34 0.00023 -0.00034 -0.00064
Cl35 -0.00017 0.00046 -0.00006
Cl36 0.00522 0.00109 0.00242
Cl37 0.00247 0.00135 -0.00488
Cl38 -0.00059 0.00006 0.00011
Cl39 0.00205 0.00027 -0.00007
Cl40 0.00173 -0.01107 -0.01047
Cl41 0.00004 -0.00104 -0.00012
Cl42 0.00045 -0.00041 0.00019

Al9 moved by 0.00017 0.00091 0.01497; energy -100600.552340
Al1 -0.00331 0.00004 0.00040
Al2 -0.00084 0.00073 0.00258
Al3 0.00349 -0.00082 0.00717
Al4 -0.00910 -0.00056 -0.00742
Al5 -0.00022 0.00364 -0.00307
Al6 0.00076 0.00013 0.00187
Al7 -0.00088 -0.00102 -0.00143
Al8 -0.00029 0.00135 -0.00302
Al9 -0.00111 -0.00429 -0.14609
Al10 0.00154 -0.00111 0.00738
Bi1 0.03462 0.00538 -0.00311
Bi2 -0.00001 -0.00145 0.00319
Bi3 -0.00481 -0.03206 0.01561
Bi4 0.00171 -0.00373 0.01232
Cl1 -0.00005 -0.00038 0.00009
Cl2 0.00010 -0.00074 0.00196
Cl3 0.00321 0.00134 0.00014
Cl4 -0.00373 0.00033 -0.00250
Cl5 0.00197 -0.00232 0.00832
Cl6 -0.00372 0.00202 0.01403
Cl7 -0.00057 0.00202 -0.00295
Cl8 -0.00007 -0.00066 -0.00209
Cl9 0.00012 -0.00104 -0.00058
Cl10 0.00010 -0.00046 -0.00032
Cl11 0.00000 0.00055 -0.00108
Cl12 -0.00291 -0.00049 -0.00300
Cl13 0.00082 -0.00167 0.01115
Cl14 0.00112 0.00024 -0.00056
Cl15 0.00005 -0.00041 0.00012
Cl16 0.00112 0.00009 0.00136
Cl17 -0.00101 -0.00187 0.00114
Cl18 0.00065 -0.00061 0.00068
Cl19 0.00028 0.00043 -0.00206
Cl20 -0.00047 0.00023 -0.00027
Cl21 0.00049 0.00129 -0.00088
Cl22 -0.00095 0.00023 -0.00276
Cl23 0.00333 0.00776 0.00052
Cl24 0.00022 0.00038 0.00029
Cl25 0.00022 -0.00056 0.00149
Cl26 -0.00124 0.00253 -0.00414
Cl27 0.00368 -0.01014 0.01077
Cl28 0.00085 0.00037 0.00173
Cl29 0.00052 0.00023 -0.00044
Cl30 0.00049 0.00072 -0.00151
Cl31 -0.00011 -0.00024 -0.00210
Cl32 0.00226 0.02813 0.04417
Cl33 -0.00144 0.00037 -0.00045
Cl34 0.00066 -0.00127 -0.00381
Cl35 0.00083 0.00019 0.00034
Cl36 0.00008 0.00104 0.00213
Cl37 0.00010 0.00098 0.00110
Cl38 -0.00054 -0.00040 -0.00252
Cl39 -0.00937 -0.00218 0.00206
Cl40 -0.01803 0.00790 0.04698
Cl41 -0.00010 0.00058 -0.00123
Cl42 -0.00053 -0.00072 -0.00172

Al9 moved by -0.00017 -0.00091 -0.01497; energy -100600.552338
Al1 0.00430 0.00199 0.00017
Al2 0.00168 -0.00117 -0.00410
Al3 -0.00224 0.00027 -0.00686
Al4 0.00600 -0.00006 0.00536
Al5 -0.00059 -0.00287 0.00131
Al6 -0.00112 -0.00075 -0.00027
Al7 -0.00113 0.00066 0.00133
Al8 -0.00096 -0.00132 0.00335
Al9 0.00248 0.00594 0.14615
Al10 0.00161 0.00140 -0.00247
Bi1 -0.03561 -0.00427 -0.00208
Bi2 -0.00127 -0.00118 -0.00140
Bi3 0.00499 0.03430 -0.01575
Bi4 -0.00137 -0.00137 -0.00536
Cl1 0.00021 -0.00032 -0.00156
Cl2 0.00034 0.00045 -0.00214
Cl3 -0.00144 -0.00110 -0.00006
Cl4 0.00150 -0.00027 0.00238
Cl5 -0.00239 0.00161 -0.00767
Cl6 0.00458 -0.00215 -0.01459
Cl7 0.00018 0.00028 0.00132
Cl8 -0.00064 -0.00076 0.00172
Cl9 -0.00132 0.00123 0.00047
Cl10 0.00049 0.00029 0.00142
Cl11 0.00079 0.00020 0.00070
Cl12 0.00103 0.00074 0.00394
Cl13 -0.00034 0.00162 -0.01220
Cl14 -0.00033 -0.00152 -0.00033
Cl15 0.00079 0.00013 -0.00073
Cl16 -0.00070 -0.00103 -0.00191
Cl17 0.00065 0.00248 0.00001
Cl18 -0.00069 0.00060 0.00093
Cl19 0.00058 -0.00008 0.00264
Cl20 -0.00053 0.00021 0.00005
Cl21 -0.00054 -0.00080 0.00082
Cl22 0.00000 0.00049 0.00062
Cl23 -0.00292 -0.00794 -0.00035
Cl24 -0.00038 0.00000 -0.00081
Cl25 0.00042 0.00065 -0.00181
Cl26 0.00048 -0.00113 0.00325
Cl27 -0.00394 0.00974 -0.01051
Cl28 0.00090 -0.00004 -0.00148
Cl29 0.00021 0.00037 0.00040
Cl30 0.00105 0.00083 0.00092
Cl31 -0.00106 -0.00010 0.00162
Cl32 -0.00329 -0.02741 -0.03800
Cl33 0.00170 0.00021 0.00077
Cl34 -0.00064 0.00089 0.00162
Cl35 0.00034 0.00010 -0.00042
Cl36 0.00011 -0.00081 -0.00241
Cl37 -0.00079 -0.00101 -0.00037
Cl38 0.00020 0.00000 0.00325
Cl39 0.00774 0.00233 -0.00125
Cl40 0.01949 -0.00978 -0.05246
Cl41 0.00048 -0.00114 0.00079
Cl42 0.00095 0.00036 0.00203

Al10 moved by 0.01500 0.00000 -0.00001; energy -100600.552431
Al1 -0.00357 0.00017 0.00328
Al2 0.00449 -0.00001 -0.00117
Al3 0.00110 -0.00138 0.00042
Al4 -0.00143 -0.00328 0.00148
Al5 0.00036 0.00071 -0.00171
Al6 0.00371 -0.00103 0.00164
Al7 0.00002 -0.00046 0.00026
Al8 -0.00008 0.00078 0.00200
Al9 -0.00070 0.00013 0.00002
Al10 -0.13551 -0.00138 -0.00277
Bi1 -0.00130 0.00236 -0.00703
Bi2 0.00559 0.00507 0.03686
Bi3 -0.00087 0.00325 -0.00004
Bi4 0.00227 0.03411 -0.00569
Cl1 -0.00041 0.00008 -0.00113
Cl2 0.00009 -0.00012 -0.00055
Cl3 0.00145 0.00014 -0.00043
Cl4 -0.00103 0.00014 -0.00001
Cl5 0.00031 0.00008 0.00000
Cl6 0.00095 0.00034 0.00074
Cl7 -0.00013 -0.00663 0.00417
Cl8 0.00781 -0.00464 0.00083
Cl9 -0.00274 -0.00249 -0.00014
Cl10 -0.00036 -0.00033 0.00133
Cl11 -0.00057 0.00026 -0.00016
Cl12 -0.00082 0.00019 0.00049
Cl13 0.00038 -0.00047 -0.00046
Cl14 0.00055 0.00012 -0.00934
Cl15 -0.00030 -0.00031 -0.00043
Cl16 0.00076 -0.00068 -0.00064
Cl17 -0.00049 -0.00087 0.00102
Cl18 -0.00108 -0.00006 0.00071
Cl19 0.00004 0.00016 0.00053
Cl20 -0.00078 0.00073 -0.00016
Cl21 0.03948 -0.01860 0.00330
Cl22 0.05144 0.00012 -0.02245
Cl23 0.00191 -0.00109 -0.00018
Cl24 0.00047 -0.00045 -0.00162
Cl25 0.00015 -0.00012 -0.00019
Cl26 -0.00047 -0.00087 0.00189
Cl27 0.00062 0.00062 -0.00028
Cl28 0.00009 0.00032 -0.00045
Cl29 -0.00259 -0.00010 0.00009
Cl30 0.01400 -0.00067 -0.00438
Cl31 0.00712 0.00100 0.00143
Cl32 -0.00026 -0.00076 0.00051
Cl33 -0.00052 0.00102 -0.00042
Cl34 -0.00195 -0.00098 -0.00275
Cl35 0.00012 0.00012 -0.00007
Cl36 -0.00039 0.00058 -0.00110
Cl37 -0.00059 0.00153 -0.00093
Cl38 -0.00056 -0.00042 0.00067
Cl39 -0.00110 0.00000 0.00060
Cl40 0.00146 0.00006 0.00019
Cl41 0.01566 -0.00519 0.00232
Cl42 -0.00179 -0.00078 -0.00010

Al10 moved by -0.01500 0.00000 0.00001; energy -100600.552388
Al1 0.00460 0.00179 -0.00256
Al2 -0.00365 -0.00040 -0.00034
Al3 0.00014 0.00084 -0.00013
Al4 -0.00159 0.00274 -0.00357
Al5 -0.00118 0.00008 -0.00004
Al6 -0.00408 0.00039 -0.00003
Al7 -0.00201 0.00011 -0.00035
Al8 -0.00115 -0.00076 -0.00166
Al9 0.00162 0.00111 0.00000
Al10 0.13796 0.00173 0.00739
Bi1 0.00056 -0.00121 0.00180
Bi2 -0.00688 -0.00766 -0.03483
Bi3 0.00110 -0.00068 -0.00020
Bi4 -0.00189 -0.03949 0.01272
Cl1 0.00057 -0.00077 -0.00035
Cl2 0.00035 -0.00017 0.00037
Cl3 0.00032 0.00011 0.00047
Cl4 -0.00118 -0.00008 -0.00011
Cl5 -0.00015 -0.00082 0.00069
Cl6 -0.00063 -0.00044 -0.00120
Cl7 -0.00025 0.00898 -0.00580
Cl8 -0.00843 0.00275 -0.00107
Cl9 0.00154 0.00265 0.00002
Cl10 0.00096 0.00016 -0.00024
Cl11 0.00136 0.00049 -0.00022
Cl12 -0.00106 0.00006 0.00043
Cl13 0.00012 0.00011 -0.00054
Cl14 0.00022 -0.00141 0.00841
Cl15 0.00113 0.00003 -0.00018
Cl16 -0.00036 -0.00024 0.00007
Cl17 0.00012 0.00148 0.00013
Cl18 0.00105 0.00003 0.00091
Cl19 0.00082 0.00018 0.00006
Cl20 -0.00022 -0.00029 -0.00005
Cl21 -0.04489 0.01907 -0.00313
Cl22 -0.04646 0.00078 0.02003
Cl23 -0.00148 0.00086 0.00032
Cl24 -0.00067 0.00083 0.00110
Cl25 0.00049 0.00021 -0.00014
Cl26 -0.00030 0.00228 -0.00279
Cl27 -0.00088 -0.00075 0.00035
Cl28 0.00165 -0.00001 0.00069
Cl29 0.00334 0.00070 -0.00012
Cl30 -0.01234 0.00203 0.00327
Cl31 -0.00826 -0.00115 -0.00140
Cl32 -0.00058 -0.00014 0.00043
Cl33 0.00079 -0.00043 0.00073
Cl34 0.00196 0.00061 0.00058
Cl35 0.00104 0.00016 -0.00001
Cl36 0.00059 -0.00036 0.00079
Cl37 -0.00011 -0.00154 0.00169
Cl38 0.00023 0.00001 0.00006
Cl39 -0.00059 0.00014 0.00023
Cl40 -0.00011 -0.00025 -0.00023
Cl41 -0.01544 0.00513 -0.00290
Cl42 0.00218 0.00041 0.00042

Al10 moved by 0.00375 0.01452 0.00001; energy -100600.552328
Al1 -0.00102 -0.01896 -0.02595
Al2 0.00116 0.00202 -0.00190
Al3 -0.00065 0.00261 0.00136
Al4 -0.00112 -0.00212 -0.00051
Al5 0.00000 0.00149 -0.00038
Al6 0.00091 0.00158 0.00377
Al7 -0.00083 -0.00122 0.00071
Al8 0.00031 -0.00116 -0.00105
Al9 0.00006 0.00042 -0.00120
Al10 -0.03396 -0.14412 0.00611
Bi1 0.00096 0.00485 -0.00600
Bi2 0.01140 -0.00399 0.01222
Bi3 0.00590 0.00706 -0.00047
Bi4 0.03513 0.01358 -0.00002
Cl1 -0.00014 -0.00037 -0.00158
Cl2 0.00011 -0.00022 0.00026
Cl3 -0.00084 -0.00376 0.00486
Cl4 -0.00203 -0.00042 -0.00081
Cl5 0.00016 -0.00026 0.00034
Cl6 0.00027 -0.00002 0.00064
Cl7 -0.00033 -0.00332 0.00133
Cl8 -0.00148 0.05450 0.00117
Cl9 -0.00205 -0.00074 0.00001
Cl10 0.00052 -0.00055 0.00041
Cl11 0.00074 -0.00172 -0.00002
Cl12 -0.00161 -0.00140 -0.00114
Cl13 0.00021 -0.00096 -0.00002
Cl14 0.00021 0.00026 -0.00337
Cl15 0.00065 0.00055 -0.00025
Cl16 -0.00050 0.00098 -0.00180
Cl17 -0.00068 -0.00118 0.00094
Cl18 -0.00005 -0.00035 0.00053
Cl19 0.00047 -0.00031 0.00025
Cl20 -0.00061 0.00105 -0.00101
Cl21 0.00739 0.00824 -0.00014
Cl22 0.01188 0.00901 -0.00616
Cl23 -0.00187 0.00047 0.00258
Cl24 0.00120 0.00211 0.00273
Cl25 0.00012 0.00008 -0.00054
Cl26 -0.00093 -0.00084 0.00337
Cl27 0.00011 0.00056 -0.00001
Cl28 0.00066 0.00041 0.00008
Cl29 -0.00325 -0.00030 0.00027
Cl30 -0.00207 0.01452 0.01031
Cl31 0.00158 0.02481 0.01310
Cl32 -0.00043 -0.00149 0.00072
Cl33 0.00100 -0.00114 -0.00018
Cl34 -0.00176 -0.00129 -0.00325
Cl35 0.00049 0.00101 -0.00006
Cl36 -0.00009 0.00039 -0.00062
Cl37 -0.00043 0.00208 0.00025
Cl38 -0.00029 -0.00203 0.00066
Cl39 -0.00143 -0.00083 0.00064
Cl40 0.00053 0.00000 0.00124
Cl41 -0.01556 0.04068 -0.01002
Cl42 -0.00815 -0.00025 -0.00238

Al10 moved by -0.00375 -0.01452 -0.00001; energy -100600.552308
Al1 0.00201 0.02085 0.02636
Al2 -0.00033 -0.00248 0.00038
Al3 0.00190 -0.00317 -0.00106
Al4 -0.00189 0.00162 -0.00160
Al5 -0.00082 -0.00071 -0.00139
Al6 -0.00127 -0.00219 -0.00217
Al7 -0.00117 0.00087 -0.00079
Al8 -0.00156 0.00117 0.00137
Al9 0.00086 0.00082 0.00121
Al10 0.03735 0.14507 -0.00115
Bi1 -0.00171 -0.00371 0.00076
Bi2 -0.01274 0.00133 -0.01052
Bi3 -0.00565 -0.00449 0.00021
Bi4 -0.03508 -0.01875 0.00703
Cl1 0.00030 -0.00034 0.00010
Cl2 0.00032 -0.00007 -0.00043
Cl3 0.00259 0.00398 -0.00478
Cl4 -0.00020 0.00048 0.00068
Cl5 -0.00001 -0.00048 0.00035
Cl6 0.00005 -0.00007 -0.00109
Cl7 -0.00006 0.00559 -0.00293
Cl8 0.00027 -0.05163 -0.00308
Cl9 0.00085 0.00093 -0.00012
Cl10 0.00008 0.00039 0.00069
Cl11 0.00006 0.00247 -0.00036
Cl12 -0.00029 0.00166 0.00206
Cl13 0.00028 0.00060 -0.00096
Cl14 0.00056 -0.00157 0.00254
Cl15 0.00019 -0.00083 -0.00036
Cl16 0.00091 -0.00191 0.00125
Cl17 0.00032 0.00179 0.00021
Cl18 0.00003 0.00032 0.00109
Cl19 0.00039 0.00067 0.00034
Cl20 -0.00039 -0.00062 0.00078
Cl21 -0.00738 -0.00777 0.00009
Cl22 -0.01286 -0.00840 0.00408
Cl23 0.00225 -0.00069 -0.00241
Cl24 -0.00135 -0.00172 -0.00321
Cl25 0.00052 0.00001 0.00022
Cl26 0.00016 0.00224 -0.00427
Cl27 -0.00037 -0.00069 0.00008
Cl28 0.00108 -0.00011 0.00017
Cl29 0.00400 0.00091 -0.00030
Cl30 0.00362 -0.01309 -0.01083
Cl31 -0.00271 -0.02501 -0.01360
Cl32 -0.00040 0.00059 0.00024
Cl33 -0.00074 0.00172 0.00050
Cl34 0.00178 0.00091 0.00107
Cl35 0.00067 -0.00072 -0.00002
Cl36 0.00029 -0.00018 0.00031
Cl37 -0.00027 -0.00212 0.00052
Cl38 -0.00004 0.00164 0.00007
Cl39 -0.00026 0.00097 0.00019
Cl40 0.00082 -0.00020 -0.00128
Cl41 0.01645 -0.04581 0.01107
Cl42 0.00861 -0.00012 0.00271

Al10 moved by 0.00017 0.00091 0.01497; energy -100600.552290
Al1 0.00265 -0.02753 0.01915
Al2 0.00064 0.00288 -0.00275
Al3 0.00106 0.00095 -0.00374
Al4 -0.00069 -0.00113 0.00536
Al5 -0.00164 0.00105 0.00349
Al6 -0.00042 -0.00128 -0.00136
Al7 -0.00024 0.00056 0.00094
Al8 0.00319 -0.00038 0.00760
Al9 0.00029 -0.00054 0.00492
Al10 -0.00510 -0.00415 -0.15510
Bi1 0.00025 0.00154 -0.00101
Bi2 0.03522 -0.00189 0.00447
Bi3 -0.00283 -0.00368 -0.00004
Bi4 -0.00754 -0.00473 -0.00349
Cl1 0.00012 -0.00043 -0.00078
Cl2 0.00010 0.00042 -0.00264
Cl3 0.00144 0.00170 -0.00025
Cl4 -0.00039 0.00020 0.00093
Cl5 0.00038 0.00010 -0.00081
Cl6 -0.00032 -0.00029 -0.00169
Cl7 -0.00019 0.00114 -0.00046
Cl8 0.00094 -0.00662 0.01399
Cl9 -0.00253 -0.00131 0.00021
Cl10 0.00110 -0.00070 0.00002
Cl11 0.00012 0.00041 0.00032
Cl12 -0.00015 0.00078 0.00237
Cl13 0.00034 0.00016 -0.00182
Cl14 0.00004 0.00030 -0.00207
Cl15 -0.00002 -0.00019 -0.00108
Cl16 -0.00240 0.00074 -0.00572
Cl17 0.00061 -0.00101 -0.00026
Cl18 -0.00026 -0.00046 -0.00061
Cl19 0.00036 -0.00053 0.00240
Cl20 -0.00062 -0.00003 0.00079
Cl21 -0.00092 -0.00029 0.00868
Cl22 -0.00361 0.00171 0.01465
Cl23 0.00442 0.00485 -0.00095
Cl24 -0.00411 0.00176 -0.00344
Cl25 -0.00001 0.00014 -0.00311
Cl26 -0.00029 0.00170 0.00022
Cl27 0.00006 0.00087 -0.00108
Cl28 0.00039 -0.00022 -0.00197
Cl29 -0.00802 -0.00251 0.00096
Cl30 -0.01825 0.01798 0.05045
Cl31 0.00044 0.02530 0.04421
Cl32 -0.00024 0.00013 -0.00207
Cl33 0.00014 0.00034 0.00079
Cl34 -0.00053 0.00055 0.00118
Cl35 -0.00102 -0.00017 -0.00054
Cl36 0.00044 -0.00012 -0.00190
Cl37 -0.00045 0.00185 -0.00277
Cl38 -0.00014 -0.00094 0.00205
Cl39 -0.00075 -0.00014 -0.00005
Cl40 0.00054 -0.00015 -0.00126
Cl41 0.00602 -0.00901 0.01257
Cl42 0.00238 0.00031 0.00207

Al10 moved by -0.00017 -0.00091 -0.01497; energy -100600.552215
Al1 -0.00167 0.02991 -0.01872
Al2 0.00018 -0.00329 0.00120
Al3 0.00019 -0.00150 0.00405
Al4 -0.00231 0.00062 -0.00747
Al5 0.00081 -0.00025 -0.00526
Al6 0.00006 0.00066 0.00301
Al7 -0.00176 -0.00092 -0.00100
Al8 -0.00445 0.00040 -0.00727
Al9 0.00062 0.00177 -0.00492
Al10 0.00846 0.00386 0.16021
Bi1 -0.00098 -0.00038 -0.00428
Bi2 -0.03624 -0.00073 -0.00273
Bi3 0.00307 0.00626 -0.00018
Bi4 0.00798 -0.00024 0.01040
Cl1 0.00004 -0.00026 -0.00071
Cl2 0.00034 -0.00072 0.00247
Cl3 0.00032 -0.00146 0.00030
Cl4 -0.00183 -0.00014 -0.00106
Cl5 -0.00022 -0.00083 0.00150
Cl6 0.00065 0.00020 0.00124
Cl7 -0.00019 0.00111 -0.00111
Cl8 -0.00165 0.00515 -0.01431
Cl9 0.00132 0.00148 -0.00032
Cl10 -0.00048 0.00052 0.00108
Cl11 0.00067 0.00034 -0.00071
Cl12 -0.00174 -0.00052 -0.00146
Cl13 0.00015 -0.00052 0.00082
Cl14 0.00074 -0.00161 0.00123
Cl15 0.00085 -0.00009 0.00047
Cl16 0.00281 -0.00168 0.00517
Cl17 -0.00098 0.00160 0.00142
Cl18 0.00025 0.00043 0.00222
Cl19 0.00050 0.00088 -0.00180
Cl20 -0.00038 0.00046 -0.00103
Cl21 0.00136 0.00074 -0.00877
Cl22 0.00213 -0.00100 -0.01666
Cl23 -0.00405 -0.00513 0.00110
Cl24 0.00397 -0.00141 0.00293
Cl25 0.00065 -0.00006 0.00279
Cl26 -0.00048 -0.00029 -0.00110
Cl27 -0.00033 -0.00099 0.00115
Cl28 0.00135 0.00053 0.00222
Cl29 0.00869 0.00309 -0.00099
Cl30 0.01964 -0.01454 -0.04572
Cl31 -0.00184 -0.02739 -0.05002
Cl32 -0.00059 -0.00103 0.00303
Cl33 0.00013 0.00023 -0.00047
Cl34 0.00055 -0.00093 -0.00337
Cl35 0.00220 0.00046 0.00046
Cl36 -0.00025 0.00034 0.00160
Cl37 -0.00025 -0.00186 0.00353
Cl38 -0.00019 0.00053 -0.00132
Cl39 -0.00094 0.00027 0.00088
Cl40 0.00082 -0.00005 0.00123
Cl41 -0.00569 0.00863 -0.01318
Cl42 -0.00199 -0.00068 -0.00177

Bi1 moved by 0.01500 0.00000 -0.00001; energy -100600.552389
Al1 -0.00125 0.00035 -0.00008
Al2 0.00885 0.00029 0.00245
Al3 0.00179 -0.00042 0.00152
Al4 0.00522 0.00203 -0.00118
Al5 0.00857 0.03648 -0.00727
Al6 0.00022 0.00000 0.00190
Al7 -0.00076 0.00038 -0.00150
Al8 -0.00091 0.00566 -0.00250
Al9 0.00785 0.01185 0.03463
Al10 0.00063 0.00177 0.00298
Bi1 -0.13890 -0.01551 -0.00870
Bi2 -0.00075 -0.00296 0.00125
Bi3 -0.00046 0.00091 0.00682
Bi4 -0.00557 -0.00304 0.00502
Cl1 -0.00002 -0.00051 -0.00099
Cl2 -0.00030 -0.00559 0.00435
Cl3 0.00188 0.00096 -0.00005
Cl4 -0.00169 -0.00008 -0.00086
Cl5 -0.00710 -0.00250 -0.00269
Cl6 0.00952 0.00073 -0.00141
Cl7 0.00572 0.00282 -0.00091
Cl8 -0.00015 -0.00072 -0.00053
Cl9 -0.00290 0.00208 -0.00047
Cl10 -0.00317 -0.00327 -0.00276
Cl11 0.00014 0.00041 -0.00028
Cl12 -0.00210 -0.00037 -0.00144
Cl13 0.00041 0.00149 -0.00792
Cl14 -0.00018 -0.00152 -0.00011
Cl15 -0.00027 -0.00103 0.00023
Cl16 0.00121 -0.00076 0.00060
Cl17 0.01024 0.00269 -0.00018
Cl18 -0.00751 -0.00368 -0.00078
Cl19 -0.00044 0.00036 -0.00031
Cl20 -0.00059 0.00023 -0.00048
Cl21 0.00053 0.00019 -0.00021
Cl22 -0.00042 0.00028 -0.00102
Cl23 0.00099 0.00083 -0.00019
Cl24 0.00056 -0.00018 0.00085
Cl25 0.00044 -0.00134 0.00039
Cl26 0.00799 -0.00962 0.00178
Cl27 -0.00330 -0.00456 -0.00189
Cl28 -0.00051 0.00011 0.00116
Cl29 -0.00113 -0.00049 -0.00022
Cl30 0.00125 0.00044 -0.00074
Cl31 -0.00027 -0.00054 0.00002
Cl32 -0.00032 -0.00035 -0.00057
Cl33 -0.00032 0.00026 -0.00002
Cl34 0.00005 -0.00046 -0.00187
Cl35 0.00086 -0.00074 0.00034
Cl36 -0.00146 -0.00026 -0.00036
Cl37 -0.00154 -0.00019 0.00071
Cl38 -0.00086 0.00025 -0.00073
Cl39 0.05706 -0.01421 -0.00173
Cl40 0.05045 0.00300 -0.01366
Cl41 0.00169 -0.00155 0.00031
Cl42 0.00100 -0.00040 -0.00069

Bi1 moved by -0.01500 0.00000 0.00001; energy -100600.552396
Al1 0.00226 0.00168 0.00068
Al2 -0.00801 -0.00076 -0.00400
Al3 -0.00054 -0.00013 -0.00126
Al4 -0.00821 -0.00251 -0.00092
Al5 -0.00934 -0.03608 0.00558
Al6 -0.00055 -0.00063 -0.00027
Al7 -0.00122 -0.00073 0.00145
Al8 -0.00033 -0.00568 0.00284
Al9 -0.00697 -0.01048 -0.03422
Al10 0.00248 -0.00147 0.00193
Bi1 0.13900 0.01656 0.00257
Bi2 -0.00055 0.00034 0.00049
Bi3 0.00068 0.00166 -0.00701
Bi4 0.00589 -0.00220 0.00214
Cl1 0.00017 -0.00018 -0.00051
Cl2 0.00073 0.00537 -0.00456
Cl3 -0.00011 -0.00072 0.00012
Cl4 -0.00053 0.00013 0.00072
Cl5 0.00726 0.00174 0.00336
Cl6 -0.00916 -0.00094 0.00065
Cl7 -0.00610 -0.00039 -0.00054
Cl8 -0.00055 -0.00070 0.00015
Cl9 0.00169 -0.00187 0.00038
Cl10 0.00376 0.00315 0.00389
Cl11 0.00063 0.00033 -0.00010
Cl12 0.00022 0.00063 0.00235
Cl13 0.00010 -0.00183 0.00683
Cl14 0.00094 0.00021 -0.00075
Cl15 0.00109 0.00076 -0.00084
Cl16 -0.00080 -0.00017 -0.00115
Cl17 -0.01065 -0.00198 0.00132
Cl18 0.00747 0.00366 0.00241
Cl19 0.00129 0.00000 0.00091
Cl20 -0.00041 0.00021 0.00025
Cl21 -0.00057 0.00035 0.00013
Cl22 -0.00052 0.00044 -0.00110
Cl23 -0.00059 -0.00105 0.00033
Cl24 -0.00073 0.00056 -0.00138
Cl25 0.00017 0.00142 -0.00069
Cl26 -0.00863 0.01087 -0.00269
Cl27 0.00303 0.00439 0.00193
Cl28 0.00225 0.00019 -0.00093
Cl29 0.00185 0.00110 0.00019
Cl30 0.00031 0.00111 0.00016
Cl31 -0.00090 0.00020 -0.00049
Cl32 -0.00049 -0.00055 0.00152
Cl33 0.00059 0.00031 0.00034
Cl34 -0.00006 0.00007 -0.00035
Cl35 0.00030 0.00103 -0.00043
Cl36 0.00165 0.00047 0.00004
Cl37 0.00084 0.00014 0.00006
Cl38 0.00053 -0.00064 0.00149
Cl39 -0.06337 0.01424 0.00301
Cl40 -0.04541 -0.00265 0.01371
Cl41 -0.00128 0.00099 -0.00074
Cl42 -0.00060 0.00003 0.00101

Bi1 moved by 0.00375 0.01452 0.00001; energy -100600.552417
Al1 -0.00080 0.00019 -0.00235
Al2 0.00532 0.00110 0.00101
Al3 0.00039 -0.00198 0.00178
Al4 0.00072 0.00247 -0.00238
Al5 0.03622 0.01081 -0.00390
Al6 -0.00284 -0.00148 0.00029
Al7 -0.00079 0.00256 0.00027
Al8 0.00176 0.00614 -0.00529
Al9 0.01564 0.00133 0.01324
Al10 0.00306 0.00437 0.00325
Bi1 -0.05018 -0.12757 -0.00220
Bi2 -0.00301 0.00426 0.00265
Bi3 0.00071 -0.00225 0.00290
Bi4 -0.00029 -0.01962 -0.03089
Cl1 0.00066 -0.00065 -0.00077
Cl2 -0.00295 -0.00261 0.00472
Cl3 0.00144 0.00159 0.00004
Cl4 -0.00140 0.00026 -0.00036
Cl5 -0.00289 -0.00042 -0.00063
Cl6 0.00016 0.01254 0.01855
Cl7 0.00245 0.01884 0.00352
Cl8 -0.00040 -0.00122 -0.00049
Cl9 0.00099 -0.00158 -0.00036
Cl10 -0.00631 -0.00098 -0.00325
Cl11 0.00077 0.00170 -0.00054
Cl12 -0.00117 0.00015 -0.00051
Cl13 -0.00081 0.00359 -0.00281
Cl14 0.00046 -0.00382 -0.00024
Cl15 -0.00053 -0.00204 0.00047
Cl16 0.00028 -0.00038 0.00245
Cl17 -0.00532 0.04677 -0.01132
Cl18 -0.00308 -0.00053 0.00043
Cl19 0.00002 0.00030 -0.00114
Cl20 -0.00034 -0.00049 0.00042
Cl21 -0.00082 0.00078 0.00036
Cl22 -0.00080 -0.00037 -0.00192
Cl23 0.00089 0.00094 0.00018
Cl24 -0.00011 -0.00007 0.00112
Cl25 -0.00368 -0.00547 0.00328
Cl26 -0.00545 0.04921 0.00882
Cl27 -0.00381 -0.00198 -0.00012
Cl28 0.00161 -0.00050 -0.00010
Cl29 0.00047 -0.00274 0.00015
Cl30 0.00077 -0.00061 -0.00229
Cl31 -0.00054 -0.00128 0.00097
Cl32 -0.00213 0.00055 -0.00210
Cl33 0.00055 0.00119 0.00001
Cl34 0.00312 0.00267 0.00586
Cl35 0.00009 -0.00189 0.00086
Cl36 0.00004 -0.00052 -0.00050
Cl37 -0.00043 -0.00139 0.00107
Cl38 -0.00057 0.00119 -0.00104
Cl39 0.00735 0.00622 -0.00027
Cl40 0.01602 0.00534 -0.00325
Cl41 -0.00158 -0.00316 0.00052
Cl42 0.00105 0.00048 0.00185

Bi1 moved by -0.00375 -0.01452 -0.00001; energy -100600.552400
Al1 0.00182 0.00185 0.00297
Al2 -0.00453 -0.00150 -0.00252
Al3 0.00084 0.00144 -0.00148
Al4 -0.00372 -0.00303 0.00027
Al5 -0.03749 -0.01000 0.00217
Al6 0.00246 0.00085 0.00133
Al7 -0.00121 -0.00292 -0.00033
Al8 -0.00303 -0.00613 0.00566
Al9 -0.01474 -0.00017 -0.01328
Al10 0.00007 -0.00409 0.00163
Bi1 0.05035 0.12916 -0.00355
Bi2 0.00176 -0.00690 -0.00091
Bi3 -0.00045 0.00483 -0.00315
Bi4 0.00061 0.01434 0.03775
Cl1 -0.00050 -0.00004 -0.00072
Cl2 0.00342 0.00231 -0.00492
Cl3 0.00032 -0.00136 0.00003
Cl4 -0.00082 -0.00021 0.00023
Cl5 0.00308 -0.00030 0.00133
Cl6 0.00022 -0.01260 -0.01854
Cl7 -0.00286 -0.01647 -0.00518
Cl8 -0.00030 -0.00020 0.00012
Cl9 -0.00221 0.00175 0.00026
Cl10 0.00700 0.00080 0.00438
Cl11 0.00002 -0.00096 0.00016
Cl12 -0.00071 0.00010 0.00143
Cl13 0.00130 -0.00397 0.00183
Cl14 0.00029 0.00254 -0.00062
Cl15 0.00136 0.00176 -0.00109
Cl16 0.00014 -0.00056 -0.00303
Cl17 0.00445 -0.04961 0.01342
Cl18 0.00305 0.00048 0.00118
Cl19 0.00085 0.00004 0.00174
Cl20 -0.00066 0.00092 -0.00065
Cl21 0.00079 -0.00026 -0.00044
Cl22 -0.00015 0.00110 -0.00020
Cl23 -0.00050 -0.00118 -0.00003
Cl24 -0.00005 0.00045 -0.00165
Cl25 0.00432 0.00556 -0.00361
Cl26 0.00421 -0.04465 -0.01059
Cl27 0.00353 0.00189 0.00018
Cl28 0.00014 0.00081 0.00034
Cl29 0.00027 0.00333 -0.00018
Cl30 0.00076 0.00217 0.00173
Cl31 -0.00064 0.00094 -0.00145
Cl32 0.00131 -0.00145 0.00307
Cl33 -0.00028 -0.00061 0.00031
Cl34 -0.00310 -0.00303 -0.00802
Cl35 0.00108 0.00219 -0.00094
Cl36 0.00016 0.00073 0.00018
Cl37 -0.00027 0.00138 -0.00030
Cl38 0.00024 -0.00161 0.00177
Cl39 -0.00902 -0.00615 0.00111
Cl40 -0.01429 -0.00556 0.00331
Cl41 0.00196 0.00261 -0.00096
Cl42 -0.00063 -0.00084 -0.00153

Bi1 moved by 0.00017 0.00091 0.01497; energy -100600.552342
Al1 0.00000 -0.00162 0.00653
Al2 -0.00046 -0.00157 -0.00302
Al3 0.00149 0.00007 0.00247
Al4 0.00096 0.00056 -0.00326
Al5 -0.00660 -0.00163 -0.00696
Al6 0.00307 -0.00090 0.00886
Al7 -0.00279 0.00027 0.00355
Al8 -0.00032 0.00091 0.00104
Al9 0.03619 0.00237 -0.00037
Al10 -0.00272 -0.00194 0.00433
Bi1 -0.00889 -0.00566 -0.14288
Bi2 -0.00056 0.00207 -0.00529
Bi3 0.00268 -0.00250 0.01452
Bi4 -0.00022 -0.03983 0.02574
Cl1 -0.00030 -0.00051 -0.00396
Cl2 0.00048 0.00094 0.00004
Cl3 0.00042 0.00195 -0.00163
Cl4 -0.00264 -0.00065 -0.00297
Cl5 -0.00101 -0.00051 0.00145
Cl6 -0.01014 0.02159 0.05334
Cl7 0.00199 0.02980 0.04218
Cl8 0.00038 -0.00035 -0.00311
Cl9 0.00046 -0.00128 0.00039
Cl10 0.00005 0.00092 0.00376
Cl11 -0.00135 0.00039 -0.00099
Cl12 -0.00053 -0.00130 -0.00362
Cl13 -0.00256 0.00270 -0.00591
Cl14 -0.00011 -0.00172 0.00215
Cl15 0.00095 -0.00024 -0.00075
Cl16 0.00024 -0.00057 -0.00114
Cl17 0.00071 -0.00959 0.00816
Cl18 0.00055 0.00084 0.00304
Cl19 0.00054 0.00038 -0.00027
Cl20 -0.00063 0.00066 -0.00299
Cl21 0.00333 0.01001 -0.00217
Cl22 0.00038 0.00101 -0.00030
Cl23 0.00105 0.00170 -0.00075
Cl24 -0.00037 -0.00020 -0.00223
Cl25 0.00086 0.00065 0.00071
Cl26 0.00127 -0.00803 0.00922
Cl27 -0.00548 -0.00253 0.00099
Cl28 0.00204 0.00020 0.00009
Cl29 0.00014 0.00016 0.00031
Cl30 0.00177 0.00137 0.00118
Cl31 -0.00018 0.00009 -0.00293
Cl32 -0.00430 0.00059 -0.00703
Cl33 -0.00043 0.00049 -0.00101
Cl34 -0.00210 -0.00080 -0.00575
Cl35 0.00152 -0.00150 -0.00016
Cl36 -0.00043 -0.00026 -0.00094
Cl37 -0.00070 -0.00138 0.00356
Cl38 -0.00032 -0.00030 0.00099
Cl39 -0.00593 0.00042 0.00656
Cl40 -0.00106 0.00241 0.01102
Cl41 0.00268 0.00191 -0.00096
Cl42 -0.00306 -0.00007 -0.00284

Bi1 moved by -0.00017 -0.00091 -0.01497; energy -100600.552417
Al1 0.00101 0.00362 -0.00597
Al2 0.00131 0.00114 0.00155
Al3 -0.00024 -0.00063 -0.00215
Al4 -0.00396 -0.00110 0.00114
Al5 0.00593 0.00256 0.00516
Al6 -0.00344 0.00028 -0.00726
Al7 0.00078 -0.00061 -0.00365
Al8 -0.00092 -0.00087 -0.00076
Al9 -0.03497 -0.00110 0.00030
Al10 0.00589 0.00223 0.00059
Bi1 0.00758 0.00592 0.13827
Bi2 -0.00071 -0.00471 0.00709
Bi3 -0.00243 0.00506 -0.01476
Bi4 0.00057 0.03516 -0.01893
Cl1 0.00047 -0.00020 0.00247
Cl2 -0.00006 -0.00123 -0.00017
Cl3 0.00134 -0.00169 0.00169
Cl4 0.00041 0.00071 0.00285
Cl5 0.00117 -0.00022 -0.00076
Cl6 0.01089 -0.02004 -0.05028
Cl7 -0.00247 -0.02860 -0.04758
Cl8 -0.00110 -0.00106 0.00274
Cl9 -0.00167 0.00147 -0.00050
Cl10 0.00055 -0.00110 -0.00270
Cl11 0.00216 0.00035 0.00061
Cl12 -0.00138 0.00156 0.00455
Cl13 0.00301 -0.00305 0.00491
Cl14 0.00087 0.00041 -0.00302
Cl15 -0.00013 -0.00004 0.00015
Cl16 0.00018 -0.00036 0.00061
Cl17 -0.00113 0.01019 -0.00709
Cl18 -0.00059 -0.00090 -0.00144
Cl19 0.00031 -0.00002 0.00085
Cl20 -0.00037 -0.00023 0.00277
Cl21 -0.00341 -0.00960 0.00211
Cl22 -0.00134 -0.00029 -0.00184
Cl23 -0.00066 -0.00192 0.00090
Cl24 0.00021 0.00058 0.00173
Cl25 -0.00025 -0.00060 -0.00100
Cl26 -0.00202 0.00937 -0.01011
Cl27 0.00517 0.00241 -0.00091
Cl28 -0.00029 0.00011 0.00017
Cl29 0.00058 0.00044 -0.00035
Cl30 -0.00024 0.00018 -0.00178
Cl31 -0.00100 -0.00043 0.00246
Cl32 0.00347 -0.00149 0.00799
Cl33 0.00070 0.00009 0.00133
Cl34 0.00211 0.00042 0.00355
Cl35 -0.00035 0.00176 0.00009
Cl36 0.00063 0.00048 0.00064
Cl37 0.00000 0.00137 -0.00280
Cl38 -0.00002 -0.00010 -0.00028
Cl39 0.00447 -0.00033 -0.00582
Cl40 0.00215 -0.00261 -0.01102
Cl41 -0.00231 -0.00248 0.00052
Cl42 0.00350 -0.00030 0.00317

Bi2 moved by 0.01500 0.00000 -0.00001; energy -100600.552365
Al1 0.00116 0.00142 0.00527
Al2 0.00630 0.03666 -0.00679
Al3 -0.00022 0.00521 -0.00233
Al4 -0.00573 0.00020 0.00047
Al5 0.00690 0.00135 0.00176
Al6 -0.00031 0.00035 -0.00059
Al7 -0.00101 0.00032 0.00209
Al8 -0.00003 0.00002 0.00252
Al9 -0.00014 0.00266 0.00052
Al10 0.00783 0.01092 0.03733
Bi1 -0.00045 -0.00186 -0.00239
Bi2 -0.14211 -0.01138 -0.00915
Bi3 -0.00218 0.00001 0.00002
Bi4 0.01015 0.00091 0.00207
Cl1 0.00004 -0.00034 -0.00132
Cl2 -0.00046 -0.00013 -0.00082
Cl3 0.00134 0.00117 -0.00098
Cl4 -0.00013 -0.00042 0.00123
Cl5 0.00084 -0.00060 -0.00001
Cl6 0.00011 -0.00012 -0.00021
Cl7 -0.00005 0.00008 0.00005
Cl8 -0.00084 0.00010 -0.00632
Cl9 0.01114 0.00226 -0.00051
Cl10 -0.00761 -0.00399 -0.00075
Cl11 -0.00011 -0.00035 0.00040
Cl12 0.00030 -0.00058 0.00103
Cl13 0.00042 -0.00021 -0.00075
Cl14 0.00594 -0.00122 -0.00440
Cl15 0.00040 -0.00008 -0.00053
Cl16 -0.00041 -0.00051 -0.00111
Cl17 -0.00213 0.00227 0.00017
Cl18 -0.00273 -0.00346 -0.00184
Cl19 0.00053 -0.00528 0.00468
Cl20 -0.00046 -0.00009 -0.00042
Cl21 -0.00818 -0.00292 -0.00292
Cl22 0.00928 -0.00016 -0.00248
Cl23 0.00095 0.00062 -0.00068
Cl24 -0.00093 0.00005 -0.00129
Cl25 -0.00009 0.00000 -0.00156
Cl26 -0.00129 0.00174 0.00036
Cl27 0.00130 -0.00137 -0.00003
Cl28 0.00169 -0.00046 -0.00089
Cl29 0.06213 -0.01031 0.00208
Cl30 0.05208 -0.00845 -0.00993
Cl31 -0.00064 -0.00021 -0.00137
Cl32 -0.00034 -0.00067 0.00050
Cl33 0.00055 -0.00028 0.00045
Cl34 -0.00094 -0.00038 -0.00113
Cl35 0.00026 0.00015 -0.00041
Cl36 0.00059 -0.00010 -0.00048
Cl37 0.00527 -0.00480 0.00194
Cl38 0.00015 -0.00140 0.00066
Cl39 -0.00216 -0.00048 0.00022
Cl40 0.00104 -0.00038 -0.00044
Cl41 -0.00419 -0.00596 -0.00241
Cl42 -0.00281 0.00042 0.00145

Bi2 moved by -0.01500 0.00000 0.00001; energy -100600.552387
Al1 -0.00014 0.00059 -0.00471
Al2 -0.00550 -0.03669 0.00521
Al3 0.00145 -0.00571 0.00263
Al4 0.00273 -0.00061 -0.00279
Al5 -0.00773 -0.00053 -0.00350
Al6 -0.00007 -0.00097 0.00217
Al7 -0.00102 -0.00067 -0.00219
Al8 -0.00122 -0.00001 -0.00216
Al9 0.00108 -0.00141 -0.00051
Al10 -0.00463 -0.01074 -0.03281
Bi1 -0.00026 0.00301 -0.00284
Bi2 0.14036 0.00786 0.01186
Bi3 0.00242 0.00254 -0.00028
Bi4 -0.00982 -0.00605 0.00487
Cl1 0.00012 -0.00036 -0.00015
Cl2 0.00090 -0.00017 0.00063
Cl3 0.00042 -0.00093 0.00106
Cl4 -0.00209 0.00047 -0.00134
Cl5 -0.00070 -0.00016 0.00072
Cl6 0.00020 0.00002 -0.00026
Cl7 -0.00033 0.00222 -0.00166
Cl8 0.00012 -0.00152 0.00601
Cl9 -0.01233 -0.00236 0.00042
Cl10 0.00822 0.00381 0.00184
Cl11 0.00091 0.00109 -0.00078
Cl12 -0.00218 0.00084 -0.00011
Cl13 0.00007 -0.00015 -0.00024
Cl14 -0.00512 -0.00017 0.00334
Cl15 0.00045 -0.00020 -0.00008
Cl16 0.00081 -0.00042 0.00056
Cl17 0.00178 -0.00170 0.00097
Cl18 0.00271 0.00338 0.00344
Cl19 0.00034 0.00556 -0.00406
Cl20 -0.00053 0.00052 0.00020
Cl21 0.00812 0.00342 0.00288
Cl22 -0.01029 0.00094 0.00060
Cl23 -0.00056 -0.00084 0.00083
Cl24 0.00077 0.00032 0.00078
Cl25 0.00072 0.00008 0.00121
Cl26 0.00051 -0.00031 -0.00126
Cl27 -0.00161 0.00123 0.00011
Cl28 0.00009 0.00076 0.00116
Cl29 -0.05692 0.01126 -0.00221
Cl30 -0.05450 0.01040 0.00886
Cl31 -0.00055 -0.00013 0.00090
Cl32 -0.00050 -0.00023 0.00046
Cl33 -0.00027 0.00085 -0.00013
Cl34 0.00096 0.00000 -0.00104
Cl35 0.00091 0.00014 0.00033
Cl36 -0.00037 0.00029 0.00021
Cl37 -0.00603 0.00492 -0.00115
Cl38 -0.00047 0.00098 0.00006
Cl39 0.00047 0.00060 0.00061
Cl40 0.00030 0.00019 0.00040
Cl41 0.00457 0.00545 0.00202
Cl42 0.00324 -0.00077 -0.00111

Bi2 moved by 0.00375 0.01452 0.00001; energy -100600.552393
Al1 0.00133 -0.00002 0.00104
Al2 0.03677 0.01051 -0.00385
Al3 0.00229 0.00516 -0.00496
Al4 -0.00031 -0.01434 -0.03089
Al5 0.00459 0.00220 0.00074
Al6 0.00047 0.00190 0.00173
Al7 -0.00096 -0.00172 -0.00280
Al8 -0.00075 -0.00159 0.00171
Al9 0.00476 0.00528 -0.00029
Al10 0.00939 -0.00134 0.01091
Bi1 -0.00200 0.00597 0.00037
Bi2 -0.04593 -0.13039 0.00940
Bi3 -0.00149 0.00080 -0.00369
Bi4 0.00296 0.00045 0.00226
Cl1 0.00001 -0.00075 0.00013
Cl2 -0.00024 -0.00015 -0.00149
Cl3 0.00117 0.00053 -0.00015
Cl4 -0.00069 -0.00024 0.00148
Cl5 -0.00246 -0.00422 0.00466
Cl6 -0.00030 -0.00086 -0.00109
Cl7 0.00055 -0.00205 -0.00092
Cl8 -0.00135 0.00092 -0.00148
Cl9 -0.00645 0.05715 -0.00788
Cl10 -0.00260 -0.00036 0.00010
Cl11 -0.00056 -0.00143 0.00063
Cl12 -0.00031 -0.00037 0.00333
Cl13 -0.00030 -0.00115 0.00051
Cl14 0.00123 0.01526 0.01145
Cl15 0.00079 0.00107 -0.00035
Cl16 -0.00018 -0.00023 -0.00058
Cl17 0.00117 -0.00102 0.00060
Cl18 -0.00674 -0.00106 -0.00305
Cl19 -0.00234 -0.00244 0.00506
Cl20 -0.00059 0.00026 -0.00042
Cl21 -0.00232 -0.00019 -0.00020
Cl22 0.00056 0.00592 0.00743
Cl23 0.00032 0.00072 -0.00043
Cl24 -0.00032 0.00048 -0.00023
Cl25 0.00001 0.00117 -0.00171
Cl26 -0.00028 -0.00002 0.00004
Cl27 -0.00290 -0.00094 0.00257
Cl28 0.00290 0.00201 0.00475
Cl29 0.01700 0.00847 -0.00094
Cl30 0.00673 0.00396 -0.00258
Cl31 -0.00111 0.00056 -0.00105
Cl32 -0.00102 -0.00147 0.00177
Cl33 -0.00045 -0.00111 0.00082
Cl34 0.00034 -0.00064 -0.00141
Cl35 0.00134 0.00103 0.00011
Cl36 -0.00024 0.00133 -0.00051
Cl37 -0.00275 0.04867 -0.00029
Cl38 -0.00348 -0.00543 0.00356
Cl39 -0.00129 -0.00257 0.00059
Cl40 -0.00062 -0.00184 -0.00204
Cl41 -0.00345 -0.00089 -0.00127
Cl42 0.00010 -0.00094 -0.00120

Bi2 moved by -0.00375 -0.01452 -0.00001; energy -100600.552444
Al1 -0.00031 0.00203 -0.00042
Al2 -0.03548 -0.01088 0.00229
Al3 -0.00103 -0.00569 0.00521
Al4 -0.00268 0.01395 0.02895
Al5 -0.00537 -0.00144 -0.00252
Al6 -0.00084 -0.00251 -0.00013
Al7 -0.00105 0.00138 0.00274
Al8 -0.00050 0.00160 -0.00137
Al9 -0.00384 -0.00404 0.00033
Al10 -0.00610 0.00175 -0.00589
Bi1 0.00123 -0.00480 -0.00562
Bi2 0.04332 0.12645 -0.00815
Bi3 0.00171 0.00173 0.00343
Bi4 -0.00262 -0.00548 0.00469
Cl1 0.00015 0.00005 -0.00161
Cl2 0.00067 -0.00013 0.00130
Cl3 0.00060 -0.00028 0.00022
Cl4 -0.00153 0.00030 -0.00160
Cl5 0.00261 0.00348 -0.00397
Cl6 0.00062 0.00077 0.00063
Cl7 -0.00092 0.00431 -0.00068
Cl8 0.00063 -0.00231 0.00107
Cl9 0.00568 -0.05288 0.00715
Cl10 0.00319 0.00021 0.00101
Cl11 0.00135 0.00217 -0.00101
Cl12 -0.00158 0.00062 -0.00238
Cl13 0.00079 0.00080 -0.00151
Cl14 -0.00045 -0.01671 -0.01254
Cl15 0.00004 -0.00135 -0.00026
Cl16 0.00058 -0.00070 0.00003
Cl17 -0.00152 0.00162 0.00055
Cl18 0.00663 0.00104 0.00464
Cl19 0.00316 0.00279 -0.00443
Cl20 -0.00041 0.00017 0.00019
Cl21 0.00223 0.00064 0.00012
Cl22 -0.00155 -0.00513 -0.00956
Cl23 0.00009 -0.00093 0.00058
Cl24 0.00015 -0.00010 -0.00029
Cl25 0.00063 -0.00108 0.00139
Cl26 -0.00049 0.00141 -0.00093
Cl27 0.00264 0.00081 -0.00253
Cl28 -0.00117 -0.00172 -0.00454
Cl29 -0.01617 -0.00792 0.00091
Cl30 -0.00513 -0.00241 0.00195
Cl31 -0.00009 -0.00090 0.00056
Cl32 0.00019 0.00058 -0.00083
Cl33 0.00072 0.00168 -0.00050
Cl34 -0.00033 0.00026 -0.00077
Cl35 -0.00018 -0.00075 -0.00019
Cl36 0.00045 -0.00112 0.00021
Cl37 0.00238 -0.05159 0.00228
Cl38 0.00314 0.00502 -0.00281
Cl39 -0.00040 0.00272 0.00023
Cl40 0.00199 0.00164 0.00197
Cl41 0.00387 0.00028 0.00087
Cl42 0.00032 0.00058 0.00153

Bi2 moved by 0.00017 0.00091 0.01497; energy -100600.552390
Al1 0.00274 -0.00098 0.01008
Al2 -0.00421 0.00010 -0.00736
Al3 0.00103 -0.00057 0.00070
Al4 -0.00064 -0.03323 0.01887
Al5 -0.00127 -0.00073 -0.00295
Al6 -0.00128 0.00080 0.00589
Al7 0.00374 -0.00060 0.01045
Al8 0.00109 0.00066 0.00264
Al9 -0.00179 -0.00499 0.00266
Al10 0.03761 0.00247 0.00590
Bi1 -0.00009 0.00266 -0.00876
Bi2 -0.01297 0.00278 -0.14049
Bi3 -0.00054 -0.00268 0.00661
Bi4 0.00419 -0.00004 0.00006
Cl1 -0.00024 0.00023 -0.00408
Cl2 0.00028 -0.00020 -0.00072
Cl3 0.00075 0.00080 -0.00121
Cl4 -0.00153 -0.00038 -0.00153
Cl5 0.00081 0.00189 -0.00053
Cl6 0.00136 0.00112 0.00064
Cl7 -0.00020 0.00027 0.00231
Cl8 -0.00368 0.00219 -0.00419
Cl9 0.00201 0.00000 0.00556
Cl10 0.00000 0.00029 0.00260
Cl11 0.00066 0.00039 -0.00079
Cl12 -0.00131 -0.00038 -0.00087
Cl13 0.00089 0.00002 -0.00303
Cl14 -0.00043 0.02235 0.05176
Cl15 -0.00175 -0.00031 -0.00130
Cl16 0.00019 -0.00091 -0.00280
Cl17 0.00066 -0.00077 0.00130
Cl18 -0.00018 0.00062 0.00339
Cl19 0.00063 0.00164 0.00131
Cl20 -0.00096 -0.00018 -0.00383
Cl21 -0.00163 -0.00042 0.00050
Cl22 -0.01199 0.00606 0.04831
Cl23 0.00059 0.00232 -0.00168
Cl24 -0.00128 -0.00028 -0.00325
Cl25 0.00028 -0.00032 0.00036
Cl26 -0.00052 -0.00054 0.00281
Cl27 0.00387 0.00642 -0.00247
Cl28 -0.00341 0.00218 -0.00433
Cl29 -0.00235 -0.00155 0.00584
Cl30 0.00115 0.00139 0.00971
Cl31 -0.00442 0.00029 -0.00643
Cl32 0.00026 0.00122 -0.00274
Cl33 0.00056 -0.00060 0.00006
Cl34 0.00013 -0.00040 -0.00167
Cl35 -0.00021 0.00019 -0.00120
Cl36 -0.00264 0.00199 -0.00753
Cl37 0.00071 -0.00877 0.01209
Cl38 0.00014 0.00044 0.00148
Cl39 -0.00107 0.00014 0.00074
Cl40 0.00168 0.00131 0.00150
Cl41 -0.00558 -0.00486 0.00071
Cl42 0.00016 -0.00056 -0.00110

Bi2 moved by -0.00017 -0.00091 -0.01497; energy -100600.552369
Al1 -0.00174 0.00302 -0.00950
Al2 0.00489 -0.00069 0.00589
Al3 0.00021 0.00000 -0.00035
Al4 -0.00235 0.03232 -0.02084
Al5 0.00042 0.00152 0.00114
Al6 0.00093 -0.00145 -0.00426
Al7 -0.00573 0.00024 -0.01052
Al8 -0.00234 -0.00062 -0.00233
Al9 0.00271 0.00619 -0.00266
Al10 -0.03486 -0.00220 -0.00094
Bi1 -0.00064 -0.00151 0.00347
Bi2 0.01247 -0.00480 0.14165
Bi3 0.00079 0.00526 -0.00684
Bi4 -0.00386 -0.00504 0.00693
Cl1 0.00040 -0.00091 0.00259
Cl2 0.00016 -0.00010 0.00055
Cl3 0.00101 -0.00056 0.00128
Cl4 -0.00069 0.00044 0.00140
Cl5 -0.00066 -0.00262 0.00123
Cl6 -0.00102 -0.00120 -0.00108
Cl7 -0.00019 0.00204 -0.00391
Cl8 0.00302 -0.00363 0.00382
Cl9 -0.00318 -0.00002 -0.00566
Cl10 0.00063 -0.00043 -0.00148
Cl11 0.00013 0.00036 0.00040
Cl12 -0.00058 0.00064 0.00177
Cl13 -0.00040 -0.00039 0.00204
Cl14 0.00111 -0.02292 -0.04851
Cl15 0.00257 0.00002 0.00069
Cl16 0.00024 -0.00003 0.00225
Cl17 -0.00100 0.00134 -0.00013
Cl18 0.00017 -0.00064 -0.00172
Cl19 0.00023 -0.00130 -0.00077
Cl20 -0.00005 0.00063 0.00361
Cl21 0.00157 0.00090 -0.00058
Cl22 0.01066 -0.00596 -0.05423
Cl23 -0.00019 -0.00256 0.00183
Cl24 0.00112 0.00065 0.00273
Cl25 0.00036 0.00040 -0.00066
Cl26 -0.00025 0.00193 -0.00371
Cl27 -0.00412 -0.00647 0.00253
Cl28 0.00513 -0.00183 0.00456
Cl29 0.00284 0.00218 -0.00583
Cl30 0.00066 0.00011 -0.01033
Cl31 0.00325 -0.00063 0.00596
Cl32 -0.00109 -0.00212 0.00369
Cl33 -0.00029 0.00120 0.00025
Cl34 -0.00012 0.00002 -0.00052
Cl35 0.00137 0.00010 0.00112
Cl36 0.00283 -0.00178 0.00722
Cl37 -0.00141 0.00864 -0.01127
Cl38 -0.00045 -0.00082 -0.00078
Cl39 -0.00061 -0.00001 0.00009
Cl40 -0.00033 -0.00150 -0.00152
Cl41 0.00603 0.00435 -0.00117
Cl42 0.00024 0.00020 0.00141

Bi3 moved by 0.01500 0.00000 -0.00001; energy -100600.552485
Al1 0.00710 0.03526 -0.00722
Al2 0.00074 -0.00030 0.00497
Al3 0.01010 0.01157 0.03334
Al4 -0.00132 0.00215 -0.00058
Al5 0.00040 0.00012 0.00113
Al6 0.00847 0.00277 -0.00062
Al7 -0.00084 -0.00086 0.00039
Al8 0.00544 0.00088 0.00219
Al9 -0.00439 0.00239 -0.00486
Al10 0.00060 0.00634 -0.00087
Bi1 -0.00092 0.00132 -0.00011
Bi2 -0.00294 -0.00237 0.00030
Bi3 -0.12703 -0.01310 -0.00426
Bi4 -0.00029 -0.00189 0.00047
Cl1 -0.00034 -0.00085 0.00005
Cl2 -0.00037 -0.00013 -0.00124
Cl3 0.03877 -0.00900 0.01030
Cl4 0.05718 -0.00934 -0.01192
Cl5 0.00037 -0.00196 0.00055
Cl6 0.00268 -0.00054 -0.00162
Cl7 0.00013 0.00063 -0.00157
Cl8 -0.00031 -0.00626 0.00455
Cl9 0.00031 0.00095 -0.00086
Cl10 -0.00061 -0.00008 -0.00068
Cl11 -0.00702 -0.00271 -0.00233
Cl12 0.00922 0.00107 0.00422
Cl13 0.00939 -0.00250 -0.01518
Cl14 0.00041 -0.00075 -0.00044
Cl15 -0.00070 0.00069 -0.00071
Cl16 -0.00261 -0.00421 -0.00269
Cl17 -0.00056 0.00045 0.00027
Cl18 -0.00049 0.00002 -0.00013
Cl19 -0.00017 0.00143 -0.00647
Cl20 -0.00135 -0.00024 0.00020
Cl21 -0.00085 -0.00082 0.00053
Cl22 0.00088 -0.00014 -0.00005
Cl23 0.00871 -0.00469 0.00066
Cl24 -0.00710 -0.00354 -0.00056
Cl25 -0.00019 0.00017 -0.00095
Cl26 -0.00057 0.00087 0.00005
Cl27 0.00037 -0.00105 0.00068
Cl28 0.00063 0.00008 0.00003
Cl29 0.00106 0.00153 -0.00106
Cl30 0.00168 0.00020 0.00109
Cl31 -0.00067 -0.00189 0.00040
Cl32 0.00474 0.00488 0.00101
Cl33 -0.00349 -0.00401 -0.00103
Cl34 -0.00273 0.00081 0.00147
Cl35 -0.00085 -0.00034 -0.00013
Cl36 0.00037 -0.00006 -0.00086
Cl37 -0.00038 -0.00026 0.00054
Cl38 -0.00019 -0.00045 -0.00102
Cl39 -0.00103 0.00015 0.00014
Cl40 0.00139 -0.00048 0.00036
Cl41 0.00060 -0.00130 0.00016
Cl42 -0.00140 -0.00062 -0.00005

Bi3 moved by -0.01500 0.00000 0.00001; energy -100600.552487
Al1 -0.00603 -0.03364 0.00788
Al2 0.00008 -0.00011 -0.00645
Al3 -0.00892 -0.01201 -0.03270
Al4 -0.00171 -0.00268 -0.00153
Al5 -0.00123 0.00068 -0.00293
Al6 -0.00884 -0.00336 0.00225
Al7 -0.00119 0.00052 -0.00049
Al8 -0.00670 -0.00089 -0.00188
Al9 0.00531 -0.00125 0.00507
Al10 0.00257 -0.00611 0.00578
Bi1 0.00022 -0.00016 -0.00514
Bi2 0.00166 -0.00025 0.00147
Bi3 0.12606 0.01648 0.00375
Bi4 0.00067 -0.00321 0.00654
Cl1 0.00050 0.00012 -0.00153
Cl2 0.00081 -0.00015 0.00109
Cl3 -0.04008 0.00881 -0.01074
Cl4 -0.05489 0.00905 0.01210
Cl5 -0.00017 0.00123 0.00012
Cl6 -0.00240 0.00044 0.00117
Cl7 -0.00051 0.00167 -0.00004
Cl8 -0.00041 0.00492 -0.00497
Cl9 -0.00150 -0.00079 0.00075
Cl10 0.00121 -0.00009 0.00177
Cl11 0.00784 0.00345 0.00194
Cl12 -0.01105 -0.00083 -0.00332
Cl13 -0.00907 0.00220 0.01428
Cl14 0.00036 -0.00055 -0.00043
Cl15 0.00154 -0.00095 0.00011
Cl16 0.00302 0.00332 0.00216
Cl17 0.00019 0.00014 0.00089
Cl18 0.00048 -0.00005 0.00175
Cl19 0.00104 -0.00108 0.00699
Cl20 0.00036 0.00067 -0.00042
Cl21 0.00079 0.00132 -0.00059
Cl22 -0.00183 0.00087 -0.00209
Cl23 -0.00842 0.00483 -0.00053
Cl24 0.00694 0.00394 0.00005
Cl25 0.00082 -0.00008 0.00064
Cl26 -0.00021 0.00053 -0.00096
Cl27 -0.00062 0.00094 -0.00064
Cl28 0.00112 0.00023 0.00023
Cl29 -0.00033 -0.00093 0.00101
Cl30 -0.00015 0.00136 -0.00169
Cl31 -0.00053 0.00155 -0.00086
Cl32 -0.00562 -0.00594 -0.00008
Cl33 0.00376 0.00455 0.00132
Cl34 0.00275 -0.00123 -0.00370
Cl35 0.00202 0.00063 0.00005
Cl36 -0.00015 0.00027 0.00055
Cl37 -0.00032 0.00024 0.00023
Cl38 -0.00011 0.00004 0.00175
Cl39 -0.00066 -0.00002 0.00069
Cl40 -0.00006 0.00030 -0.00043
Cl41 -0.00023 0.00076 -0.00060
Cl42 0.00181 0.00026 0.00035

Bi3 moved by 0.00375 0.01452 0.00001; energy -100600.552403
Al1 0.03682 0.01596 -0.00411
Al2 0.00112 -0.00197 0.00102
Al3 0.01283 -0.00147 0.00785
Al4 0.00296 0.00469 -0.00096
Al5 -0.00040 -0.00113 0.00119
Al6 0.00100 0.00144 -0.00071
Al7 -0.00168 0.00333 0.00086
Al8 0.00317 0.00204 0.00175
Al9 0.00114 -0.01466 -0.03261
Al10 0.00322 0.00697 -0.00352
Bi1 -0.00087 -0.00269 -0.00545
Bi2 -0.00243 -0.00171 -0.00308
Bi3 -0.04557 -0.13148 0.00299
Bi4 0.00094 0.00192 0.00525
Cl1 0.00015 -0.00106 -0.00028
Cl2 -0.00008 0.00055 -0.00171
Cl3 0.01011 0.00633 0.00203
Cl4 0.00310 0.00509 -0.00151
Cl5 -0.00331 -0.00083 0.00315
Cl6 0.00368 0.00277 0.00442
Cl7 0.00012 0.00057 0.00042
Cl8 -0.00311 -0.00437 0.00560
Cl9 -0.00025 0.00132 -0.00063
Cl10 -0.00002 0.00024 0.00024
Cl11 -0.00144 0.00100 -0.00051
Cl12 -0.00069 0.00722 0.01064
Cl13 0.00102 0.01646 0.00607
Cl14 -0.00009 -0.00183 0.00068
Cl15 0.00153 -0.00188 -0.00022
Cl16 -0.00638 -0.00260 -0.00379
Cl17 0.00009 0.00159 0.00002
Cl18 -0.00034 0.00023 0.00013
Cl19 -0.00067 0.00240 -0.00141
Cl20 -0.00057 -0.00232 0.00052
Cl21 -0.00150 -0.00205 0.00099
Cl22 0.00013 -0.00010 0.00206
Cl23 -0.00933 0.05298 0.00009
Cl24 -0.00340 -0.00085 -0.00065
Cl25 -0.00004 -0.00004 -0.00174
Cl26 -0.00036 0.00081 -0.00084
Cl27 -0.00255 -0.00408 0.00493
Cl28 0.00081 -0.00057 -0.00038
Cl29 0.00077 0.00079 -0.00031
Cl30 0.00112 0.00021 0.00136
Cl31 -0.00411 -0.00647 0.00368
Cl32 0.00779 0.05302 0.00103
Cl33 -0.00344 -0.00028 0.00042
Cl34 0.00248 -0.00115 -0.00223
Cl35 0.00055 -0.00220 0.00020
Cl36 -0.00113 -0.00106 -0.00215
Cl37 -0.00078 -0.00096 0.00143
Cl38 -0.00135 0.00072 -0.00133
Cl39 -0.00060 0.00101 0.00013
Cl40 0.00038 0.00136 -0.00107
Cl41 -0.00042 -0.00239 0.00071
Cl42 -0.00014 -0.00081 -0.00065

Bi3 moved by -0.00375 -0.01452 -0.00001; energy -100600.552359
Al1 -0.03625 -0.01399 0.00471
Al2 -0.00029 0.00156 -0.00256
Al3 -0.01169 0.00083 -0.00764
Al4 -0.00595 -0.00520 -0.00117
Al5 -0.00043 0.00194 -0.00297
Al6 -0.00138 -0.00212 0.00233
Al7 -0.00031 -0.00370 -0.00094
Al8 -0.00445 -0.00199 -0.00141
Al9 -0.00024 0.01573 0.03238
Al10 -0.00009 -0.00671 0.00847
Bi1 0.00014 0.00383 0.00018
Bi2 0.00117 -0.00089 0.00485
Bi3 0.04637 0.13504 -0.00240
Bi4 -0.00059 -0.00703 0.00173
Cl1 0.00001 0.00037 -0.00121
Cl2 0.00052 -0.00086 0.00154
Cl3 -0.00860 -0.00618 -0.00200
Cl4 -0.00541 -0.00500 0.00143
Cl5 0.00345 0.00010 -0.00243
Cl6 -0.00333 -0.00283 -0.00482
Cl7 -0.00050 0.00174 -0.00201
Cl8 0.00245 0.00296 -0.00602
Cl9 -0.00096 -0.00116 0.00052
Cl10 0.00063 -0.00041 0.00087
Cl11 0.00227 -0.00022 0.00014
Cl12 -0.00109 -0.00695 -0.00949
Cl13 -0.00059 -0.01670 -0.00679
Cl14 0.00085 0.00053 -0.00154
Cl15 -0.00072 0.00160 -0.00038
Cl16 0.00687 0.00166 0.00325
Cl17 -0.00045 -0.00099 0.00114
Cl18 0.00033 -0.00027 0.00149
Cl19 0.00153 -0.00207 0.00203
Cl20 -0.00043 0.00277 -0.00075
Cl21 0.00146 0.00255 -0.00106
Cl22 -0.00108 0.00084 -0.00424
Cl23 0.00940 -0.05743 0.00016
Cl24 0.00324 0.00121 0.00012
Cl25 0.00068 0.00011 0.00143
Cl26 -0.00041 0.00060 -0.00006
Cl27 0.00228 0.00395 -0.00485
Cl28 0.00093 0.00088 0.00063
Cl29 -0.00006 -0.00021 0.00028
Cl30 0.00042 0.00134 -0.00195
Cl31 0.00294 0.00613 -0.00418
Cl32 -0.00819 -0.05053 -0.00129
Cl33 0.00370 0.00090 -0.00011
Cl34 -0.00244 0.00077 0.00003
Cl35 0.00062 0.00248 -0.00028
Cl36 0.00131 0.00128 0.00186
Cl37 0.00008 0.00093 -0.00065
Cl38 0.00104 -0.00113 0.00209
Cl39 -0.00109 -0.00087 0.00070
Cl40 0.00097 -0.00154 0.00103
Cl41 0.00080 0.00185 -0.00116
Cl42 0.00056 0.00045 0.00097

Bi3 moved by 0.00017 0.00091 0.01497; energy -100600.552391
Al1 -0.00092 0.00468 -0.00698
Al2 0.00212 -0.00309 0.00890
Al3 0.03401 -0.00033 0.00091
Al4 -0.00280 -0.00443 0.00100
Al5 -0.00008 0.00110 0.00152
Al6 0.00243 0.00091 -0.00206
Al7 -0.00086 0.00188 -0.00403
Al8 -0.00122 -0.00032 -0.00123
Al9 -0.00071 -0.03313 0.01562
Al10 0.00176 0.00018 0.00216
Bi1 0.00650 0.00170 0.01166
Bi2 -0.00059 -0.00506 0.00758
Bi3 -0.00699 -0.00350 -0.13886
Bi4 -0.00231 -0.00035 0.00918
Cl1 -0.00017 -0.00083 0.00196
Cl2 0.00035 -0.00052 0.00030
Cl3 0.00741 -0.00146 0.00644
Cl4 -0.00575 0.00250 0.00998
Cl5 0.00341 0.00538 -0.00165
Cl6 -0.00496 0.00122 -0.00608
Cl7 0.00025 0.00053 -0.00715
Cl8 -0.00005 0.00138 0.00173
Cl9 -0.00007 0.00253 -0.00172
Cl10 -0.00034 -0.00016 -0.00247
Cl11 -0.00099 0.00025 0.00036
Cl12 -0.00665 0.01088 0.04347
Cl13 -0.01010 0.02341 0.05481
Cl14 0.00065 -0.00066 -0.00266
Cl15 0.00075 -0.00069 0.00021
Cl16 0.00006 -0.00037 0.00086
Cl17 -0.00152 0.00049 -0.00010
Cl18 0.00011 -0.00026 -0.00213
Cl19 -0.00231 0.00285 -0.00279
Cl20 -0.00074 -0.00116 0.00215
Cl21 0.00026 0.00050 -0.00019
Cl22 -0.00074 0.00011 -0.00240
Cl23 0.00223 0.00416 0.00531
Cl24 -0.00091 -0.00010 0.00138
Cl25 0.00034 -0.00007 -0.00061
Cl26 -0.00055 0.00190 -0.00395
Cl27 0.00040 0.00146 -0.00001
Cl28 0.00147 0.00051 0.00041
Cl29 0.00039 0.00092 -0.00109
Cl30 0.00050 0.00019 -0.00166
Cl31 -0.00087 -0.00010 0.00149
Cl32 -0.00299 -0.01284 0.01554
Cl33 -0.00536 -0.00292 0.00176
Cl34 0.00184 -0.00121 -0.00220
Cl35 0.00042 -0.00026 0.00044
Cl36 0.00093 0.00106 0.00132
Cl37 -0.00021 0.00148 -0.00260
Cl38 -0.00376 0.00109 -0.00581
Cl39 -0.00214 -0.00024 0.00004
Cl40 -0.00186 0.00170 -0.00760
Cl41 0.00093 -0.00219 0.00001
Cl42 0.00000 -0.00068 -0.00048

Bi3 moved by -0.00017 -0.00091 -0.01497; energy -100600.552384
Al1 0.00210 -0.00248 0.00748
Al2 -0.00127 0.00265 -0.01040
Al3 -0.03240 -0.00022 -0.00068
Al4 -0.00020 0.00394 -0.00308
Al5 -0.00075 -0.00032 -0.00326
Al6 -0.00277 -0.00155 0.00365
Al7 -0.00115 -0.00223 0.00397
Al8 0.00000 0.00035 0.00160
Al9 0.00167 0.03473 -0.01575
Al10 0.00139 0.00012 0.00269
Bi1 -0.00726 -0.00054 -0.01693
Bi2 -0.00069 0.00241 -0.00583
Bi3 0.00574 0.00535 0.14032
Bi4 0.00263 -0.00471 -0.00224
Cl1 0.00033 0.00014 -0.00344
Cl2 0.00008 0.00023 -0.00050
Cl3 -0.00565 0.00163 -0.00630
Cl4 0.00312 -0.00237 -0.01003
Cl5 -0.00327 -0.00618 0.00233
Cl6 0.00531 -0.00136 0.00565
Cl7 -0.00062 0.00175 0.00553
Cl8 -0.00066 -0.00277 -0.00205
Cl9 -0.00113 -0.00233 0.00159
Cl10 0.00094 -0.00001 0.00357
Cl11 0.00178 0.00051 -0.00073
Cl12 0.00534 -0.00972 -0.03967
Cl13 0.01149 -0.02459 -0.06041
Cl14 0.00012 -0.00063 0.00179
Cl15 0.00008 0.00041 -0.00082
Cl16 0.00032 -0.00060 -0.00145
Cl17 0.00117 0.00011 0.00125
Cl18 -0.00014 0.00024 0.00375
Cl19 0.00313 -0.00248 0.00337
Cl20 -0.00026 0.00158 -0.00236
Cl21 -0.00032 -0.00002 0.00013
Cl22 -0.00020 0.00061 0.00028
Cl23 -0.00187 -0.00419 -0.00511
Cl24 0.00071 0.00045 -0.00190
Cl25 0.00030 0.00016 0.00027
Cl26 -0.00023 -0.00050 0.00307
Cl27 -0.00066 -0.00159 0.00007
Cl28 0.00027 -0.00021 -0.00017
Cl29 0.00033 -0.00032 0.00105
Cl30 0.00105 0.00135 0.00108
Cl31 -0.00033 -0.00027 -0.00192
Cl32 0.00219 0.01201 -0.01453
Cl33 0.00556 0.00348 -0.00142
Cl34 -0.00181 0.00082 0.00004
Cl35 0.00073 0.00054 -0.00053
Cl36 -0.00072 -0.00085 -0.00164
Cl37 -0.00049 -0.00150 0.00336
Cl38 0.00342 -0.00149 0.00653
Cl39 0.00045 0.00039 0.00078
Cl40 0.00321 -0.00189 0.00756
Cl41 -0.00054 0.00161 -0.00045
Cl42 0.00042 0.00032 0.00081

Bi4 moved by 0.01500 0.00000 -0.00001; energy -100600.552409
Al1 -0.00030 0.00629 -0.00222
Al2 0.00054 -0.00001 -0.00074
Al3 0.00894 0.00292 -0.00068
Al4 -0.00094 -0.00060 0.00000
Al5 -0.00068 0.00140 -0.00052
Al6 0.00699 0.01127 0.03540
Al7 -0.00082 0.00011 0.00552
Al8 -0.00228 -0.00091 -0.00012
Al9 0.00023 0.00128 0.00151
Al10 0.00362 0.03606 -0.00757
Bi1 -0.00612 0.00167 -0.00314
Bi2 0.00936 -0.00099 0.00480
Bi3 -0.00038 0.00220 -0.00267
Bi4 -0.13686 -0.01635 -0.00423
Cl1 0.00041 -0.00067 -0.00171
Cl2 0.00041 -0.00042 0.00013
Cl3 0.00125 -0.00077 0.00029
Cl4 -0.00260 -0.00039 -0.00016
Cl5 -0.00039 -0.00052 0.00015
Cl6 0.00080 -0.00021 -0.00011
Cl7 0.00507 0.00062 0.00052
Cl8 0.00006 -0.00179 0.00018
Cl9 -0.00161 -0.00042 0.00000
Cl10 0.00080 -0.00006 0.00036
Cl11 -0.00266 -0.00384 -0.00170
Cl12 -0.00339 0.00093 0.00249
Cl13 0.00011 -0.00013 -0.00028
Cl14 0.00024 -0.00030 -0.00165
Cl15 0.00085 0.00079 -0.00118
Cl16 0.00097 -0.00082 0.00079
Cl17 -0.00006 -0.00064 0.00062
Cl18 -0.00008 0.00006 0.00092
Cl19 -0.00032 -0.00060 0.00038
Cl20 -0.00077 0.00158 -0.00679
Cl21 0.01025 -0.00399 0.00107
Cl22 -0.00822 -0.00409 -0.00151
Cl23 -0.00050 -0.00108 0.00041
Cl24 0.00102 -0.00003 0.00049
Cl25 0.00046 0.00011 -0.00038
Cl26 0.00717 -0.00197 -0.00911
Cl27 -0.00051 0.00002 -0.00012
Cl28 0.00053 0.00014 -0.00064
Cl29 -0.00186 0.00125 -0.00005
Cl30 -0.00213 -0.00376 -0.00355
Cl31 -0.00013 -0.00527 0.00405
Cl32 -0.00032 -0.00088 0.00038
Cl33 -0.00752 -0.00280 -0.00246
Cl34 0.01106 0.00034 0.00187
Cl35 0.00152 0.00089 -0.00071
Cl36 -0.00088 0.00000 -0.00137
Cl37 -0.00087 0.00070 -0.00004
Cl38 -0.00069 -0.00143 0.00095
Cl39 0.00017 -0.00074 0.00055
Cl40 0.00203 -0.00018 -0.00158
Cl41 0.05328 -0.00778 0.00389
Cl42 0.05576 -0.00623 -0.01072

Bi4 moved by -0.01500 0.00000 0.00001; energy -100600.552401
Al1 0.00129 -0.00422 0.00280
Al2 0.00031 -0.00044 -0.00076
Al3 -0.00769 -0.00350 0.00097
Al4 -0.00206 0.00008 -0.00208
Al5 -0.00011 -0.00061 -0.00125
Al6 -0.00731 -0.01201 -0.03416
Al7 -0.00117 -0.00048 -0.00564
Al8 0.00103 0.00092 0.00045
Al9 0.00065 -0.00004 -0.00150
Al10 -0.00054 -0.03539 0.01237
Bi1 0.00535 -0.00041 -0.00235
Bi2 -0.01062 -0.00160 -0.00300
Bi3 0.00058 0.00037 0.00238
Bi4 0.13780 0.01049 0.01185
Cl1 -0.00027 -0.00002 0.00023
Cl2 0.00003 0.00013 -0.00030
Cl3 0.00052 0.00100 -0.00021
Cl4 0.00039 0.00045 0.00004
Cl5 0.00055 -0.00021 0.00054
Cl6 -0.00044 0.00014 -0.00029
Cl7 -0.00546 0.00184 -0.00208
Cl8 -0.00076 0.00037 -0.00056
Cl9 0.00042 0.00058 -0.00011
Cl10 -0.00022 -0.00011 0.00074
Cl11 0.00345 0.00462 0.00135
Cl12 0.00150 -0.00063 -0.00154
Cl13 0.00039 -0.00023 -0.00070
Cl14 0.00053 -0.00101 0.00077
Cl15 -0.00003 -0.00107 0.00058
Cl16 -0.00055 -0.00012 -0.00133
Cl17 -0.00033 0.00119 0.00055
Cl18 0.00005 -0.00010 0.00069
Cl19 0.00118 0.00096 0.00021
Cl20 -0.00024 -0.00115 0.00664
Cl21 -0.01023 0.00407 -0.00104
Cl22 0.00727 0.00480 -0.00064
Cl23 0.00090 0.00084 -0.00026
Cl24 -0.00118 0.00041 -0.00101
Cl25 0.00017 -0.00003 0.00006
Cl26 -0.00783 0.00328 0.00807
Cl27 0.00026 -0.00014 0.00019
Cl28 0.00120 0.00017 0.00089
Cl29 0.00258 -0.00068 0.00001
Cl30 0.00368 0.00525 0.00294
Cl31 -0.00103 0.00486 -0.00449
Cl32 -0.00051 -0.00002 0.00058
Cl33 0.00778 0.00338 0.00279
Cl34 -0.01106 -0.00065 -0.00388
Cl35 -0.00036 -0.00060 0.00063
Cl36 0.00108 0.00022 0.00107
Cl37 0.00017 -0.00073 0.00078
Cl38 0.00036 0.00106 -0.00023
Cl39 -0.00188 0.00087 0.00027
Cl40 -0.00064 -0.00001 0.00153
Cl41 -0.04910 0.00778 -0.00429
Cl42 -0.05984 0.00604 0.01073

Bi4 moved by 0.00375 0.01452 0.00001; energy -100600.552344
Al1 0.00238 0.00729 -0.00563
Al2 -0.00039 0.00443 0.00066
Al3 0.00197 0.00225 -0.00128
Al4 -0.00175 -0.00195 0.00013
Al5 0.00150 0.00381 -0.00106
Al6 0.01236 -0.00178 0.01007
Al7 -0.00017 -0.00225 0.00130
Al8 -0.00191 -0.00119 -0.00264
Al9 -0.00246 -0.00056 -0.00065
Al10 0.03793 0.01608 -0.00308
Bi1 -0.00221 -0.01592 -0.03796
Bi2 0.00525 0.00083 0.00411
Bi3 0.00063 0.00583 0.00109
Bi4 -0.04755 -0.13576 0.00915
Cl1 -0.00131 0.00080 -0.00243
Cl2 0.00014 -0.00128 0.00118
Cl3 0.00033 -0.00212 0.00099
Cl4 -0.00131 -0.00059 -0.00069
Cl5 0.00035 0.00040 0.00022
Cl6 0.00320 0.00391 0.00700
Cl7 0.00298 0.04388 0.01015
Cl8 -0.00394 -0.00658 0.00348
Cl9 0.00060 -0.00240 -0.00020
Cl10 -0.00096 -0.00076 -0.00074
Cl11 -0.00314 -0.00065 0.00000
Cl12 0.00114 -0.00049 -0.00012
Cl13 0.00053 -0.00070 -0.00046
Cl14 0.00043 -0.00034 -0.00198
Cl15 0.00060 0.00033 -0.00034
Cl16 0.00034 -0.00075 0.00131
Cl17 -0.00086 -0.00020 0.00101
Cl18 -0.00016 -0.00079 0.00048
Cl19 0.00052 -0.00292 0.00072
Cl20 -0.00161 0.00303 -0.00164
Cl21 -0.01084 0.05844 -0.01198
Cl22 -0.00395 -0.00058 -0.00185
Cl23 -0.00130 -0.00228 0.00080
Cl24 0.00024 0.00033 0.00252
Cl25 0.00025 -0.00043 -0.00022
Cl26 -0.00014 0.01737 0.00590
Cl27 0.00031 0.00118 -0.00021
Cl28 0.00058 0.00040 -0.00048
Cl29 -0.00001 -0.00223 0.00016
Cl30 -0.00580 -0.00179 -0.00513
Cl31 -0.00345 -0.00309 0.00586
Cl32 0.00034 -0.00102 0.00108
Cl33 -0.00202 0.00070 -0.00038
Cl34 0.00019 0.00814 0.01258
Cl35 0.00101 0.00167 -0.00033
Cl36 -0.00021 0.00049 -0.00035
Cl37 -0.00036 0.00067 -0.00060
Cl38 -0.00018 -0.00123 0.00048
Cl39 -0.00331 -0.00156 0.00124
Cl40 0.00216 0.00056 0.00082
Cl41 0.01503 0.00687 -0.00077
Cl42 0.00801 0.00450 -0.00131

Bi4 moved by -0.00375 -0.01452 -0.00001; energy -100600.552424
Al1 -0.00136 -0.00524 0.00618
Al2 0.00122 -0.00484 -0.00217
Al3 -0.00072 -0.00275 0.00158
Al4 -0.00124 0.00143 -0.00223
Al5 -0.00232 -0.00303 -0.00068
Al6 -0.01266 0.00125 -0.00835
Al7 -0.00183 0.00188 -0.00136
Al8 0.00065 0.00119 0.00296
Al9 0.00339 0.00181 0.00066
Al10 -0.03437 -0.01571 0.00792
Bi1 0.00151 0.01730 0.03290
Bi2 -0.00649 -0.00351 -0.00235
Bi3 -0.00040 -0.00325 -0.00134
Bi4 0.04709 0.12931 -0.00186
Cl1 0.00145 -0.00149 0.00093
Cl2 0.00030 0.00100 -0.00135
Cl3 0.00143 0.00235 -0.00091
Cl4 -0.00091 0.00064 0.00057
Cl5 -0.00020 -0.00115 0.00046
Cl6 -0.00289 -0.00403 -0.00750
Cl7 -0.00335 -0.04465 -0.01097
Cl8 0.00324 0.00517 -0.00385
Cl9 -0.00181 0.00259 0.00009
Cl10 0.00157 0.00059 0.00182
Cl11 0.00395 0.00135 -0.00038
Cl12 -0.00305 0.00075 0.00105
Cl13 -0.00004 0.00034 -0.00053
Cl14 0.00033 -0.00095 0.00111
Cl15 0.00024 -0.00060 -0.00027
Cl16 0.00007 -0.00019 -0.00186
Cl17 0.00049 0.00076 0.00016
Cl18 0.00014 0.00076 0.00113
Cl19 0.00034 0.00325 -0.00013
Cl20 0.00061 -0.00257 0.00139
Cl21 0.01092 -0.05378 0.01094
Cl22 0.00300 0.00132 -0.00028
Cl23 0.00169 0.00205 -0.00065
Cl24 -0.00040 0.00004 -0.00301
Cl25 0.00039 0.00052 -0.00011
Cl26 -0.00061 -0.01609 -0.00680
Cl27 -0.00058 -0.00131 0.00028
Cl28 0.00116 -0.00009 0.00073
Cl29 0.00075 0.00282 -0.00020
Cl30 0.00726 0.00334 0.00451
Cl31 0.00223 0.00275 -0.00629
Cl32 -0.00118 0.00011 -0.00014
Cl33 0.00226 -0.00016 0.00068
Cl34 -0.00021 -0.00849 -0.01497
Cl35 0.00016 -0.00137 0.00025
Cl36 0.00040 -0.00028 0.00004
Cl37 -0.00035 -0.00067 0.00136
Cl38 -0.00015 0.00081 0.00025
Cl39 0.00162 0.00169 -0.00042
Cl40 -0.00081 -0.00076 -0.00085
Cl41 -0.01431 -0.00738 0.00031
Cl42 -0.00759 -0.00486 0.00156

Bi4 moved by 0.00017 0.00091 0.01497; energy -100600.552443
Al1 0.00071 0.00062 0.00187
Al2 0.00044 0.00221 -0.00540
Al3 0.00359 0.00072 -0.00254
Al4 -0.00079 0.00025 0.00191
Al5 -0.00472 -0.00210 0.00008
Al6 0.03463 -0.00045 0.00160
Al7 0.00090 -0.00346 0.00993
Al8 -0.00091 -0.00303 0.00637
Al9 0.00418 0.00056 0.00877
Al10 -0.00543 -0.00037 -0.00457
Bi1 0.00099 -0.03643 0.01972
Bi2 -0.00173 -0.00207 -0.00234
Bi3 -0.00286 0.00414 0.00557
Bi4 -0.00970 -0.00269 -0.13565
Cl1 -0.00377 0.00105 -0.00732
Cl2 0.00071 0.00035 -0.00283
Cl3 0.00133 -0.00160 -0.00010
Cl4 -0.00140 -0.00041 -0.00069
Cl5 -0.00041 -0.00036 -0.00088
Cl6 -0.00254 -0.00041 -0.00502
Cl7 0.00008 -0.00692 0.00804
Cl8 0.00012 0.00008 0.00079
Cl9 -0.00112 -0.00019 0.00053
Cl10 0.00155 0.00025 0.00231
Cl11 -0.00528 -0.00264 0.00137
Cl12 0.00031 -0.00061 -0.00015
Cl13 0.00014 0.00056 -0.00392
Cl14 0.00025 -0.00061 -0.00029
Cl15 0.00060 0.00078 -0.00171
Cl16 -0.00012 -0.00086 -0.00236
Cl17 0.00437 0.00885 -0.00140
Cl18 0.00061 0.00023 0.00118
Cl19 0.00009 -0.00103 0.00277
Cl20 -0.00318 0.00299 -0.00321
Cl21 0.00309 -0.00832 0.00677
Cl22 -0.00060 0.00038 0.00087
Cl23 0.00065 0.00001 -0.00018
Cl24 -0.00011 0.00017 -0.00142
Cl25 0.00122 0.00062 -0.00270
Cl26 -0.00765 0.03106 0.04699
Cl27 -0.00165 -0.00011 -0.00099
Cl28 0.00111 -0.00012 -0.00298
Cl29 0.00095 -0.00051 0.00071
Cl30 0.00135 0.00148 0.00281
Cl31 -0.00032 0.00184 0.00016
Cl32 -0.00057 -0.00093 -0.00355
Cl33 -0.00104 0.00037 0.00101
Cl34 -0.00703 0.01289 0.04875
Cl35 0.00076 0.00210 -0.00159
Cl36 -0.00072 -0.00016 -0.00313
Cl37 -0.00034 -0.00048 0.00057
Cl38 -0.00034 -0.00098 0.00316
Cl39 0.00120 0.00337 -0.00060
Cl40 -0.00252 -0.00044 -0.00365
Cl41 0.00132 -0.00194 0.00549
Cl42 -0.00037 0.00226 0.01106

Bi4 moved by -0.00017 -0.00091 -0.01497; energy -100600.552346
Al1 0.00030 0.00140 -0.00124
Al2 0.00040 -0.00263 0.00386
Al3 -0.00236 -0.00125 0.00286
Al4 -0.00221 -0.00076 -0.00403
Al5 0.00387 0.00288 -0.00188
Al6 -0.03534 -0.00019 0.00007
Al7 -0.00292 0.00311 -0.01002
Al8 -0.00034 0.00306 -0.00601
Al9 -0.00326 0.00067 -0.00874
Al10 0.00844 0.00048 0.00956
Bi1 -0.00173 0.03719 -0.02483
Bi2 0.00042 -0.00056 0.00403
Bi3 0.00312 -0.00161 -0.00579
Bi4 0.01117 -0.00175 0.14202
Cl1 0.00393 -0.00174 0.00583
Cl2 -0.00027 -0.00064 0.00264
Cl3 0.00042 0.00186 0.00016
Cl4 -0.00083 0.00046 0.00056
Cl5 0.00056 -0.00038 0.00157
Cl6 0.00287 0.00032 0.00460
Cl7 -0.00048 0.00928 -0.00965
Cl8 -0.00080 -0.00147 -0.00120
Cl9 -0.00007 0.00036 -0.00064
Cl10 -0.00095 -0.00042 -0.00119
Cl11 0.00613 0.00340 -0.00177
Cl12 -0.00222 0.00087 0.00106
Cl13 0.00035 -0.00091 0.00292
Cl14 0.00052 -0.00070 -0.00056
Cl15 0.00023 -0.00107 0.00110
Cl16 0.00053 -0.00008 0.00180
Cl17 -0.00470 -0.00819 0.00255
Cl18 -0.00063 -0.00026 0.00045
Cl19 0.00077 0.00139 -0.00219
Cl20 0.00222 -0.00257 0.00299
Cl21 -0.00311 0.00869 -0.00673
Cl22 -0.00032 0.00037 -0.00300
Cl23 -0.00025 -0.00023 0.00033
Cl24 -0.00005 0.00020 0.00089
Cl25 -0.00058 -0.00054 0.00238
Cl26 0.00639 -0.02860 -0.04401
Cl27 0.00137 -0.00002 0.00106
Cl28 0.00064 0.00042 0.00323
Cl29 -0.00021 0.00109 -0.00074
Cl30 0.00020 0.00010 -0.00335
Cl31 -0.00086 -0.00220 -0.00069
Cl32 -0.00027 0.00005 0.00450
Cl33 0.00132 0.00020 -0.00070
Cl34 0.00653 -0.01447 -0.05453
Cl35 0.00041 -0.00183 0.00152
Cl36 0.00093 0.00037 0.00282
Cl37 -0.00035 0.00045 0.00022
Cl38 0.00001 0.00057 -0.00244
Cl39 -0.00288 -0.00321 0.00143
Cl40 0.00386 0.00025 0.00360
Cl41 -0.00109 0.00144 -0.00593
Cl42 0.00117 -0.00267 -0.01075

Cl1 moved by 0.01500 0.00000 -0.00001; energy -100600.553091
Al1 0.00005 0.00080 0.00002
Al2 0.00052 -0.00059 -0.00053
Al3 0.00055 -0.00309 0.00069
Al4 -0.00115 -0.00130 -0.00343
Al5 -0.00026 0.00008 -0.00074
Al6 0.00755 0.00017 0.00239
Al7 0.00789 -0.00035 -0.00043
Al8 0.00002 -0.00286 0.00054
Al9 -0.00007 0.00045 -0.00012
Al10 0.00108 0.00005 0.00250
Bi1 -0.00047 0.00121 -0.00305
Bi2 -0.00067 -0.00138 0.00057
Bi3 -0.00030 0.00146 -0.00038
Bi4 0.00052 -0.00407 -0.00029
Cl1 -0.04587 0.00100 -0.00806
Cl2 0.00020 -0.00006 -0.00005
Cl3 0.00144 -0.00061 0.00020
Cl4 -0.00054 0.00073 -0.00002
Cl5 0.00230 0.00028 0.00258
Cl6 0.00104 -0.00015 -0.00061
Cl7 -0.00016 0.00093 -0.00065
Cl8 -0.00025 -0.00064 -0.00023
Cl9 -0.00058 0.00011 -0.00007
Cl10 0.00017 -0.00003 0.00041
Cl11 -0.00067 0.00095 -0.00066
Cl12 -0.00035 0.00045 0.00054
Cl13 0.00025 -0.00020 -0.00037
Cl14 0.00034 -0.00074 0.00012
Cl15 -0.00045 0.00000 -0.00026
Cl16 0.00113 0.00012 -0.00010
Cl17 -0.00022 0.00019 0.00060
Cl18 -0.00013 0.00004 0.00070
Cl19 0.00043 0.00027 0.00026
Cl20 -0.00458 -0.00110 -0.00057
Cl21 0.00021 0.00061 -0.00019
Cl22 -0.00034 0.00040 -0.00098
Cl23 0.00038 -0.00015 0.00010
Cl24 0.00003 0.00049 0.00003
Cl25 0.00028 0.00044 -0.00055
Cl26 -0.00057 0.00061 0.00145
Cl27 0.00019 0.00014 0.00020
Cl28 -0.00078 0.00023 0.00056
Cl29 0.00029 0.00032 -0.00004
Cl30 0.00088 0.00079 -0.00028
Cl31 -0.00057 -0.00017 -0.00024
Cl32 -0.00057 -0.00049 0.00055
Cl33 0.00696 0.00087 -0.00934
Cl34 0.01174 0.00281 0.01459
Cl35 0.00535 0.00988 -0.00266
Cl36 0.00809 -0.00872 0.00481
Cl37 -0.00040 0.00003 0.00036
Cl38 -0.00017 0.00020 0.00001
Cl39 -0.00089 0.00003 0.00043
Cl40 0.00095 -0.00004 0.00009
Cl41 0.00070 -0.00022 -0.00032
Cl42 -0.00055 -0.00022 -0.00011

Cl1 moved by -0.01500 0.00000 0.00001; energy -100600.553089
Al1 0.00096 0.00123 0.00056
Al2 0.00032 0.00016 -0.00098
Al3 0.00069 0.00254 -0.00039
Al4 -0.00186 0.00079 0.00131
Al5 -0.00057 0.00071 -0.00102
Al6 -0.00792 -0.00099 -0.00113
Al7 -0.00988 -0.00034 0.00032
Al8 -0.00126 0.00289 -0.00021
Al9 0.00098 0.00078 0.00011
Al10 0.00206 0.00024 0.00240
Bi1 -0.00028 -0.00004 -0.00221
Bi2 -0.00060 -0.00125 0.00120
Bi3 0.00054 0.00109 0.00013
Bi4 -0.00015 -0.00104 0.00724
Cl1 0.04600 -0.00142 0.00676
Cl2 0.00024 -0.00024 -0.00012
Cl3 0.00033 0.00083 -0.00012
Cl4 -0.00170 -0.00069 -0.00010
Cl5 -0.00221 -0.00103 -0.00198
Cl6 -0.00068 0.00005 0.00013
Cl7 -0.00021 0.00136 -0.00095
Cl8 -0.00046 -0.00078 -0.00015
Cl9 -0.00062 0.00007 -0.00004
Cl10 0.00042 -0.00014 0.00069
Cl11 0.00147 -0.00018 0.00025
Cl12 -0.00153 -0.00019 0.00038
Cl13 0.00024 -0.00016 -0.00062
Cl14 0.00043 -0.00056 -0.00099
Cl15 0.00127 -0.00029 -0.00034
Cl16 -0.00071 -0.00105 -0.00045
Cl17 -0.00014 0.00041 0.00056
Cl18 0.00010 -0.00007 0.00092
Cl19 0.00043 0.00008 0.00033
Cl20 0.00359 0.00133 0.00022
Cl21 -0.00027 -0.00012 0.00013
Cl22 -0.00061 0.00032 -0.00116
Cl23 0.00002 -0.00008 0.00005
Cl24 -0.00020 -0.00011 -0.00055
Cl25 0.00035 -0.00036 0.00023
Cl26 -0.00021 0.00079 -0.00232
Cl27 -0.00046 -0.00027 -0.00013
Cl28 0.00252 0.00007 -0.00026
Cl29 0.00044 0.00027 0.00000
Cl30 0.00066 0.00076 -0.00031
Cl31 -0.00061 -0.00017 -0.00023
Cl32 -0.00027 -0.00041 0.00041
Cl33 -0.00680 -0.00028 0.00986
Cl34 -0.01152 -0.00313 -0.01643
Cl35 -0.00410 -0.00942 0.00253
Cl36 -0.00804 0.00916 -0.00519
Cl37 -0.00030 -0.00005 0.00041
Cl38 -0.00017 -0.00061 0.00072
Cl39 -0.00080 0.00010 0.00039
Cl40 0.00041 -0.00015 -0.00013
Cl41 -0.00032 -0.00033 -0.00013
Cl42 0.00096 -0.00014 0.00041

Cl1 moved by 0.00375 0.01452 0.00001; energy -100600.552565
Al1 -0.00008 -0.00117 -0.00032
Al2 0.00016 -0.00108 -0.00001
Al3 -0.00323 -0.00159 0.00167
Al4 -0.00026 0.00182 0.00085
Al5 -0.00042 -0.00046 -0.00064
Al6 0.00207 0.02231 0.02454
Al7 0.00178 0.05062 -0.00482
Al8 -0.00103 -0.00470 0.00112
Al9 0.00036 0.00134 -0.00010
Al10 0.00187 0.00001 0.00239
Bi1 -0.00056 0.00047 -0.00285
Bi2 -0.00064 -0.00173 0.00138
Bi3 -0.00045 0.00072 -0.00062
Bi4 -0.00006 -0.00168 0.00386
Cl1 -0.01016 -0.11765 -0.01829
Cl2 0.00029 0.00065 -0.00019
Cl3 0.00014 0.00247 -0.00048
Cl4 0.00065 0.00091 -0.00018
Cl5 0.00161 -0.00132 0.00155
Cl6 -0.00009 -0.00006 -0.00013
Cl7 -0.00021 0.00092 -0.00082
Cl8 -0.00035 -0.00018 -0.00028
Cl9 -0.00041 0.00042 -0.00018
Cl10 0.00026 0.00002 0.00018
Cl11 0.00248 0.00583 -0.01031
Cl12 -0.00059 0.00018 0.00044
Cl13 0.00021 -0.00008 -0.00024
Cl14 0.00030 -0.00046 -0.00101
Cl15 0.00074 0.00139 -0.00094
Cl16 0.00112 0.00063 0.00015
Cl17 -0.00013 0.00052 0.00052
Cl18 -0.00002 0.00011 0.00062
Cl19 0.00082 0.00093 -0.00024
Cl20 -0.00235 0.02474 0.01990
Cl21 0.00014 0.00000 0.00000
Cl22 -0.00086 0.00034 -0.00108
Cl23 -0.00009 0.00069 0.00014
Cl24 0.00050 0.00074 0.00037
Cl25 0.00039 0.00096 -0.00085
Cl26 -0.00032 0.00054 -0.00070
Cl27 -0.00041 -0.00082 -0.00005
Cl28 -0.00037 0.00157 -0.00680
Cl29 0.00046 0.00061 -0.00016
Cl30 0.00066 0.00079 -0.00030
Cl31 -0.00056 -0.00005 0.00005
Cl32 -0.00049 -0.00066 0.00066
Cl33 0.00273 -0.00174 -0.00263
Cl34 0.00309 -0.00226 0.00232
Cl35 0.00866 0.01144 -0.00376
Cl36 -0.00743 0.00470 -0.00414
Cl37 -0.00065 -0.00014 -0.00002
Cl38 0.00023 0.00018 -0.00040
Cl39 -0.00080 0.00012 0.00033
Cl40 0.00075 -0.00012 0.00018
Cl41 0.00027 -0.00060 -0.00017
Cl42 0.00029 -0.00115 0.00050

Cl1 moved by -0.00375 -0.01452 -0.00001; energy -100600.552598
Al1 0.00109 0.00322 0.00089
Al2 0.00068 0.00065 -0.00150
Al3 0.00448 0.00099 -0.00138
Al4 -0.00276 -0.00237 -0.00296
Al5 -0.00041 0.00125 -0.00111
Al6 -0.00252 -0.02313 -0.02272
Al7 -0.00395 -0.04646 0.00333
Al8 -0.00021 0.00472 -0.00079
Al9 0.00057 -0.00010 0.00011
Al10 0.00128 0.00029 0.00251
Bi1 -0.00019 0.00068 -0.00238
Bi2 -0.00063 -0.00089 0.00038
Bi3 0.00070 0.00181 0.00036
Bi4 0.00041 -0.00338 0.00318
Cl1 0.01051 0.11204 0.01760
Cl2 0.00015 -0.00096 0.00001
Cl3 0.00166 -0.00228 0.00057
Cl4 -0.00293 -0.00089 0.00009
Cl5 -0.00147 0.00060 -0.00088
Cl6 0.00042 -0.00003 -0.00032
Cl7 -0.00017 0.00139 -0.00079
Cl8 -0.00036 -0.00124 -0.00009
Cl9 -0.00079 -0.00024 0.00007
Cl10 0.00034 -0.00018 0.00092
Cl11 -0.00168 -0.00509 0.01005
Cl12 -0.00129 0.00009 0.00049
Cl13 0.00029 -0.00028 -0.00074
Cl14 0.00047 -0.00085 0.00014
Cl15 0.00009 -0.00168 0.00033
Cl16 -0.00070 -0.00157 -0.00070
Cl17 -0.00022 0.00008 0.00064
Cl18 -0.00001 -0.00014 0.00099
Cl19 0.00004 -0.00058 0.00083
Cl20 0.00127 -0.02373 -0.01959
Cl21 -0.00020 0.00048 -0.00006
Cl22 -0.00009 0.00038 -0.00106
Cl23 0.00049 -0.00093 0.00001
Cl24 -0.00066 -0.00037 -0.00089
Cl25 0.00024 -0.00088 0.00052
Cl26 -0.00046 0.00087 -0.00023
Cl27 0.00014 0.00070 0.00012
Cl28 0.00212 -0.00128 0.00707
Cl29 0.00027 -0.00002 0.00012
Cl30 0.00088 0.00075 -0.00029
Cl31 -0.00061 -0.00030 -0.00051
Cl32 -0.00035 -0.00023 0.00030
Cl33 -0.00236 0.00235 0.00285
Cl34 -0.00320 0.00181 -0.00463
Cl35 -0.00727 -0.01092 0.00360
Cl36 0.00757 -0.00448 0.00382
Cl37 -0.00005 0.00012 0.00078
Cl38 -0.00056 -0.00058 0.00112
Cl39 -0.00089 0.00002 0.00049
Cl40 0.00060 -0.00007 -0.00022
Cl41 0.00011 0.00004 -0.00027
Cl42 0.00014 0.00078 -0.00019

Cl1 moved by 0.00017 0.00091 0.01497; energy -100600.552487
Al1 0.00058 0.00103 0.00191
Al2 0.00065 0.00075 -0.00256
Al3 0.00351 0.00341 -0.00035
Al4 -0.00681 0.00023 -0.00358
Al5 -0.00046 0.00054 -0.00210
Al6 -0.00153 0.01341 0.05778
Al7 -0.00130 0.01087 0.01363
Al8 -0.00064 0.00248 0.00069
Al9 -0.00072 -0.00007 0.00088
Al10 0.00120 -0.00064 0.00246
Bi1 -0.00062 0.00061 -0.00586
Bi2 -0.00122 -0.00029 -0.00248
Bi3 0.00088 0.00152 0.00252
Bi4 -0.00081 -0.00397 -0.00297
Cl1 -0.00782 -0.02496 -0.12527
Cl2 0.00019 -0.00012 -0.00009
Cl3 0.00081 -0.00017 -0.00020
Cl4 -0.00199 -0.00073 -0.00106
Cl5 0.00431 0.00031 0.00232
Cl6 -0.00084 0.00045 0.00110
Cl7 -0.00011 0.00074 0.00080
Cl8 -0.00033 -0.00071 -0.00049
Cl9 -0.00089 -0.00043 0.00025
Cl10 0.00042 -0.00007 0.00130
Cl11 -0.00136 -0.00660 0.00844
Cl12 -0.00173 -0.00072 -0.00026
Cl13 0.00041 0.00025 -0.00145
Cl14 0.00093 -0.00146 0.00098
Cl15 0.00048 -0.00098 -0.00114
Cl16 -0.00032 -0.00107 -0.00091
Cl17 -0.00038 0.00006 0.00079
Cl18 0.00008 -0.00005 0.00140
Cl19 0.00001 -0.00039 0.00090
Cl20 -0.00089 0.02227 0.00485
Cl21 0.00038 0.00061 -0.00012
Cl22 -0.00032 0.00062 -0.00016
Cl23 0.00008 -0.00013 -0.00010
Cl24 -0.00016 -0.00029 -0.00124
Cl25 0.00031 -0.00043 0.00036
Cl26 -0.00057 0.00053 0.00247
Cl27 0.00027 -0.00015 0.00011
Cl28 0.00464 -0.00965 0.01774
Cl29 0.00032 0.00000 0.00030
Cl30 0.00110 0.00101 0.00031
Cl31 -0.00056 0.00008 -0.00083
Cl32 -0.00022 -0.00015 -0.00057
Cl33 -0.00927 -0.00063 0.00925
Cl34 0.01624 0.00266 0.01393
Cl35 -0.00238 -0.00520 0.00011
Cl36 0.00524 -0.00444 -0.00015
Cl37 0.00032 -0.00035 0.00213
Cl38 -0.00044 -0.00079 0.00153
Cl39 -0.00090 0.00021 0.00044
Cl40 0.00104 0.00032 0.00080
Cl41 0.00047 0.00027 -0.00018
Cl42 0.00069 0.00039 0.00164

Cl1 moved by -0.00017 -0.00091 -0.01497; energy -100600.552539
Al1 0.00043 0.00100 -0.00131
Al2 0.00019 -0.00118 0.00104
Al3 -0.00225 -0.00395 0.00064
Al4 0.00383 -0.00077 0.00142
Al5 -0.00037 0.00026 0.00032
Al6 0.00113 -0.01283 -0.05038
Al7 -0.00070 -0.01103 -0.01380
Al8 -0.00061 -0.00241 -0.00036
Al9 0.00164 0.00130 -0.00088
Al10 0.00194 0.00092 0.00245
Bi1 -0.00012 0.00055 0.00060
Bi2 -0.00005 -0.00234 0.00424
Bi3 -0.00063 0.00104 -0.00276
Bi4 0.00117 -0.00113 0.00991
Cl1 0.00798 0.02254 0.11805
Cl2 0.00024 -0.00018 -0.00009
Cl3 0.00095 0.00041 0.00027
Cl4 -0.00024 0.00078 0.00093
Cl5 -0.00426 -0.00105 -0.00168
Cl6 0.00120 -0.00054 -0.00157
Cl7 -0.00027 0.00155 -0.00240
Cl8 -0.00038 -0.00071 0.00011
Cl9 -0.00030 0.00061 -0.00036
Cl10 0.00018 -0.00009 -0.00020
Cl11 0.00213 0.00718 -0.00863
Cl12 -0.00016 0.00098 0.00118
Cl13 0.00008 -0.00061 0.00046
Cl14 -0.00017 0.00016 -0.00184
Cl15 0.00035 0.00069 0.00054
Cl16 0.00073 0.00012 0.00035
Cl17 0.00001 0.00053 0.00037
Cl18 -0.00010 0.00002 0.00022
Cl19 0.00085 0.00074 -0.00031
Cl20 -0.00012 -0.02156 -0.00514
Cl21 -0.00043 -0.00012 0.00005
Cl22 -0.00062 0.00010 -0.00197
Cl23 0.00032 -0.00010 0.00024
Cl24 -0.00001 0.00066 0.00071
Cl25 0.00033 0.00050 -0.00067
Cl26 -0.00020 0.00087 -0.00336
Cl27 -0.00053 0.00003 -0.00004
Cl28 -0.00295 0.01028 -0.01793
Cl29 0.00041 0.00059 -0.00033
Cl30 0.00044 0.00054 -0.00089
Cl31 -0.00062 -0.00041 0.00035
Cl32 -0.00062 -0.00074 0.00152
Cl33 0.00933 0.00123 -0.00879
Cl34 -0.01589 -0.00299 -0.01590
Cl35 0.00349 0.00540 -0.00014
Cl36 -0.00496 0.00459 -0.00007
Cl37 -0.00102 0.00033 -0.00137
Cl38 0.00010 0.00038 -0.00080
Cl39 -0.00079 -0.00007 0.00039
Cl40 0.00031 -0.00052 -0.00084
Cl41 -0.00009 -0.00082 -0.00026
Cl42 -0.00028 -0.00075 -0.00133

Cl2 moved by 0.01500 0.00000 -0.00001; energy -100600.553120
Al1 0.00070 -0.00017 -0.00197
Al2 0.00121 -0.00107 -0.00348
Al3 0.00060 -0.00038 -0.00005
Al4 -0.00196 -0.00029 -0.00149
Al5 0.00847 -0.00077 -0.00450
Al6 -0.00001 -0.00069 0.00111
Al7 -0.00030 -0.00349 0.00029
Al8 0.00851 -0.00269 0.00018
Al9 0.00027 0.00083 -0.00013
Al10 0.00144 0.00007 0.00234
Bi1 -0.00089 -0.00258 -0.00217
Bi2 -0.00132 -0.00160 0.00096
Bi3 -0.00046 0.00112 0.00003
Bi4 0.00036 -0.00268 0.00398
Cl1 0.00006 -0.00027 -0.00077
Cl2 -0.04220 0.00350 0.00243
Cl3 0.00379 0.00109 0.00291
Cl4 -0.00057 -0.00018 -0.00072
Cl5 0.00048 -0.00088 0.00053
Cl6 0.00019 -0.00006 0.00006
Cl7 -0.00019 0.00131 -0.00108
Cl8 -0.00038 -0.00068 -0.00023
Cl9 0.00054 0.00050 0.00044
Cl10 -0.00059 -0.00003 0.00055
Cl11 0.00035 0.00038 -0.00018
Cl12 -0.00081 0.00012 0.00046
Cl13 0.00013 -0.00023 -0.00055
Cl14 0.00044 -0.00076 -0.00037
Cl15 0.00664 0.01211 -0.00378
Cl16 0.00755 -0.00798 0.00388
Cl17 0.00887 -0.00020 -0.00877
Cl18 0.00429 0.00165 0.01214
Cl19 0.00041 0.00022 0.00034
Cl20 -0.00054 0.00072 -0.00068
Cl21 -0.00010 0.00032 -0.00003
Cl22 -0.00033 0.00038 -0.00100
Cl23 0.00058 0.00014 0.00023
Cl24 -0.00174 0.00002 0.00071
Cl25 -0.00377 -0.00115 -0.00068
Cl26 -0.00047 0.00133 -0.00086
Cl27 0.00006 -0.00013 0.00011
Cl28 0.00097 0.00044 0.00050
Cl29 0.00047 0.00074 0.00008
Cl30 0.00095 0.00072 -0.00041
Cl31 -0.00059 -0.00015 0.00021
Cl32 -0.00039 -0.00038 0.00047
Cl33 0.00017 0.00032 0.00016
Cl34 -0.00018 -0.00018 -0.00125
Cl35 -0.00037 0.00030 0.00000
Cl36 0.00113 0.00074 0.00009
Cl37 -0.00031 0.00008 0.00036
Cl38 -0.00017 -0.00037 0.00083
Cl39 -0.00222 0.00150 -0.00107
Cl40 0.00096 -0.00009 0.00007
Cl41 0.00019 -0.00037 -0.00017
Cl42 0.00006 -0.00015 -0.00003

Cl2 moved by -0.01500 0.00000 0.00001; energy -100600.553113
Al1 0.00033 0.00219 0.00257
Al2 -0.00039 0.00065 0.00196
Al3 0.00065 -0.00017 0.00034
Al4 -0.00104 -0.00024 -0.00061
Al5 -0.00941 0.00174 0.00303
Al6 -0.00035 0.00007 0.00049
Al7 -0.00172 0.00314 -0.00035
Al8 -0.00983 0.00308 0.00017
Al9 0.00065 0.00041 0.00014
Al10 0.00170 0.00022 0.00256
Bi1 0.00015 0.00373 -0.00310
Bi2 0.00004 -0.00102 0.00080
Bi3 0.00072 0.00144 -0.00027
Bi4 -0.00002 -0.00242 0.00298
Cl1 0.00010 -0.00042 -0.00071
Cl2 0.04264 -0.00404 -0.00286
Cl3 -0.00195 -0.00083 -0.00274
Cl4 -0.00167 0.00025 0.00062
Cl5 -0.00033 0.00017 0.00015
Cl6 0.00013 -0.00003 -0.00052
Cl7 -0.00018 0.00099 -0.00051
Cl8 -0.00033 -0.00074 -0.00014
Cl9 -0.00174 -0.00033 -0.00054
Cl10 0.00119 -0.00014 0.00056
Cl11 0.00045 0.00036 -0.00020
Cl12 -0.00108 0.00014 0.00046
Cl13 0.00036 -0.00013 -0.00044
Cl14 0.00033 -0.00054 -0.00050
Cl15 -0.00591 -0.01263 0.00324
Cl16 -0.00699 0.00685 -0.00436
Cl17 -0.00905 0.00074 0.00970
Cl18 -0.00437 -0.00171 -0.01072
Cl19 0.00045 0.00013 0.00026
Cl20 -0.00045 -0.00029 0.00046
Cl21 0.00004 0.00017 -0.00003
Cl22 -0.00062 0.00034 -0.00113
Cl23 -0.00019 -0.00036 -0.00008
Cl24 0.00157 0.00037 -0.00129
Cl25 0.00438 0.00144 0.00049
Cl26 -0.00030 0.00008 -0.00003
Cl27 -0.00033 0.00001 -0.00004
Cl28 0.00078 -0.00013 -0.00026
Cl29 0.00026 -0.00015 -0.00012
Cl30 0.00059 0.00083 -0.00017
Cl31 -0.00059 -0.00019 -0.00068
Cl32 -0.00045 -0.00052 0.00048
Cl33 0.00010 0.00026 0.00016
Cl34 0.00019 -0.00019 -0.00093
Cl35 0.00155 0.00000 -0.00009
Cl36 -0.00094 -0.00053 -0.00040
Cl37 -0.00039 -0.00010 0.00040
Cl38 -0.00016 -0.00003 -0.00011
Cl39 0.00053 -0.00141 0.00193
Cl40 0.00039 -0.00011 -0.00011
Cl41 0.00019 -0.00018 -0.00027
Cl42 0.00036 -0.00021 0.00035

Cl2 moved by 0.00375 0.01452 0.00001; energy -100600.552526
Al1 0.00175 0.00328 0.00206
Al2 0.00040 0.00050 -0.00032
Al3 0.00039 -0.00041 -0.00005
Al4 -0.00213 -0.00214 -0.00190
Al5 0.00001 0.02126 0.02053
Al6 -0.00024 -0.00124 0.00100
Al7 -0.00130 -0.00513 0.00079
Al8 -0.00020 0.05422 -0.00636
Al9 0.00080 -0.00020 -0.00055
Al10 0.00157 0.00004 0.00298
Bi1 -0.00581 -0.00127 -0.00133
Bi2 -0.00079 -0.00141 0.00085
Bi3 -0.00002 0.00194 -0.00049
Bi4 -0.00005 -0.00365 0.00415
Cl1 0.00016 0.00047 -0.00076
Cl2 -0.00692 -0.12245 -0.00928
Cl3 0.00288 -0.00071 0.00185
Cl4 -0.00105 0.00014 0.00035
Cl5 -0.00053 0.00139 0.00002
Cl6 0.00053 0.00010 0.00002
Cl7 -0.00007 0.00155 -0.00160
Cl8 -0.00054 -0.00099 -0.00041
Cl9 -0.00057 -0.00007 -0.00011
Cl10 0.00026 -0.00090 0.00063
Cl11 0.00045 0.00045 -0.00023
Cl12 -0.00102 0.00020 0.00057
Cl13 0.00015 -0.00022 -0.00023
Cl14 0.00045 -0.00063 -0.00009
Cl15 0.01043 0.01345 -0.00505
Cl16 -0.00598 0.00292 -0.00352
Cl17 0.00180 -0.00181 -0.00151
Cl18 0.00117 -0.00133 0.00266
Cl19 0.00046 -0.00009 0.00033
Cl20 -0.00045 0.00125 -0.00086
Cl21 0.00005 0.00067 -0.00024
Cl22 -0.00053 0.00039 -0.00112
Cl23 -0.00007 -0.00091 -0.00014
Cl24 -0.00163 0.00115 -0.00644
Cl25 -0.00214 0.02378 0.01964
Cl26 -0.00020 0.00163 -0.00078
Cl27 -0.00045 0.00078 -0.00004
Cl28 0.00138 0.00063 0.00077
Cl29 0.00057 -0.00013 -0.00003
Cl30 0.00076 0.00078 -0.00032
Cl31 -0.00070 -0.00007 -0.00084
Cl32 -0.00045 -0.00029 0.00082
Cl33 0.00023 0.00056 0.00008
Cl34 -0.00005 -0.00009 -0.00124
Cl35 0.00087 0.00158 -0.00066
Cl36 0.00107 0.00116 0.00032
Cl37 -0.00032 0.00045 0.00043
Cl38 -0.00013 -0.00038 0.00019
Cl39 0.00358 0.00971 -0.01430
Cl40 0.00172 0.00025 0.00032
Cl41 0.00025 -0.00004 -0.00037
Cl42 0.00020 -0.00011 -0.00017

Cl2 moved by -0.00375 -0.01452 -0.00001; energy -100600.552503
Al1 -0.00072 -0.00123 -0.00148
Al2 0.00045 -0.00094 -0.00128
Al3 0.00085 -0.00014 0.00032
Al4 -0.00088 0.00160 -0.00018
Al5 -0.00071 -0.02026 -0.02246
Al6 -0.00012 0.00061 0.00060
Al7 -0.00072 0.00478 -0.00086
Al8 -0.00062 -0.05901 0.00832
Al9 0.00012 0.00145 0.00057
Al10 0.00158 0.00025 0.00192
Bi1 0.00505 0.00248 -0.00392
Bi2 -0.00049 -0.00124 0.00091
Bi3 0.00026 0.00062 0.00025
Bi4 0.00039 -0.00145 0.00281
Cl1 0.00000 -0.00114 -0.00071
Cl2 0.00702 0.12743 0.00810
Cl3 -0.00110 0.00093 -0.00176
Cl4 -0.00117 -0.00008 -0.00047
Cl5 0.00066 -0.00209 0.00065
Cl6 -0.00020 -0.00019 -0.00048
Cl7 -0.00031 0.00074 0.00000
Cl8 -0.00017 -0.00043 0.00004
Cl9 -0.00061 0.00025 0.00002
Cl10 0.00033 0.00074 0.00049
Cl11 0.00034 0.00030 -0.00015
Cl12 -0.00086 0.00006 0.00036
Cl13 0.00034 -0.00014 -0.00077
Cl14 0.00032 -0.00066 -0.00078
Cl15 -0.00990 -0.01401 0.00458
Cl16 0.00643 -0.00386 0.00297
Cl17 -0.00228 0.00238 0.00275
Cl18 -0.00112 0.00134 -0.00090
Cl19 0.00040 0.00044 0.00027
Cl20 -0.00055 -0.00081 0.00064
Cl21 -0.00011 -0.00018 0.00017
Cl22 -0.00042 0.00034 -0.00101
Cl23 0.00047 0.00068 0.00028
Cl24 0.00146 -0.00076 0.00590
Cl25 0.00287 -0.02426 -0.02050
Cl26 -0.00057 -0.00024 -0.00011
Cl27 0.00018 -0.00090 0.00011
Cl28 0.00037 -0.00032 -0.00052
Cl29 0.00016 0.00073 0.00000
Cl30 0.00079 0.00077 -0.00026
Cl31 -0.00047 -0.00027 0.00037
Cl32 -0.00038 -0.00061 0.00013
Cl33 0.00004 0.00002 0.00024
Cl34 0.00006 -0.00029 -0.00093
Cl35 0.00030 -0.00128 0.00057
Cl36 -0.00088 -0.00095 -0.00063
Cl37 -0.00038 -0.00046 0.00033
Cl38 -0.00020 -0.00003 0.00055
Cl39 -0.00526 -0.00951 0.01487
Cl40 -0.00037 -0.00044 -0.00036
Cl41 0.00013 -0.00051 -0.00007
Cl42 0.00023 -0.00025 0.00049

Cl2 moved by 0.00017 0.00091 0.01497; energy -100600.552533
Al1 -0.00479 0.00119 -0.00146
Al2 0.00044 -0.00110 -0.00616
Al3 0.00036 -0.00071 -0.00285
Al4 -0.00139 -0.00024 0.00073
Al5 -0.00333 0.01272 0.04760
Al6 -0.00045 -0.00007 -0.00027
Al7 -0.00107 0.00276 0.00052
Al8 -0.00112 0.00785 0.01407
Al9 0.00088 0.00041 0.00203
Al10 0.00111 0.00062 -0.00009
Bi1 0.00373 0.00429 -0.00273
Bi2 -0.00137 -0.00256 0.00032
Bi3 -0.00105 -0.00005 0.00036
Bi4 0.00038 -0.00136 0.00071
Cl1 0.00012 -0.00041 -0.00074
Cl2 0.00226 -0.01684 -0.11845
Cl3 0.00544 0.00144 0.00266
Cl4 -0.00151 0.00060 0.00200
Cl5 0.00018 -0.00049 0.00006
Cl6 -0.00025 -0.00031 -0.00113
Cl7 -0.00027 0.00051 0.00016
Cl8 0.00020 -0.00092 0.00119
Cl9 0.00051 0.00087 0.00095
Cl10 0.00056 0.00021 0.00229
Cl11 0.00038 0.00049 0.00001
Cl12 -0.00106 0.00035 0.00126
Cl13 0.00018 0.00020 -0.00135
Cl14 0.00033 -0.00031 -0.00085
Cl15 -0.00329 -0.00682 -0.00022
Cl16 0.00440 -0.00415 -0.00064
Cl17 -0.01031 0.00028 0.00776
Cl18 0.00823 0.00173 0.01459
Cl19 0.00054 0.00012 0.00157
Cl20 -0.00047 -0.00029 0.00042
Cl21 -0.00016 -0.00066 0.00063
Cl22 -0.00016 0.00042 -0.00033
Cl23 0.00052 0.00012 0.00020
Cl24 0.00490 -0.00895 0.01709
Cl25 -0.00062 0.02190 0.00501
Cl26 -0.00061 -0.00012 0.00093
Cl27 -0.00028 -0.00014 -0.00031
Cl28 0.00085 -0.00036 -0.00095
Cl29 0.00080 0.00091 0.00030
Cl30 0.00100 0.00092 0.00057
Cl31 0.00002 -0.00082 0.00082
Cl32 -0.00048 -0.00004 -0.00028
Cl33 0.00013 0.00033 0.00050
Cl34 0.00025 0.00003 -0.00028
Cl35 0.00066 -0.00075 -0.00084
Cl36 -0.00049 -0.00051 -0.00090
Cl37 -0.00034 0.00002 -0.00006
Cl38 -0.00008 -0.00053 0.00183
Cl39 -0.00456 -0.01087 0.01175
Cl40 -0.00030 -0.00044 -0.00096
Cl41 0.00014 -0.00044 0.00012
Cl42 0.00034 -0.00006 0.00084

Cl2 moved by -0.00017 -0.00091 -0.01497; energy -100600.552507
Al1 0.00577 0.00086 0.00210
Al2 0.00038 0.00068 0.00466
Al3 0.00088 0.00015 0.00315
Al4 -0.00161 -0.00029 -0.00285
Al5 0.00303 -0.01306 -0.05496
Al6 0.00008 -0.00057 0.00189
Al7 -0.00094 -0.00316 -0.00059
Al8 -0.00012 -0.00799 -0.01370
Al9 0.00004 0.00082 -0.00202
Al10 0.00203 -0.00033 0.00499
Bi1 -0.00448 -0.00314 -0.00254
Bi2 0.00009 -0.00005 0.00143
Bi3 0.00129 0.00261 -0.00059
Bi4 -0.00003 -0.00373 0.00625
Cl1 0.00004 -0.00028 -0.00075
Cl2 -0.00242 0.01806 0.12392
Cl3 -0.00357 -0.00118 -0.00253
Cl4 -0.00074 -0.00052 -0.00208
Cl5 -0.00001 -0.00025 0.00062
Cl6 0.00058 0.00022 0.00068
Cl7 -0.00011 0.00179 -0.00176
Cl8 -0.00090 -0.00050 -0.00157
Cl9 -0.00172 -0.00071 -0.00107
Cl10 0.00005 -0.00038 -0.00117
Cl11 0.00042 0.00026 -0.00040
Cl12 -0.00083 -0.00009 -0.00034
Cl13 0.00031 -0.00056 0.00035
Cl14 0.00043 -0.00100 -0.00001
Cl15 0.00418 0.00663 -0.00045
Cl16 -0.00406 0.00326 0.00002
Cl17 0.01013 0.00029 -0.00669
Cl18 -0.00850 -0.00180 -0.01325
Cl19 0.00032 0.00023 -0.00098
Cl20 -0.00053 0.00073 -0.00065
Cl21 0.00010 0.00115 -0.00069
Cl22 -0.00079 0.00031 -0.00180
Cl23 -0.00012 -0.00035 -0.00005
Cl24 -0.00498 0.00903 -0.01718
Cl25 0.00126 -0.02209 -0.00528
Cl26 -0.00016 0.00152 -0.00182
Cl27 0.00002 0.00002 0.00038
Cl28 0.00089 0.00067 0.00121
Cl29 -0.00008 -0.00033 -0.00034
Cl30 0.00054 0.00063 -0.00116
Cl31 -0.00119 0.00048 -0.00130
Cl32 -0.00035 -0.00085 0.00123
Cl33 0.00014 0.00025 -0.00019
Cl34 -0.00024 -0.00041 -0.00190
Cl35 0.00050 0.00105 0.00076
Cl36 0.00070 0.00073 0.00060
Cl37 -0.00036 -0.00005 0.00083
Cl38 -0.00026 0.00013 -0.00110
Cl39 0.00292 0.01125 -0.01117
Cl40 0.00166 0.00025 0.00093
Cl41 0.00025 -0.00011 -0.00056
Cl42 0.00009 -0.00030 -0.00053

Cl3 moved by 0.01500 0.00000 -0.00001; energy -100600.552751
Al1 0.01465 -0.01801 0.00641
Al2 0.00010 -0.00002 -0.00202
Al3 -0.00359 -0.00273 -0.00640
Al4 -0.00174 -0.00093 -0.00076
Al5 -0.00039 0.00054 -0.00316
Al6 -0.00166 -0.00013 0.00124
Al7 -0.00217 -0.00008 -0.00020
Al8 -0.00315 -0.00221 -0.00396
Al9 0.00151 -0.00145 0.00245
Al10 0.00214 -0.00182 0.00314
Bi1 0.00062 0.00091 -0.00312
Bi2 -0.00016 -0.00114 0.00074
Bi3 0.04099 0.00105 0.00623
Bi4 0.00054 -0.00322 0.00397
Cl1 0.00063 -0.00125 -0.00077
Cl2 0.00305 0.00114 0.00425
Cl3 -0.09253 0.00924 -0.01314
Cl4 0.01642 0.00016 0.00529
Cl5 0.00041 0.00028 0.00001
Cl6 -0.00089 0.00040 -0.00051
Cl7 -0.00029 0.00135 -0.00065
Cl8 -0.00238 0.00080 -0.00195
Cl9 -0.00064 -0.00015 0.00015
Cl10 0.00060 -0.00014 0.00088
Cl11 0.00483 0.00013 -0.00117
Cl12 -0.00059 0.00188 0.00619
Cl13 0.00093 0.00075 -0.00513
Cl14 0.00040 -0.00060 -0.00033
Cl15 0.00161 0.00015 0.00007
Cl16 -0.00097 0.00302 0.00184
Cl17 -0.00039 0.00003 0.00083
Cl18 0.00046 -0.00003 0.00142
Cl19 0.00074 -0.00022 0.00155
Cl20 -0.00026 0.00035 -0.00036
Cl21 -0.00003 0.00063 -0.00015
Cl22 -0.00106 0.00062 -0.00107
Cl23 0.00784 -0.01068 0.00288
Cl24 0.01322 0.01359 -0.00096
Cl25 0.00042 0.00026 0.00033
Cl26 -0.00038 0.00064 -0.00051
Cl27 -0.00026 0.00046 -0.00040
Cl28 0.00127 0.00025 0.00022
Cl29 0.00031 0.00006 0.00019
Cl30 0.00044 0.00102 -0.00075
Cl31 -0.00133 0.00026 -0.00040
Cl32 -0.00198 0.00339 -0.00243
Cl33 0.00137 0.00106 0.00037
Cl34 0.00003 -0.00019 -0.00145
Cl35 0.00126 0.00086 0.00025
Cl36 0.00049 0.00005 -0.00025
Cl37 -0.00030 0.00004 0.00035
Cl38 0.00041 -0.00029 0.00076
Cl39 -0.00106 -0.00023 0.00070
Cl40 0.00016 0.00020 -0.00055
Cl41 -0.00004 0.00009 -0.00034
Cl42 0.00040 -0.00015 0.00017

Cl3 moved by -0.01500 0.00000 0.00001; energy -100600.552739
Al1 -0.01384 0.01998 -0.00580
Al2 0.00073 -0.00040 0.00049
Al3 0.00482 0.00215 0.00659
Al4 -0.00126 0.00040 -0.00134
Al5 -0.00045 0.00026 0.00141
Al6 0.00128 -0.00052 0.00037
Al7 0.00017 -0.00028 0.00013
Al8 0.00181 0.00224 0.00429
Al9 -0.00059 0.00267 -0.00242
Al10 0.00101 0.00201 0.00179
Bi1 -0.00136 0.00026 -0.00214
Bi2 -0.00109 -0.00149 0.00103
Bi3 -0.03785 0.00206 -0.00604
Bi4 -0.00020 -0.00190 0.00299
Cl1 -0.00048 0.00060 -0.00072
Cl2 -0.00269 -0.00149 -0.00456
Cl3 0.09140 -0.00923 0.01276
Cl4 -0.01825 -0.00013 -0.00532
Cl5 -0.00025 -0.00100 0.00068
Cl6 0.00121 -0.00050 0.00005
Cl7 -0.00009 0.00095 -0.00095
Cl8 0.00166 -0.00206 0.00140
Cl9 -0.00057 0.00032 -0.00025
Cl10 0.00001 -0.00003 0.00023
Cl11 -0.00407 0.00067 0.00087
Cl12 -0.00131 -0.00160 -0.00517
Cl13 -0.00040 -0.00111 0.00406
Cl14 0.00036 -0.00070 -0.00054
Cl15 -0.00078 -0.00044 -0.00067
Cl16 0.00147 -0.00381 -0.00231
Cl17 0.00003 0.00056 0.00032
Cl18 -0.00048 0.00000 0.00019
Cl19 0.00012 0.00056 -0.00094
Cl20 -0.00074 0.00009 0.00014
Cl21 -0.00001 -0.00013 0.00008
Cl22 0.00010 0.00011 -0.00107
Cl23 -0.00732 0.01019 -0.00268
Cl24 -0.01355 -0.01351 0.00050
Cl25 0.00023 -0.00018 -0.00064
Cl26 -0.00039 0.00076 -0.00038
Cl27 -0.00001 -0.00057 0.00047
Cl28 0.00047 0.00006 0.00003
Cl29 0.00040 0.00052 -0.00022
Cl30 0.00109 0.00054 0.00014
Cl31 0.00016 -0.00057 -0.00008
Cl32 0.00111 -0.00423 0.00333
Cl33 -0.00109 -0.00046 -0.00005
Cl34 -0.00001 -0.00019 -0.00073
Cl35 -0.00008 -0.00057 -0.00034
Cl36 -0.00030 0.00016 -0.00006
Cl37 -0.00040 -0.00006 0.00042
Cl38 -0.00074 -0.00012 -0.00002
Cl39 -0.00062 0.00037 0.00013
Cl40 0.00119 -0.00039 0.00051
Cl41 0.00042 -0.00063 -0.00010
Cl42 0.00003 -0.00021 0.00015

Cl3 moved by 0.00375 0.01452 0.00001; energy -100600.552715
Al1 0.00138 0.04710 -0.00993
Al2 0.00028 0.00045 -0.00165
Al3 -0.00091 -0.00151 -0.00477
Al4 -0.00144 -0.00143 -0.00105
Al5 -0.00038 0.00143 -0.00198
Al6 0.00026 -0.00221 0.00068
Al7 -0.00195 -0.00231 0.00021
Al8 -0.00575 -0.00040 -0.00433
Al9 -0.00068 -0.00171 0.00192
Al10 0.00173 -0.00422 0.00439
Bi1 0.00069 0.00194 -0.00107
Bi2 0.00050 -0.00113 0.00148
Bi3 0.00145 0.00967 -0.00049
Bi4 -0.00060 -0.00472 0.00205
Cl1 -0.00050 0.00199 -0.00118
Cl2 0.00186 -0.00086 0.00234
Cl3 -0.01327 -0.09509 0.01816
Cl4 0.01242 0.00025 0.00385
Cl5 0.00035 0.00040 0.00004
Cl6 0.00062 0.00135 -0.00340
Cl7 -0.00026 0.00137 -0.00121
Cl8 -0.00152 0.00650 -0.01208
Cl9 -0.00080 -0.00028 0.00009
Cl10 0.00052 -0.00024 0.00075
Cl11 0.00079 0.00093 0.00084
Cl12 -0.00076 0.00145 0.00386
Cl13 0.00064 0.00010 -0.00390
Cl14 0.00039 -0.00045 -0.00049
Cl15 0.00114 0.00022 0.00019
Cl16 0.00362 0.01399 0.00857
Cl17 -0.00050 -0.00037 0.00071
Cl18 0.00028 -0.00019 0.00107
Cl19 0.00057 -0.00054 0.00131
Cl20 -0.00045 0.00140 -0.00036
Cl21 0.00062 0.00146 -0.00036
Cl22 -0.00121 0.00068 -0.00160
Cl23 -0.01556 0.00216 -0.00199
Cl24 0.01534 0.01239 -0.00117
Cl25 0.00073 -0.00042 0.00075
Cl26 -0.00046 0.00077 -0.00012
Cl27 -0.00003 0.00096 -0.00027
Cl28 0.00100 0.00045 0.00022
Cl29 0.00010 -0.00001 0.00017
Cl30 0.00024 0.00136 -0.00153
Cl31 -0.00110 0.00129 -0.00128
Cl32 -0.00125 -0.00009 -0.00015
Cl33 0.00069 0.00122 0.00022
Cl34 -0.00048 0.00278 0.00136
Cl35 0.00180 0.00143 0.00003
Cl36 -0.00004 0.00039 -0.00008
Cl37 -0.00036 0.00024 0.00030
Cl38 0.00003 -0.00052 0.00103
Cl39 -0.00112 -0.00032 0.00060
Cl40 0.00059 0.00015 -0.00060
Cl41 0.00045 0.00059 -0.00061
Cl42 0.00028 0.00012 0.00048

Cl3 moved by -0.00375 -0.01452 -0.00001; energy -100600.552677
Al1 -0.00004 -0.05045 0.01219
Al2 0.00055 -0.00089 0.00014
Al3 0.00215 0.00096 0.00507
Al4 -0.00157 0.00091 -0.00105
Al5 -0.00044 -0.00064 0.00020
Al6 -0.00061 0.00161 0.00094
Al7 -0.00004 0.00196 -0.00028
Al8 0.00451 0.00039 0.00468
Al9 0.00158 0.00296 -0.00191
Al10 0.00142 0.00448 0.00052
Bi1 -0.00143 -0.00076 -0.00418
Bi2 -0.00177 -0.00150 0.00028
Bi3 -0.00102 -0.00703 0.00027
Bi4 0.00093 -0.00037 0.00489
Cl1 0.00062 -0.00266 -0.00031
Cl2 -0.00143 0.00059 -0.00253
Cl3 0.01482 0.10114 -0.01967
Cl4 -0.01462 -0.00019 -0.00398
Cl5 -0.00019 -0.00114 0.00065
Cl6 -0.00028 -0.00141 0.00287
Cl7 -0.00012 0.00092 -0.00040
Cl8 0.00083 -0.00787 0.01179
Cl9 -0.00039 0.00046 -0.00019
Cl10 0.00008 0.00007 0.00036
Cl11 0.00002 -0.00020 -0.00124
Cl12 -0.00113 -0.00119 -0.00297
Cl13 -0.00015 -0.00047 0.00290
Cl14 0.00038 -0.00085 -0.00038
Cl15 -0.00031 -0.00050 -0.00080
Cl16 -0.00324 -0.01529 -0.00937
Cl17 0.00013 0.00096 0.00045
Cl18 -0.00030 0.00016 0.00055
Cl19 0.00029 0.00089 -0.00073
Cl20 -0.00055 -0.00096 0.00014
Cl21 -0.00067 -0.00097 0.00030
Cl22 0.00026 0.00005 -0.00054
Cl23 0.01601 -0.00243 0.00214
Cl24 -0.01590 -0.01230 0.00072
Cl25 -0.00009 0.00051 -0.00107
Cl26 -0.00031 0.00063 -0.00076
Cl27 -0.00023 -0.00109 0.00034
Cl28 0.00074 -0.00014 0.00003
Cl29 0.00062 0.00060 -0.00020
Cl30 0.00130 0.00019 0.00094
Cl31 -0.00007 -0.00162 0.00081
Cl32 0.00045 -0.00086 0.00113
Cl33 -0.00041 -0.00065 0.00010
Cl34 0.00048 -0.00307 -0.00346
Cl35 -0.00064 -0.00115 -0.00011
Cl36 0.00024 -0.00017 -0.00023
Cl37 -0.00034 -0.00026 0.00047
Cl38 -0.00037 0.00011 -0.00030
Cl39 -0.00057 0.00046 0.00023
Cl40 0.00076 -0.00035 0.00056
Cl41 -0.00007 -0.00114 0.00017
Cl42 0.00014 -0.00049 -0.00016

Cl3 moved by 0.00017 0.00091 0.01497; energy -100600.553166
Al1 0.00251 -0.01269 0.01445
Al2 0.00038 -0.00041 -0.00125
Al3 0.00117 -0.00057 -0.00061
Al4 -0.00135 -0.00015 -0.00134
Al5 -0.00047 0.00049 -0.00215
Al6 -0.00047 -0.00039 0.00165
Al7 -0.00126 0.00021 0.00010
Al8 -0.00302 -0.00008 0.00092
Al9 0.00093 0.00077 0.00019
Al10 0.00113 0.00497 0.00200
Bi1 -0.00040 0.00069 -0.00417
Bi2 -0.00159 -0.00123 -0.00032
Bi3 0.01040 0.00119 0.00603
Bi4 0.00037 -0.00176 0.00320
Cl1 0.00020 -0.00078 -0.00096
Cl2 0.00308 0.00091 0.00251
Cl3 -0.01228 0.01689 -0.03680
Cl4 0.00119 0.00002 0.00092
Cl5 0.00001 -0.00048 0.00038
Cl6 -0.00044 -0.00129 0.00175
Cl7 -0.00018 0.00100 -0.00026
Cl8 0.00048 -0.01501 0.01448
Cl9 -0.00048 0.00015 0.00002
Cl10 0.00035 -0.00004 0.00086
Cl11 -0.00137 0.00133 0.00153
Cl12 -0.00187 -0.00036 -0.00096
Cl13 -0.00165 -0.00084 -0.00241
Cl14 0.00038 -0.00069 -0.00001
Cl15 0.00052 -0.00017 -0.00044
Cl16 0.00233 0.00856 0.00287
Cl17 -0.00019 0.00011 0.00059
Cl18 0.00012 0.00004 0.00127
Cl19 0.00042 0.00023 0.00045
Cl20 -0.00047 0.00012 -0.00042
Cl21 -0.00071 -0.00066 0.00018
Cl22 0.00029 0.00007 -0.00068
Cl23 0.00143 -0.00073 -0.00216
Cl24 -0.00140 -0.00137 -0.00222
Cl25 0.00045 0.00005 0.00021
Cl26 -0.00037 0.00050 -0.00015
Cl27 -0.00034 0.00006 0.00002
Cl28 0.00096 0.00014 0.00022
Cl29 0.00058 0.00038 0.00005
Cl30 0.00135 0.00028 0.00125
Cl31 -0.00063 -0.00087 -0.00113
Cl32 -0.00067 0.00082 -0.00015
Cl33 0.00016 0.00050 0.00007
Cl34 -0.00012 0.00086 -0.00088
Cl35 0.00104 0.00019 -0.00015
Cl36 0.00012 -0.00003 -0.00019
Cl37 -0.00035 -0.00014 0.00068
Cl38 -0.00030 -0.00017 0.00049
Cl39 -0.00087 0.00001 0.00051
Cl40 0.00061 0.00008 0.00006
Cl41 0.00011 -0.00053 -0.00019
Cl42 0.00019 -0.00021 0.00008

Cl3 moved by -0.00017 -0.00091 -0.01497; energy -100600.553164
Al1 -0.00154 0.01471 -0.01410
Al2 0.00046 -0.00002 -0.00025
Al3 0.00008 0.00003 0.00094
Al4 -0.00166 -0.00037 -0.00077
Al5 -0.00035 0.00031 0.00039
Al6 0.00011 -0.00023 -0.00005
Al7 -0.00074 -0.00058 -0.00018
Al8 0.00175 0.00010 -0.00061
Al9 -0.00003 0.00045 -0.00018
Al10 0.00201 -0.00466 0.00292
Bi1 -0.00034 0.00047 -0.00106
Bi2 0.00031 -0.00140 0.00208
Bi3 -0.01038 0.00141 -0.00645
Bi4 -0.00003 -0.00333 0.00377
Cl1 -0.00004 0.00009 -0.00051
Cl2 -0.00274 -0.00124 -0.00275
Cl3 0.01451 -0.01640 0.03701
Cl4 -0.00348 0.00004 -0.00106
Cl5 0.00015 -0.00026 0.00030
Cl6 0.00078 0.00124 -0.00226
Cl7 -0.00020 0.00130 -0.00135
Cl8 -0.00117 0.01324 -0.01447
Cl9 -0.00071 0.00003 -0.00013
Cl10 0.00025 -0.00013 0.00024
Cl11 0.00209 -0.00056 -0.00186
Cl12 -0.00002 0.00061 0.00184
Cl13 0.00220 0.00049 0.00139
Cl14 0.00039 -0.00061 -0.00086
Cl15 0.00031 -0.00011 -0.00016
Cl16 -0.00193 -0.00961 -0.00342
Cl17 -0.00017 0.00049 0.00057
Cl18 -0.00014 -0.00007 0.00034
Cl19 0.00043 0.00012 0.00013
Cl20 -0.00053 0.00032 0.00020
Cl21 0.00065 0.00114 -0.00024
Cl22 -0.00123 0.00065 -0.00146
Cl23 -0.00113 0.00055 0.00227
Cl24 0.00131 0.00180 0.00170
Cl25 0.00019 0.00003 -0.00053
Cl26 -0.00040 0.00090 -0.00075
Cl27 0.00008 -0.00018 0.00006
Cl28 0.00078 0.00017 0.00003
Cl29 0.00015 0.00021 -0.00008
Cl30 0.00020 0.00127 -0.00183
Cl31 -0.00054 0.00054 0.00065
Cl32 -0.00015 -0.00174 0.00111
Cl33 0.00011 0.00007 0.00024
Cl34 0.00013 -0.00122 -0.00130
Cl35 0.00012 0.00010 0.00007
Cl36 0.00008 0.00025 -0.00012
Cl37 -0.00034 0.00012 0.00009
Cl38 -0.00003 -0.00023 0.00024
Cl39 -0.00082 0.00013 0.00032
Cl40 0.00074 -0.00028 -0.00010
Cl41 0.00027 -0.00003 -0.00025
Cl42 0.00023 -0.00016 0.00023

Cl4 moved by 0.01500 0.00000 -0.00001; energy -100600.552644
Al1 -0.00190 -0.00708 0.00300
Al2 0.00074 -0.00088 -0.00414
Al3 0.01303 -0.00656 -0.01620
Al4 -0.00079 -0.00036 -0.00136
Al5 -0.00061 0.00028 -0.00160
Al6 -0.00293 -0.00546 0.00205
Al7 -0.00073 -0.00120 0.00076
Al8 -0.00208 -0.00006 0.00038
Al9 0.00145 0.00105 -0.00264
Al10 0.00164 -0.00081 0.00322
Bi1 -0.00095 0.00043 -0.00413
Bi2 0.00033 -0.00114 0.00045
Bi3 0.05408 -0.00856 -0.00476
Bi4 -0.00132 -0.00237 0.00320
Cl1 0.00067 0.00137 -0.00172
Cl2 0.00077 -0.00023 -0.00049
Cl3 0.01802 0.00952 0.00159
Cl4 -0.10358 0.01232 0.00533
Cl5 -0.00066 -0.00031 0.00072
Cl6 0.00048 0.00012 0.00064
Cl7 0.00015 0.00107 -0.00030
Cl8 -0.00028 0.00025 -0.00141
Cl9 -0.00132 0.00011 0.00033
Cl10 0.00061 0.00003 0.00126
Cl11 0.01606 0.00883 0.01058
Cl12 0.00284 -0.00391 -0.00923
Cl13 -0.00033 -0.00006 0.00207
Cl14 0.00028 -0.00065 -0.00023
Cl15 0.00059 -0.00029 -0.00025
Cl16 0.00134 0.00035 0.00005
Cl17 0.00015 0.00028 0.00068
Cl18 0.00000 0.00004 0.00126
Cl19 -0.00101 -0.00107 0.00661
Cl20 -0.00028 0.00064 -0.00038
Cl21 0.00033 0.00035 -0.00015
Cl22 -0.00085 0.00049 -0.00111
Cl23 0.00014 0.00212 0.00001
Cl24 0.00509 -0.00061 -0.00070
Cl25 0.00045 -0.00004 0.00008
Cl26 -0.00031 0.00051 -0.00015
Cl27 -0.00061 -0.00027 0.00047
Cl28 0.00071 0.00019 -0.00004
Cl29 -0.00011 -0.00039 0.00075
Cl30 0.00053 0.00087 -0.00054
Cl31 -0.00019 0.00017 -0.00064
Cl32 -0.00157 -0.00487 0.00372
Cl33 -0.00063 0.00463 0.00181
Cl34 0.00166 0.00025 -0.00145
Cl35 0.00114 0.00043 -0.00017
Cl36 -0.00044 0.00012 -0.00020
Cl37 -0.00046 -0.00001 0.00059
Cl38 -0.00084 0.00009 0.00104
Cl39 -0.00062 0.00015 0.00048
Cl40 0.00072 -0.00012 0.00045
Cl41 0.00042 -0.00029 -0.00027
Cl42 0.00101 0.00052 0.00070

Cl4 moved by -0.01500 0.00000 0.00001; energy -100600.552657
Al1 0.00289 0.00923 -0.00246
Al2 0.00009 0.00046 0.00271
Al3 -0.01162 0.00609 0.01668
Al4 -0.00222 -0.00016 -0.00074
Al5 -0.00021 0.00051 -0.00013
Al6 0.00266 0.00482 -0.00045
Al7 -0.00125 0.00084 -0.00085
Al8 0.00085 0.00009 -0.00002
Al9 -0.00055 0.00020 0.00267
Al10 0.00149 0.00112 0.00166
Bi1 0.00021 0.00073 -0.00110
Bi2 -0.00163 -0.00150 0.00133
Bi3 -0.05799 0.01157 0.00414
Bi4 0.00167 -0.00273 0.00376
Cl1 -0.00050 -0.00203 0.00024
Cl2 -0.00033 -0.00007 0.00028
Cl3 -0.01665 -0.00946 -0.00155
Cl4 0.10545 -0.01278 -0.00536
Cl5 0.00083 -0.00043 -0.00003
Cl6 -0.00015 -0.00022 -0.00110
Cl7 -0.00052 0.00123 -0.00131
Cl8 -0.00043 -0.00168 0.00106
Cl9 0.00014 0.00007 -0.00045
Cl10 -0.00002 -0.00020 -0.00018
Cl11 -0.01499 -0.00792 -0.01066
Cl12 -0.00472 0.00424 0.01033
Cl13 0.00082 -0.00030 -0.00308
Cl14 0.00049 -0.00065 -0.00064
Cl15 0.00024 0.00000 -0.00035
Cl16 -0.00093 -0.00131 -0.00062
Cl17 -0.00052 0.00032 0.00047
Cl18 -0.00003 -0.00007 0.00034
Cl19 0.00183 0.00147 -0.00623
Cl20 -0.00073 -0.00021 0.00017
Cl21 -0.00039 0.00014 0.00009
Cl22 -0.00009 0.00023 -0.00102
Cl23 0.00025 -0.00238 0.00014
Cl24 -0.00519 0.00087 0.00018
Cl25 0.00019 0.00012 -0.00041
Cl26 -0.00047 0.00089 -0.00075
Cl27 0.00035 0.00014 -0.00040
Cl28 0.00103 0.00012 0.00029
Cl29 0.00084 0.00100 -0.00081
Cl30 0.00102 0.00068 -0.00004
Cl31 -0.00099 -0.00052 0.00018
Cl32 0.00076 0.00405 -0.00281
Cl33 0.00082 -0.00421 -0.00155
Cl34 -0.00165 -0.00062 -0.00072
Cl35 0.00002 -0.00014 0.00009
Cl36 0.00064 0.00010 -0.00011
Cl37 -0.00024 -0.00001 0.00017
Cl38 0.00050 -0.00050 -0.00033
Cl39 -0.00106 -0.00002 0.00034
Cl40 0.00064 -0.00007 -0.00049
Cl41 -0.00003 -0.00027 -0.00017
Cl42 -0.00060 -0.00087 -0.00039

Cl4 moved by 0.00375 0.01452 0.00001; energy -100600.553159
Al1 -0.00073 -0.00093 0.00160
Al2 0.00013 0.00094 -0.00024
Al3 0.00322 0.01149 0.00789
Al4 -0.00132 -0.00010 -0.00114
Al5 -0.00046 0.00051 -0.00144
Al6 -0.00440 -0.00222 0.00215
Al7 -0.00104 -0.00132 0.00094
Al8 -0.00083 -0.00045 0.00018
Al9 0.00040 0.00171 -0.00042
Al10 0.00170 -0.00058 0.00284
Bi1 -0.00062 0.00080 -0.00368
Bi2 -0.00082 -0.00143 0.00039
Bi3 0.00535 0.00608 0.00073
Bi4 -0.00061 -0.00301 0.00303
Cl1 0.00093 0.00082 -0.00178
Cl2 0.00015 0.00000 0.00035
Cl3 0.00540 0.00270 0.00041
Cl4 -0.01536 -0.03376 -0.01952
Cl5 -0.00006 -0.00040 0.00024
Cl6 0.00037 -0.00013 0.00006
Cl7 -0.00018 0.00119 -0.00020
Cl8 -0.00030 -0.00045 -0.00077
Cl9 -0.00049 -0.00001 -0.00004
Cl10 0.00016 -0.00015 0.00047
Cl11 0.00882 0.00248 0.00514
Cl12 -0.00585 -0.00172 0.00176
Cl13 0.00129 -0.00090 0.00065
Cl14 0.00036 -0.00058 -0.00031
Cl15 0.00033 0.00105 0.00005
Cl16 0.00066 -0.00016 -0.00001
Cl17 -0.00025 0.00013 0.00068
Cl18 0.00004 -0.00006 0.00107
Cl19 -0.00062 0.00034 -0.00741
Cl20 -0.00013 0.00074 -0.00075
Cl21 0.00010 0.00049 -0.00010
Cl22 -0.00056 0.00055 -0.00086
Cl23 0.00262 -0.00103 0.00008
Cl24 -0.00108 0.00162 -0.00053
Cl25 0.00034 0.00011 0.00002
Cl26 -0.00036 0.00058 -0.00007
Cl27 -0.00017 -0.00015 0.00017
Cl28 0.00084 0.00027 0.00007
Cl29 0.00052 0.00066 -0.00022
Cl30 0.00079 0.00088 -0.00023
Cl31 -0.00042 0.00041 -0.00075
Cl32 -0.00346 -0.00148 0.00059
Cl33 0.00373 0.01500 0.00772
Cl34 0.00058 0.00006 -0.00119
Cl35 0.00074 0.00050 -0.00022
Cl36 -0.00006 0.00003 -0.00031
Cl37 -0.00037 0.00001 0.00056
Cl38 -0.00032 -0.00103 0.00117
Cl39 -0.00085 -0.00005 0.00050
Cl40 0.00077 -0.00016 0.00034
Cl41 0.00029 -0.00001 -0.00033
Cl42 0.00107 0.00014 0.00066

Cl4 moved by -0.00375 -0.01452 -0.00001; energy -100600.553169
Al1 0.00177 0.00291 -0.00101
Al2 0.00071 -0.00136 -0.00125
Al3 -0.00193 -0.01206 -0.00714
Al4 -0.00168 -0.00042 -0.00096
Al5 -0.00037 0.00028 -0.00032
Al6 0.00401 0.00162 -0.00052
Al7 -0.00096 0.00098 -0.00102
Al8 -0.00044 0.00048 0.00015
Al9 0.00051 -0.00048 0.00044
Al10 0.00145 0.00086 0.00206
Bi1 -0.00013 0.00035 -0.00157
Bi2 -0.00046 -0.00120 0.00137
Bi3 -0.00483 -0.00359 -0.00107
Bi4 0.00094 -0.00208 0.00394
Cl1 -0.00073 -0.00148 0.00028
Cl2 0.00029 -0.00029 -0.00053
Cl3 -0.00356 -0.00242 -0.00033
Cl4 0.01260 0.03344 0.01883
Cl5 0.00022 -0.00033 0.00044
Cl6 -0.00005 0.00004 -0.00051
Cl7 -0.00020 0.00111 -0.00140
Cl8 -0.00042 -0.00096 0.00040
Cl9 -0.00070 0.00019 -0.00007
Cl10 0.00044 -0.00002 0.00063
Cl11 -0.00795 -0.00175 -0.00546
Cl12 0.00406 0.00193 -0.00090
Cl13 -0.00082 0.00056 -0.00166
Cl14 0.00041 -0.00072 -0.00056
Cl15 0.00050 -0.00138 -0.00069
Cl16 -0.00025 -0.00077 -0.00054
Cl17 -0.00011 0.00046 0.00047
Cl18 -0.00006 0.00003 0.00054
Cl19 0.00149 0.00006 0.00800
Cl20 -0.00087 -0.00031 0.00052
Cl21 -0.00016 0.00000 0.00004
Cl22 -0.00039 0.00017 -0.00127
Cl23 -0.00233 0.00081 0.00006
Cl24 0.00096 -0.00125 0.00001
Cl25 0.00030 -0.00003 -0.00034
Cl26 -0.00042 0.00082 -0.00082
Cl27 -0.00009 0.00003 -0.00010
Cl28 0.00090 0.00004 0.00018
Cl29 0.00021 -0.00006 0.00018
Cl30 0.00075 0.00067 -0.00036
Cl31 -0.00076 -0.00075 0.00029
Cl32 0.00259 0.00062 0.00034
Cl33 -0.00340 -0.01400 -0.00715
Cl34 -0.00057 -0.00045 -0.00099
Cl35 0.00043 -0.00021 0.00014
Cl36 0.00026 0.00018 0.00000
Cl37 -0.00033 -0.00003 0.00020
Cl38 -0.00002 0.00062 -0.00045
Cl39 -0.00084 0.00019 0.00033
Cl40 0.00059 -0.00003 -0.00038
Cl41 0.00009 -0.00054 -0.00011
Cl42 -0.00065 -0.00051 -0.00034

Cl4 moved by 0.00017 0.00091 0.01497; energy -100600.552722
Al1 -0.00017 -0.00155 0.00232
Al2 0.00075 -0.00158 -0.00694
Al3 -0.00021 0.01235 0.04269
Al4 -0.00116 0.00101 -0.00222
Al5 -0.00067 0.00029 -0.00366
Al6 -0.00295 -0.00309 0.00342
Al7 -0.00122 -0.00155 0.00115
Al8 -0.00002 -0.00088 -0.00041
Al9 -0.00022 0.00291 -0.00259
Al10 0.00163 -0.00069 0.00352
Bi1 -0.00117 0.00050 -0.00558
Bi2 0.00064 -0.00006 -0.00070
Bi3 -0.01170 0.00318 0.00992
Bi4 0.00003 -0.00320 0.00287
Cl1 0.00017 -0.00044 -0.00179
Cl2 -0.00043 0.00045 0.00193
Cl3 0.00646 0.00295 0.00082
Cl4 0.00350 -0.02410 -0.09453
Cl5 -0.00016 -0.00153 0.00116
Cl6 0.00087 0.00000 0.00085
Cl7 -0.00040 0.00143 0.00076
Cl8 -0.00035 -0.00048 -0.00128
Cl9 -0.00141 -0.00039 0.00052
Cl10 0.00094 0.00007 0.00205
Cl11 0.01129 0.00517 0.00467
Cl12 -0.01842 0.00517 0.00835
Cl13 0.00537 -0.00154 0.00248
Cl14 0.00031 -0.00079 0.00027
Cl15 0.00019 0.00144 -0.00015
Cl16 0.00045 -0.00011 -0.00008
Cl17 -0.00017 0.00014 0.00104
Cl18 0.00019 0.00007 0.00182
Cl19 0.00246 -0.00667 0.02145
Cl20 -0.00014 0.00085 -0.00115
Cl21 0.00023 0.00041 -0.00016
Cl22 -0.00073 0.00053 -0.00094
Cl23 0.00110 0.00056 -0.00002
Cl24 -0.00010 0.00056 -0.00073
Cl25 0.00030 0.00015 0.00060
Cl26 -0.00033 0.00043 0.00016
Cl27 -0.00019 -0.00043 0.00039
Cl28 0.00087 0.00035 0.00039
Cl29 -0.00039 -0.00107 0.00153
Cl30 0.00054 0.00094 -0.00030
Cl31 -0.00049 0.00038 -0.00114
Cl32 0.00066 -0.00242 0.00142
Cl33 0.00266 0.00963 0.00253
Cl34 0.00058 0.00024 -0.00146
Cl35 0.00057 0.00049 -0.00015
Cl36 -0.00003 0.00007 -0.00021
Cl37 -0.00042 -0.00052 0.00140
Cl38 -0.00030 0.00016 0.00189
Cl39 -0.00072 0.00005 0.00071
Cl40 0.00098 -0.00016 0.00109
Cl41 0.00020 0.00013 -0.00040
Cl42 0.00073 0.00017 0.00036

Cl4 moved by -0.00017 -0.00091 -0.01497; energy -100600.552749
Al1 0.00117 0.00350 -0.00171
Al2 0.00009 0.00113 0.00539
Al3 0.00185 -0.01108 -0.03794
Al4 -0.00184 -0.00154 0.00010
Al5 -0.00016 0.00050 0.00188
Al6 0.00258 0.00245 -0.00180
Al7 -0.00078 0.00121 -0.00124
Al8 -0.00126 0.00090 0.00073
Al9 0.00115 -0.00171 0.00258
Al10 0.00151 0.00096 0.00140
Bi1 0.00044 0.00066 0.00032
Bi2 -0.00190 -0.00256 0.00247
Bi3 0.01215 -0.00067 -0.01032
Bi4 0.00031 -0.00190 0.00410
Cl1 -0.00001 -0.00026 0.00031
Cl2 0.00091 -0.00076 -0.00215
Cl3 -0.00453 -0.00262 -0.00074
Cl4 -0.00626 0.02244 0.08954
Cl5 0.00032 0.00082 -0.00050
Cl6 -0.00055 -0.00009 -0.00130
Cl7 0.00002 0.00087 -0.00236
Cl8 -0.00036 -0.00092 0.00089
Cl9 0.00021 0.00057 -0.00063
Cl10 -0.00034 -0.00024 -0.00094
Cl11 -0.01033 -0.00436 -0.00500
Cl12 0.01623 -0.00478 -0.00723
Cl13 -0.00507 0.00121 -0.00364
Cl14 0.00045 -0.00051 -0.00114
Cl15 0.00065 -0.00175 -0.00047
Cl16 -0.00003 -0.00081 -0.00046
Cl17 -0.00019 0.00045 0.00012
Cl18 -0.00021 -0.00010 -0.00020
Cl19 -0.00153 0.00674 -0.02033
Cl20 -0.00086 -0.00042 0.00093
Cl21 -0.00028 0.00008 0.00010
Cl22 -0.00023 0.00019 -0.00120
Cl23 -0.00071 -0.00078 0.00017
Cl24 -0.00006 -0.00016 0.00021
Cl25 0.00034 -0.00007 -0.00092
Cl26 -0.00044 0.00097 -0.00106
Cl27 -0.00008 0.00030 -0.00031
Cl28 0.00087 -0.00005 -0.00014
Cl29 0.00111 0.00165 -0.00155
Cl30 0.00100 0.00061 -0.00029
Cl31 -0.00068 -0.00071 0.00067
Cl32 -0.00153 0.00150 -0.00043
Cl33 -0.00238 -0.00898 -0.00223
Cl34 -0.00056 -0.00062 -0.00073
Cl35 0.00060 -0.00020 0.00007
Cl36 0.00023 0.00014 -0.00009
Cl37 -0.00028 0.00050 -0.00064
Cl38 -0.00003 -0.00056 -0.00117
Cl39 -0.00096 0.00009 0.00011
Cl40 0.00037 -0.00003 -0.00113
Cl41 0.00018 -0.00068 -0.00005
Cl42 -0.00031 -0.00054 -0.00005

Cl5 moved by 0.01500 0.00000 -0.00001; energy -100600.552480
Al1 -0.00013 0.00079 0.00066
Al2 0.00038 -0.00055 -0.00040
Al3 0.00143 -0.00012 0.00029
Al4 0.01380 -0.01426 0.00326
Al5 -0.00083 0.00111 -0.00071
Al6 -0.00025 -0.00020 -0.00142
Al7 -0.00280 -0.00259 -0.00444
Al8 -0.00187 0.00006 -0.00007
Al9 0.05666 -0.00423 0.00178
Al10 0.00180 0.00017 0.00274
Bi1 -0.00756 -0.00066 -0.00358
Bi2 0.00013 -0.00410 0.00177
Bi3 0.00039 -0.00227 0.00344
Bi4 -0.00030 -0.00214 0.00297
Cl1 0.00237 0.00068 0.00353
Cl2 0.00063 -0.00087 0.00005
Cl3 0.00121 0.00031 -0.00005
Cl4 -0.00186 0.00008 -0.00030
Cl5 -0.12630 0.01164 -0.00348
Cl6 0.00202 0.00031 0.00020
Cl7 0.00004 0.00104 -0.00030
Cl8 -0.00033 -0.00066 -0.00034
Cl9 -0.00039 0.00135 -0.00020
Cl10 0.00035 -0.00015 0.00046
Cl11 0.00030 0.00014 -0.00002
Cl12 -0.00168 -0.00003 -0.00027
Cl13 0.00727 0.00952 -0.00436
Cl14 -0.00061 -0.00031 -0.00049
Cl15 0.00088 0.00055 -0.00002
Cl16 0.00067 -0.00051 -0.00041
Cl17 0.00042 0.00048 0.00056
Cl18 0.00005 0.00003 0.00065
Cl19 0.00035 0.00028 0.00015
Cl20 -0.00040 0.00048 0.00034
Cl21 0.00004 0.00013 -0.00005
Cl22 -0.00077 0.00031 -0.00134
Cl23 0.00060 0.00122 -0.00010
Cl24 0.00033 0.00029 -0.00014
Cl25 0.00053 0.00006 -0.00036
Cl26 -0.00019 0.00035 -0.00012
Cl27 0.01266 -0.02003 0.00567
Cl28 0.01297 0.01201 0.00039
Cl29 0.00031 0.00046 -0.00010
Cl30 0.00032 0.00074 -0.00034
Cl31 -0.00051 -0.00013 -0.00037
Cl32 0.00992 -0.00068 -0.01219
Cl33 -0.00024 0.00003 0.00038
Cl34 0.00094 -0.00024 -0.00067
Cl35 0.00170 0.00064 0.00040
Cl36 -0.00159 0.00361 0.00230
Cl37 -0.00222 0.00377 -0.00437
Cl38 -0.00023 -0.00012 0.00024
Cl39 0.00515 -0.00130 -0.00240
Cl40 0.01377 0.00417 0.01119
Cl41 0.00021 -0.00042 -0.00022
Cl42 0.00044 -0.00027 0.00020

Cl5 moved by -0.01500 0.00000 0.00001; energy -100600.552446
Al1 0.00114 0.00125 -0.00007
Al2 0.00046 0.00012 -0.00111
Al3 -0.00019 -0.00043 0.00000
Al4 -0.01672 0.01367 -0.00535
Al5 0.00000 -0.00031 -0.00106
Al6 -0.00010 -0.00043 0.00302
Al7 0.00086 0.00221 0.00435
Al8 0.00062 -0.00004 0.00040
Al9 -0.06192 0.00537 -0.00184
Al10 0.00134 0.00011 0.00216
Bi1 0.00680 0.00180 -0.00170
Bi2 -0.00141 0.00153 -0.00004
Bi3 -0.00014 0.00485 -0.00369
Bi4 0.00065 -0.00296 0.00399
Cl1 -0.00214 -0.00133 -0.00489
Cl2 -0.00019 0.00056 -0.00022
Cl3 0.00055 -0.00007 0.00012
Cl4 -0.00037 -0.00002 0.00017
Cl5 0.13279 -0.01246 0.00426
Cl6 -0.00168 -0.00040 -0.00065
Cl7 -0.00042 0.00125 -0.00130
Cl8 -0.00037 -0.00076 -0.00004
Cl9 -0.00082 -0.00120 0.00010
Cl10 0.00025 -0.00002 0.00064
Cl11 0.00049 0.00060 -0.00036
Cl12 -0.00021 0.00029 0.00119
Cl13 -0.00688 -0.01004 0.00342
Cl14 0.00137 -0.00100 -0.00038
Cl15 -0.00006 -0.00083 -0.00058
Cl16 -0.00025 -0.00043 -0.00014
Cl17 -0.00078 0.00011 0.00060
Cl18 -0.00007 -0.00006 0.00096
Cl19 0.00051 0.00007 0.00044
Cl20 -0.00060 -0.00003 -0.00057
Cl21 -0.00009 0.00036 -0.00001
Cl22 -0.00018 0.00042 -0.00079
Cl23 -0.00020 -0.00145 0.00024
Cl24 -0.00049 0.00009 -0.00038
Cl25 0.00011 0.00002 0.00003
Cl26 -0.00058 0.00105 -0.00077
Cl27 -0.01309 0.02030 -0.00571
Cl28 -0.01101 -0.01141 -0.00017
Cl29 0.00041 0.00013 0.00006
Cl30 0.00123 0.00081 -0.00025
Cl31 -0.00067 -0.00020 -0.00011
Cl32 -0.01093 -0.00017 0.01340
Cl33 0.00051 0.00055 -0.00006
Cl34 -0.00093 -0.00013 -0.00150
Cl35 -0.00054 -0.00036 -0.00048
Cl36 0.00172 -0.00353 -0.00270
Cl37 0.00149 -0.00391 0.00531
Cl38 -0.00010 -0.00029 0.00049
Cl39 -0.00673 0.00138 0.00312
Cl40 -0.01258 -0.00444 -0.01146
Cl41 0.00018 -0.00013 -0.00022
Cl42 -0.00002 -0.00009 0.00012

Cl5 moved by 0.00375 0.01452 0.00001; energy -100600.552570
Al1 0.00005 -0.00008 0.00029
Al2 -0.00016 -0.00108 -0.00138
Al3 0.00150 0.00027 0.00114
Al4 -0.00053 0.04950 -0.01220
Al5 0.00006 -0.00108 -0.00100
Al6 -0.00012 0.00073 0.00029
Al7 -0.00527 -0.00013 -0.00333
Al8 -0.00126 -0.00164 0.00006
Al9 0.00026 0.01408 -0.00217
Al10 0.00207 0.00015 0.00297
Bi1 -0.00424 0.00074 -0.00301
Bi2 -0.00065 -0.00581 0.00352
Bi3 -0.00136 0.00028 0.00638
Bi4 -0.00010 -0.00163 0.00332
Cl1 0.00128 -0.00123 0.00104
Cl2 -0.00018 0.00154 -0.00028
Cl3 0.00158 0.00078 -0.00013
Cl4 -0.00124 -0.00001 -0.00125
Cl5 -0.02051 -0.11427 0.01807
Cl6 0.00092 -0.00088 -0.00012
Cl7 -0.00007 0.00086 -0.00027
Cl8 -0.00039 -0.00044 -0.00047
Cl9 0.00010 0.00182 -0.00026
Cl10 0.00021 0.00012 0.00073
Cl11 0.00022 0.00008 -0.00018
Cl12 -0.00166 -0.00031 -0.00081
Cl13 0.01482 0.01383 -0.00777
Cl14 0.00025 0.00091 -0.00149
Cl15 0.00129 0.00087 -0.00025
Cl16 0.00020 -0.00018 -0.00001
Cl17 0.00003 0.00072 0.00057
Cl18 -0.00013 0.00082 0.00180
Cl19 0.00039 0.00045 -0.00019
Cl20 -0.00002 -0.00024 0.00064
Cl21 -0.00012 0.00004 -0.00004
Cl22 -0.00085 0.00027 -0.00169
Cl23 0.00063 0.00131 -0.00024
Cl24 0.00005 0.00047 -0.00011
Cl25 0.00039 0.00103 -0.00026
Cl26 -0.00023 -0.00003 -0.00034
Cl27 -0.01707 0.00759 -0.00318
Cl28 0.01200 0.00809 0.00005
Cl29 0.00077 0.00105 -0.00007
Cl30 0.00036 0.00067 -0.00070
Cl31 -0.00055 0.00003 -0.00028
Cl32 0.00173 -0.00261 -0.00240
Cl33 -0.00019 -0.00019 0.00024
Cl34 0.00037 -0.00040 -0.00112
Cl35 0.00112 0.00048 0.00035
Cl36 0.00384 0.01546 0.01035
Cl37 0.00040 0.00725 -0.01284
Cl38 -0.00019 -0.00012 0.00029
Cl39 -0.00026 0.00017 0.00057
Cl40 0.01002 0.00082 0.00730
Cl41 0.00006 -0.00055 -0.00023
Cl42 0.00037 -0.00038 0.00008

Cl5 moved by -0.00375 -0.01452 -0.00001; energy -100600.552605
Al1 0.00096 0.00211 0.00029
Al2 0.00100 0.00065 -0.00013
Al3 -0.00025 -0.00082 -0.00085
Al4 -0.00227 -0.04506 0.00855
Al5 -0.00089 0.00187 -0.00077
Al6 -0.00024 -0.00135 0.00132
Al7 0.00325 -0.00021 0.00324
Al8 0.00000 0.00166 0.00028
Al9 0.00037 -0.01280 0.00218
Al10 0.00108 0.00013 0.00193
Bi1 0.00347 0.00041 -0.00225
Bi2 -0.00062 0.00318 -0.00177
Bi3 0.00160 0.00219 -0.00666
Bi4 0.00044 -0.00346 0.00364
Cl1 -0.00112 0.00052 -0.00251
Cl2 0.00064 -0.00185 0.00011
Cl3 0.00018 -0.00053 0.00021
Cl4 -0.00098 0.00006 0.00114
Cl5 0.02092 0.10841 -0.01597
Cl6 -0.00059 0.00080 -0.00033
Cl7 -0.00031 0.00144 -0.00132
Cl8 -0.00031 -0.00098 0.00010
Cl9 -0.00130 -0.00165 0.00015
Cl10 0.00039 -0.00029 0.00038
Cl11 0.00057 0.00067 -0.00021
Cl12 -0.00023 0.00057 0.00173
Cl13 -0.01476 -0.01455 0.00693
Cl14 0.00051 -0.00222 0.00062
Cl15 -0.00046 -0.00115 -0.00036
Cl16 0.00021 -0.00076 -0.00055
Cl17 -0.00039 -0.00012 0.00059
Cl18 0.00011 -0.00089 -0.00021
Cl19 0.00047 -0.00010 0.00078
Cl20 -0.00097 0.00067 -0.00086
Cl21 0.00007 0.00045 -0.00002
Cl22 -0.00010 0.00045 -0.00044
Cl23 -0.00023 -0.00152 0.00039
Cl24 -0.00021 -0.00010 -0.00041
Cl25 0.00025 -0.00095 -0.00006
Cl26 -0.00055 0.00143 -0.00055
Cl27 0.01664 -0.00777 0.00323
Cl28 -0.00998 -0.00760 0.00017
Cl29 -0.00005 -0.00046 0.00003
Cl30 0.00117 0.00088 0.00011
Cl31 -0.00063 -0.00037 -0.00019
Cl32 -0.00243 0.00174 0.00321
Cl33 0.00046 0.00077 0.00008
Cl34 -0.00036 0.00002 -0.00106
Cl35 0.00004 -0.00019 -0.00043
Cl36 -0.00360 -0.01484 -0.01036
Cl37 -0.00110 -0.00726 0.01348
Cl38 -0.00014 -0.00029 0.00044
Cl39 -0.00143 -0.00002 0.00027
Cl40 -0.00865 -0.00096 -0.00734
Cl41 0.00032 -0.00001 -0.00021
Cl42 0.00006 0.00002 0.00024

Cl5 moved by 0.00017 0.00091 0.01497; energy -100600.553043
Al1 0.00104 0.00120 0.00004
Al2 0.00122 0.00008 -0.00080
Al3 0.00030 -0.00012 -0.00090
Al4 -0.00049 -0.01044 0.00977
Al5 -0.00081 0.00029 -0.00023
Al6 -0.00015 -0.00023 -0.00001
Al7 -0.00291 0.00026 0.00055
Al8 -0.00088 0.00018 0.00055
Al9 0.00593 -0.00102 0.00800
Al10 0.00126 0.00023 0.00133
Bi1 -0.00360 0.00036 -0.00150
Bi2 -0.00100 0.00295 -0.00012
Bi3 0.00024 0.00406 -0.00189
Bi4 -0.00004 -0.00257 0.00225
Cl1 0.00246 0.00027 0.00131
Cl2 0.00038 -0.00042 -0.00036
Cl3 0.00059 -0.00007 0.00008
Cl4 -0.00074 -0.00018 0.00072
Cl5 -0.00467 0.01107 -0.05322
Cl6 -0.00008 -0.00015 -0.00110
Cl7 -0.00013 0.00102 -0.00063
Cl8 -0.00036 -0.00077 0.00024
Cl9 -0.00146 -0.00159 0.00016
Cl10 0.00034 -0.00016 0.00047
Cl11 0.00041 0.00033 -0.00004
Cl12 -0.00063 0.00023 0.00103
Cl13 -0.00234 -0.00295 -0.00072
Cl14 0.00033 -0.00090 -0.00115
Cl15 0.00080 -0.00008 -0.00040
Cl16 0.00011 -0.00061 -0.00048
Cl17 -0.00005 0.00059 0.00045
Cl18 -0.00004 0.00027 0.00066
Cl19 0.00040 0.00005 0.00075
Cl20 -0.00039 0.00010 0.00017
Cl21 -0.00003 0.00018 0.00014
Cl22 -0.00023 0.00047 -0.00061
Cl23 -0.00019 -0.00063 0.00017
Cl24 -0.00006 0.00016 -0.00022
Cl25 0.00038 -0.00003 -0.00049
Cl26 -0.00039 0.00058 -0.00005
Cl27 0.00438 -0.00414 -0.00256
Cl28 0.00002 -0.00078 -0.00129
Cl29 0.00012 0.00004 0.00005
Cl30 0.00129 0.00093 0.00011
Cl31 -0.00060 -0.00017 0.00014
Cl32 -0.01209 0.00034 0.01009
Cl33 0.00025 0.00022 0.00016
Cl34 -0.00005 0.00000 -0.00046
Cl35 0.00058 0.00008 -0.00016
Cl36 0.00222 0.01001 0.00387
Cl37 -0.00181 -0.01223 0.01584
Cl38 -0.00022 -0.00031 0.00068
Cl39 -0.00173 0.00122 0.00176
Cl40 0.01254 0.00304 0.00730
Cl41 0.00035 -0.00027 -0.00007
Cl42 0.00024 -0.00006 0.00062

Cl5 moved by -0.00017 -0.00091 -0.01497; energy -100600.553034
Al1 -0.00003 0.00083 0.00055
Al2 -0.00039 -0.00052 -0.00072
Al3 0.00094 -0.00043 0.00119
Al4 -0.00241 0.00987 -0.01166
Al5 -0.00001 0.00051 -0.00152
Al6 -0.00021 -0.00040 0.00162
Al7 0.00092 -0.00061 -0.00062
Al8 -0.00038 -0.00014 -0.00022
Al9 -0.00464 0.00216 -0.00788
Al10 0.00189 0.00006 0.00357
Bi1 0.00285 0.00079 -0.00377
Bi2 -0.00026 -0.00560 0.00186
Bi3 0.00000 -0.00149 0.00165
Bi4 0.00038 -0.00253 0.00470
Cl1 -0.00222 -0.00094 -0.00274
Cl2 0.00006 0.00011 0.00018
Cl3 0.00117 0.00031 -0.00001
Cl4 -0.00148 0.00022 -0.00082
Cl5 0.00452 -0.01197 0.05387
Cl6 0.00042 0.00006 0.00065
Cl7 -0.00025 0.00128 -0.00097
Cl8 -0.00035 -0.00064 -0.00062
Cl9 0.00027 0.00179 -0.00027
Cl10 0.00026 -0.00001 0.00063
Cl11 0.00039 0.00041 -0.00034
Cl12 -0.00126 0.00003 -0.00011
Cl13 0.00284 0.00262 -0.00030
Cl14 0.00043 -0.00041 0.00029
Cl15 0.00003 -0.00021 -0.00020
Cl16 0.00030 -0.00033 -0.00008
Cl17 -0.00030 0.00000 0.00070
Cl18 0.00002 -0.00031 0.00096
Cl19 0.00046 0.00030 -0.00016
Cl20 -0.00061 0.00033 -0.00040
Cl21 -0.00003 0.00031 -0.00020
Cl22 -0.00072 0.00026 -0.00152
Cl23 0.00059 0.00040 -0.00003
Cl24 -0.00011 0.00021 -0.00030
Cl25 0.00025 0.00010 0.00017
Cl26 -0.00038 0.00083 -0.00084
Cl27 -0.00452 0.00389 0.00270
Cl28 0.00168 0.00107 0.00154
Cl29 0.00061 0.00055 -0.00008
Cl30 0.00024 0.00062 -0.00070
Cl31 -0.00058 -0.00017 -0.00061
Cl32 0.01099 -0.00119 -0.00899
Cl33 0.00003 0.00035 0.00015
Cl34 0.00006 -0.00038 -0.00172
Cl35 0.00059 0.00020 0.00008
Cl36 -0.00201 -0.00965 -0.00416
Cl37 0.00116 0.01253 -0.01546
Cl38 -0.00011 -0.00010 0.00005
Cl39 0.00011 -0.00112 -0.00097
Cl40 -0.01141 -0.00330 -0.00746
Cl41 0.00003 -0.00028 -0.00036
Cl42 0.00018 -0.00030 -0.00030

Cl6 moved by 0.01500 0.00000 -0.00001; energy -100600.552698
Al1 0.00162 0.00039 -0.00008
Al2 -0.00044 0.00022 -0.00081
Al3 -0.00036 -0.00025 -0.00047
Al4 -0.00744 -0.00059 -0.00097
Al5 -0.00264 -0.00124 -0.00075
Al6 -0.00114 -0.00020 0.00110
Al7 -0.00234 0.00106 0.00049
Al8 -0.00059 -0.00008 0.00053
Al9 0.05022 -0.00047 -0.00474
Al10 0.00237 0.00005 0.00196
Bi1 0.00891 -0.00183 -0.01304
Bi2 -0.00068 -0.00178 0.00211
Bi3 0.00267 0.00424 -0.00548
Bi4 0.00079 0.00047 0.00057
Cl1 0.00092 -0.00083 -0.00172
Cl2 0.00025 0.00022 -0.00053
Cl3 -0.00017 0.00086 -0.00061
Cl4 -0.00079 0.00016 0.00063
Cl5 0.00193 -0.00007 0.00005
Cl6 -0.09941 0.00626 0.00424
Cl7 0.00029 0.00054 0.00816
Cl8 -0.00057 -0.00046 0.00002
Cl9 -0.00054 0.00003 -0.00006
Cl10 0.00098 0.00012 0.00080
Cl11 0.00097 0.00047 -0.00019
Cl12 -0.00042 0.00047 0.00176
Cl13 0.00998 -0.01215 0.00520
Cl14 0.00151 0.00024 -0.00119
Cl15 0.00094 -0.00032 -0.00036
Cl16 -0.00023 -0.00045 -0.00036
Cl17 0.00089 0.00204 0.00011
Cl18 0.00072 0.00009 0.00072
Cl19 0.00058 0.00002 0.00055
Cl20 -0.00031 -0.00008 0.00005
Cl21 -0.00055 -0.00073 0.00027
Cl22 -0.00068 0.00029 -0.00123
Cl23 -0.00078 -0.00120 0.00025
Cl24 -0.00020 0.00012 -0.00034
Cl25 0.00060 0.00033 -0.00036
Cl26 -0.00053 -0.00002 0.00203
Cl27 0.01161 0.00778 -0.00214
Cl28 0.00320 -0.00041 -0.00001
Cl29 0.00064 0.00027 -0.00003
Cl30 0.00051 0.00080 -0.00040
Cl31 -0.00079 -0.00007 0.00009
Cl32 0.01079 0.00183 0.01748
Cl33 0.00085 0.00035 0.00014
Cl34 0.00036 -0.00003 -0.00002
Cl35 0.00055 -0.00156 -0.00050
Cl36 0.00133 0.00011 -0.00002
Cl37 0.00012 0.00010 -0.00030
Cl38 0.00008 -0.00038 0.00038
Cl39 -0.00107 0.00144 0.00197
Cl40 0.00534 -0.00564 -0.01528
Cl41 -0.00043 -0.00038 -0.00018
Cl42 0.00060 -0.00014 0.00051

Cl6 moved by -0.01500 0.00000 0.00001; energy -100600.552724
Al1 -0.00061 0.00163 0.00066
Al2 0.00128 -0.00065 -0.00071
Al3 0.00161 -0.00029 0.00076
Al4 0.00444 0.00008 -0.00114
Al5 0.00179 0.00206 -0.00101
Al6 0.00076 -0.00042 0.00050
Al7 0.00033 -0.00142 -0.00059
Al8 -0.00067 0.00011 -0.00019
Al9 -0.04360 0.00166 0.00450
Al10 0.00079 0.00023 0.00294
Bi1 -0.00975 0.00307 0.00801
Bi2 -0.00059 -0.00085 -0.00033
Bi3 -0.00241 -0.00169 0.00522
Bi4 -0.00045 -0.00549 0.00636
Cl1 -0.00079 0.00014 0.00029
Cl2 0.00019 -0.00052 0.00035
Cl3 0.00193 -0.00061 0.00068
Cl4 -0.00143 -0.00010 -0.00076
Cl5 -0.00177 -0.00067 0.00063
Cl6 0.09355 -0.00640 -0.00482
Cl7 -0.00067 0.00174 -0.00957
Cl8 -0.00015 -0.00095 -0.00039
Cl9 -0.00066 0.00015 -0.00005
Cl10 -0.00038 -0.00029 0.00030
Cl11 -0.00017 0.00028 -0.00019
Cl12 -0.00147 -0.00021 -0.00084
Cl13 -0.00933 0.01152 -0.00612
Cl14 -0.00074 -0.00152 0.00030
Cl15 -0.00010 0.00003 -0.00024
Cl16 0.00064 -0.00048 -0.00019
Cl17 -0.00123 -0.00142 0.00101
Cl18 -0.00074 -0.00013 0.00089
Cl19 0.00028 0.00033 0.00004
Cl20 -0.00068 0.00051 -0.00027
Cl21 0.00048 0.00120 -0.00033
Cl22 -0.00027 0.00043 -0.00091
Cl23 0.00118 0.00098 -0.00010
Cl24 0.00004 0.00026 -0.00018
Cl25 0.00005 -0.00025 0.00004
Cl26 -0.00023 0.00140 -0.00293
Cl27 -0.01170 -0.00771 0.00215
Cl28 -0.00153 0.00075 0.00026
Cl29 0.00008 0.00032 -0.00001
Cl30 0.00102 0.00075 -0.00019
Cl31 -0.00038 -0.00027 -0.00056
Cl32 -0.01144 -0.00263 -0.01620
Cl33 -0.00058 0.00022 0.00018
Cl34 -0.00034 -0.00035 -0.00215
Cl35 0.00062 0.00182 0.00041
Cl36 -0.00113 0.00011 -0.00028
Cl37 -0.00082 -0.00012 0.00106
Cl38 -0.00041 -0.00002 0.00034
Cl39 -0.00065 -0.00136 -0.00124
Cl40 -0.00384 0.00538 0.01501
Cl41 0.00080 -0.00017 -0.00026
Cl42 -0.00017 -0.00022 -0.00019

Cl6 moved by 0.00375 0.01452 0.00001; energy -100600.553119
Al1 0.00068 0.00059 -0.00046
Al2 0.00000 -0.00028 -0.00082
Al3 0.00047 -0.00003 -0.00035
Al4 -0.00647 0.00041 -0.00078
Al5 -0.00178 -0.00073 -0.00020
Al6 -0.00063 0.00003 -0.00007
Al7 -0.00110 -0.00009 -0.00009
Al8 -0.00069 -0.00128 0.00076
Al9 0.00391 0.01019 0.00039
Al10 0.00215 0.00005 0.00209
Bi1 0.00274 0.01237 0.01403
Bi2 -0.00072 -0.00223 0.00236
Bi3 0.00029 0.00494 -0.00036
Bi4 0.00016 0.00223 0.00216
Cl1 0.00020 -0.00046 -0.00051
Cl2 0.00021 0.00009 -0.00046
Cl3 0.00105 0.00156 -0.00141
Cl4 -0.00087 -0.00007 0.00016
Cl5 0.00088 -0.00123 0.00022
Cl6 -0.01799 -0.03888 -0.02827
Cl7 0.00007 0.00080 0.01083
Cl8 -0.00046 -0.00045 0.00005
Cl9 -0.00059 0.00039 -0.00010
Cl10 0.00074 0.00003 0.00061
Cl11 0.00065 0.00022 -0.00007
Cl12 -0.00113 0.00015 0.00078
Cl13 -0.00733 0.00393 -0.00313
Cl14 0.00136 0.00071 -0.00148
Cl15 0.00035 0.00023 -0.00043
Cl16 0.00014 -0.00041 -0.00019
Cl17 0.00060 0.00106 0.00053
Cl18 0.00024 0.00008 0.00069
Cl19 0.00047 0.00018 0.00044
Cl20 -0.00044 0.00012 0.00031
Cl21 -0.00041 -0.00085 0.00021
Cl22 -0.00066 0.00031 -0.00127
Cl23 -0.00007 -0.00078 0.00009
Cl24 0.00003 0.00048 0.00001
Cl25 0.00049 0.00037 -0.00051
Cl26 -0.00051 -0.00216 -0.00332
Cl27 0.01432 0.00691 -0.00223
Cl28 0.00100 0.00022 -0.00007
Cl29 0.00057 0.00048 -0.00006
Cl30 0.00058 0.00079 -0.00041
Cl31 -0.00067 -0.00003 0.00010
Cl32 0.00704 -0.00205 0.01060
Cl33 0.00036 0.00007 0.00036
Cl34 0.00017 -0.00029 -0.00067
Cl35 -0.00085 0.00548 0.00255
Cl36 0.00092 0.00019 0.00022
Cl37 0.00009 0.00006 -0.00063
Cl38 -0.00010 -0.00025 0.00047
Cl39 0.00027 0.00052 -0.00012
Cl40 -0.00022 -0.00308 -0.00291
Cl41 -0.00007 -0.00042 -0.00011
Cl42 0.00061 -0.00022 0.00047

Cl6 moved by -0.00375 -0.01452 -0.00001; energy -100600.553121
Al1 0.00032 0.00143 0.00105
Al2 0.00084 -0.00015 -0.00070
Al3 0.00078 -0.00051 0.00065
Al4 0.00344 -0.00091 -0.00133
Al5 0.00096 0.00153 -0.00157
Al6 0.00027 -0.00066 0.00168
Al7 -0.00090 -0.00026 0.00002
Al8 -0.00056 0.00129 -0.00042
Al9 -0.00288 -0.00900 -0.00034
Al10 0.00100 0.00024 0.00282
Bi1 -0.00358 -0.01112 -0.01959
Bi2 -0.00056 -0.00040 -0.00059
Bi3 -0.00003 -0.00238 0.00016
Bi4 0.00018 -0.00730 0.00481
Cl1 -0.00004 -0.00024 -0.00097
Cl2 0.00022 -0.00039 0.00029
Cl3 0.00070 -0.00134 0.00153
Cl4 -0.00136 0.00012 -0.00029
Cl5 -0.00073 0.00048 0.00046
Cl6 0.01800 0.03843 0.02793
Cl7 -0.00045 0.00147 -0.01242
Cl8 -0.00024 -0.00097 -0.00043
Cl9 -0.00060 -0.00022 0.00000
Cl10 -0.00014 -0.00020 0.00049
Cl11 0.00014 0.00052 -0.00031
Cl12 -0.00076 0.00011 0.00013
Cl13 0.00791 -0.00428 0.00213
Cl14 -0.00058 -0.00199 0.00060
Cl15 0.00048 -0.00051 -0.00018
Cl16 0.00028 -0.00052 -0.00036
Cl17 -0.00096 -0.00046 0.00057
Cl18 -0.00026 -0.00011 0.00093
Cl19 0.00039 0.00017 0.00015
Cl20 -0.00056 0.00031 -0.00053
Cl21 0.00036 0.00133 -0.00027
Cl22 -0.00029 0.00041 -0.00087
Cl23 0.00047 0.00056 0.00005
Cl24 -0.00019 -0.00010 -0.00053
Cl25 0.00015 -0.00029 0.00019
Cl26 -0.00027 0.00360 0.00238
Cl27 -0.01425 -0.00686 0.00223
Cl28 0.00074 0.00009 0.00032
Cl29 0.00015 0.00012 0.00002
Cl30 0.00096 0.00076 -0.00018
Cl31 -0.00050 -0.00031 -0.00057
Cl32 -0.00784 0.00108 -0.00962
Cl33 -0.00009 0.00050 -0.00004
Cl34 -0.00016 -0.00010 -0.00152
Cl35 0.00195 -0.00501 -0.00252
Cl36 -0.00072 0.00002 -0.00052
Cl37 -0.00079 -0.00008 0.00139
Cl38 -0.00024 -0.00015 0.00026
Cl39 -0.00196 -0.00040 0.00092
Cl40 0.00153 0.00292 0.00297
Cl41 0.00045 -0.00013 -0.00033
Cl42 -0.00018 -0.00015 -0.00015

Cl6 moved by 0.00017 0.00091 0.01497; energy -100600.552655
Al1 0.00098 0.00278 -0.00116
Al2 0.00031 -0.00024 -0.00104
Al3 -0.00003 -0.00004 -0.00189
Al4 -0.00203 -0.00055 0.00054
Al5 -0.00238 -0.00077 0.00093
Al6 -0.00153 -0.00011 -0.00165
Al7 0.00015 -0.00033 -0.00061
Al8 -0.00105 -0.00190 0.00176
Al9 -0.01772 0.00251 0.01459
Al10 0.00257 0.00078 0.00092
Bi1 -0.00148 0.01989 0.04752
Bi2 -0.00062 -0.00225 0.00186
Bi3 -0.00129 0.00663 -0.00623
Bi4 0.00025 0.00514 -0.00184
Cl1 -0.00030 -0.00015 0.00061
Cl2 0.00050 0.00005 -0.00103
Cl3 0.00061 -0.00299 0.00217
Cl4 -0.00023 0.00009 0.00100
Cl5 0.00054 -0.00042 -0.00055
Cl6 0.00401 -0.03181 -0.10145
Cl7 0.00013 -0.00064 0.01969
Cl8 -0.00052 -0.00095 0.00116
Cl9 -0.00084 0.00051 -0.00006
Cl10 0.00090 0.00001 0.00049
Cl11 0.00091 0.00026 0.00019
Cl12 -0.00078 0.00053 0.00207
Cl13 0.00402 -0.00447 -0.00073
Cl14 0.00046 -0.00014 -0.00121
Cl15 0.00017 0.00025 -0.00045
Cl16 0.00011 -0.00053 -0.00060
Cl17 0.00188 0.00424 -0.00247
Cl18 -0.00001 0.00006 0.00036
Cl19 0.00049 0.00012 0.00093
Cl20 -0.00049 0.00009 0.00074
Cl21 -0.00086 -0.00193 0.00061
Cl22 -0.00059 0.00025 -0.00089
Cl23 -0.00032 -0.00160 0.00025
Cl24 -0.00012 0.00038 0.00011
Cl25 0.00070 0.00069 -0.00120
Cl26 0.00035 -0.00207 0.00357
Cl27 0.00022 -0.00024 -0.00123
Cl28 0.00054 -0.00003 -0.00025
Cl29 0.00047 0.00039 0.00000
Cl30 0.00054 0.00073 -0.00018
Cl31 -0.00075 -0.00021 0.00068
Cl32 0.01655 0.00187 0.01773
Cl33 0.00058 0.00009 0.00070
Cl34 0.00085 -0.00004 0.00091
Cl35 -0.00053 0.00474 0.00095
Cl36 0.00030 0.00012 -0.00034
Cl37 -0.00024 0.00006 -0.00069
Cl38 -0.00004 -0.00017 0.00097
Cl39 0.00194 0.00003 -0.00195
Cl40 -0.00793 0.00216 0.00451
Cl41 -0.00041 -0.00079 0.00003
Cl42 0.00106 -0.00011 0.00116

Cl6 moved by -0.00017 -0.00091 -0.01497; energy -100600.552646
Al1 0.00002 -0.00073 0.00177
Al2 0.00054 -0.00019 -0.00049
Al3 0.00129 -0.00050 0.00220
Al4 -0.00088 0.00003 -0.00264
Al5 0.00158 0.00156 -0.00271
Al6 0.00118 -0.00053 0.00327
Al7 -0.00213 -0.00003 0.00055
Al8 -0.00020 0.00192 -0.00140
Al9 0.01877 -0.00130 -0.01437
Al10 0.00056 -0.00049 0.00398
Bi1 0.00019 -0.02033 -0.05596
Bi2 -0.00066 -0.00035 -0.00014
Bi3 0.00150 -0.00405 0.00607
Bi4 0.00008 -0.01035 0.00883
Cl1 0.00044 -0.00053 -0.00208
Cl2 -0.00007 -0.00034 0.00086
Cl3 0.00114 0.00315 -0.00205
Cl4 -0.00200 -0.00004 -0.00114
Cl5 -0.00040 -0.00031 0.00123
Cl6 -0.00351 0.03327 0.10421
Cl7 -0.00050 0.00295 -0.02169
Cl8 -0.00019 -0.00047 -0.00153
Cl9 -0.00036 -0.00034 -0.00004
Cl10 -0.00030 -0.00017 0.00062
Cl11 -0.00013 0.00048 -0.00057
Cl12 -0.00111 -0.00028 -0.00118
Cl13 -0.00362 0.00422 -0.00038
Cl14 0.00029 -0.00118 0.00035
Cl15 0.00065 -0.00053 -0.00016
Cl16 0.00031 -0.00041 0.00005
Cl17 -0.00227 -0.00371 0.00368
Cl18 -0.00001 -0.00009 0.00126
Cl19 0.00037 0.00023 -0.00035
Cl20 -0.00051 0.00035 -0.00097
Cl21 0.00081 0.00244 -0.00068
Cl22 -0.00035 0.00047 -0.00123
Cl23 0.00073 0.00138 -0.00010
Cl24 -0.00005 -0.00001 -0.00064
Cl25 -0.00006 -0.00062 0.00088
Cl26 -0.00115 0.00353 -0.00459
Cl27 -0.00066 0.00004 0.00133
Cl28 0.00119 0.00034 0.00050
Cl29 0.00025 0.00020 -0.00003
Cl30 0.00100 0.00082 -0.00040
Cl31 -0.00042 -0.00013 -0.00116
Cl32 -0.01696 -0.00266 -0.01656
Cl33 -0.00032 0.00048 -0.00038
Cl34 -0.00084 -0.00034 -0.00311
Cl35 0.00168 -0.00436 -0.00103
Cl36 -0.00011 0.00009 0.00001
Cl37 -0.00047 -0.00008 0.00147
Cl38 -0.00029 -0.00023 -0.00024
Cl39 -0.00365 0.00012 0.00281
Cl40 0.00948 -0.00240 -0.00461
Cl41 0.00080 0.00025 -0.00047
Cl42 -0.00065 -0.00026 -0.00084

Cl7 moved by 0.01500 0.00000 -0.00001; energy -100600.553336
Al1 0.00061 0.00102 0.00026
Al2 -0.00085 -0.00032 -0.00083
Al3 -0.00059 -0.00040 -0.00004
Al4 -0.00163 -0.00029 -0.00107
Al5 -0.00059 0.00014 -0.00035
Al6 -0.00045 -0.00013 0.00023
Al7 -0.00105 -0.00016 -0.00017
Al8 -0.00061 -0.00004 0.00025
Al9 0.00041 0.00041 -0.00036
Al10 0.00166 -0.00002 0.00246
Bi1 0.00553 0.00174 -0.00076
Bi2 -0.00050 -0.00059 0.00082
Bi3 0.00045 0.00151 0.00031
Bi4 0.00544 -0.00083 0.00363
Cl1 0.00011 -0.00037 -0.00066
Cl2 0.00021 -0.00002 -0.00017
Cl3 0.00078 0.00008 0.00005
Cl4 -0.00078 -0.00005 -0.00028
Cl5 0.00031 -0.00030 0.00040
Cl6 0.00061 0.00007 0.00001
Cl7 -0.01293 0.00207 0.00014
Cl8 -0.00031 -0.00057 -0.00012
Cl9 0.00218 -0.00213 0.00050
Cl10 0.00262 0.00146 -0.00022
Cl11 0.00164 0.00044 0.00064
Cl12 0.00267 -0.00049 -0.00234
Cl13 0.00028 -0.00025 -0.00051
Cl14 0.00040 -0.00067 -0.00044
Cl15 0.00044 -0.00015 -0.00029
Cl16 0.00016 -0.00046 -0.00032
Cl17 -0.00015 0.00007 0.00029
Cl18 0.00014 -0.00013 0.00079
Cl19 0.00057 0.00015 0.00032
Cl20 -0.00050 0.00021 0.00007
Cl21 0.00039 0.00027 -0.00005
Cl22 -0.00040 0.00036 -0.00111
Cl23 0.00014 -0.00019 0.00010
Cl24 -0.00010 0.00019 -0.00027
Cl25 0.00033 0.00006 -0.00025
Cl26 -0.00087 0.00055 -0.00073
Cl27 -0.00007 0.00006 0.00006
Cl28 0.00091 0.00016 0.00015
Cl29 0.00076 0.00016 0.00001
Cl30 0.00076 0.00081 -0.00027
Cl31 -0.00061 -0.00012 -0.00027
Cl32 -0.00036 -0.00043 0.00054
Cl33 0.00030 0.00032 0.00008
Cl34 0.00006 -0.00054 -0.00099
Cl35 0.00057 0.00013 -0.00003
Cl36 0.00016 0.00011 -0.00011
Cl37 -0.00033 -0.00020 0.00046
Cl38 -0.00027 -0.00018 0.00040
Cl39 -0.00248 -0.00024 -0.00152
Cl40 -0.00166 -0.00024 0.00126
Cl41 -0.00238 -0.00005 -0.00056
Cl42 -0.00115 -0.00200 0.00086

Cl7 moved by -0.01500 0.00000 0.00001; energy -100600.553342
Al1 0.00041 0.00101 0.00033
Al2 0.00168 -0.00011 -0.00068
Al3 0.00184 -0.00014 0.00034
Al4 -0.00138 -0.00023 -0.00104
Al5 -0.00025 0.00066 -0.00143
Al6 0.00008 -0.00050 0.00140
Al7 -0.00096 -0.00019 0.00009
Al8 -0.00065 0.00006 0.00008
Al9 0.00056 0.00083 0.00036
Al10 0.00154 0.00030 0.00244
Bi1 -0.00629 -0.00068 -0.00489
Bi2 -0.00077 -0.00203 0.00093
Bi3 -0.00019 0.00104 -0.00054
Bi4 -0.00510 -0.00463 0.00342
Cl1 0.00005 -0.00032 -0.00082
Cl2 0.00022 -0.00027 0.00000
Cl3 0.00098 0.00016 0.00002
Cl4 -0.00145 0.00010 0.00015
Cl5 -0.00015 -0.00043 0.00029
Cl6 -0.00033 -0.00021 -0.00056
Cl7 0.01252 0.00088 -0.00135
Cl8 -0.00041 -0.00086 -0.00026
Cl9 -0.00329 0.00222 -0.00058
Cl10 -0.00209 -0.00169 0.00136
Cl11 -0.00088 0.00030 -0.00107
Cl12 -0.00445 0.00072 0.00315
Cl13 0.00021 -0.00011 -0.00048
Cl14 0.00037 -0.00063 -0.00043
Cl15 0.00039 -0.00013 -0.00031
Cl16 0.00025 -0.00047 -0.00024
Cl17 -0.00020 0.00055 0.00087
Cl18 -0.00016 0.00010 0.00083
Cl19 0.00029 0.00020 0.00027
Cl20 -0.00050 0.00023 -0.00030
Cl21 -0.00048 0.00011 0.00001
Cl22 -0.00055 0.00037 -0.00103
Cl23 0.00026 -0.00003 0.00005
Cl24 -0.00006 0.00019 -0.00025
Cl25 0.00031 0.00002 -0.00007
Cl26 0.00010 0.00085 -0.00016
Cl27 -0.00020 -0.00018 0.00002
Cl28 0.00084 0.00015 0.00010
Cl29 -0.00003 0.00042 -0.00004
Cl30 0.00077 0.00073 -0.00032
Cl31 -0.00057 -0.00022 -0.00020
Cl32 -0.00049 -0.00047 0.00039
Cl33 -0.00003 0.00026 0.00024
Cl34 -0.00004 0.00018 -0.00118
Cl35 0.00060 0.00015 -0.00005
Cl36 0.00004 0.00010 -0.00020
Cl37 -0.00037 0.00017 0.00031
Cl38 -0.00007 -0.00023 0.00032
Cl39 0.00078 0.00038 0.00241
Cl40 0.00301 0.00006 -0.00124
Cl41 0.00274 -0.00046 0.00010
Cl42 0.00155 0.00170 -0.00057

Cl7 moved by 0.00375 0.01452 0.00001; energy -100600.552882
Al1 0.00007 -0.00004 0.00106
Al2 0.00041 -0.00059 -0.00204
Al3 0.00107 -0.00002 -0.00017
Al4 -0.00130 -0.00007 -0.00082
Al5 -0.00155 -0.00065 0.00091
Al6 0.00115 0.00166 0.00240
Al7 -0.00094 -0.00023 0.00090
Al8 -0.00064 -0.00046 0.00133
Al9 0.00088 0.00107 0.00074
Al10 -0.00602 -0.00239 0.00271
Bi1 0.00265 0.01804 0.02533
Bi2 -0.00165 -0.00404 0.00018
Bi3 -0.00031 0.00086 -0.00056
Bi4 0.00084 0.04379 -0.00754
Cl1 -0.00012 -0.00054 -0.00111
Cl2 0.00037 0.00026 -0.00076
Cl3 0.00105 0.00029 -0.00012
Cl4 -0.00111 0.00007 0.00015
Cl5 0.00003 -0.00062 0.00025
Cl6 -0.00034 -0.00024 -0.00197
Cl7 -0.00263 -0.07699 -0.01242
Cl8 0.00115 0.00193 -0.00020
Cl9 -0.00329 0.00210 -0.00017
Cl10 0.00391 0.00145 -0.00008
Cl11 0.00096 -0.00050 0.00019
Cl12 -0.00112 -0.00002 0.00031
Cl13 0.00020 -0.00020 -0.00056
Cl14 0.00035 -0.00041 -0.00027
Cl15 0.00045 0.00008 -0.00051
Cl16 0.00024 -0.00040 -0.00084
Cl17 -0.00010 -0.00171 -0.00160
Cl18 0.00006 0.00000 0.00036
Cl19 0.00028 0.00067 0.00080
Cl20 -0.00062 0.00019 -0.00082
Cl21 0.00621 0.01927 -0.00335
Cl22 0.00003 0.00082 -0.00057
Cl23 0.00043 0.00023 -0.00005
Cl24 0.00000 0.00016 -0.00083
Cl25 0.00034 0.00051 -0.00060
Cl26 -0.00039 -0.00034 0.00557
Cl27 -0.00019 -0.00033 -0.00003
Cl28 0.00078 0.00014 0.00001
Cl29 0.00050 0.00173 -0.00004
Cl30 0.00201 0.00134 0.00106
Cl31 -0.00003 0.00072 -0.00132
Cl32 -0.00053 -0.00056 0.00012
Cl33 -0.00029 -0.00060 0.00006
Cl34 -0.00104 -0.00320 -0.00404
Cl35 0.00061 0.00026 -0.00022
Cl36 -0.00006 0.00005 -0.00043
Cl37 -0.00043 0.00036 0.00034
Cl38 -0.00024 -0.00052 0.00089
Cl39 -0.00066 0.00006 -0.00063
Cl40 -0.00018 -0.00009 -0.00036
Cl41 0.00352 -0.00066 0.00036
Cl42 -0.00474 -0.00174 -0.00101

Cl7 moved by -0.00375 -0.01452 -0.00001; energy -100600.552864
Al1 0.00093 0.00205 -0.00042
Al2 0.00044 0.00013 0.00051
Al3 0.00020 -0.00054 0.00047
Al4 -0.00169 -0.00043 -0.00130
Al5 0.00072 0.00139 -0.00271
Al6 -0.00150 -0.00228 -0.00076
Al7 -0.00107 -0.00012 -0.00096
Al8 -0.00061 0.00049 -0.00098
Al9 0.00014 0.00018 -0.00070
Al10 0.00906 0.00270 0.00220
Bi1 -0.00345 -0.01704 -0.03026
Bi2 0.00036 0.00143 0.00154
Bi3 0.00055 0.00166 0.00035
Bi4 -0.00062 -0.04601 0.01353
Cl1 0.00028 -0.00016 -0.00039
Cl2 0.00006 -0.00053 0.00057
Cl3 0.00071 -0.00004 0.00019
Cl4 -0.00112 -0.00002 -0.00028
Cl5 0.00012 -0.00013 0.00043
Cl6 0.00057 0.00005 0.00130
Cl7 0.00261 0.07636 0.01157
Cl8 -0.00184 -0.00337 -0.00024
Cl9 0.00212 -0.00192 0.00006
Cl10 -0.00342 -0.00167 0.00123
Cl11 -0.00017 0.00125 -0.00058
Cl12 -0.00079 0.00028 0.00061
Cl13 0.00029 -0.00014 -0.00045
Cl14 0.00042 -0.00089 -0.00059
Cl15 0.00038 -0.00036 -0.00009
Cl16 0.00017 -0.00053 0.00028
Cl17 -0.00027 0.00231 0.00284
Cl18 -0.00008 -0.00001 0.00128
Cl19 0.00058 -0.00031 -0.00021
Cl20 -0.00038 0.00024 0.00058
Cl21 -0.00615 -0.01841 0.00323
Cl22 -0.00097 -0.00010 -0.00155
Cl23 -0.00002 -0.00044 0.00020
Cl24 -0.00016 0.00021 0.00029
Cl25 0.00030 -0.00043 0.00028
Cl26 -0.00040 0.00182 -0.00633
Cl27 -0.00009 0.00019 0.00010
Cl28 0.00096 0.00016 0.00024
Cl29 0.00022 -0.00114 0.00001
Cl30 -0.00045 0.00020 -0.00164
Cl31 -0.00114 -0.00107 0.00082
Cl32 -0.00033 -0.00033 0.00080
Cl33 0.00056 0.00117 0.00025
Cl34 0.00104 0.00277 0.00182
Cl35 0.00055 0.00001 0.00014
Cl36 0.00025 0.00016 0.00011
Cl37 -0.00027 -0.00040 0.00044
Cl38 -0.00009 0.00012 -0.00016
Cl39 -0.00096 0.00012 0.00145
Cl40 0.00149 -0.00011 0.00032
Cl41 -0.00311 0.00010 -0.00079
Cl42 0.00508 0.00135 0.00132

Cl7 moved by 0.00017 0.00091 0.01497; energy -100600.552858
Al1 0.00070 0.00170 -0.00307
Al2 0.00058 -0.00008 0.00160
Al3 0.00062 -0.00065 0.00054
Al4 -0.00249 -0.00120 -0.00080
Al5 0.00240 0.00354 0.00014
Al6 -0.00233 0.00034 -0.00298
Al7 -0.00059 -0.00012 -0.00244
Al8 -0.00072 0.00006 -0.00162
Al9 -0.00878 0.00061 -0.00198
Al10 0.00612 0.00091 0.00267
Bi1 -0.00035 0.00659 0.04547
Bi2 0.00016 -0.00185 0.00398
Bi3 -0.00067 0.00272 -0.00660
Bi4 0.00150 0.01085 0.01096
Cl1 0.00021 -0.00042 0.00084
Cl2 -0.00006 -0.00088 0.00088
Cl3 0.00104 -0.00033 0.00060
Cl4 -0.00060 0.00052 0.00147
Cl5 0.00058 0.00003 0.00047
Cl6 0.00908 0.00973 0.01989
Cl7 0.00036 -0.01672 -0.07587
Cl8 -0.00110 -0.00041 0.00164
Cl9 0.00027 -0.00033 -0.00027
Cl10 -0.00066 -0.00098 -0.00108
Cl11 0.00256 0.00049 0.00073
Cl12 -0.00489 0.00122 0.00395
Cl13 0.00079 -0.00145 0.00201
Cl14 0.00056 -0.00035 -0.00140
Cl15 0.00017 -0.00017 0.00008
Cl16 0.00031 -0.00036 0.00065
Cl17 -0.00237 -0.00413 0.00042
Cl18 -0.00051 -0.00067 -0.00019
Cl19 0.00040 0.00027 -0.00030
Cl20 -0.00031 -0.00013 0.00130
Cl21 -0.00367 -0.01096 0.00263
Cl22 -0.00107 -0.00003 -0.00188
Cl23 -0.00021 -0.00076 0.00048
Cl24 0.00011 0.00041 0.00101
Cl25 -0.00004 -0.00033 0.00005
Cl26 -0.00037 0.00680 -0.00831
Cl27 0.00140 0.00096 0.00001
Cl28 0.00061 0.00024 0.00053
Cl29 0.00023 0.00010 -0.00029
Cl30 -0.00012 0.00031 -0.00170
Cl31 -0.00095 -0.00018 0.00115
Cl32 0.00141 -0.00116 0.00382
Cl33 0.00039 0.00003 0.00064
Cl34 0.00094 -0.00243 0.00045
Cl35 0.00025 0.00058 0.00024
Cl36 0.00040 0.00037 0.00052
Cl37 -0.00021 0.00064 -0.00071
Cl38 -0.00014 0.00004 -0.00075
Cl39 -0.00696 -0.00225 0.00021
Cl40 0.00487 0.00020 -0.00089
Cl41 -0.00208 -0.00057 -0.00007
Cl42 0.00323 -0.00039 0.00120

Cl7 moved by -0.00017 -0.00091 -0.01497; energy -100600.552899
Al1 0.00031 0.00034 0.00362
Al2 0.00025 -0.00034 -0.00310
Al3 0.00061 0.00010 -0.00027
Al4 -0.00053 0.00067 -0.00129
Al5 -0.00321 -0.00272 -0.00187
Al6 0.00198 -0.00098 0.00454
Al7 -0.00140 -0.00024 0.00235
Al8 -0.00053 -0.00005 0.00195
Al9 0.00955 0.00063 0.00199
Al10 -0.00289 -0.00060 0.00221
Bi1 -0.00036 -0.00462 -0.04720
Bi2 -0.00142 -0.00080 -0.00218
Bi3 0.00091 -0.00013 0.00630
Bi4 -0.00116 -0.01586 -0.00409
Cl1 -0.00006 -0.00028 -0.00231
Cl2 0.00049 0.00058 -0.00105
Cl3 0.00072 0.00056 -0.00052
Cl4 -0.00161 -0.00046 -0.00160
Cl5 -0.00041 -0.00076 0.00021
Cl6 -0.00858 -0.00962 -0.01991
Cl7 -0.00081 0.01798 0.07055
Cl8 0.00037 -0.00106 -0.00201
Cl9 -0.00148 0.00051 0.00016
Cl10 0.00128 0.00081 0.00216
Cl11 -0.00181 0.00025 -0.00113
Cl12 0.00311 -0.00096 -0.00305
Cl13 -0.00028 0.00107 -0.00298
Cl14 0.00021 -0.00094 0.00052
Cl15 0.00066 -0.00011 -0.00068
Cl16 0.00010 -0.00058 -0.00120
Cl17 0.00198 0.00467 0.00076
Cl18 0.00049 0.00063 0.00179
Cl19 0.00046 0.00007 0.00090
Cl20 -0.00069 0.00056 -0.00150
Cl21 0.00355 0.01124 -0.00267
Cl22 0.00011 0.00075 -0.00026
Cl23 0.00060 0.00052 -0.00032
Cl24 -0.00027 -0.00004 -0.00151
Cl25 0.00067 0.00041 -0.00038
Cl26 -0.00041 -0.00531 0.00737
Cl27 -0.00164 -0.00107 0.00006
Cl28 0.00112 0.00007 -0.00028
Cl29 0.00049 0.00049 0.00025
Cl30 0.00164 0.00123 0.00110
Cl31 -0.00023 -0.00016 -0.00159
Cl32 -0.00222 0.00026 -0.00283
Cl33 -0.00011 0.00055 -0.00032
Cl34 -0.00095 0.00219 -0.00270
Cl35 0.00091 -0.00028 -0.00033
Cl36 -0.00020 -0.00015 -0.00083
Cl37 -0.00048 -0.00065 0.00146
Cl38 -0.00020 -0.00044 0.00148
Cl39 0.00517 0.00236 0.00061
Cl40 -0.00345 -0.00040 0.00083
Cl41 0.00242 0.00002 -0.00037
Cl42 -0.00277 0.00004 -0.00085

Cl8 moved by 0.01500 0.00000 -0.00001; energy -100600.553097
Al1 0.00958 0.00103 -0.00015
Al2 0.00018 -0.00030 -0.00075
Al3 0.00028 -0.00015 0.00017
Al4 -0.00159 0.00002 -0.00121
Al5 -0.00051 0.00028 -0.00134
Al6 -0.00060 -0.00019 0.00071
Al7 -0.00164 -0.00042 0.00001
Al8 -0.00016 -0.00096 -0.00303
Al9 0.00069 0.00055 0.00029
Al10 0.00965 -0.00271 0.00384
Bi1 -0.00017 0.00047 -0.00190
Bi2 -0.00111 -0.00221 -0.00241
Bi3 0.00017 -0.00160 0.00035
Bi4 0.00057 -0.00636 0.00417
Cl1 0.00018 -0.00037 -0.00072
Cl2 0.00019 -0.00033 0.00047
Cl3 -0.00113 -0.00060 0.00094
Cl4 -0.00104 0.00007 -0.00006
Cl5 0.00010 -0.00041 0.00034
Cl6 -0.00004 -0.00010 -0.00038
Cl7 -0.00014 0.00268 -0.00162
Cl8 -0.04469 0.00445 -0.00051
Cl9 -0.00048 0.00040 -0.00015
Cl10 0.00043 -0.00006 0.00048
Cl11 0.00129 -0.00086 0.00007
Cl12 -0.00049 0.00037 0.00057
Cl13 0.00020 0.00005 -0.00058
Cl14 0.00039 -0.00072 0.00037
Cl15 0.00150 0.00028 0.00014
Cl16 -0.00066 -0.00035 -0.00004
Cl17 -0.00017 0.00045 0.00056
Cl18 0.00011 0.00001 0.00094
Cl19 0.00026 0.00020 0.00027
Cl20 -0.00048 0.00019 -0.00017
Cl21 0.00804 0.01368 -0.00465
Cl22 0.00997 -0.00909 0.00462
Cl23 0.00799 -0.00136 -0.00996
Cl24 0.00581 0.00331 0.01018
Cl25 0.00032 0.00008 -0.00004
Cl26 -0.00038 0.00081 -0.00069
Cl27 -0.00023 -0.00011 0.00001
Cl28 0.00108 0.00018 0.00021
Cl29 0.00068 0.00042 0.00001
Cl30 -0.00038 0.00034 0.00077
Cl31 -0.00424 -0.00065 -0.00093
Cl32 -0.00035 0.00004 0.00013
Cl33 0.00038 0.00023 0.00020
Cl34 0.00023 -0.00017 -0.00081
Cl35 0.00079 0.00057 0.00011
Cl36 0.00030 0.00006 -0.00017
Cl37 -0.00033 -0.00016 0.00059
Cl38 -0.00012 -0.00019 0.00038
Cl39 -0.00083 0.00005 0.00048
Cl40 0.00053 -0.00011 -0.00012
Cl41 -0.00057 -0.00060 -0.00021
Cl42 0.00065 -0.00011 0.00020

Cl8 moved by -0.01500 0.00000 0.00001; energy -100600.553107
Al1 -0.00857 0.00120 0.00099
Al2 0.00066 -0.00012 -0.00077
Al3 0.00097 -0.00040 0.00013
Al4 -0.00141 -0.00054 -0.00090
Al5 -0.00032 0.00051 -0.00043
Al6 0.00024 -0.00044 0.00092
Al7 -0.00036 0.00007 -0.00009
Al8 -0.00111 0.00099 0.00338
Al9 0.00023 0.00069 -0.00029
Al10 -0.00659 0.00329 0.00107
Bi1 -0.00058 0.00068 -0.00339
Bi2 -0.00016 -0.00042 0.00417
Bi3 0.00008 0.00417 -0.00060
Bi4 -0.00025 0.00126 0.00280
Cl1 -0.00002 -0.00033 -0.00077
Cl2 0.00025 0.00004 -0.00065
Cl3 0.00290 0.00079 -0.00083
Cl4 -0.00119 -0.00002 -0.00007
Cl5 0.00006 -0.00032 0.00035
Cl6 0.00038 0.00002 -0.00006
Cl7 -0.00024 -0.00039 0.00004
Cl8 0.04402 -0.00595 0.00002
Cl9 -0.00072 -0.00023 0.00004
Cl10 0.00016 -0.00011 0.00063
Cl11 -0.00053 0.00165 -0.00046
Cl12 -0.00138 -0.00010 0.00034
Cl13 0.00029 -0.00041 -0.00041
Cl14 0.00037 -0.00058 -0.00124
Cl15 -0.00068 -0.00056 -0.00075
Cl16 0.00108 -0.00058 -0.00050
Cl17 -0.00019 0.00014 0.00059
Cl18 -0.00013 -0.00004 0.00068
Cl19 0.00060 0.00014 0.00032
Cl20 -0.00052 0.00024 -0.00006
Cl21 -0.00820 -0.01343 0.00467
Cl22 -0.01071 0.00957 -0.00666
Cl23 -0.00747 0.00106 0.00989
Cl24 -0.00609 -0.00301 -0.01092
Cl25 0.00031 0.00000 -0.00028
Cl26 -0.00040 0.00059 -0.00020
Cl27 -0.00004 -0.00001 0.00006
Cl28 0.00066 0.00013 0.00004
Cl29 0.00005 0.00017 -0.00004
Cl30 0.00191 0.00122 -0.00142
Cl31 0.00305 0.00052 0.00056
Cl32 -0.00048 -0.00094 0.00083
Cl33 -0.00011 0.00035 0.00012
Cl34 -0.00022 -0.00020 -0.00137
Cl35 0.00038 -0.00029 -0.00019
Cl36 -0.00011 0.00016 -0.00014
Cl37 -0.00037 0.00014 0.00018
Cl38 -0.00021 -0.00022 0.00035
Cl39 -0.00085 0.00009 0.00035
Cl40 0.00083 -0.00009 0.00009
Cl41 0.00096 0.00006 -0.00024
Cl42 -0.00022 -0.00025 0.00012

Cl8 moved by 0.00375 0.01452 0.00001; energy -100600.552531
Al1 0.00364 0.02487 0.02229
Al2 0.00076 0.00049 -0.00112
Al3 0.00073 -0.00057 -0.00045
Al4 -0.00155 -0.00070 -0.00086
Al5 -0.00059 0.00050 -0.00103
Al6 -0.00073 -0.00238 0.00037
Al7 -0.00106 -0.00052 -0.00008
Al8 -0.00064 0.00046 -0.00036
Al9 0.00010 -0.00015 0.00018
Al10 0.00033 0.05125 -0.00530
Bi1 -0.00033 0.00004 -0.00209
Bi2 0.00004 -0.00012 0.00279
Bi3 -0.00528 -0.00169 0.00224
Bi4 -0.00079 -0.00911 0.00476
Cl1 0.00018 0.00016 -0.00077
Cl2 0.00024 -0.00049 -0.00013
Cl3 0.00172 0.00675 -0.01395
Cl4 -0.00016 0.00005 0.00013
Cl5 0.00013 -0.00012 0.00026
Cl6 0.00035 0.00014 -0.00051
Cl7 -0.00003 0.00417 -0.00083
Cl8 -0.00657 -0.12112 -0.00678
Cl9 -0.00073 -0.00045 -0.00004
Cl10 0.00030 -0.00011 0.00075
Cl11 -0.00087 0.00245 -0.00049
Cl12 0.00019 0.00061 0.00058
Cl13 0.00045 0.00021 -0.00107
Cl14 0.00038 -0.00063 -0.00105
Cl15 0.00061 -0.00029 -0.00015
Cl16 0.00021 -0.00127 0.00010
Cl17 -0.00005 0.00033 0.00048
Cl18 -0.00014 -0.00008 0.00084
Cl19 0.00036 -0.00006 0.00071
Cl20 -0.00048 0.00043 0.00014
Cl21 0.01309 0.01603 -0.00641
Cl22 -0.00753 0.00324 -0.00461
Cl23 0.00134 -0.00259 -0.00178
Cl24 0.00270 0.00003 0.00343
Cl25 0.00036 -0.00019 -0.00014
Cl26 -0.00038 0.00121 -0.00089
Cl27 -0.00003 0.00015 -0.00008
Cl28 0.00080 0.00023 0.00009
Cl29 0.00017 -0.00026 0.00000
Cl30 -0.00014 0.00098 -0.00499
Cl31 -0.00230 0.02455 0.01554
Cl32 -0.00029 0.00056 0.00032
Cl33 -0.00011 0.00129 0.00002
Cl34 0.00047 0.00011 -0.00048
Cl35 0.00074 0.00001 -0.00007
Cl36 0.00001 0.00018 -0.00022
Cl37 -0.00033 0.00002 0.00020
Cl38 -0.00017 -0.00016 0.00071
Cl39 -0.00082 0.00018 0.00039
Cl40 0.00069 -0.00002 -0.00026
Cl41 0.00028 0.00092 -0.00106
Cl42 0.00070 0.00042 0.00068

Cl8 moved by -0.00375 -0.01452 -0.00001; energy -100600.552531
Al1 -0.00251 -0.02273 -0.02222
Al2 0.00008 -0.00092 -0.00040
Al3 0.00051 0.00004 0.00075
Al4 -0.00145 0.00018 -0.00125
Al5 -0.00023 0.00029 -0.00076
Al6 0.00036 0.00172 0.00126
Al7 -0.00095 0.00015 0.00000
Al8 -0.00061 -0.00046 0.00064
Al9 0.00081 0.00139 -0.00017
Al10 0.00344 -0.05523 0.01195
Bi1 -0.00042 0.00111 -0.00321
Bi2 -0.00129 -0.00249 -0.00102
Bi3 0.00551 0.00428 -0.00242
Bi4 0.00111 0.00400 0.00221
Cl1 -0.00002 -0.00085 -0.00072
Cl2 0.00020 0.00019 -0.00004
Cl3 -0.00002 -0.00656 0.01386
Cl4 -0.00207 0.00000 -0.00027
Cl5 0.00003 -0.00061 0.00042
Cl6 -0.00002 -0.00023 0.00007
Cl7 -0.00034 -0.00183 -0.00072
Cl8 0.00557 0.12466 0.00549
Cl9 -0.00046 0.00061 -0.00007
Cl10 0.00030 -0.00006 0.00036
Cl11 0.00162 -0.00167 0.00010
Cl12 -0.00204 -0.00034 0.00032
Cl13 0.00005 -0.00058 0.00008
Cl14 0.00039 -0.00067 0.00018
Cl15 0.00023 0.00002 -0.00045
Cl16 0.00019 0.00034 -0.00064
Cl17 -0.00032 0.00026 0.00067
Cl18 0.00012 0.00005 0.00078
Cl19 0.00050 0.00041 -0.00012
Cl20 -0.00051 0.00001 -0.00037
Cl21 -0.01350 -0.01586 0.00652
Cl22 0.00659 -0.00249 0.00246
Cl23 -0.00107 0.00233 0.00201
Cl24 -0.00283 0.00039 -0.00388
Cl25 0.00028 0.00027 -0.00018
Cl26 -0.00039 0.00019 0.00000
Cl27 -0.00023 -0.00028 0.00015
Cl28 0.00094 0.00008 0.00016
Cl29 0.00054 0.00085 -0.00004
Cl30 0.00166 0.00060 0.00433
Cl31 0.00119 -0.02553 -0.01648
Cl32 -0.00055 -0.00146 0.00063
Cl33 0.00038 -0.00070 0.00029
Cl34 -0.00046 -0.00049 -0.00170
Cl35 0.00042 0.00029 -0.00001
Cl36 0.00019 0.00003 -0.00009
Cl37 -0.00037 -0.00004 0.00056
Cl38 -0.00016 -0.00025 0.00003
Cl39 -0.00087 -0.00004 0.00044
Cl40 0.00066 -0.00017 0.00022
Cl41 0.00010 -0.00145 0.00061
Cl42 -0.00029 -0.00078 -0.00036

Cl8 moved by 0.00017 0.00091 0.01497; energy -100600.552622
Al1 0.00181 0.01367 0.04135
Al2 0.00038 -0.00126 -0.00051
Al3 0.00096 -0.00045 0.00220
Al4 -0.00172 0.00029 -0.00328
Al5 -0.00029 0.00027 -0.00369
Al6 -0.00001 -0.00031 0.00250
Al7 -0.00140 -0.00115 -0.00006
Al8 -0.00089 -0.00101 -0.00465
Al9 0.00061 0.00137 -0.00194
Al10 0.00241 0.00529 0.01596
Bi1 -0.00071 0.00032 -0.00550
Bi2 -0.00678 -0.00096 -0.00292
Bi3 0.00453 0.00586 0.00156
Bi4 0.00048 0.00072 0.00433
Cl1 0.00005 -0.00041 -0.00103
Cl2 0.00017 -0.00039 0.00130
Cl3 -0.00072 -0.01120 0.01420
Cl4 -0.00229 -0.00025 -0.00110
Cl5 -0.00007 -0.00061 0.00078
Cl6 0.00038 0.00016 0.00108
Cl7 -0.00011 0.00135 0.00103
Cl8 -0.00080 -0.01369 -0.10666
Cl9 0.00000 0.00046 -0.00010
Cl10 0.00005 0.00013 0.00145
Cl11 0.00049 0.00024 -0.00052
Cl12 -0.00121 -0.00014 -0.00080
Cl13 0.00014 -0.00068 0.00007
Cl14 0.00051 -0.00095 0.00107
Cl15 0.00101 0.00057 0.00036
Cl16 0.00070 0.00016 0.00130
Cl17 -0.00043 0.00025 0.00094
Cl18 0.00004 0.00021 0.00170
Cl19 0.00043 0.00060 -0.00045
Cl20 -0.00047 0.00047 -0.00081
Cl21 -0.00526 -0.00744 0.00044
Cl22 0.00508 -0.00410 -0.00050
Cl23 -0.01104 0.00033 0.00923
Cl24 0.00797 0.00320 0.00976
Cl25 0.00036 0.00000 0.00111
Cl26 -0.00038 0.00036 -0.00021
Cl27 -0.00028 -0.00041 0.00049
Cl28 0.00110 0.00034 0.00084
Cl29 0.00173 0.00091 -0.00009
Cl30 0.00517 -0.00772 0.01742
Cl31 -0.00160 0.01841 0.00124
Cl32 -0.00054 -0.00133 0.00160
Cl33 0.00001 0.00022 -0.00012
Cl34 -0.00004 -0.00051 -0.00216
Cl35 0.00099 0.00086 0.00016
Cl36 0.00013 0.00019 0.00046
Cl37 -0.00026 -0.00066 0.00149
Cl38 -0.00022 0.00007 -0.00010
Cl39 -0.00093 0.00006 0.00075
Cl40 0.00080 -0.00004 0.00068
Cl41 0.00008 -0.00113 -0.00104
Cl42 -0.00013 -0.00056 -0.00060

Cl8 moved by -0.00017 -0.00091 -0.01497; energy -100600.552602
Al1 -0.00097 -0.01319 -0.04580
Al2 0.00046 0.00083 -0.00100
Al3 0.00029 -0.00010 -0.00190
Al4 -0.00129 -0.00081 0.00117
Al5 -0.00054 0.00052 0.00192
Al6 -0.00035 -0.00032 -0.00089
Al7 -0.00060 0.00080 -0.00003
Al8 -0.00037 0.00104 0.00500
Al9 0.00030 -0.00013 0.00195
Al10 0.00076 -0.00532 -0.01099
Bi1 -0.00004 0.00084 0.00025
Bi2 0.00545 -0.00166 0.00472
Bi3 -0.00429 -0.00331 -0.00182
Bi4 -0.00014 -0.00586 0.00264
Cl1 0.00011 -0.00029 -0.00045
Cl2 0.00026 0.00010 -0.00148
Cl3 0.00247 0.01172 -0.01449
Cl4 0.00007 0.00031 0.00098
Cl5 0.00022 -0.00013 -0.00010
Cl6 -0.00005 -0.00026 -0.00154
Cl7 -0.00027 0.00099 -0.00262
Cl8 0.00021 0.01423 0.11144
Cl9 -0.00119 -0.00029 0.00000
Cl10 0.00053 -0.00029 -0.00033
Cl11 0.00031 0.00050 0.00014
Cl12 -0.00068 0.00039 0.00173
Cl13 0.00035 0.00032 -0.00106
Cl14 0.00026 -0.00035 -0.00195
Cl15 -0.00018 -0.00086 -0.00097
Cl16 -0.00029 -0.00110 -0.00183
Cl17 0.00007 0.00035 0.00021
Cl18 -0.00006 -0.00024 -0.00008
Cl19 0.00043 -0.00025 0.00104
Cl20 -0.00053 -0.00004 0.00058
Cl21 0.00527 0.00802 -0.00057
Cl22 -0.00611 0.00487 -0.00173
Cl23 0.01169 -0.00061 -0.00924
Cl24 -0.00832 -0.00288 -0.01041
Cl25 0.00028 0.00008 -0.00143
Cl26 -0.00040 0.00104 -0.00068
Cl27 0.00001 0.00028 -0.00042
Cl28 0.00064 -0.00003 -0.00059
Cl29 -0.00100 -0.00031 0.00006
Cl30 -0.00356 0.00901 -0.01754
Cl31 0.00044 -0.01889 -0.00162
Cl32 -0.00029 0.00044 -0.00065
Cl33 0.00026 0.00036 0.00044
Cl34 0.00006 0.00013 -0.00002
Cl35 0.00017 -0.00058 -0.00024
Cl36 0.00007 0.00002 -0.00077
Cl37 -0.00044 0.00063 -0.00073
Cl38 -0.00011 -0.00047 0.00082
Cl39 -0.00075 0.00008 0.00007
Cl40 0.00055 -0.00016 -0.00072
Cl41 0.00030 0.00058 0.00059
Cl42 0.00055 0.00020 0.00092

Cl9 moved by 0.01500 0.00000 -0.00001; energy -100600.552682
Al1 -0.00004 0.00126 -0.00056
Al2 0.04935 -0.00418 -0.00211
Al3 0.00216 -0.00337 0.00445
Al4 -0.00137 -0.00059 0.00250
Al5 -0.00727 0.00043 -0.00131
Al6 -0.00064 -0.00129 0.00124
Al7 -0.00055 0.00010 0.00056
Al8 -0.00085 0.00087 -0.00043
Al9 0.00010 -0.00010 0.00078
Al10 -0.00058 -0.00080 0.00061
Bi1 -0.00267 0.00281 -0.00168
Bi2 0.01106 -0.01053 0.00391
Bi3 0.00103 0.00141 0.00039
Bi4 -0.00085 -0.00104 0.00288
Cl1 0.00010 -0.00015 -0.00105
Cl2 0.00136 -0.00042 0.00104
Cl3 0.00084 -0.00008 0.00016
Cl4 -0.00184 0.00032 -0.00088
Cl5 0.00030 0.00031 -0.00057
Cl6 0.00023 -0.00005 -0.00046
Cl7 0.00251 -0.00230 0.00024
Cl8 -0.00023 -0.00088 0.00042
Cl9 -0.10078 0.01018 -0.00281
Cl10 0.00213 -0.00031 0.00106
Cl11 0.00102 0.00120 -0.00080
Cl12 -0.00256 0.00014 0.00028
Cl13 0.00030 0.00001 -0.00078
Cl14 0.00038 0.00018 -0.00117
Cl15 0.00022 -0.00051 -0.00025
Cl16 0.00060 -0.00061 -0.00023
Cl17 0.00182 -0.00011 0.00059
Cl18 0.01703 0.00219 0.01422
Cl19 0.00858 0.00006 -0.01042
Cl20 -0.00050 0.00026 -0.00017
Cl21 0.00061 -0.00019 0.00023
Cl22 0.00045 0.00096 0.00134
Cl23 0.00012 -0.00031 0.00024
Cl24 0.00027 0.00006 -0.00019
Cl25 0.00078 -0.00051 0.00033
Cl26 -0.00015 0.00009 -0.00032
Cl27 0.00027 0.00021 -0.00037
Cl28 0.00025 0.00018 -0.00050
Cl29 0.00560 -0.01648 0.00197
Cl30 0.00102 0.00282 0.00013
Cl31 -0.00031 -0.00018 0.00010
Cl32 -0.00038 -0.00028 0.00017
Cl33 0.00011 0.00087 -0.00038
Cl34 0.00031 -0.00003 -0.00096
Cl35 0.00051 -0.00007 -0.00003
Cl36 -0.00022 0.00019 -0.00071
Cl37 -0.00098 0.00694 -0.00530
Cl38 0.00816 0.01052 -0.00537
Cl39 0.00058 0.00092 0.00026
Cl40 0.00098 -0.00035 -0.00042
Cl41 0.00072 0.00028 -0.00009
Cl42 0.00091 -0.00005 0.00025

Cl9 moved by -0.01500 0.00000 0.00001; energy -100600.552730
Al1 0.00105 0.00078 0.00115
Al2 -0.04288 0.00353 0.00037
Al3 -0.00091 0.00281 -0.00414
Al4 -0.00164 0.00009 -0.00453
Al5 0.00644 0.00036 -0.00045
Al6 0.00028 0.00065 0.00038
Al7 -0.00145 -0.00045 -0.00063
Al8 -0.00040 -0.00084 0.00077
Al9 0.00079 0.00133 -0.00076
Al10 0.00369 0.00109 0.00431
Bi1 0.00192 -0.00168 -0.00359
Bi2 -0.01241 0.00809 -0.00216
Bi3 -0.00079 0.00115 -0.00063
Bi4 0.00118 -0.00407 0.00409
Cl1 0.00006 -0.00054 -0.00044
Cl2 -0.00092 0.00013 -0.00120
Cl3 0.00092 0.00032 -0.00009
Cl4 -0.00038 -0.00027 0.00075
Cl5 -0.00013 -0.00103 0.00124
Cl6 0.00010 -0.00003 0.00002
Cl7 -0.00297 0.00471 -0.00188
Cl8 -0.00047 -0.00054 -0.00079
Cl9 0.09352 -0.01003 0.00286
Cl10 -0.00154 0.00015 0.00005
Cl11 -0.00023 -0.00046 0.00042
Cl12 0.00067 0.00010 0.00067
Cl13 0.00020 -0.00037 -0.00022
Cl14 0.00039 -0.00149 0.00029
Cl15 0.00060 0.00023 -0.00036
Cl16 -0.00018 -0.00033 -0.00032
Cl17 -0.00222 0.00071 0.00058
Cl18 -0.01679 -0.00216 -0.01226
Cl19 -0.00760 0.00026 0.01080
Cl20 -0.00050 0.00018 -0.00005
Cl21 -0.00067 0.00068 -0.00030
Cl22 -0.00137 -0.00025 -0.00343
Cl23 0.00028 0.00009 -0.00009
Cl24 -0.00043 0.00031 -0.00033
Cl25 -0.00015 0.00059 -0.00065
Cl26 -0.00062 0.00132 -0.00057
Cl27 -0.00052 -0.00033 0.00043
Cl28 0.00148 0.00013 0.00074
Cl29 -0.00472 0.01680 -0.00197
Cl30 0.00050 -0.00140 -0.00072
Cl31 -0.00086 -0.00016 -0.00057
Cl32 -0.00045 -0.00061 0.00078
Cl33 0.00016 -0.00029 0.00070
Cl34 -0.00030 -0.00035 -0.00123
Cl35 0.00065 0.00036 -0.00006
Cl36 0.00042 0.00002 0.00040
Cl37 0.00025 -0.00683 0.00596
Cl38 -0.00835 -0.01070 0.00601
Cl39 -0.00226 -0.00077 0.00057
Cl40 0.00038 0.00015 0.00038
Cl41 -0.00033 -0.00083 -0.00035
Cl42 -0.00049 -0.00031 0.00007

Cl9 moved by 0.00375 0.01452 0.00001; energy -100600.552705
Al1 0.00021 0.00175 -0.00011
Al2 -0.00739 0.01310 -0.00097
Al3 0.00001 -0.00067 0.00578
Al4 -0.00238 0.00097 0.00755
Al5 -0.00486 0.00056 -0.00100
Al6 -0.00085 -0.00164 0.00126
Al7 -0.00042 0.00019 0.00143
Al8 -0.00063 0.00101 -0.00017
Al9 -0.00123 -0.00127 -0.00079
Al10 -0.00144 -0.00029 0.00068
Bi1 0.00097 -0.00101 -0.00360
Bi2 0.00427 0.04891 -0.00145
Bi3 0.00119 0.00234 0.00228
Bi4 -0.00056 -0.00454 0.00322
Cl1 0.00010 0.00003 -0.00134
Cl2 0.00090 -0.00048 0.00096
Cl3 0.00064 -0.00024 0.00015
Cl4 -0.00127 -0.00001 -0.00072
Cl5 0.00136 0.00121 -0.00161
Cl6 0.00012 0.00027 0.00011
Cl7 -0.00162 0.00282 -0.00108
Cl8 -0.00002 -0.00136 0.00036
Cl9 -0.01514 -0.09590 0.01073
Cl10 0.00132 -0.00092 0.00056
Cl11 0.00110 0.00096 -0.00096
Cl12 -0.00173 0.00160 -0.00499
Cl13 0.00053 0.00010 -0.00119
Cl14 0.00045 -0.00152 -0.00309
Cl15 0.00011 -0.00064 -0.00033
Cl16 0.00042 -0.00065 -0.00029
Cl17 -0.00008 0.00051 0.00055
Cl18 0.01054 -0.00091 0.00794
Cl19 0.00203 -0.00183 -0.00238
Cl20 -0.00049 0.00041 -0.00025
Cl21 0.00035 0.00076 0.00008
Cl22 0.00181 0.00049 0.00422
Cl23 0.00004 -0.00077 0.00028
Cl24 0.00008 -0.00001 -0.00028
Cl25 0.00070 -0.00095 0.00026
Cl26 -0.00052 0.00143 -0.00041
Cl27 0.00122 0.00105 -0.00061
Cl28 -0.00002 -0.00010 -0.00141
Cl29 -0.00724 0.00193 -0.00037
Cl30 0.00408 -0.00082 0.00123
Cl31 -0.00024 -0.00036 0.00025
Cl32 -0.00017 -0.00010 -0.00011
Cl33 0.00058 0.00122 -0.00063
Cl34 0.00002 0.00007 -0.00093
Cl35 0.00032 -0.00009 -0.00014
Cl36 -0.00012 0.00013 -0.00095
Cl37 -0.00233 0.01634 -0.01359
Cl38 0.01334 0.01233 -0.00795
Cl39 -0.00051 0.00094 0.00032
Cl40 0.00077 0.00284 0.00318
Cl41 0.00101 0.00052 -0.00019
Cl42 0.00067 0.00027 0.00049

Cl9 moved by -0.00375 -0.01452 -0.00001; energy -100600.552689
Al1 0.00081 0.00028 0.00069
Al2 0.00862 -0.01350 -0.00054
Al3 0.00124 0.00021 -0.00550
Al4 -0.00062 -0.00154 -0.00979
Al5 0.00410 0.00023 -0.00076
Al6 0.00049 0.00102 0.00036
Al7 -0.00159 -0.00055 -0.00152
Al8 -0.00062 -0.00100 0.00051
Al9 0.00217 0.00253 0.00078
Al10 0.00461 0.00056 0.00423
Bi1 -0.00170 0.00219 -0.00164
Bi2 -0.00610 -0.05530 0.00369
Bi3 -0.00096 0.00023 -0.00254
Bi4 0.00091 -0.00055 0.00375
Cl1 0.00006 -0.00072 -0.00014
Cl2 -0.00047 0.00019 -0.00115
Cl3 0.00112 0.00048 -0.00008
Cl4 -0.00094 0.00006 0.00061
Cl5 -0.00121 -0.00197 0.00232
Cl6 0.00020 -0.00037 -0.00056
Cl7 0.00123 -0.00054 -0.00053
Cl8 -0.00069 -0.00005 -0.00074
Cl9 0.01387 0.09983 -0.01143
Cl10 -0.00075 0.00075 0.00054
Cl11 -0.00031 -0.00023 0.00057
Cl12 -0.00016 -0.00134 0.00584
Cl13 -0.00004 -0.00046 0.00020
Cl14 0.00031 0.00025 0.00227
Cl15 0.00072 0.00036 -0.00028
Cl16 -0.00002 -0.00028 -0.00026
Cl17 -0.00029 0.00008 0.00061
Cl18 -0.01067 0.00083 -0.00637
Cl19 -0.00129 0.00215 0.00310
Cl20 -0.00050 0.00003 0.00003
Cl21 -0.00041 -0.00027 -0.00015
Cl22 -0.00279 0.00022 -0.00644
Cl23 0.00036 0.00054 -0.00014
Cl24 -0.00024 0.00039 -0.00023
Cl25 -0.00006 0.00104 -0.00059
Cl26 -0.00026 -0.00003 -0.00048
Cl27 -0.00150 -0.00118 0.00069
Cl28 0.00177 0.00041 0.00168
Cl29 0.00806 -0.00126 0.00034
Cl30 -0.00257 0.00239 -0.00183
Cl31 -0.00094 0.00002 -0.00072
Cl32 -0.00066 -0.00080 0.00107
Cl33 -0.00031 -0.00065 0.00095
Cl34 0.00000 -0.00045 -0.00126
Cl35 0.00084 0.00039 0.00006
Cl36 0.00032 0.00008 0.00065
Cl37 0.00168 -0.01673 0.01465
Cl38 -0.01332 -0.01249 0.00852
Cl39 -0.00119 -0.00082 0.00051
Cl40 0.00056 -0.00296 -0.00313
Cl41 -0.00063 -0.00107 -0.00025
Cl42 -0.00024 -0.00064 -0.00018

Cl9 moved by 0.00017 0.00091 0.01497; energy -100600.553186
Al1 0.00051 0.00092 -0.00006
Al2 0.00245 0.00033 0.00874
Al3 0.00033 0.00237 -0.00105
Al4 -0.00167 0.00056 -0.00133
Al5 -0.00361 0.00101 0.00002
Al6 0.00004 0.00017 0.00045
Al7 -0.00117 0.00003 -0.00060
Al8 -0.00078 0.00044 -0.00073
Al9 0.00063 0.00082 -0.00060
Al10 0.00132 0.00020 0.00261
Bi1 -0.00070 0.00025 -0.00225
Bi2 -0.00085 -0.00541 0.00674
Bi3 -0.00061 0.00096 -0.00160
Bi4 0.00019 -0.00285 0.00406
Cl1 0.00006 -0.00045 -0.00047
Cl2 0.00075 -0.00036 0.00099
Cl3 0.00107 0.00019 0.00011
Cl4 -0.00073 -0.00006 0.00048
Cl5 0.00001 -0.00045 0.00044
Cl6 0.00015 -0.00007 -0.00021
Cl7 0.00025 0.00102 -0.00103
Cl8 -0.00043 -0.00070 -0.00021
Cl9 -0.00396 0.00573 -0.03339
Cl10 0.00030 -0.00022 -0.00058
Cl11 0.00014 -0.00019 0.00005
Cl12 -0.00057 -0.00314 0.00590
Cl13 0.00018 -0.00022 -0.00010
Cl14 0.00026 -0.00377 -0.00116
Cl15 0.00041 -0.00024 -0.00020
Cl16 0.00027 -0.00043 0.00000
Cl17 -0.00035 0.00036 0.00056
Cl18 0.01529 0.00137 0.00882
Cl19 -0.00869 0.00014 0.00854
Cl20 -0.00050 0.00016 0.00010
Cl21 -0.00001 0.00038 -0.00009
Cl22 -0.00025 0.00219 -0.00259
Cl23 0.00030 0.00001 0.00010
Cl24 -0.00008 0.00021 0.00012
Cl25 0.00053 -0.00041 0.00006
Cl26 -0.00036 0.00083 -0.00073
Cl27 -0.00030 -0.00020 0.00019
Cl28 0.00103 0.00010 0.00029
Cl29 0.00094 0.00014 -0.00229
Cl30 0.00068 0.00097 -0.00039
Cl31 -0.00061 -0.00019 -0.00015
Cl32 -0.00044 -0.00053 0.00083
Cl33 0.00006 0.00015 0.00024
Cl34 -0.00012 -0.00028 -0.00116
Cl35 0.00059 0.00010 0.00009
Cl36 0.00025 0.00004 0.00030
Cl37 -0.00030 -0.00038 0.00091
Cl38 -0.00278 -0.00330 0.00004
Cl39 -0.00018 0.00061 0.00024
Cl40 0.00078 0.00163 0.00114
Cl41 0.00027 -0.00024 -0.00028
Cl42 0.00006 -0.00030 0.00007

Cl9 moved by -0.00017 -0.00091 -0.01497; energy -100600.553187
Al1 0.00050 0.00111 0.00065
Al2 -0.00190 -0.00069 -0.01029
Al3 0.00093 -0.00292 0.00133
Al4 -0.00134 -0.00104 -0.00073
Al5 0.00279 -0.00021 -0.00178
Al6 -0.00040 -0.00080 0.00117
Al7 -0.00084 -0.00038 0.00053
Al8 -0.00047 -0.00042 0.00107
Al9 0.00028 0.00042 0.00061
Al10 0.00183 0.00008 0.00229
Bi1 -0.00004 0.00089 -0.00304
Bi2 -0.00047 0.00321 -0.00507
Bi3 0.00086 0.00160 0.00136
Bi4 0.00016 -0.00227 0.00290
Cl1 0.00010 -0.00025 -0.00102
Cl2 -0.00031 0.00007 -0.00116
Cl3 0.00069 0.00005 -0.00004
Cl4 -0.00150 0.00012 -0.00060
Cl5 0.00015 -0.00029 0.00023
Cl6 0.00018 -0.00002 -0.00024
Cl7 -0.00063 0.00130 -0.00057
Cl8 -0.00028 -0.00071 -0.00017
Cl9 0.00267 -0.00623 0.03355
Cl10 0.00028 0.00005 0.00168
Cl11 0.00065 0.00094 -0.00043
Cl12 -0.00131 0.00354 -0.00517
Cl13 0.00032 -0.00014 -0.00090
Cl14 0.00050 0.00237 0.00033
Cl15 0.00042 -0.00004 -0.00041
Cl16 0.00015 -0.00050 -0.00055
Cl17 -0.00003 0.00024 0.00060
Cl18 -0.01501 -0.00137 -0.00707
Cl19 0.00976 0.00018 -0.00810
Cl20 -0.00050 0.00027 -0.00033
Cl21 -0.00005 0.00012 0.00003
Cl22 -0.00071 -0.00153 0.00045
Cl23 0.00010 -0.00024 0.00005
Cl24 -0.00009 0.00016 -0.00064
Cl25 0.00011 0.00049 -0.00038
Cl26 -0.00041 0.00058 -0.00016
Cl27 0.00004 0.00007 -0.00013
Cl28 0.00071 0.00021 -0.00005
Cl29 -0.00025 0.00054 0.00224
Cl30 0.00087 0.00056 -0.00019
Cl31 -0.00057 -0.00015 -0.00033
Cl32 -0.00039 -0.00037 0.00012
Cl33 0.00022 0.00042 0.00008
Cl34 0.00013 -0.00010 -0.00103
Cl35 0.00058 0.00019 -0.00017
Cl36 -0.00005 0.00017 -0.00061
Cl37 -0.00041 0.00043 -0.00021
Cl38 0.00242 0.00286 0.00073
Cl39 -0.00150 -0.00046 0.00059
Cl40 0.00058 -0.00177 -0.00116
Cl41 0.00011 -0.00031 -0.00016
Cl42 0.00035 -0.00006 0.00025

Cl10 moved by 0.01500 0.00000 -0.00001; energy -100600.552433
Al1 0.00035 0.00086 0.00010
Al2 0.05850 -0.00438 -0.00099
Al3 0.00098 0.00068 -0.00340
Al4 -0.00154 -0.00035 -0.00056
Al5 0.01586 -0.00326 -0.01789
Al6 0.00057 -0.00021 0.00058
Al7 -0.00061 -0.00029 -0.00026
Al8 -0.00004 -0.00044 -0.00134
Al9 -0.00038 0.00105 -0.00020
Al10 0.00091 0.00054 0.00323
Bi1 -0.00381 -0.00541 -0.00249
Bi2 -0.00856 -0.00227 0.00070
Bi3 -0.00078 0.00118 -0.00074
Bi4 0.00069 -0.00399 0.00481
Cl1 -0.00005 -0.00035 -0.00062
Cl2 -0.00067 0.00005 0.00016
Cl3 0.00117 0.00027 0.00007
Cl4 -0.00079 -0.00020 0.00058
Cl5 0.00013 -0.00048 0.00039
Cl6 0.00084 0.00023 0.00035
Cl7 0.00220 0.00438 -0.00200
Cl8 -0.00022 -0.00074 -0.00043
Cl9 0.00125 0.00069 -0.00010
Cl10 -0.13277 0.00674 0.01433
Cl11 -0.00031 0.00020 0.00024
Cl12 -0.00014 0.00011 0.00103
Cl13 0.00045 -0.00039 -0.00042
Cl14 0.00037 -0.00058 -0.00088
Cl15 -0.00003 0.00001 -0.00009
Cl16 0.00019 -0.00032 0.00016
Cl17 0.01377 0.00491 0.01296
Cl18 0.01719 -0.00593 -0.02157
Cl19 0.00462 0.00039 0.00711
Cl20 -0.00060 0.00024 -0.00003
Cl21 0.00020 0.00064 -0.00009
Cl22 0.00023 0.00039 -0.00109
Cl23 0.00051 0.00000 0.00007
Cl24 -0.00022 0.00024 -0.00010
Cl25 -0.00079 -0.00030 0.00208
Cl26 -0.00052 0.00200 -0.00121
Cl27 0.00019 -0.00003 -0.00001
Cl28 0.00065 0.00015 0.00011
Cl29 0.01672 0.01465 -0.00081
Cl30 0.00887 -0.00392 -0.00023
Cl31 -0.00048 -0.00025 -0.00016
Cl32 -0.00030 -0.00060 0.00070
Cl33 -0.00023 -0.00006 0.00066
Cl34 -0.00029 -0.00033 -0.00137
Cl35 0.00026 -0.00003 0.00026
Cl36 0.00006 0.00013 -0.00016
Cl37 -0.00020 0.00039 -0.00016
Cl38 0.00683 -0.00885 0.00630
Cl39 -0.00207 0.00352 0.00246
Cl40 0.00190 -0.00004 0.00016
Cl41 0.00033 -0.00051 -0.00031
Cl42 -0.00036 -0.00018 0.00011

Cl10 moved by -0.01500 0.00000 0.00001; energy -100600.552394
Al1 0.00067 0.00117 0.00051
Al2 -0.06374 0.00426 -0.00124
Al3 0.00027 -0.00123 0.00371
Al4 -0.00147 -0.00016 -0.00155
Al5 -0.01655 0.00409 0.01612
Al6 -0.00093 -0.00043 0.00104
Al7 -0.00140 -0.00007 0.00019
Al8 -0.00120 0.00047 0.00174
Al9 0.00130 0.00019 0.00022
Al10 0.00223 -0.00026 0.00169
Bi1 0.00312 0.00655 -0.00279
Bi2 0.00727 -0.00038 0.00104
Bi3 0.00103 0.00138 0.00051
Bi4 -0.00034 -0.00111 0.00215
Cl1 0.00021 -0.00034 -0.00087
Cl2 0.00111 -0.00035 -0.00035
Cl3 0.00058 -0.00003 0.00000
Cl4 -0.00143 0.00025 -0.00071
Cl5 0.00003 -0.00026 0.00029
Cl6 -0.00052 -0.00032 -0.00080
Cl7 -0.00251 -0.00198 0.00038
Cl8 -0.00049 -0.00067 0.00005
Cl9 -0.00243 -0.00050 -0.00001
Cl10 0.13956 -0.00704 -0.01296
Cl11 0.00110 0.00055 -0.00063
Cl12 -0.00174 0.00015 -0.00011
Cl13 0.00005 0.00003 -0.00057
Cl14 0.00040 -0.00073 0.00001
Cl15 0.00087 -0.00029 -0.00052
Cl16 0.00022 -0.00062 -0.00072
Cl17 -0.01394 -0.00427 -0.01150
Cl18 -0.01750 0.00604 0.02371
Cl19 -0.00381 -0.00005 -0.00661
Cl20 -0.00039 0.00020 -0.00020
Cl21 -0.00026 -0.00015 0.00003
Cl22 -0.00117 0.00033 -0.00104
Cl23 -0.00011 -0.00023 0.00008
Cl24 0.00006 0.00013 -0.00043
Cl25 0.00142 0.00042 -0.00254
Cl26 -0.00026 -0.00060 0.00033
Cl27 -0.00045 -0.00010 0.00008
Cl28 0.00110 0.00016 0.00013
Cl29 -0.01623 -0.01438 0.00079
Cl30 -0.00716 0.00529 -0.00037
Cl31 -0.00069 -0.00009 -0.00032
Cl32 -0.00053 -0.00030 0.00025
Cl33 0.00051 0.00063 -0.00034
Cl34 0.00030 -0.00005 -0.00082
Cl35 0.00091 0.00033 -0.00036
Cl36 0.00014 0.00008 -0.00015
Cl37 -0.00051 -0.00042 0.00093
Cl38 -0.00726 0.00861 -0.00564
Cl39 0.00032 -0.00353 -0.00171
Cl40 -0.00055 -0.00016 -0.00019
Cl41 0.00004 -0.00004 -0.00014
Cl42 0.00078 -0.00019 0.00021

Cl10 moved by 0.00375 0.01452 0.00001; energy -100600.553042
Al1 0.00050 0.00117 0.00016
Al2 0.01119 0.00636 0.00047
Al3 0.00029 0.00161 0.00133
Al4 -0.00148 -0.00092 -0.00062
Al5 0.00237 0.00927 0.00315
Al6 -0.00026 -0.00030 0.00071
Al7 -0.00123 -0.00041 -0.00019
Al8 -0.00059 0.00123 0.00141
Al9 0.00020 0.00034 -0.00038
Al10 0.00117 -0.00016 0.00209
Bi1 -0.00436 -0.00100 -0.00157
Bi2 -0.00638 -0.00088 0.00118
Bi3 -0.00010 0.00157 -0.00037
Bi4 0.00033 -0.00359 0.00418
Cl1 0.00010 -0.00026 -0.00071
Cl2 0.00005 -0.00093 0.00031
Cl3 0.00090 0.00002 0.00010
Cl4 -0.00092 -0.00013 0.00026
Cl5 0.00003 -0.00018 0.00027
Cl6 0.00053 0.00009 0.00000
Cl7 0.00197 0.00314 -0.00207
Cl8 -0.00030 -0.00075 -0.00005
Cl9 -0.00035 -0.00054 -0.00014
Cl10 -0.02704 -0.04712 -0.01253
Cl11 0.00048 0.00023 -0.00028
Cl12 -0.00097 -0.00011 0.00024
Cl13 0.00031 -0.00026 -0.00034
Cl14 0.00033 -0.00055 -0.00112
Cl15 0.00057 -0.00016 -0.00038
Cl16 0.00001 -0.00056 -0.00039
Cl17 0.00442 0.00029 0.00441
Cl18 -0.00140 -0.00426 -0.00001
Cl19 0.00306 -0.00110 0.00366
Cl20 -0.00048 0.00033 -0.00012
Cl21 0.00005 0.00149 0.00055
Cl22 -0.00020 0.00045 -0.00089
Cl23 0.00018 -0.00026 0.00010
Cl24 -0.00009 0.00013 -0.00016
Cl25 0.00026 0.00107 -0.00673
Cl26 -0.00035 0.00129 -0.00096
Cl27 -0.00001 0.00020 -0.00002
Cl28 0.00081 0.00028 0.00026
Cl29 0.01933 0.01323 -0.00097
Cl30 0.00031 0.00237 0.00052
Cl31 -0.00055 -0.00015 -0.00014
Cl32 -0.00038 -0.00047 0.00068
Cl33 0.00028 0.00036 -0.00001
Cl34 -0.00010 -0.00021 -0.00119
Cl35 0.00074 0.00050 -0.00040
Cl36 0.00008 0.00020 -0.00016
Cl37 -0.00026 0.00054 -0.00010
Cl38 -0.00681 0.00439 -0.00353
Cl39 0.00176 0.01320 0.01032
Cl40 0.00162 0.00011 0.00026
Cl41 0.00026 -0.00004 -0.00029
Cl42 0.00009 -0.00021 0.00022

Cl10 moved by -0.00375 -0.01452 -0.00001; energy -100600.553042
Al1 0.00051 0.00086 0.00044
Al2 -0.01024 -0.00666 -0.00209
Al3 0.00095 -0.00216 -0.00105
Al4 -0.00152 0.00040 -0.00150
Al5 -0.00309 -0.00859 -0.00504
Al6 -0.00010 -0.00033 0.00091
Al7 -0.00078 0.00005 0.00011
Al8 -0.00066 -0.00121 -0.00105
Al9 0.00071 0.00091 0.00040
Al10 0.00197 0.00046 0.00282
Bi1 0.00360 0.00216 -0.00369
Bi2 0.00514 -0.00178 0.00057
Bi3 0.00034 0.00098 0.00013
Bi4 0.00003 -0.00151 0.00278
Cl1 0.00006 -0.00043 -0.00078
Cl2 0.00038 0.00064 -0.00050
Cl3 0.00086 0.00023 -0.00003
Cl4 -0.00130 0.00018 -0.00038
Cl5 0.00013 -0.00056 0.00042
Cl6 -0.00020 -0.00018 -0.00045
Cl7 -0.00226 -0.00078 0.00044
Cl8 -0.00041 -0.00067 -0.00033
Cl9 -0.00082 0.00072 0.00004
Cl10 0.02769 0.04698 0.01369
Cl11 0.00031 0.00052 -0.00010
Cl12 -0.00092 0.00037 0.00068
Cl13 0.00019 -0.00010 -0.00066
Cl14 0.00044 -0.00075 0.00026
Cl15 0.00027 -0.00011 -0.00023
Cl16 0.00040 -0.00037 -0.00017
Cl17 -0.00479 0.00029 -0.00323
Cl18 0.00156 0.00418 0.00147
Cl19 -0.00221 0.00147 -0.00307
Cl20 -0.00052 0.00011 -0.00011
Cl21 -0.00010 -0.00104 -0.00065
Cl22 -0.00075 0.00027 -0.00124
Cl23 0.00022 0.00004 0.00004
Cl24 -0.00008 0.00024 -0.00037
Cl25 0.00037 -0.00099 0.00646
Cl26 -0.00042 0.00011 0.00007
Cl27 -0.00025 -0.00033 0.00009
Cl28 0.00094 0.00003 0.00000
Cl29 -0.01912 -0.01297 0.00096
Cl30 0.00124 -0.00083 -0.00112
Cl31 -0.00062 -0.00019 -0.00033
Cl32 -0.00045 -0.00043 0.00026
Cl33 -0.00001 0.00022 0.00033
Cl34 0.00011 -0.00017 -0.00099
Cl35 0.00043 -0.00021 0.00032
Cl36 0.00012 0.00001 -0.00014
Cl37 -0.00045 -0.00056 0.00087
Cl38 0.00639 -0.00477 0.00424
Cl39 -0.00344 -0.01273 -0.00920
Cl40 -0.00027 -0.00031 -0.00030
Cl41 0.00012 -0.00052 -0.00015
Cl42 0.00032 -0.00016 0.00010

Cl10 moved by 0.00017 0.00091 0.01497; energy -100600.552615
Al1 0.00022 0.00074 -0.00183
Al2 -0.01176 0.00176 0.01517
Al3 -0.00046 0.00383 -0.00372
Al4 -0.00139 -0.00065 -0.00051
Al5 -0.00566 0.00789 0.04903
Al6 0.00033 0.00119 -0.00044
Al7 -0.00026 0.00071 -0.00142
Al8 -0.00082 -0.00057 -0.00495
Al9 0.00046 0.00033 -0.00087
Al10 0.00233 -0.00023 0.00190
Bi1 -0.00393 -0.00258 0.00089
Bi2 -0.00230 -0.00142 0.00296
Bi3 -0.00111 0.00129 -0.00314
Bi4 -0.00001 -0.00387 0.00535
Cl1 -0.00006 -0.00069 0.00003
Cl2 0.00021 -0.00012 0.00166
Cl3 0.00121 0.00023 0.00034
Cl4 -0.00038 -0.00024 0.00145
Cl5 -0.00002 -0.00015 0.00024
Cl6 0.00043 -0.00004 -0.00028
Cl7 -0.00086 0.00078 -0.00245
Cl8 -0.00042 -0.00050 0.00069
Cl9 -0.00008 -0.00008 -0.00118
Cl10 0.01292 -0.02066 -0.10987
Cl11 0.00006 -0.00090 0.00061
Cl12 0.00029 -0.00004 0.00164
Cl13 0.00014 -0.00003 0.00085
Cl14 0.00044 -0.00088 -0.00135
Cl15 -0.00015 -0.00047 0.00025
Cl16 0.00071 -0.00021 0.00084
Cl17 0.01141 0.00335 0.00750
Cl18 -0.02330 0.00492 0.01225
Cl19 0.01071 -0.00047 0.01157
Cl20 -0.00062 0.00002 0.00055
Cl21 -0.00028 0.00211 0.00036
Cl22 -0.00044 0.00033 -0.00140
Cl23 0.00027 -0.00012 0.00037
Cl24 0.00009 0.00032 0.00072
Cl25 0.00031 -0.00472 0.01188
Cl26 -0.00034 0.00186 -0.00196
Cl27 0.00000 0.00006 0.00008
Cl28 0.00055 0.00018 0.00032
Cl29 0.00360 0.00245 -0.00254
Cl30 0.00057 0.00093 -0.00085
Cl31 -0.00063 -0.00016 0.00043
Cl32 -0.00045 -0.00060 0.00116
Cl33 0.00010 -0.00021 0.00056
Cl34 -0.00027 -0.00034 -0.00111
Cl35 0.00011 -0.00065 0.00107
Cl36 0.00005 0.00019 0.00015
Cl37 -0.00030 0.00048 -0.00049
Cl38 0.00509 -0.00601 0.00134
Cl39 0.00206 0.01199 0.00608
Cl40 0.00135 0.00015 0.00015
Cl41 0.00022 -0.00019 -0.00021
Cl42 0.00006 -0.00031 0.00016

Cl10 moved by -0.00017 -0.00091 -0.01497; energy -100600.552627
Al1 0.00080 0.00129 0.00242
Al2 0.01265 -0.00221 -0.01676
Al3 0.00171 -0.00442 0.00398
Al4 -0.00161 0.00013 -0.00158
Al5 0.00480 -0.00602 -0.04550
Al6 -0.00068 -0.00183 0.00205
Al7 -0.00173 -0.00106 0.00135
Al8 -0.00043 0.00057 0.00527
Al9 0.00045 0.00091 0.00089
Al10 0.00081 0.00051 0.00299
Bi1 0.00318 0.00372 -0.00615
Bi2 0.00094 -0.00121 -0.00121
Bi3 0.00136 0.00126 0.00290
Bi4 0.00036 -0.00121 0.00160
Cl1 0.00022 -0.00001 -0.00152
Cl2 0.00022 -0.00017 -0.00185
Cl3 0.00055 0.00001 -0.00027
Cl4 -0.00184 0.00030 -0.00158
Cl5 0.00018 -0.00059 0.00044
Cl6 -0.00010 -0.00005 -0.00017
Cl7 0.00048 0.00151 0.00086
Cl8 -0.00027 -0.00093 -0.00108
Cl9 -0.00110 0.00025 0.00108
Cl10 -0.01203 0.01928 0.10546
Cl11 0.00072 0.00167 -0.00101
Cl12 -0.00218 0.00031 -0.00071
Cl13 0.00036 -0.00033 -0.00184
Cl14 0.00033 -0.00041 0.00047
Cl15 0.00097 0.00019 -0.00086
Cl16 -0.00030 -0.00073 -0.00139
Cl17 -0.01158 -0.00273 -0.00622
Cl18 0.02287 -0.00487 -0.01054
Cl19 -0.01011 0.00081 -0.01120
Cl20 -0.00038 0.00041 -0.00077
Cl21 0.00022 -0.00167 -0.00044
Cl22 -0.00051 0.00040 -0.00073
Cl23 0.00013 -0.00010 -0.00022
Cl24 -0.00026 0.00006 -0.00124
Cl25 0.00032 0.00465 -0.01195
Cl26 -0.00044 -0.00046 0.00107
Cl27 -0.00026 -0.00018 -0.00002
Cl28 0.00118 0.00013 -0.00008
Cl29 -0.00269 -0.00171 0.00250
Cl30 0.00097 0.00064 0.00027
Cl31 -0.00054 -0.00018 -0.00090
Cl32 -0.00038 -0.00030 -0.00022
Cl33 0.00017 0.00078 -0.00023
Cl34 0.00028 -0.00004 -0.00107
Cl35 0.00105 0.00092 -0.00114
Cl36 0.00015 0.00002 -0.00046
Cl37 -0.00040 -0.00049 0.00125
Cl38 -0.00538 0.00556 -0.00051
Cl39 -0.00374 -0.01165 -0.00520
Cl40 0.00001 -0.00035 -0.00019
Cl41 0.00016 -0.00037 -0.00023
Cl42 0.00036 -0.00005 0.00017

Cl11 moved by 0.01500 0.00000 -0.00001; energy -100600.552511
Al1 -0.00006 0.00189 0.00054
Al2 0.00106 -0.00283 0.00199
Al3 0.05236 -0.00422 -0.00400
Al4 -0.00119 -0.00028 -0.00096
Al5 0.00027 0.00037 -0.00068
Al6 0.01524 -0.01619 0.00475
Al7 -0.00034 -0.00208 0.00035
Al8 -0.00036 -0.00056 0.00054
Al9 0.00004 0.00115 -0.00041
Al10 0.00061 0.00075 0.00214
Bi1 -0.00061 0.00102 -0.00442
Bi2 -0.00115 -0.00216 0.00120
Bi3 -0.00731 0.00128 -0.00143
Bi4 -0.00286 -0.00543 -0.00203
Cl1 -0.00100 0.00203 -0.00258
Cl2 0.00017 -0.00007 -0.00011
Cl3 0.00536 -0.00065 -0.00174
Cl4 0.01428 0.00461 0.01018
Cl5 -0.00002 -0.00052 0.00036
Cl6 0.00073 0.00007 0.00028
Cl7 0.00109 0.00142 0.00139
Cl8 0.00057 -0.00226 -0.00001
Cl9 0.00003 0.00065 -0.00035
Cl10 -0.00040 0.00019 0.00021
Cl11 -0.12262 0.01600 0.00366
Cl12 0.00103 0.00029 0.00080
Cl13 0.00067 -0.00045 0.00018
Cl14 0.00037 -0.00057 -0.00056
Cl15 0.00018 0.00017 -0.00038
Cl16 0.00031 -0.00052 -0.00032
Cl17 -0.00036 0.00002 0.00061
Cl18 -0.00044 0.00028 0.00027
Cl19 0.00548 0.00781 -0.00400
Cl20 -0.00137 0.00062 -0.00010
Cl21 0.00042 0.00090 -0.00005
Cl22 -0.00005 0.00030 -0.00115
Cl23 0.00098 -0.00003 0.00009
Cl24 -0.00006 0.00024 -0.00045
Cl25 0.00023 0.00020 -0.00029
Cl26 -0.00048 0.00061 0.00110
Cl27 -0.00004 -0.00012 0.00008
Cl28 0.00050 0.00038 -0.00030
Cl29 0.00049 0.00096 -0.00058
Cl30 0.00110 0.00077 -0.00010
Cl31 -0.00044 -0.00033 -0.00039
Cl32 -0.00038 -0.00079 0.00078
Cl33 0.01654 -0.02315 0.00535
Cl34 0.01565 0.01359 -0.00237
Cl35 0.00049 0.00058 -0.00016
Cl36 -0.00038 0.00038 -0.00015
Cl37 -0.00040 0.00018 0.00022
Cl38 0.00586 0.00057 -0.00955
Cl39 -0.00113 -0.00013 0.00043
Cl40 0.00100 -0.00017 0.00003
Cl41 0.00140 -0.00003 -0.00024
Cl42 -0.00103 0.00326 0.00233

Cl11 moved by -0.01500 0.00000 0.00001; energy -100600.552470
Al1 0.00107 0.00015 0.00005
Al2 -0.00022 0.00241 -0.00351
Al3 -0.05679 0.00341 0.00507
Al4 -0.00182 -0.00023 -0.00116
Al5 -0.00109 0.00042 -0.00110
Al6 -0.01548 0.01551 -0.00309
Al7 -0.00166 0.00179 -0.00044
Al8 -0.00088 0.00058 -0.00020
Al9 0.00087 0.00008 0.00043
Al10 0.00253 -0.00045 0.00275
Bi1 -0.00012 0.00013 -0.00086
Bi2 -0.00013 -0.00045 0.00055
Bi3 0.00756 0.00127 0.00117
Bi4 0.00326 0.00032 0.00898
Cl1 0.00115 -0.00283 0.00120
Cl2 0.00027 -0.00022 -0.00006
Cl3 -0.00354 0.00085 0.00174
Cl4 -0.01677 -0.00468 -0.01056
Cl5 0.00018 -0.00021 0.00032
Cl6 -0.00040 -0.00016 -0.00073
Cl7 -0.00143 0.00090 -0.00293
Cl8 -0.00125 0.00079 -0.00035
Cl9 -0.00122 -0.00048 0.00024
Cl10 0.00100 -0.00035 0.00089
Cl11 0.12927 -0.01531 -0.00458
Cl12 -0.00290 -0.00003 0.00012
Cl13 -0.00018 0.00010 -0.00118
Cl14 0.00040 -0.00073 -0.00031
Cl15 0.00065 -0.00046 -0.00022
Cl16 0.00010 -0.00042 -0.00024
Cl17 0.00000 0.00058 0.00055
Cl18 0.00042 -0.00031 0.00135
Cl19 -0.00468 -0.00757 0.00464
Cl20 0.00037 -0.00020 -0.00013
Cl21 -0.00048 -0.00042 -0.00001
Cl22 -0.00090 0.00042 -0.00098
Cl23 -0.00058 -0.00019 0.00005
Cl24 -0.00010 0.00013 -0.00007
Cl25 0.00041 -0.00012 -0.00002
Cl26 -0.00029 0.00080 -0.00200
Cl27 -0.00023 -0.00001 -0.00001
Cl28 0.00124 -0.00008 0.00057
Cl29 0.00023 -0.00037 0.00054
Cl30 0.00044 0.00078 -0.00048
Cl31 -0.00074 -0.00001 -0.00008
Cl32 -0.00045 -0.00010 0.00017
Cl33 -0.01652 0.02424 -0.00514
Cl34 -0.01538 -0.01363 0.00010
Cl35 0.00066 -0.00030 0.00008
Cl36 0.00059 -0.00017 -0.00016
Cl37 -0.00030 -0.00020 0.00055
Cl38 -0.00626 -0.00096 0.01044
Cl39 -0.00056 0.00026 0.00040
Cl40 0.00036 -0.00003 -0.00006
Cl41 -0.00102 -0.00052 -0.00020
Cl42 0.00139 -0.00374 -0.00209

Cl11 moved by 0.00375 0.01452 0.00001; energy -100600.552595
Al1 0.00098 -0.00041 0.00019
Al2 -0.00019 -0.00066 0.00491
Al3 -0.00049 0.01363 -0.00204
Al4 -0.00086 -0.00024 -0.00036
Al5 0.00006 0.00069 0.00023
Al6 -0.00070 0.04948 -0.01137
Al7 -0.00113 -0.00365 0.00148
Al8 -0.00097 -0.00120 -0.00037
Al9 0.00041 0.00149 0.00002
Al10 0.00122 -0.00177 0.00254
Bi1 -0.00040 0.00202 -0.00313
Bi2 -0.00146 -0.00315 0.00108
Bi3 -0.00473 0.00266 -0.00063
Bi4 -0.00470 -0.00320 -0.00079
Cl1 0.00035 0.00558 -0.00827
Cl2 0.00022 -0.00005 0.00001
Cl3 0.00172 0.00057 0.00049
Cl4 0.01087 0.00123 0.00705
Cl5 -0.00017 -0.00064 0.00033
Cl6 0.00040 -0.00019 -0.00020
Cl7 0.00019 0.00032 -0.00009
Cl8 -0.00133 0.00127 -0.00040
Cl9 0.00036 0.00062 -0.00070
Cl10 -0.00005 -0.00012 -0.00077
Cl11 -0.01569 -0.11295 0.01906
Cl12 -0.00015 -0.00096 0.00050
Cl13 0.00054 -0.00066 0.00012
Cl14 0.00032 -0.00035 -0.00069
Cl15 0.00060 0.00055 -0.00054
Cl16 0.00013 -0.00024 -0.00010
Cl17 -0.00054 -0.00010 0.00055
Cl18 -0.00003 0.00003 0.00038
Cl19 0.01243 0.01204 -0.00841
Cl20 -0.00059 0.00164 -0.00102
Cl21 0.00041 0.00097 -0.00010
Cl22 -0.00039 0.00075 -0.00094
Cl23 0.00047 0.00005 0.00010
Cl24 -0.00014 0.00102 0.00062
Cl25 0.00029 0.00037 -0.00054
Cl26 -0.00031 0.00025 0.00108
Cl27 -0.00020 -0.00012 0.00001
Cl28 0.00052 0.00061 -0.00081
Cl29 0.00077 0.00170 -0.00102
Cl30 0.00100 0.00101 -0.00009
Cl31 -0.00055 0.00075 -0.00036
Cl32 -0.00045 -0.00136 0.00052
Cl33 -0.01848 0.00791 -0.00157
Cl34 0.01440 0.00910 -0.00246
Cl35 0.00103 0.00111 -0.00023
Cl36 -0.00040 0.00026 -0.00061
Cl37 -0.00046 0.00040 0.00021
Cl38 0.00170 -0.00219 -0.00260
Cl39 -0.00107 -0.00036 0.00038
Cl40 0.00080 -0.00026 -0.00006
Cl41 0.00123 0.00056 -0.00020
Cl42 0.00318 0.01417 0.00961

Cl11 moved by -0.00375 -0.01452 -0.00001; energy -100600.552605
Al1 0.00002 0.00243 0.00040
Al2 0.00102 0.00016 -0.00645
Al3 0.00139 -0.01417 0.00237
Al4 -0.00214 -0.00027 -0.00175
Al5 -0.00088 0.00010 -0.00200
Al6 0.00035 -0.04520 0.01139
Al7 -0.00087 0.00330 -0.00156
Al8 -0.00028 0.00121 0.00072
Al9 0.00051 -0.00025 -0.00001
Al10 0.00192 0.00206 0.00237
Bi1 -0.00035 -0.00085 -0.00212
Bi2 0.00020 0.00052 0.00068
Bi3 0.00496 -0.00010 0.00038
Bi4 0.00502 -0.00188 0.00773
Cl1 -0.00020 -0.00626 0.00669
Cl2 0.00022 -0.00024 -0.00019
Cl3 0.00002 -0.00032 -0.00041
Cl4 -0.01313 -0.00113 -0.00721
Cl5 0.00033 -0.00009 0.00036
Cl6 -0.00007 0.00010 -0.00026
Cl7 -0.00057 0.00197 -0.00151
Cl8 0.00065 -0.00271 0.00003
Cl9 -0.00156 -0.00043 0.00060
Cl10 0.00064 -0.00005 0.00188
Cl11 0.01694 0.10861 -0.01799
Cl12 -0.00172 0.00123 0.00042
Cl13 -0.00005 0.00030 -0.00112
Cl14 0.00044 -0.00096 -0.00018
Cl15 0.00023 -0.00083 -0.00007
Cl16 0.00028 -0.00070 -0.00045
Cl17 0.00017 0.00069 0.00060
Cl18 0.00000 -0.00005 0.00123
Cl19 -0.01192 -0.01199 0.00922
Cl20 -0.00041 -0.00122 0.00079
Cl21 -0.00046 -0.00048 0.00003
Cl22 -0.00056 -0.00003 -0.00119
Cl23 -0.00007 -0.00028 0.00005
Cl24 -0.00002 -0.00068 -0.00117
Cl25 0.00035 -0.00029 0.00022
Cl26 -0.00046 0.00114 -0.00197
Cl27 -0.00006 -0.00001 0.00007
Cl28 0.00122 -0.00030 0.00106
Cl29 -0.00005 -0.00110 0.00099
Cl30 0.00054 0.00054 -0.00050
Cl31 -0.00062 -0.00109 -0.00011
Cl32 -0.00039 0.00046 0.00043
Cl33 0.01860 -0.00742 0.00188
Cl34 -0.01406 -0.00927 0.00020
Cl35 0.00013 -0.00083 0.00015
Cl36 0.00059 -0.00004 0.00030
Cl37 -0.00024 -0.00042 0.00056
Cl38 -0.00194 0.00182 0.00321
Cl39 -0.00061 0.00050 0.00044
Cl40 0.00056 0.00006 0.00002
Cl41 -0.00084 -0.00111 -0.00024
Cl42 -0.00275 -0.01416 -0.00902

Cl11 moved by 0.00017 0.00091 0.01497; energy -100600.553098
Al1 0.00006 0.00069 0.00095
Al2 0.00026 0.00254 -0.00266
Al3 0.00029 -0.00144 0.00892
Al4 -0.00212 -0.00009 -0.00222
Al5 -0.00082 0.00051 -0.00193
Al6 0.00055 -0.00789 0.01243
Al7 -0.00109 0.00360 -0.00025
Al8 -0.00048 0.00051 0.00001
Al9 0.00028 0.00067 -0.00088
Al10 0.00159 0.00020 0.00296
Bi1 -0.00046 0.00033 -0.00343
Bi2 -0.00010 -0.00073 0.00025
Bi3 -0.00229 0.00157 0.00040
Bi4 -0.00163 -0.00198 0.00479
Cl1 -0.00035 -0.01025 0.00785
Cl2 0.00023 -0.00019 0.00013
Cl3 -0.00007 0.00147 0.00167
Cl4 0.01009 0.00279 0.00487
Cl5 0.00023 -0.00041 0.00049
Cl6 0.00017 0.00007 0.00015
Cl7 0.00070 0.00128 0.00015
Cl8 -0.00016 -0.00095 -0.00052
Cl9 -0.00115 -0.00052 0.00019
Cl10 0.00071 -0.00029 0.00130
Cl11 0.00392 0.01141 -0.04550
Cl12 -0.00151 0.00014 -0.00043
Cl13 0.00042 -0.00028 -0.00025
Cl14 0.00044 -0.00081 -0.00003
Cl15 0.00032 -0.00033 -0.00029
Cl16 0.00027 -0.00051 -0.00028
Cl17 -0.00012 0.00027 0.00069
Cl18 0.00026 -0.00019 0.00145
Cl19 -0.00301 -0.00389 0.00115
Cl20 -0.00048 -0.00046 -0.00082
Cl21 0.00014 0.00021 -0.00010
Cl22 -0.00062 0.00033 -0.00116
Cl23 0.00037 0.00000 -0.00001
Cl24 -0.00003 0.00038 -0.00037
Cl25 0.00034 -0.00013 0.00025
Cl26 -0.00030 0.00063 -0.00062
Cl27 -0.00012 -0.00011 0.00022
Cl28 0.00130 -0.00029 0.00138
Cl29 0.00020 0.00011 0.00023
Cl30 0.00066 0.00077 -0.00036
Cl31 -0.00056 -0.00024 -0.00054
Cl32 -0.00049 -0.00056 0.00072
Cl33 0.00413 -0.00234 -0.00409
Cl34 -0.00312 -0.00274 -0.00261
Cl35 0.00019 -0.00048 0.00011
Cl36 0.00059 -0.00014 0.00014
Cl37 -0.00029 -0.00016 0.00098
Cl38 -0.00958 -0.00043 0.01069
Cl39 -0.00073 0.00011 0.00047
Cl40 0.00066 -0.00001 0.00047
Cl41 0.00057 -0.00021 -0.00035
Cl42 0.00173 0.00842 0.00322

Cl11 moved by -0.00017 -0.00091 -0.01497; energy -100600.553104
Al1 0.00096 0.00135 -0.00035
Al2 0.00057 -0.00296 0.00114
Al3 0.00124 0.00080 -0.00866
Al4 -0.00088 -0.00043 0.00011
Al5 -0.00001 0.00028 0.00016
Al6 -0.00080 0.00721 -0.01065
Al7 -0.00091 -0.00398 0.00015
Al8 -0.00077 -0.00050 0.00032
Al9 0.00063 0.00056 0.00089
Al10 0.00156 0.00011 0.00194
Bi1 -0.00028 0.00083 -0.00182
Bi2 -0.00118 -0.00189 0.00151
Bi3 0.00251 0.00097 -0.00065
Bi4 0.00199 -0.00310 0.00217
Cl1 0.00051 0.00979 -0.00956
Cl2 0.00020 -0.00010 -0.00030
Cl3 0.00190 -0.00126 -0.00165
Cl4 -0.01248 -0.00278 -0.00503
Cl5 -0.00007 -0.00033 0.00020
Cl6 0.00015 -0.00016 -0.00060
Cl7 -0.00105 0.00102 -0.00173
Cl8 -0.00055 -0.00047 0.00014
Cl9 -0.00005 0.00069 -0.00030
Cl10 -0.00012 0.00012 -0.00017
Cl11 -0.00334 -0.01064 0.04501
Cl12 -0.00036 0.00013 0.00135
Cl13 0.00007 -0.00008 -0.00074
Cl14 0.00033 -0.00049 -0.00084
Cl15 0.00051 0.00005 -0.00032
Cl16 0.00014 -0.00043 -0.00027
Cl17 -0.00024 0.00032 0.00046
Cl18 -0.00027 0.00016 0.00017
Cl19 0.00385 0.00424 -0.00059
Cl20 -0.00052 0.00089 0.00061
Cl21 -0.00020 0.00028 0.00004
Cl22 -0.00033 0.00039 -0.00097
Cl23 0.00003 -0.00023 0.00015
Cl24 -0.00014 -0.00002 -0.00015
Cl25 0.00029 0.00021 -0.00057
Cl26 -0.00048 0.00077 -0.00027
Cl27 -0.00015 -0.00002 -0.00015
Cl28 0.00044 0.00061 -0.00114
Cl29 0.00052 0.00048 -0.00027
Cl30 0.00088 0.00078 -0.00023
Cl31 -0.00061 -0.00011 0.00006
Cl32 -0.00034 -0.00033 0.00023
Cl33 -0.00370 0.00276 0.00447
Cl34 0.00310 0.00236 0.00045
Cl35 0.00098 0.00078 -0.00019
Cl36 -0.00039 0.00035 -0.00044
Cl37 -0.00041 0.00013 -0.00021
Cl38 0.00900 0.00006 -0.00974
Cl39 -0.00095 0.00003 0.00035
Cl40 0.00069 -0.00019 -0.00051
Cl41 -0.00019 -0.00035 -0.00009
Cl42 -0.00131 -0.00866 -0.00290

Cl12 moved by 0.01500 0.00000 -0.00001; energy -100600.552611
Al1 -0.00183 0.00001 -0.00003
Al2 0.00161 0.00307 -0.00629
Al3 0.05951 -0.00343 -0.00470
Al4 -0.00094 0.00016 -0.00148
Al5 -0.00109 0.00029 -0.00183
Al6 -0.00755 -0.00070 0.00138
Al7 -0.00109 -0.00060 0.00108
Al8 -0.00118 0.00040 0.00023
Al9 0.00084 0.00414 -0.00220
Al10 0.00169 -0.00056 0.00329
Bi1 -0.00155 0.00064 -0.00221
Bi2 0.00060 -0.00098 0.00047
Bi3 0.01022 -0.00114 -0.00607
Bi4 -0.00228 0.00024 0.00459
Cl1 0.00067 -0.00014 -0.00155
Cl2 0.00035 -0.00026 -0.00020
Cl3 0.00128 0.00023 -0.00091
Cl4 0.00273 -0.00610 -0.01721
Cl5 -0.00066 -0.00092 0.00070
Cl6 0.00070 -0.00037 -0.00004
Cl7 0.00331 0.00007 -0.00471
Cl8 0.00008 0.00032 -0.00052
Cl9 -0.00222 -0.00029 0.00033
Cl10 0.00110 -0.00032 0.00179
Cl11 0.00236 0.00067 -0.00080
Cl12 -0.11003 0.00477 0.01167
Cl13 -0.00193 -0.00085 0.01009
Cl14 0.00028 -0.00061 -0.00021
Cl15 0.00044 -0.00022 -0.00039
Cl16 0.00083 -0.00037 -0.00018
Cl17 0.00042 0.00048 0.00067
Cl18 -0.00003 -0.00025 0.00181
Cl19 0.00873 -0.00905 0.00482
Cl20 0.00068 0.00104 -0.00093
Cl21 0.00037 -0.00017 -0.00007
Cl22 -0.00096 0.00041 -0.00117
Cl23 0.00146 0.00273 -0.00060
Cl24 0.00055 0.00028 -0.00031
Cl25 0.00045 -0.00010 0.00010
Cl26 -0.00024 0.00045 -0.00050
Cl27 -0.00048 -0.00040 0.00036
Cl28 0.00076 0.00013 0.00005
Cl29 -0.00033 -0.00035 0.00072
Cl30 0.00046 0.00073 -0.00057
Cl31 -0.00027 0.00027 -0.00052
Cl32 -0.00065 -0.00235 0.00115
Cl33 0.01576 0.01130 -0.00464
Cl34 0.00302 -0.00087 -0.00149
Cl35 0.00090 0.00017 -0.00016
Cl36 -0.00024 0.00003 -0.00040
Cl37 -0.00046 -0.00009 0.00082
Cl38 0.01088 -0.00024 0.01486
Cl39 -0.00002 0.00031 0.00045
Cl40 0.00101 -0.00061 0.00122
Cl41 0.00025 -0.00101 -0.00045
Cl42 0.00176 -0.00001 0.00066

Cl12 moved by -0.01500 0.00000 0.00001; energy -100600.552674
Al1 0.00283 0.00200 0.00064
Al2 -0.00076 -0.00350 0.00475
Al3 -0.05186 0.00250 0.00448
Al4 -0.00206 -0.00068 -0.00063
Al5 0.00027 0.00050 0.00005
Al6 0.00719 0.00009 0.00024
Al7 -0.00091 0.00024 -0.00114
Al8 -0.00007 -0.00038 0.00010
Al9 0.00007 -0.00287 0.00218
Al10 0.00145 0.00086 0.00161
Bi1 0.00078 0.00052 -0.00309
Bi2 -0.00187 -0.00165 0.00128
Bi3 -0.01004 0.00370 0.00594
Bi4 0.00261 -0.00535 0.00234
Cl1 -0.00051 -0.00055 0.00005
Cl2 0.00008 -0.00003 0.00002
Cl3 0.00057 0.00003 0.00096
Cl4 -0.00483 0.00607 0.01686
Cl5 0.00081 0.00018 -0.00001
Cl6 -0.00036 0.00028 -0.00039
Cl7 -0.00380 0.00225 0.00326
Cl8 -0.00080 -0.00176 0.00014
Cl9 0.00101 0.00049 -0.00048
Cl10 -0.00050 0.00015 -0.00069
Cl11 -0.00158 0.00007 0.00042
Cl12 0.10129 -0.00423 -0.01048
Cl13 0.00239 0.00049 -0.01101
Cl14 0.00049 -0.00069 -0.00066
Cl15 0.00039 -0.00006 -0.00022
Cl16 -0.00041 -0.00056 -0.00037
Cl17 -0.00078 0.00011 0.00049
Cl18 0.00001 0.00022 -0.00019
Cl19 -0.00775 0.00921 -0.00417
Cl20 -0.00168 -0.00060 0.00069
Cl21 -0.00042 0.00065 0.00001
Cl22 0.00002 0.00031 -0.00096
Cl23 -0.00106 -0.00292 0.00073
Cl24 -0.00071 0.00010 -0.00021
Cl25 0.00019 0.00018 -0.00042
Cl26 -0.00053 0.00095 -0.00038
Cl27 0.00021 0.00027 -0.00029
Cl28 0.00098 0.00018 0.00019
Cl29 0.00105 0.00094 -0.00075
Cl30 0.00108 0.00082 -0.00002
Cl31 -0.00090 -0.00061 0.00004
Cl32 -0.00019 0.00143 -0.00019
Cl33 -0.01526 -0.01045 0.00485
Cl34 -0.00307 0.00052 -0.00069
Cl35 0.00027 0.00012 0.00008
Cl36 0.00043 0.00019 0.00009
Cl37 -0.00024 0.00007 -0.00005
Cl38 -0.01101 -0.00013 -0.01384
Cl39 -0.00166 -0.00017 0.00038
Cl40 0.00036 0.00041 -0.00125
Cl41 0.00015 0.00044 0.00000
Cl42 -0.00133 -0.00035 -0.00033

Cl12 moved by 0.00375 0.01452 0.00001; energy -100600.553172
Al1 -0.00038 -0.00032 0.00080
Al2 0.00039 0.00265 -0.00039
Al3 0.00814 0.00955 0.00096
Al4 -0.00123 0.00008 -0.00126
Al5 -0.00055 0.00050 -0.00139
Al6 -0.00546 0.00056 0.00129
Al7 -0.00111 -0.00080 0.00114
Al8 -0.00087 -0.00028 0.00005
Al9 0.00034 0.00371 -0.00127
Al10 0.00166 -0.00158 0.00339
Bi1 -0.00115 0.00074 -0.00392
Bi2 -0.00102 -0.00154 0.00031
Bi3 0.00354 0.00757 0.00798
Bi4 0.00031 -0.00267 0.00309
Cl1 0.00054 -0.00033 -0.00177
Cl2 0.00024 -0.00010 0.00010
Cl3 0.00267 0.00103 -0.00074
Cl4 -0.00413 -0.00227 0.00065
Cl5 -0.00026 -0.00091 0.00055
Cl6 0.00063 -0.00020 0.00022
Cl7 0.00012 0.00089 -0.00073
Cl8 -0.00002 -0.00004 -0.00056
Cl9 -0.00098 0.00145 -0.00325
Cl10 0.00048 -0.00038 0.00071
Cl11 0.00104 -0.00069 -0.00027
Cl12 -0.02314 -0.03016 -0.01242
Cl13 -0.00134 -0.00066 0.00716
Cl14 0.00035 -0.00052 -0.00030
Cl15 0.00044 0.00009 -0.00046
Cl16 0.00049 -0.00031 -0.00020
Cl17 -0.00010 0.00019 0.00068
Cl18 -0.00001 -0.00017 0.00141
Cl19 -0.00559 0.00338 -0.00245
Cl20 0.00037 0.00138 -0.00112
Cl21 -0.00010 0.00060 -0.00014
Cl22 -0.00033 0.00047 -0.00101
Cl23 0.00082 0.00022 -0.00015
Cl24 0.00013 0.00041 -0.00030
Cl25 0.00035 0.00009 -0.00003
Cl26 -0.00034 0.00052 -0.00004
Cl27 -0.00022 -0.00018 0.00014
Cl28 0.00079 0.00018 0.00005
Cl29 0.00051 0.00042 -0.00010
Cl30 0.00088 0.00117 -0.00006
Cl31 -0.00052 0.00023 -0.00057
Cl32 -0.00106 -0.00435 0.00012
Cl33 0.01761 0.00920 -0.00454
Cl34 0.00016 -0.00022 -0.00118
Cl35 0.00079 0.00037 -0.00017
Cl36 -0.00013 0.00003 -0.00041
Cl37 -0.00040 -0.00003 0.00071
Cl38 0.00529 -0.00275 0.00673
Cl39 -0.00061 -0.00003 0.00051
Cl40 0.00102 -0.00046 0.00091
Cl41 -0.00006 0.00423 0.00078
Cl42 0.00101 0.00000 0.00074

Cl12 moved by -0.00375 -0.01452 -0.00001; energy -100600.553178
Al1 0.00139 0.00234 -0.00021
Al2 0.00045 -0.00309 -0.00110
Al3 -0.00694 -0.01020 -0.00062
Al4 -0.00178 -0.00060 -0.00084
Al5 -0.00027 0.00029 -0.00039
Al6 0.00508 -0.00116 0.00032
Al7 -0.00089 0.00044 -0.00121
Al8 -0.00038 0.00029 0.00029
Al9 0.00057 -0.00245 0.00129
Al10 0.00148 0.00186 0.00152
Bi1 0.00040 0.00042 -0.00136
Bi2 -0.00027 -0.00109 0.00145
Bi3 -0.00338 -0.00492 -0.00818
Bi4 0.00002 -0.00243 0.00388
Cl1 -0.00038 -0.00036 0.00028
Cl2 0.00019 -0.00018 -0.00027
Cl3 -0.00088 -0.00079 0.00081
Cl4 0.00188 0.00239 -0.00068
Cl5 0.00042 0.00017 0.00013
Cl6 -0.00030 0.00010 -0.00067
Cl7 -0.00049 0.00142 -0.00086
Cl8 -0.00070 -0.00139 0.00018
Cl9 -0.00020 -0.00128 0.00320
Cl10 0.00012 0.00021 0.00039
Cl11 -0.00026 0.00143 -0.00011
Cl12 0.02096 0.02997 0.01317
Cl13 0.00184 0.00029 -0.00815
Cl14 0.00042 -0.00078 -0.00057
Cl15 0.00039 -0.00037 -0.00015
Cl16 -0.00008 -0.00062 -0.00035
Cl17 -0.00027 0.00040 0.00048
Cl18 -0.00001 0.00014 0.00021
Cl19 0.00651 -0.00303 0.00305
Cl20 -0.00136 -0.00093 0.00088
Cl21 0.00004 -0.00011 0.00008
Cl22 -0.00061 0.00026 -0.00113
Cl23 -0.00042 -0.00041 0.00027
Cl24 -0.00030 -0.00003 -0.00022
Cl25 0.00028 0.00000 -0.00029
Cl26 -0.00044 0.00088 -0.00086
Cl27 -0.00004 0.00005 -0.00008
Cl28 0.00095 0.00013 0.00020
Cl29 0.00022 0.00018 0.00006
Cl30 0.00066 0.00039 -0.00052
Cl31 -0.00066 -0.00057 0.00010
Cl32 0.00023 0.00348 0.00079
Cl33 -0.01695 -0.00842 0.00474
Cl34 -0.00015 -0.00016 -0.00100
Cl35 0.00037 -0.00008 0.00009
Cl36 0.00033 0.00018 0.00010
Cl37 -0.00030 0.00001 0.00005
Cl38 -0.00563 0.00229 -0.00602
Cl39 -0.00108 0.00016 0.00032
Cl40 0.00033 0.00026 -0.00094
Cl41 0.00044 -0.00462 -0.00116
Cl42 -0.00059 -0.00036 -0.00042

Cl12 moved by 0.00017 0.00091 0.01497; energy -100600.552739
Al1 -0.00148 -0.00140 0.00253
Al2 -0.00053 0.00400 -0.00442
Al3 -0.01983 0.00276 0.01556
Al4 -0.00104 0.00080 -0.00285
Al5 -0.00083 0.00061 -0.00323
Al6 -0.00072 -0.00065 0.00230
Al7 -0.00093 -0.00082 0.00054
Al8 -0.00072 -0.00037 -0.00049
Al9 0.00011 0.00657 -0.00388
Al10 0.00161 -0.00162 0.00452
Bi1 -0.00230 0.00008 -0.00673
Bi2 -0.00010 0.00148 -0.00064
Bi3 0.00372 0.01064 0.04002
Bi4 0.00221 -0.00370 0.00290
Cl1 0.00018 -0.00040 -0.00151
Cl2 0.00022 -0.00004 0.00072
Cl3 0.00661 0.00222 -0.00158
Cl4 -0.01094 0.00375 0.00765
Cl5 -0.00066 -0.00152 0.00100
Cl6 0.00148 -0.00005 0.00141
Cl7 -0.00296 0.00169 0.00274
Cl8 -0.00022 -0.00057 -0.00148
Cl9 -0.00080 -0.00545 0.00570
Cl10 0.00088 -0.00048 0.00174
Cl11 0.00075 0.00026 -0.00108
Cl12 0.00934 -0.01719 -0.09201
Cl13 -0.00303 -0.00175 0.01554
Cl14 0.00029 -0.00091 0.00043
Cl15 0.00026 0.00019 -0.00036
Cl16 0.00072 -0.00017 -0.00007
Cl17 0.00001 0.00014 0.00094
Cl18 0.00027 -0.00016 0.00233
Cl19 0.00365 -0.00352 -0.00012
Cl20 -0.00044 0.00062 -0.00085
Cl21 -0.00001 0.00054 -0.00026
Cl22 -0.00052 0.00053 -0.00135
Cl23 0.00213 0.00501 -0.00180
Cl24 0.00011 0.00062 -0.00051
Cl25 0.00036 0.00002 0.00056
Cl26 -0.00032 0.00042 0.00027
Cl27 -0.00039 -0.00056 0.00058
Cl28 0.00080 0.00018 0.00048
Cl29 0.00037 -0.00009 0.00024
Cl30 0.00071 0.00123 -0.00012
Cl31 -0.00024 0.00051 -0.00151
Cl32 -0.00095 -0.00364 0.00143
Cl33 -0.00107 -0.00062 -0.00129
Cl34 -0.00027 -0.00022 -0.00135
Cl35 0.00067 0.00038 -0.00005
Cl36 -0.00018 0.00000 -0.00002
Cl37 -0.00038 -0.00073 0.00177
Cl38 0.01363 -0.00079 0.01322
Cl39 -0.00031 0.00004 0.00080
Cl40 0.00154 -0.00075 0.00227
Cl41 -0.00043 0.00303 -0.00036
Cl42 -0.00003 -0.00020 -0.00029

Cl12 moved by -0.00017 -0.00091 -0.01497; energy -100600.552712
Al1 0.00252 0.00345 -0.00196
Al2 0.00136 -0.00443 0.00299
Al3 0.02116 -0.00330 -0.01503
Al4 -0.00197 -0.00133 0.00073
Al5 0.00001 0.00019 0.00147
Al6 0.00045 0.00003 -0.00069
Al7 -0.00108 0.00049 -0.00065
Al8 -0.00053 0.00039 0.00082
Al9 0.00080 -0.00542 0.00390
Al10 0.00154 0.00191 0.00038
Bi1 0.00158 0.00107 0.00150
Bi2 -0.00118 -0.00408 0.00243
Bi3 -0.00421 -0.00894 -0.04296
Bi4 -0.00185 -0.00141 0.00408
Cl1 -0.00003 -0.00030 0.00005
Cl2 0.00021 -0.00026 -0.00090
Cl3 -0.00495 -0.00201 0.00168
Cl4 0.00898 -0.00379 -0.00791
Cl5 0.00083 0.00079 -0.00032
Cl6 -0.00117 -0.00003 -0.00187
Cl7 0.00251 0.00062 -0.00431
Cl8 -0.00049 -0.00085 0.00111
Cl9 -0.00038 0.00545 -0.00563
Cl10 -0.00028 0.00031 -0.00065
Cl11 0.00001 0.00049 0.00070
Cl12 -0.01083 0.01861 0.09544
Cl13 0.00361 0.00142 -0.01685
Cl14 0.00048 -0.00040 -0.00130
Cl15 0.00057 -0.00048 -0.00025
Cl16 -0.00032 -0.00077 -0.00048
Cl17 -0.00037 0.00046 0.00022
Cl18 -0.00029 0.00013 -0.00072
Cl19 -0.00288 0.00395 0.00062
Cl20 -0.00058 -0.00020 0.00064
Cl21 -0.00005 -0.00005 0.00020
Cl22 -0.00042 0.00019 -0.00079
Cl23 -0.00175 -0.00533 0.00198
Cl24 -0.00028 -0.00025 -0.00001
Cl25 0.00027 0.00006 -0.00088
Cl26 -0.00045 0.00098 -0.00117
Cl27 0.00012 0.00044 -0.00052
Cl28 0.00094 0.00012 -0.00023
Cl29 0.00036 0.00069 -0.00029
Cl30 0.00083 0.00032 -0.00047
Cl31 -0.00093 -0.00086 0.00104
Cl32 0.00013 0.00278 -0.00051
Cl33 0.00117 0.00111 0.00167
Cl34 0.00027 -0.00016 -0.00083
Cl35 0.00048 -0.00010 -0.00003
Cl36 0.00039 0.00022 -0.00028
Cl37 -0.00032 0.00070 -0.00101
Cl38 -0.01366 0.00041 -0.01235
Cl39 -0.00138 0.00010 0.00003
Cl40 -0.00019 0.00056 -0.00233
Cl41 0.00080 -0.00354 -0.00009
Cl42 0.00044 -0.00017 0.00059

Cl13 moved by 0.01500 0.00000 -0.00001; energy -100600.553191
Al1 0.00037 0.00003 0.00027
Al2 0.00045 -0.00051 -0.00039
Al3 0.00243 -0.00113 -0.00146
Al4 -0.00082 -0.00379 -0.00014
Al5 -0.00087 0.00044 -0.00069
Al6 -0.00031 -0.00037 0.00063
Al7 -0.00160 -0.00012 -0.00060
Al8 -0.00091 0.00027 -0.00005
Al9 0.00988 -0.00378 0.00073
Al10 0.00171 0.00007 0.00255
Bi1 -0.00022 -0.00055 -0.00535
Bi2 -0.00046 -0.00192 0.00157
Bi3 0.00946 -0.00035 -0.01110
Bi4 0.00003 -0.00221 0.00336
Cl1 0.00008 -0.00039 -0.00057
Cl2 0.00010 -0.00021 -0.00015
Cl3 0.00152 0.00037 -0.00187
Cl4 -0.00166 0.00127 0.00515
Cl5 0.00722 0.01322 -0.00318
Cl6 0.00973 -0.01028 0.00410
Cl7 -0.00015 0.00110 -0.00026
Cl8 -0.00040 -0.00049 -0.00030
Cl9 -0.00055 0.00037 -0.00014
Cl10 0.00050 -0.00007 0.00044
Cl11 0.00082 0.00057 -0.00003
Cl12 -0.00315 -0.00097 -0.00282
Cl13 -0.03280 0.00626 0.01280
Cl14 0.00040 -0.00060 -0.00061
Cl15 0.00083 -0.00066 -0.00011
Cl16 0.00022 -0.00046 -0.00009
Cl17 0.00033 0.00054 0.00069
Cl18 0.00094 -0.00044 -0.00070
Cl19 0.00032 0.00024 0.00058
Cl20 -0.00043 0.00016 0.00003
Cl21 -0.00004 0.00016 -0.00002
Cl22 -0.00061 0.00034 -0.00127
Cl23 0.00013 0.00079 -0.00013
Cl24 0.00007 0.00027 -0.00014
Cl25 0.00037 0.00004 -0.00020
Cl26 -0.00042 0.00069 -0.00025
Cl27 -0.00109 0.00016 0.00002
Cl28 0.00199 0.00081 0.00027
Cl29 0.00036 0.00027 -0.00003
Cl30 0.00064 0.00075 -0.00044
Cl31 -0.00060 -0.00013 -0.00019
Cl32 -0.00238 -0.00029 0.00077
Cl33 -0.00005 0.00031 0.00027
Cl34 0.00023 -0.00020 -0.00102
Cl35 0.00082 -0.00002 0.00004
Cl36 0.00027 0.00053 0.00033
Cl37 -0.00038 0.00046 -0.00046
Cl38 -0.00048 -0.00004 0.00003
Cl39 -0.00070 0.00015 0.00042
Cl40 -0.00164 -0.00010 -0.00025
Cl41 0.00016 -0.00040 -0.00021
Cl42 0.00030 -0.00019 0.00018

Cl13 moved by -0.01500 0.00000 0.00001; energy -100600.553185
Al1 0.00064 0.00201 0.00032
Al2 0.00039 0.00007 -0.00112
Al3 -0.00114 0.00057 0.00173
Al4 -0.00217 0.00327 -0.00197
Al5 0.00003 0.00034 -0.00108
Al6 -0.00005 -0.00025 0.00099
Al7 -0.00040 -0.00022 0.00051
Al8 -0.00036 -0.00026 0.00038
Al9 -0.00889 0.00474 -0.00073
Al10 0.00144 0.00022 0.00235
Bi1 -0.00054 0.00171 0.00009
Bi2 -0.00081 -0.00071 0.00021
Bi3 -0.00900 0.00276 0.01060
Bi4 0.00031 -0.00287 0.00361
Cl1 0.00008 -0.00031 -0.00091
Cl2 0.00034 -0.00008 -0.00003
Cl3 0.00020 -0.00012 0.00203
Cl4 -0.00052 -0.00120 -0.00517
Cl5 -0.00694 -0.01369 0.00381
Cl6 -0.00958 0.01045 -0.00461
Cl7 -0.00022 0.00120 -0.00134
Cl8 -0.00031 -0.00093 -0.00007
Cl9 -0.00065 -0.00019 0.00003
Cl10 0.00010 -0.00009 0.00066
Cl11 -0.00003 0.00018 -0.00035
Cl12 0.00120 0.00120 0.00367
Cl13 0.03305 -0.00659 -0.01348
Cl14 0.00037 -0.00071 -0.00027
Cl15 0.00001 0.00036 -0.00049
Cl16 0.00019 -0.00048 -0.00046
Cl17 -0.00071 0.00005 0.00046
Cl18 -0.00093 0.00039 0.00227
Cl19 0.00053 0.00012 0.00001
Cl20 -0.00056 0.00027 -0.00025
Cl21 -0.00002 0.00033 -0.00004
Cl22 -0.00035 0.00038 -0.00087
Cl23 0.00025 -0.00100 0.00029
Cl24 -0.00023 0.00011 -0.00038
Cl25 0.00027 0.00004 -0.00012
Cl26 -0.00035 0.00071 -0.00065
Cl27 0.00081 -0.00029 0.00006
Cl28 -0.00024 -0.00050 -0.00002
Cl29 0.00036 0.00032 -0.00001
Cl30 0.00090 0.00080 -0.00015
Cl31 -0.00058 -0.00022 -0.00028
Cl32 0.00156 -0.00067 0.00011
Cl33 0.00031 0.00027 0.00005
Cl34 -0.00021 -0.00019 -0.00116
Cl35 0.00035 0.00030 -0.00012
Cl36 -0.00007 -0.00031 -0.00063
Cl37 -0.00032 -0.00048 0.00121
Cl38 0.00014 -0.00036 0.00068
Cl39 -0.00098 -0.00001 0.00041
Cl40 0.00300 -0.00012 0.00030
Cl41 0.00022 -0.00016 -0.00022
Cl42 0.00013 -0.00017 0.00013

Cl13 moved by 0.00375 0.01452 0.00001; energy -100600.552715
Al1 -0.00176 -0.00046 0.00105
Al2 0.00023 -0.00035 -0.00092
Al3 0.00159 0.00030 0.00086
Al4 -0.00138 -0.00550 0.00026
Al5 -0.00021 0.00115 -0.00119
Al6 0.00005 -0.00026 0.00047
Al7 -0.00161 -0.00209 -0.00091
Al8 -0.00035 -0.00063 -0.00018
Al9 0.00153 0.04880 -0.00489
Al10 0.00132 -0.00058 0.00285
Bi1 0.00127 0.00365 -0.00074
Bi2 -0.00062 -0.00244 0.00132
Bi3 0.00016 0.01795 0.01938
Bi4 0.00018 -0.00299 0.00420
Cl1 0.00006 -0.00026 -0.00028
Cl2 0.00014 -0.00019 0.00027
Cl3 0.00196 0.00025 -0.00110
Cl4 -0.00114 -0.00043 -0.00007
Cl5 0.01150 0.01491 -0.00411
Cl6 -0.00892 0.00443 -0.00366
Cl7 -0.00025 0.00112 -0.00189
Cl8 -0.00015 -0.00031 -0.00072
Cl9 -0.00040 0.00040 -0.00013
Cl10 0.00015 -0.00010 0.00067
Cl11 0.00024 0.00001 -0.00022
Cl12 -0.00218 -0.00048 -0.00193
Cl13 -0.00171 -0.09929 -0.00392
Cl14 0.00044 0.00035 -0.00057
Cl15 -0.00023 0.00153 -0.00050
Cl16 0.00062 -0.00035 0.00005
Cl17 0.00026 -0.00042 0.00093
Cl18 -0.00036 0.00000 0.00125
Cl19 0.00037 0.00021 0.00006
Cl20 -0.00047 0.00057 -0.00008
Cl21 0.00008 0.00055 -0.00013
Cl22 -0.00047 0.00043 -0.00139
Cl23 0.00247 0.00073 -0.00506
Cl24 0.00003 0.00038 -0.00025
Cl25 0.00028 0.00027 0.00001
Cl26 -0.00040 0.00066 -0.00086
Cl27 -0.00002 0.00132 -0.00037
Cl28 0.00179 0.00131 0.00052
Cl29 0.00041 0.00051 -0.00005
Cl30 0.00074 0.00082 -0.00049
Cl31 -0.00027 0.00070 -0.00048
Cl32 -0.00293 0.01079 0.01383
Cl33 0.00005 -0.00016 0.00019
Cl34 -0.00015 -0.00022 -0.00120
Cl35 0.00036 0.00100 -0.00006
Cl36 0.00047 0.00063 0.00054
Cl37 -0.00036 0.00090 -0.00059
Cl38 -0.00035 -0.00035 0.00008
Cl39 -0.00139 -0.00067 0.00053
Cl40 -0.00106 0.00211 -0.01008
Cl41 0.00025 -0.00006 -0.00033
Cl42 0.00012 -0.00020 0.00006

Cl13 moved by -0.00375 -0.01452 -0.00001; energy -100600.552742
Al1 0.00280 0.00245 -0.00047
Al2 0.00061 -0.00009 -0.00056
Al3 -0.00027 -0.00085 -0.00055
Al4 -0.00161 0.00496 -0.00237
Al5 -0.00062 -0.00036 -0.00058
Al6 -0.00041 -0.00036 0.00113
Al7 -0.00039 0.00175 0.00081
Al8 -0.00091 0.00064 0.00052
Al9 -0.00091 -0.04303 0.00365
Al10 0.00183 0.00086 0.00205
Bi1 -0.00202 -0.00251 -0.00450
Bi2 -0.00065 -0.00020 0.00047
Bi3 0.00008 -0.01559 -0.01976
Bi4 0.00016 -0.00209 0.00277
Cl1 0.00010 -0.00044 -0.00119
Cl2 0.00029 -0.00010 -0.00044
Cl3 -0.00017 0.00003 0.00120
Cl4 -0.00109 0.00047 -0.00008
Cl5 -0.01098 -0.01531 0.00468
Cl6 0.00917 -0.00452 0.00320
Cl7 -0.00013 0.00117 0.00028
Cl8 -0.00057 -0.00110 0.00035
Cl9 -0.00079 -0.00021 0.00002
Cl10 0.00045 -0.00006 0.00043
Cl11 0.00055 0.00073 -0.00016
Cl12 0.00019 0.00068 0.00269
Cl13 0.00232 0.09412 0.00419
Cl14 0.00033 -0.00168 -0.00032
Cl15 0.00109 -0.00184 -0.00010
Cl16 -0.00021 -0.00058 -0.00060
Cl17 -0.00063 0.00102 0.00023
Cl18 0.00033 -0.00003 0.00037
Cl19 0.00048 0.00015 0.00051
Cl20 -0.00053 -0.00015 -0.00014
Cl21 -0.00014 -0.00007 0.00007
Cl22 -0.00048 0.00029 -0.00075
Cl23 -0.00213 -0.00103 0.00538
Cl24 -0.00019 0.00000 -0.00027
Cl25 0.00036 -0.00019 -0.00033
Cl26 -0.00038 0.00074 -0.00004
Cl27 -0.00025 -0.00146 0.00044
Cl28 -0.00003 -0.00100 -0.00026
Cl29 0.00032 0.00009 0.00001
Cl30 0.00080 0.00073 -0.00011
Cl31 -0.00091 -0.00104 0.00002
Cl32 0.00204 -0.01134 -0.01259
Cl33 0.00020 0.00072 0.00013
Cl34 0.00016 -0.00017 -0.00099
Cl35 0.00081 -0.00072 -0.00001
Cl36 -0.00027 -0.00042 -0.00084
Cl37 -0.00034 -0.00092 0.00135
Cl38 0.00000 -0.00004 0.00062
Cl39 -0.00029 0.00081 0.00029
Cl40 0.00241 -0.00232 0.00998
Cl41 0.00013 -0.00050 -0.00011
Cl42 0.00030 -0.00016 0.00026

Cl13 moved by 0.00017 0.00091 0.01497; energy -100600.552616
Al1 0.00204 0.00330 0.00086
Al2 -0.00009 0.00064 -0.00484
Al3 -0.00737 -0.00033 -0.00121
Al4 -0.00128 0.00248 -0.00105
Al5 -0.00051 -0.00047 -0.00064
Al6 -0.00111 -0.00118 0.00140
Al7 -0.00096 -0.00048 0.00179
Al8 0.00012 0.00001 0.00186
Al9 0.00017 0.01398 0.01072
Al10 0.00160 0.00057 0.00113
Bi1 -0.00763 0.00027 -0.00785
Bi2 -0.00089 -0.00026 -0.00171
Bi3 -0.01510 0.01304 0.06041
Bi4 0.00039 -0.00259 0.00009
Cl1 0.00020 -0.00011 -0.00169
Cl2 0.00016 0.00015 -0.00093
Cl3 -0.00368 -0.00221 -0.00176
Cl4 0.00151 0.00053 0.00297
Cl5 -0.00318 -0.00614 0.00035
Cl6 0.00527 -0.00393 -0.00039
Cl7 -0.00021 0.00109 0.00164
Cl8 -0.00043 -0.00126 0.00038
Cl9 -0.00087 -0.00055 0.00039
Cl10 0.00037 0.00006 0.00190
Cl11 0.00107 0.00082 0.00002
Cl12 0.00964 0.00531 0.01625
Cl13 0.01373 -0.01437 -0.10884
Cl14 0.00030 -0.00060 0.00020
Cl15 0.00047 -0.00020 -0.00051
Cl16 -0.00027 -0.00101 -0.00121
Cl17 0.00100 0.00056 0.00083
Cl18 -0.00149 0.00067 0.00341
Cl19 0.00104 -0.00071 0.00182
Cl20 -0.00044 0.00050 -0.00067
Cl21 -0.00025 -0.00011 0.00024
Cl22 -0.00021 0.00045 -0.00012
Cl23 -0.00093 -0.00365 -0.00001
Cl24 -0.00053 -0.00027 -0.00096
Cl25 0.00031 0.00030 -0.00060
Cl26 -0.00017 -0.00006 0.00123
Cl27 -0.00017 -0.00098 -0.00058
Cl28 0.00038 -0.00036 -0.00046
Cl29 0.00040 0.00023 0.00042
Cl30 0.00093 0.00092 0.00043
Cl31 -0.00072 -0.00038 -0.00002
Cl32 -0.00086 0.00755 0.00009
Cl33 0.00155 0.00127 -0.00012
Cl34 -0.00025 0.00027 -0.00026
Cl35 0.00041 0.00003 -0.00032
Cl36 0.00002 -0.00052 -0.00124
Cl37 -0.00039 -0.00070 0.00127
Cl38 0.00150 -0.00074 0.00314
Cl39 0.00063 0.00050 0.00028
Cl40 0.00424 -0.01137 0.02174
Cl41 0.00006 -0.00008 -0.00002
Cl42 0.00046 0.00010 0.00071

Cl13 moved by -0.00017 -0.00091 -0.01497; energy -100600.552652
Al1 -0.00103 -0.00125 -0.00026
Al2 0.00092 -0.00106 0.00329
Al3 0.00851 -0.00022 0.00152
Al4 -0.00173 -0.00292 -0.00109
Al5 -0.00032 0.00125 -0.00116
Al6 0.00073 0.00054 0.00023
Al7 -0.00104 0.00013 -0.00184
Al8 -0.00137 0.00002 -0.00151
Al9 0.00072 -0.01245 -0.01083
Al10 0.00155 -0.00029 0.00378
Bi1 0.00689 0.00085 0.00249
Bi2 -0.00038 -0.00234 0.00344
Bi3 0.01434 -0.00988 -0.05641
Bi4 -0.00003 -0.00251 0.00684
Cl1 -0.00004 -0.00058 0.00019
Cl2 0.00028 -0.00043 0.00075
Cl3 0.00537 0.00242 0.00179
Cl4 -0.00364 -0.00046 -0.00299
Cl5 0.00324 0.00524 0.00040
Cl6 -0.00480 0.00375 0.00005
Cl7 -0.00017 0.00121 -0.00321
Cl8 -0.00028 -0.00017 -0.00076
Cl9 -0.00033 0.00071 -0.00049
Cl10 0.00024 -0.00023 -0.00079
Cl11 -0.00026 -0.00006 -0.00040
Cl12 -0.01132 -0.00495 -0.01501
Cl13 -0.01245 0.01287 0.10380
Cl14 0.00047 -0.00071 -0.00106
Cl15 0.00036 -0.00008 -0.00010
Cl16 0.00068 0.00007 0.00065
Cl17 -0.00137 0.00003 0.00033
Cl18 0.00153 -0.00072 -0.00184
Cl19 -0.00018 0.00105 -0.00122
Cl20 -0.00056 -0.00006 0.00043
Cl21 0.00019 0.00060 -0.00030
Cl22 -0.00074 0.00028 -0.00200
Cl23 0.00131 0.00338 0.00018
Cl24 0.00036 0.00064 0.00043
Cl25 0.00032 -0.00022 0.00028
Cl26 -0.00060 0.00145 -0.00210
Cl27 -0.00010 0.00083 0.00066
Cl28 0.00135 0.00066 0.00071
Cl29 0.00032 0.00036 -0.00045
Cl30 0.00061 0.00063 -0.00101
Cl31 -0.00045 0.00003 -0.00046
Cl32 0.00003 -0.00836 0.00077
Cl33 -0.00126 -0.00068 0.00043
Cl34 0.00025 -0.00064 -0.00192
Cl35 0.00075 0.00025 0.00023
Cl36 0.00018 0.00072 0.00092
Cl37 -0.00031 0.00066 -0.00047
Cl38 -0.00182 0.00033 -0.00238
Cl39 -0.00232 -0.00035 0.00054
Cl40 -0.00289 0.01155 -0.02227
Cl41 0.00031 -0.00046 -0.00043
Cl42 -0.00004 -0.00046 -0.00039

Cl14 moved by 0.01500 0.00000 -0.00001; energy -100600.553228
Al1 0.00046 0.00101 0.00045
Al2 0.00039 -0.00067 -0.00071
Al3 0.00076 -0.00029 0.00020
Al4 0.00803 -0.00124 -0.00080
Al5 -0.00087 0.00029 -0.00089
Al6 -0.00023 -0.00033 0.00041
Al7 -0.00089 -0.00117 -0.00276
Al8 -0.00131 -0.00030 0.00028
Al9 0.00128 -0.00293 0.00094
Al10 0.00171 -0.00008 0.00212
Bi1 -0.00093 0.00081 -0.00312
Bi2 0.00486 -0.00179 0.00025
Bi3 0.00015 0.00079 0.00016
Bi4 0.00003 -0.00246 0.00334
Cl1 0.00003 -0.00042 -0.00018
Cl2 0.00027 -0.00010 -0.00014
Cl3 0.00090 0.00012 0.00003
Cl4 -0.00121 0.00003 -0.00013
Cl5 -0.00091 -0.00024 0.00029
Cl6 0.00128 0.00066 -0.00020
Cl7 -0.00017 0.00111 -0.00062
Cl8 -0.00034 -0.00072 -0.00006
Cl9 -0.00060 0.00015 -0.00019
Cl10 0.00029 -0.00014 0.00061
Cl11 0.00038 0.00031 -0.00013
Cl12 -0.00105 0.00012 0.00037
Cl13 0.00026 -0.00012 -0.00058
Cl14 -0.02793 0.00103 0.00109
Cl15 0.00204 0.00040 0.00113
Cl16 0.00098 -0.00058 -0.00088
Cl17 0.00125 -0.00095 0.00085
Cl18 0.00053 0.00049 0.00069
Cl19 0.00039 0.00032 0.00022
Cl20 -0.00052 0.00024 -0.00007
Cl21 0.00018 0.00026 0.00000
Cl22 -0.00026 0.00032 -0.00135
Cl23 0.00023 0.00008 0.00009
Cl24 0.00019 0.00023 -0.00028
Cl25 0.00016 0.00011 -0.00023
Cl26 -0.00032 0.00052 -0.00035
Cl27 0.00710 0.01383 -0.00368
Cl28 0.00887 -0.00836 0.00505
Cl29 -0.00050 0.00008 -0.00229
Cl30 -0.00138 0.00126 0.00068
Cl31 -0.00056 -0.00014 -0.00022
Cl32 -0.00037 0.00001 -0.00023
Cl33 0.00005 0.00023 0.00022
Cl34 0.00012 -0.00019 -0.00102
Cl35 0.00101 0.00044 0.00013
Cl36 -0.00191 -0.00032 0.00113
Cl37 -0.00250 -0.00144 -0.00087
Cl38 -0.00018 -0.00020 0.00038
Cl39 -0.00054 -0.00007 0.00043
Cl40 0.00082 0.00040 0.00044
Cl41 0.00021 -0.00023 -0.00020
Cl42 0.00027 -0.00019 0.00019

Cl14 moved by -0.01500 0.00000 0.00001; energy -100600.553216
Al1 0.00054 0.00103 0.00013
Al2 0.00045 0.00023 -0.00080
Al3 0.00048 -0.00026 0.00010
Al4 -0.01107 0.00104 -0.00132
Al5 0.00005 0.00050 -0.00088
Al6 -0.00013 -0.00030 0.00120
Al7 -0.00110 0.00081 0.00268
Al8 0.00006 0.00032 0.00006
Al9 -0.00038 0.00417 -0.00093
Al10 0.00137 0.00037 0.00280
Bi1 0.00019 0.00034 -0.00212
Bi2 -0.00620 -0.00065 0.00190
Bi3 0.00009 0.00178 -0.00043
Bi4 0.00031 -0.00264 0.00362
Cl1 0.00013 -0.00027 -0.00130
Cl2 0.00016 -0.00020 -0.00003
Cl3 0.00086 0.00012 0.00004
Cl4 -0.00101 0.00003 0.00001
Cl5 0.00107 -0.00049 0.00039
Cl6 -0.00097 -0.00076 -0.00026
Cl7 -0.00020 0.00119 -0.00098
Cl8 -0.00036 -0.00070 -0.00031
Cl9 -0.00059 0.00000 0.00006
Cl10 0.00031 -0.00003 0.00049
Cl11 0.00041 0.00043 -0.00025
Cl12 -0.00084 0.00014 0.00055
Cl13 0.00023 -0.00023 -0.00040
Cl14 0.02878 -0.00252 -0.00251
Cl15 -0.00116 -0.00068 -0.00168
Cl16 -0.00060 -0.00035 0.00036
Cl17 -0.00166 0.00160 0.00030
Cl18 -0.00053 -0.00051 0.00092
Cl19 0.00047 0.00003 0.00036
Cl20 -0.00048 0.00020 -0.00015
Cl21 -0.00023 0.00022 -0.00007
Cl22 -0.00064 0.00042 -0.00068
Cl23 0.00017 -0.00031 0.00006
Cl24 -0.00035 0.00015 -0.00024
Cl25 0.00048 -0.00003 -0.00009
Cl26 -0.00045 0.00089 -0.00055
Cl27 -0.00749 -0.01423 0.00382
Cl28 -0.00697 0.00846 -0.00472
Cl29 0.00124 0.00051 0.00219
Cl30 0.00293 0.00028 -0.00132
Cl31 -0.00060 -0.00021 -0.00024
Cl32 -0.00047 -0.00090 0.00119
Cl33 0.00022 0.00035 0.00010
Cl34 -0.00011 -0.00019 -0.00116
Cl35 0.00016 -0.00015 -0.00021
Cl36 0.00209 0.00056 -0.00153
Cl37 0.00178 0.00148 0.00170
Cl38 -0.00015 -0.00020 0.00035
Cl39 -0.00115 0.00021 0.00039
Cl40 0.00053 -0.00059 -0.00048
Cl41 0.00017 -0.00032 -0.00024
Cl42 0.00015 -0.00017 0.00013

Cl14 moved by 0.00375 0.01452 0.00001; energy -100600.552695
Al1 0.00037 0.00092 0.00026
Al2 -0.00117 -0.00131 0.00056
Al3 0.00040 -0.00102 0.00056
Al4 -0.00043 0.04905 -0.00690
Al5 -0.00036 0.00014 -0.00144
Al6 -0.00013 -0.00058 0.00153
Al7 0.00082 0.00174 0.00193
Al8 -0.00059 0.00083 -0.00007
Al9 0.00057 -0.00513 0.00139
Al10 0.00230 0.00080 0.00323
Bi1 -0.00134 -0.00233 -0.00358
Bi2 0.00028 0.01478 0.02169
Bi3 0.00004 0.00001 0.00000
Bi4 0.00047 -0.00232 0.00347
Cl1 -0.00002 -0.00015 -0.00140
Cl2 0.00013 -0.00009 0.00023
Cl3 0.00093 0.00031 -0.00001
Cl4 -0.00114 0.00010 -0.00022
Cl5 0.00017 0.00115 0.00000
Cl6 0.00129 0.00126 0.00021
Cl7 -0.00021 0.00139 -0.00049
Cl8 -0.00042 -0.00068 -0.00044
Cl9 0.00022 -0.00097 -0.00306
Cl10 0.00037 -0.00002 0.00032
Cl11 0.00047 0.00064 -0.00035
Cl12 -0.00093 0.00025 0.00019
Cl13 0.00030 0.00085 -0.00052
Cl14 -0.00512 -0.09917 -0.00754
Cl15 0.00131 -0.00102 0.00043
Cl16 0.00006 -0.00043 -0.00028
Cl17 -0.00203 0.00200 0.00029
Cl18 0.00158 0.00061 0.00061
Cl19 0.00061 0.00056 -0.00014
Cl20 -0.00083 0.00004 -0.00059
Cl21 -0.00011 -0.00003 -0.00014
Cl22 -0.00118 0.00043 -0.00318
Cl23 0.00031 0.00026 -0.00001
Cl24 -0.00011 0.00016 -0.00015
Cl25 0.00025 -0.00035 0.00023
Cl26 -0.00045 0.00116 -0.00038
Cl27 0.01216 0.01635 -0.00474
Cl28 -0.00582 0.00403 -0.00318
Cl29 0.00072 0.00007 -0.00108
Cl30 0.00031 0.00086 -0.00078
Cl31 -0.00068 -0.00037 -0.00043
Cl32 -0.00026 0.00057 -0.00049
Cl33 0.00022 0.00054 -0.00001
Cl34 -0.00012 -0.00017 -0.00121
Cl35 0.00023 -0.00065 -0.00017
Cl36 -0.00197 0.00260 -0.00966
Cl37 -0.00218 0.01086 0.01434
Cl38 -0.00002 0.00044 0.00008
Cl39 -0.00064 0.00117 0.00030
Cl40 0.00121 0.00066 0.00079
Cl41 0.00011 -0.00073 -0.00017
Cl42 0.00008 -0.00013 0.00013

Cl14 moved by -0.00375 -0.01452 -0.00001; energy -100600.552686
Al1 0.00063 0.00112 0.00029
Al2 0.00198 0.00091 -0.00205
Al3 0.00084 0.00047 -0.00026
Al4 -0.00217 -0.05440 0.00619
Al5 -0.00047 0.00066 -0.00033
Al6 -0.00023 -0.00005 0.00008
Al7 -0.00281 -0.00208 -0.00202
Al8 -0.00067 -0.00080 0.00040
Al9 0.00033 0.00639 -0.00138
Al10 0.00075 -0.00053 0.00166
Bi1 0.00061 0.00347 -0.00165
Bi2 -0.00149 -0.01715 -0.01991
Bi3 0.00021 0.00256 -0.00027
Bi4 -0.00014 -0.00280 0.00350
Cl1 0.00018 -0.00055 -0.00009
Cl2 0.00031 -0.00020 -0.00040
Cl3 0.00083 -0.00007 0.00009
Cl4 -0.00108 -0.00004 0.00009
Cl5 0.00000 -0.00187 0.00068
Cl6 -0.00098 -0.00136 -0.00066
Cl7 -0.00017 0.00092 -0.00112
Cl8 -0.00028 -0.00075 0.00008
Cl9 -0.00139 0.00117 0.00284
Cl10 0.00023 -0.00016 0.00076
Cl11 0.00032 0.00010 -0.00003
Cl12 -0.00095 0.00001 0.00074
Cl13 0.00019 -0.00118 -0.00046
Cl14 0.00565 0.10302 0.00528
Cl15 -0.00047 0.00073 -0.00102
Cl16 0.00036 -0.00051 -0.00027
Cl17 0.00164 -0.00139 0.00086
Cl18 -0.00155 -0.00062 0.00098
Cl19 0.00025 -0.00022 0.00073
Cl20 -0.00017 0.00039 0.00037
Cl21 0.00006 0.00052 0.00008
Cl22 0.00032 0.00033 0.00125
Cl23 0.00008 -0.00050 0.00016
Cl24 -0.00005 0.00021 -0.00036
Cl25 0.00038 0.00043 -0.00055
Cl26 -0.00033 0.00025 -0.00053
Cl27 -0.01282 -0.01684 0.00494
Cl28 0.00762 -0.00372 0.00344
Cl29 -0.00004 0.00048 0.00103
Cl30 0.00125 0.00068 0.00018
Cl31 -0.00048 0.00003 -0.00002
Cl32 -0.00058 -0.00147 0.00146
Cl33 0.00005 0.00004 0.00032
Cl34 0.00014 -0.00021 -0.00097
Cl35 0.00093 0.00093 0.00009
Cl36 0.00219 -0.00238 0.00941
Cl37 0.00156 -0.01123 -0.01388
Cl38 -0.00031 -0.00084 0.00064
Cl39 -0.00104 -0.00102 0.00052
Cl40 0.00015 -0.00086 -0.00083
Cl41 0.00028 0.00019 -0.00027
Cl42 0.00035 -0.00023 0.00019

Cl14 moved by 0.00017 0.00091 0.01497; energy -100600.552686
Al1 -0.00028 0.00149 -0.00339
Al2 0.00177 0.00260 0.00008
Al3 0.00057 0.00057 -0.00122
Al4 -0.00180 0.01223 0.01022
Al5 0.00003 0.00024 0.00102
Al6 -0.00030 0.00001 -0.00207
Al7 -0.00682 0.00028 -0.00360
Al8 -0.00172 -0.00067 0.00049
Al9 0.00072 0.00358 -0.00022
Al10 -0.00716 -0.00057 0.00099
Bi1 -0.00011 0.00051 -0.00013
Bi2 -0.00435 0.01271 0.04966
Bi3 0.00011 0.00233 -0.00239
Bi4 -0.00101 -0.00380 0.00370
Cl1 0.00063 -0.00107 0.00065
Cl2 0.00028 0.00020 -0.00052
Cl3 0.00099 0.00005 0.00046
Cl4 -0.00091 0.00010 0.00063
Cl5 0.00003 -0.00133 -0.00033
Cl6 -0.00051 -0.00084 -0.00091
Cl7 -0.00019 0.00132 -0.00174
Cl8 0.00044 -0.00154 0.00134
Cl9 -0.00127 -0.00254 -0.00082
Cl10 -0.00014 -0.00067 -0.00032
Cl11 0.00028 0.00016 0.00022
Cl12 -0.00072 0.00022 0.00129
Cl13 0.00008 -0.00020 0.00013
Cl14 0.00178 -0.01345 -0.09814
Cl15 0.00368 0.00045 0.00109
Cl16 -0.00081 -0.00017 0.00104
Cl17 0.00002 0.00033 0.00030
Cl18 -0.00037 -0.00055 -0.00034
Cl19 0.00029 -0.00056 0.00093
Cl20 0.00019 0.00014 0.00189
Cl21 0.00041 0.00075 0.00014
Cl22 0.00832 0.00330 0.01817
Cl23 0.00006 -0.00091 0.00059
Cl24 0.00039 0.00051 0.00102
Cl25 0.00036 0.00038 -0.00105
Cl26 -0.00042 0.00115 -0.00124
Cl27 -0.00400 -0.00610 -0.00018
Cl28 0.00581 -0.00402 0.00035
Cl29 -0.00510 -0.00217 -0.00057
Cl30 0.00388 0.00025 -0.00111
Cl31 0.00095 -0.00031 0.00221
Cl32 -0.00060 -0.00111 0.00131
Cl33 -0.00001 0.00008 0.00051
Cl34 0.00020 -0.00008 -0.00049
Cl35 0.00102 0.00007 0.00020
Cl36 0.00486 -0.01116 0.02080
Cl37 -0.00084 0.00811 -0.00090
Cl38 -0.00025 -0.00049 0.00054
Cl39 -0.00097 0.00004 0.00018
Cl40 0.00050 -0.00085 -0.00114
Cl41 0.00163 0.00100 -0.00031
Cl42 0.00038 -0.00004 0.00097

Cl14 moved by -0.00017 -0.00091 -0.01497; energy -100600.552682
Al1 0.00130 0.00052 0.00402
Al2 -0.00094 -0.00306 -0.00162
Al3 0.00067 -0.00112 0.00152
Al4 -0.00119 -0.01306 -0.01220
Al5 -0.00086 0.00055 -0.00281
Al6 -0.00007 -0.00063 0.00370
Al7 0.00481 -0.00061 0.00363
Al8 0.00047 0.00070 -0.00013
Al9 0.00019 -0.00243 0.00026
Al10 0.01046 0.00086 0.00390
Bi1 -0.00063 0.00065 -0.00516
Bi2 0.00326 -0.01597 -0.05168
Bi3 0.00013 0.00019 0.00218
Bi4 0.00137 -0.00127 0.00324
Cl1 -0.00047 0.00038 -0.00216
Cl2 0.00016 -0.00049 0.00033
Cl3 0.00077 0.00020 -0.00040
Cl4 -0.00132 -0.00005 -0.00076
Cl5 0.00013 0.00062 0.00101
Cl6 0.00085 0.00076 0.00047
Cl7 -0.00019 0.00097 0.00016
Cl8 -0.00116 0.00014 -0.00173
Cl9 0.00008 0.00274 0.00071
Cl10 0.00074 0.00051 0.00144
Cl11 0.00051 0.00059 -0.00061
Cl12 -0.00117 0.00004 -0.00038
Cl13 0.00041 -0.00015 -0.00114
Cl14 -0.00129 0.01331 0.10086
Cl15 -0.00278 -0.00073 -0.00167
Cl16 0.00119 -0.00077 -0.00159
Cl17 -0.00038 0.00026 0.00086
Cl18 0.00035 0.00052 0.00197
Cl19 0.00056 0.00092 -0.00034
Cl20 -0.00119 0.00029 -0.00213
Cl21 -0.00048 -0.00027 -0.00021
Cl22 -0.00946 -0.00265 -0.02075
Cl23 0.00034 0.00070 -0.00046
Cl24 -0.00056 -0.00014 -0.00155
Cl25 0.00028 -0.00031 0.00073
Cl26 -0.00035 0.00025 0.00036
Cl27 0.00384 0.00615 0.00018
Cl28 -0.00417 0.00440 -0.00021
Cl29 0.00593 0.00279 0.00055
Cl30 -0.00238 0.00131 0.00054
Cl31 -0.00215 -0.00003 -0.00271
Cl32 -0.00023 0.00023 -0.00039
Cl33 0.00028 0.00049 -0.00019
Cl34 -0.00018 -0.00030 -0.00169
Cl35 0.00014 0.00020 -0.00029
Cl36 -0.00461 0.01102 -0.02064
Cl37 0.00015 -0.00821 0.00178
Cl38 -0.00008 0.00009 0.00020
Cl39 -0.00071 0.00010 0.00065
Cl40 0.00085 0.00067 0.00111
Cl41 -0.00127 -0.00157 -0.00012
Cl42 0.00004 -0.00032 -0.00065

Cl15 moved by 0.01500 0.00000 -0.00001; energy -100600.552507
Al1 -0.00569 0.00073 0.00006
Al2 0.00112 -0.00020 -0.00052
Al3 0.00091 -0.00078 0.00060
Al4 -0.00306 -0.00241 -0.00570
Al5 0.00011 -0.00239 0.00232
Al6 0.00052 -0.00278 0.00133
Al7 0.01473 -0.01505 0.00258
Al8 0.05574 -0.00374 -0.00119
Al9 -0.00084 0.00073 -0.00035
Al10 0.00086 0.00057 0.00199
Bi1 -0.00105 -0.00022 -0.00203
Bi2 -0.00067 -0.00091 -0.00130
Bi3 -0.00100 0.00272 0.00014
Bi4 0.00062 -0.00247 0.00366
Cl1 -0.00078 0.00022 -0.00070
Cl2 0.00654 0.00880 -0.00446
Cl3 0.00207 0.00056 0.00010
Cl4 -0.00094 -0.00010 -0.00029
Cl5 0.00056 0.00041 0.00067
Cl6 0.00068 -0.00025 -0.00046
Cl7 -0.00016 0.00118 -0.00105
Cl8 0.00074 -0.00080 0.00041
Cl9 -0.00079 -0.00018 -0.00004
Cl10 -0.00015 0.00019 -0.00002
Cl11 0.00016 0.00063 -0.00031
Cl12 -0.00091 0.00015 0.00031
Cl13 0.00066 -0.00095 -0.00040
Cl14 0.00196 -0.00016 0.00271
Cl15 -0.12517 0.01409 0.00073
Cl16 0.00222 -0.00025 0.00013
Cl17 0.00058 0.00092 0.00025
Cl18 -0.00080 0.00026 0.00042
Cl19 0.00037 0.00023 0.00023
Cl20 -0.00210 0.00398 -0.00308
Cl21 -0.00002 0.00006 0.00005
Cl22 0.00010 0.00038 -0.00050
Cl23 0.00399 -0.00088 -0.00098
Cl24 0.01274 0.00324 0.00784
Cl25 0.00768 0.00069 -0.01026
Cl26 -0.00043 0.00095 -0.00059
Cl27 0.00095 0.00035 0.00051
Cl28 -0.00064 0.00329 0.00235
Cl29 -0.00002 0.00008 -0.00002
Cl30 0.00106 0.00070 -0.00021
Cl31 -0.00010 -0.00050 0.00015
Cl32 -0.00014 -0.00065 0.00048
Cl33 0.00015 0.00069 -0.00001
Cl34 -0.00065 0.00008 -0.00101
Cl35 0.01576 -0.02363 0.00408
Cl36 0.01250 0.01200 0.00109
Cl37 -0.00024 0.00002 0.00078
Cl38 -0.00027 -0.00006 0.00022
Cl39 -0.00064 0.00072 -0.00023
Cl40 0.00112 0.00000 0.00022
Cl41 0.00025 -0.00037 -0.00015
Cl42 -0.00020 0.00011 -0.00056

Cl15 moved by -0.01500 0.00000 0.00001; energy -100600.552524
Al1 0.00671 0.00131 0.00054
Al2 -0.00028 -0.00023 -0.00099
Al3 0.00033 0.00022 -0.00031
Al4 0.00000 0.00190 0.00360
Al5 -0.00094 0.00317 -0.00408
Al6 -0.00088 0.00209 0.00030
Al7 -0.01682 0.01473 -0.00266
Al8 -0.05124 0.00394 0.00116
Al9 0.00175 0.00051 0.00037
Al10 0.00229 -0.00027 0.00290
Bi1 0.00031 0.00137 -0.00322
Bi2 -0.00062 -0.00170 0.00308
Bi3 0.00124 -0.00019 -0.00039
Bi4 -0.00026 -0.00262 0.00330
Cl1 0.00094 -0.00090 -0.00078
Cl2 -0.00601 -0.00895 0.00424
Cl3 -0.00032 -0.00032 -0.00003
Cl4 -0.00129 0.00016 0.00016
Cl5 -0.00039 -0.00115 0.00001
Cl6 -0.00036 0.00015 0.00001
Cl7 -0.00021 0.00112 -0.00056
Cl8 -0.00145 -0.00062 -0.00077
Cl9 -0.00041 0.00035 -0.00006
Cl10 0.00075 -0.00035 0.00112
Cl11 0.00063 0.00012 -0.00008
Cl12 -0.00097 0.00011 0.00061
Cl13 -0.00017 0.00062 -0.00059
Cl14 -0.00124 -0.00117 -0.00366
Cl15 0.12009 -0.01421 -0.00102
Cl16 -0.00183 -0.00070 -0.00069
Cl17 -0.00094 -0.00032 0.00091
Cl18 0.00078 -0.00030 0.00120
Cl19 0.00049 0.00012 0.00036
Cl20 0.00112 -0.00342 0.00273
Cl21 -0.00004 0.00042 -0.00011
Cl22 -0.00104 0.00034 -0.00164
Cl23 -0.00371 0.00068 0.00119
Cl24 -0.01269 -0.00280 -0.00814
Cl25 -0.00693 -0.00063 0.00974
Cl26 -0.00035 0.00045 -0.00030
Cl27 -0.00122 -0.00048 -0.00044
Cl28 0.00243 -0.00287 -0.00203
Cl29 0.00075 0.00051 -0.00002
Cl30 0.00048 0.00085 -0.00037
Cl31 -0.00107 0.00016 -0.00062
Cl32 -0.00069 -0.00024 0.00047
Cl33 0.00013 -0.00011 0.00032
Cl34 0.00065 -0.00046 -0.00118
Cl35 -0.01439 0.02342 -0.00407
Cl36 -0.01252 -0.01208 -0.00137
Cl37 -0.00045 -0.00005 -0.00001
Cl38 -0.00006 -0.00034 0.00051
Cl39 -0.00105 -0.00058 0.00105
Cl40 0.00024 -0.00020 -0.00025
Cl41 0.00012 -0.00018 -0.00029
Cl42 0.00061 -0.00046 0.00086

Cl15 moved by 0.00375 0.01452 0.00001; energy -100600.552621
Al1 -0.00336 0.00170 0.00055
Al2 0.00090 0.00021 0.00051
Al3 0.00026 -0.00153 -0.00056
Al4 -0.00541 -0.00065 -0.00468
Al5 -0.00140 0.00011 0.00505
Al6 -0.00024 -0.00442 0.00235
Al7 -0.00018 0.04189 -0.00678
Al8 -0.00205 0.01488 -0.00080
Al9 -0.00012 -0.00103 -0.00024
Al10 0.00123 0.00098 0.00225
Bi1 -0.00141 -0.00129 -0.00247
Bi2 -0.00059 -0.00002 0.00010
Bi3 0.00064 -0.00030 -0.00048
Bi4 0.00118 -0.00230 0.00440
Cl1 0.00001 0.00129 -0.00164
Cl2 0.01396 0.01287 -0.00858
Cl3 0.00146 0.00052 0.00000
Cl4 -0.00121 0.00127 0.00137
Cl5 0.00087 0.00067 0.00043
Cl6 0.00012 0.00032 0.00007
Cl7 -0.00019 0.00138 -0.00090
Cl8 0.00032 -0.00099 0.00067
Cl9 -0.00100 -0.00039 -0.00012
Cl10 0.00033 -0.00008 0.00009
Cl11 0.00064 0.00105 -0.00045
Cl12 -0.00101 0.00039 0.00073
Cl13 -0.00015 0.00144 -0.00064
Cl14 0.00131 -0.00153 0.00099
Cl15 -0.01671 -0.10682 0.01476
Cl16 0.00111 -0.00141 -0.00040
Cl17 0.00084 0.00080 -0.00013
Cl18 -0.00028 0.00002 -0.00083
Cl19 0.00043 0.00022 0.00040
Cl20 -0.00016 0.00876 -0.01024
Cl21 -0.00017 -0.00009 0.00004
Cl22 -0.00018 0.00027 -0.00098
Cl23 0.00049 -0.00011 0.00001
Cl24 0.00940 0.00053 0.00476
Cl25 0.00238 -0.00205 -0.00304
Cl26 -0.00045 0.00116 -0.00077
Cl27 0.00035 0.00028 0.00040
Cl28 0.00361 0.01196 0.00840
Cl29 0.00008 -0.00018 -0.00006
Cl30 0.00092 0.00063 -0.00031
Cl31 -0.00017 -0.00107 0.00003
Cl32 -0.00027 0.00069 0.00029
Cl33 0.00066 0.00142 -0.00014
Cl34 -0.00060 0.00003 -0.00158
Cl35 -0.01846 0.00883 -0.00186
Cl36 0.01183 0.00852 0.00049
Cl37 0.00019 -0.00043 0.00139
Cl38 -0.00020 0.00012 -0.00004
Cl39 -0.00025 0.00141 -0.00069
Cl40 0.00097 0.00017 0.00017
Cl41 0.00003 -0.00046 -0.00017
Cl42 -0.00032 0.00036 -0.00117

Cl15 moved by -0.00375 -0.01452 -0.00001; energy -100600.552598
Al1 0.00440 0.00033 0.00004
Al2 -0.00007 -0.00064 -0.00203
Al3 0.00098 0.00099 0.00085
Al4 0.00243 0.00012 0.00258
Al5 0.00058 0.00075 -0.00680
Al6 -0.00013 0.00380 -0.00073
Al7 -0.00201 -0.04722 0.00785
Al8 0.00113 -0.01488 0.00113
Al9 0.00105 0.00227 0.00025
Al10 0.00192 -0.00070 0.00266
Bi1 0.00066 0.00245 -0.00279
Bi2 -0.00069 -0.00261 0.00166
Bi3 -0.00038 0.00286 0.00024
Bi4 -0.00084 -0.00280 0.00256
Cl1 0.00016 -0.00198 0.00015
Cl2 -0.01313 -0.01284 0.00821
Cl3 0.00029 -0.00028 0.00007
Cl4 -0.00102 -0.00117 -0.00146
Cl5 -0.00071 -0.00140 0.00025
Cl6 0.00020 -0.00041 -0.00052
Cl7 -0.00018 0.00092 -0.00070
Cl8 -0.00104 -0.00043 -0.00104
Cl9 -0.00019 0.00056 0.00001
Cl10 0.00027 -0.00009 0.00101
Cl11 0.00015 -0.00030 0.00006
Cl12 -0.00088 -0.00013 0.00019
Cl13 0.00062 -0.00178 -0.00036
Cl14 -0.00054 0.00024 -0.00187
Cl15 0.01720 0.11165 -0.01644
Cl16 -0.00071 0.00047 -0.00016
Cl17 -0.00120 -0.00022 0.00128
Cl18 0.00026 -0.00005 0.00244
Cl19 0.00043 0.00013 0.00019
Cl20 -0.00084 -0.00838 0.01017
Cl21 0.00011 0.00058 -0.00010
Cl22 -0.00077 0.00045 -0.00115
Cl23 -0.00009 -0.00011 0.00013
Cl24 -0.00957 -0.00020 -0.00527
Cl25 -0.00184 0.00210 0.00283
Cl26 -0.00032 0.00024 -0.00012
Cl27 -0.00062 -0.00040 -0.00033
Cl28 -0.00190 -0.01195 -0.00839
Cl29 0.00064 0.00077 0.00002
Cl30 0.00062 0.00092 -0.00027
Cl31 -0.00101 0.00073 -0.00051
Cl32 -0.00056 -0.00159 0.00066
Cl33 -0.00039 -0.00084 0.00045
Cl34 0.00061 -0.00041 -0.00060
Cl35 0.01982 -0.00849 0.00180
Cl36 -0.01192 -0.00849 -0.00078
Cl37 -0.00089 0.00041 -0.00063
Cl38 -0.00013 -0.00053 0.00077
Cl39 -0.00143 -0.00128 0.00151
Cl40 0.00038 -0.00037 -0.00021
Cl41 0.00035 -0.00009 -0.00027
Cl42 0.00075 -0.00072 0.00149

Cl15 moved by 0.00017 0.00091 0.01497; energy -100600.553105
Al1 -0.00204 0.00123 0.00144
Al2 0.00008 -0.00008 -0.00172
Al3 0.00079 0.00025 -0.00021
Al4 -0.00346 0.00013 -0.00041
Al5 -0.00044 0.00297 -0.00219
Al6 -0.00055 0.00361 0.00072
Al7 -0.00082 -0.00528 0.01058
Al8 0.00013 -0.00027 0.00947
Al9 0.00024 0.00062 0.00041
Al10 0.00143 0.00028 0.00166
Bi1 0.00010 0.00113 -0.00312
Bi2 -0.00087 -0.00122 -0.00016
Bi3 -0.00025 0.00135 0.00035
Bi4 -0.00064 -0.00234 0.00214
Cl1 0.00012 -0.00091 -0.00161
Cl2 -0.00246 -0.00345 -0.00018
Cl3 0.00128 0.00056 -0.00014
Cl4 -0.00107 0.00048 0.00017
Cl5 0.00041 -0.00032 0.00024
Cl6 0.00009 -0.00013 -0.00034
Cl7 -0.00018 0.00094 -0.00041
Cl8 0.00013 -0.00069 0.00052
Cl9 -0.00057 0.00002 0.00005
Cl10 0.00052 -0.00022 0.00109
Cl11 0.00033 0.00019 -0.00018
Cl12 -0.00103 0.00001 0.00043
Cl13 0.00041 -0.00032 -0.00069
Cl14 0.00182 -0.00033 0.00096
Cl15 0.00090 0.00877 -0.04421
Cl16 0.00016 -0.00062 -0.00124
Cl17 -0.00072 -0.00028 0.00075
Cl18 0.00029 -0.00042 0.00173
Cl19 0.00044 0.00012 0.00051
Cl20 -0.00108 -0.01242 0.01022
Cl21 0.00005 0.00010 0.00007
Cl22 -0.00040 0.00041 -0.00066
Cl23 -0.00097 0.00005 0.00060
Cl24 0.01052 0.00200 0.00389
Cl25 -0.00880 -0.00021 0.00838
Cl26 -0.00040 0.00057 0.00019
Cl27 -0.00016 -0.00009 -0.00010
Cl28 0.00265 0.00839 0.00367
Cl29 0.00049 0.00029 0.00003
Cl30 0.00085 0.00085 0.00015
Cl31 -0.00036 -0.00044 -0.00012
Cl32 -0.00038 -0.00047 0.00019
Cl33 -0.00030 -0.00038 0.00041
Cl34 0.00061 -0.00036 -0.00079
Cl35 0.00316 -0.00196 -0.00416
Cl36 -0.00047 -0.00075 -0.00187
Cl37 -0.00017 -0.00015 0.00073
Cl38 -0.00014 -0.00036 0.00075
Cl39 -0.00100 0.00000 0.00056
Cl40 0.00060 -0.00010 -0.00006
Cl41 0.00035 -0.00023 -0.00013
Cl42 0.00077 -0.00057 0.00161

Cl15 moved by -0.00017 -0.00091 -0.01497; energy -100600.553114
Al1 0.00307 0.00081 -0.00084
Al2 0.00076 -0.00035 0.00020
Al3 0.00045 -0.00079 0.00051
Al4 0.00044 -0.00066 -0.00170
Al5 -0.00038 -0.00219 0.00041
Al6 0.00018 -0.00421 0.00091
Al7 -0.00129 0.00514 -0.01081
Al8 -0.00173 0.00039 -0.00913
Al9 0.00067 0.00059 -0.00040
Al10 0.00172 0.00000 0.00324
Bi1 -0.00085 0.00003 -0.00214
Bi2 -0.00041 -0.00140 0.00192
Bi3 0.00050 0.00119 -0.00062
Bi4 0.00098 -0.00275 0.00483
Cl1 0.00004 0.00022 0.00011
Cl2 0.00290 0.00314 0.00003
Cl3 0.00048 -0.00032 0.00021
Cl4 -0.00115 -0.00041 -0.00029
Cl5 -0.00025 -0.00041 0.00044
Cl6 0.00023 0.00004 -0.00011
Cl7 -0.00020 0.00135 -0.00119
Cl8 -0.00084 -0.00073 -0.00089
Cl9 -0.00063 0.00015 -0.00015
Cl10 0.00008 0.00005 0.00002
Cl11 0.00046 0.00055 -0.00021
Cl12 -0.00085 0.00025 0.00049
Cl13 0.00008 -0.00002 -0.00029
Cl14 -0.00110 -0.00099 -0.00187
Cl15 0.00022 -0.00914 0.04370
Cl16 0.00024 -0.00032 0.00069
Cl17 0.00035 0.00088 0.00040
Cl18 -0.00030 0.00040 -0.00015
Cl19 0.00042 0.00022 0.00007
Cl20 0.00006 0.01255 -0.01020
Cl21 -0.00010 0.00039 -0.00014
Cl22 -0.00055 0.00031 -0.00148
Cl23 0.00133 -0.00026 -0.00045
Cl24 -0.01051 -0.00159 -0.00434
Cl25 0.00967 0.00027 -0.00887
Cl26 -0.00037 0.00083 -0.00109
Cl27 -0.00011 -0.00003 0.00017
Cl28 -0.00091 -0.00822 -0.00346
Cl29 0.00024 0.00030 -0.00006
Cl30 0.00069 0.00070 -0.00073
Cl31 -0.00081 0.00009 -0.00036
Cl32 -0.00046 -0.00042 0.00076
Cl33 0.00056 0.00095 -0.00009
Cl34 -0.00059 -0.00002 -0.00139
Cl35 -0.00217 0.00242 0.00404
Cl36 0.00071 0.00098 0.00155
Cl37 -0.00053 0.00013 0.00004
Cl38 -0.00019 -0.00005 -0.00002
Cl39 -0.00069 0.00014 0.00027
Cl40 0.00075 -0.00009 0.00003
Cl41 0.00003 -0.00032 -0.00031
Cl42 -0.00034 0.00021 -0.00128

Cl16 moved by 0.01500 0.00000 -0.00001; energy -100600.552575
Al1 0.01514 -0.00366 -0.01249
Al2 -0.00006 -0.00015 -0.00142
Al3 -0.00019 0.00012 -0.00021
Al4 -0.00286 0.00061 -0.00031
Al5 0.00114 0.00223 -0.00476
Al6 -0.00032 -0.00060 0.00153
Al7 -0.00700 -0.00049 0.00016
Al8 0.04755 -0.00311 -0.00349
Al9 0.00055 0.00062 0.00091
Al10 0.00213 -0.00072 -0.00008
Bi1 0.00063 0.00038 -0.00259
Bi2 -0.00125 -0.00155 0.00089
Bi3 -0.00267 -0.00485 0.00015
Bi4 0.00092 -0.00260 0.00316
Cl1 0.00100 0.00035 -0.00132
Cl2 0.00742 -0.00834 0.00454
Cl3 -0.00037 0.00389 0.00191
Cl4 0.00002 0.00021 0.00015
Cl5 0.00054 -0.00049 0.00025
Cl6 -0.00028 -0.00001 -0.00032
Cl7 -0.00024 0.00120 -0.00070
Cl8 -0.00122 -0.00048 0.00029
Cl9 -0.00021 0.00021 -0.00001
Cl10 0.00028 -0.00028 0.00106
Cl11 0.00050 0.00027 -0.00012
Cl12 -0.00032 0.00026 0.00096
Cl13 0.00026 0.00025 -0.00100
Cl14 0.00119 -0.00102 -0.00145
Cl15 0.00245 0.00028 -0.00039
Cl16 -0.11386 0.00718 0.01262
Cl17 -0.00168 0.00053 0.00037
Cl18 0.00052 -0.00013 0.00163
Cl19 0.00053 -0.00004 0.00024
Cl20 -0.00015 0.00040 -0.00068
Cl21 -0.00079 0.00046 0.00024
Cl22 -0.00030 0.00044 -0.00063
Cl23 0.01449 0.00791 0.01077
Cl24 0.01374 -0.00744 -0.02263
Cl25 0.00615 0.00016 0.00933
Cl26 -0.00048 0.00080 -0.00032
Cl27 -0.00002 -0.00115 -0.00051
Cl28 0.00212 0.00021 0.00033
Cl29 0.00089 0.00047 0.00009
Cl30 0.00077 0.00082 -0.00004
Cl31 -0.00168 -0.00110 0.00532
Cl32 -0.00018 0.00074 -0.00047
Cl33 0.00047 0.00035 0.00007
Cl34 -0.00024 -0.00007 -0.00111
Cl35 0.01398 0.00926 -0.00185
Cl36 0.00247 -0.00026 -0.00029
Cl37 -0.00017 -0.00014 0.00044
Cl38 -0.00002 -0.00042 0.00063
Cl39 -0.00153 -0.00040 0.00098
Cl40 0.00037 -0.00024 -0.00035
Cl41 -0.00017 -0.00073 0.00042
Cl42 0.00005 -0.00017 0.00006

Cl16 moved by -0.01500 0.00000 0.00001; energy -100600.552540
Al1 -0.01405 0.00568 0.01301
Al2 0.00090 -0.00028 -0.00009
Al3 0.00143 -0.00067 0.00051
Al4 -0.00014 -0.00113 -0.00179
Al5 -0.00197 -0.00143 0.00299
Al6 -0.00005 -0.00003 0.00008
Al7 0.00500 0.00012 -0.00024
Al8 -0.05445 0.00336 0.00365
Al9 0.00038 0.00063 -0.00091
Al10 0.00102 0.00102 0.00504
Bi1 -0.00137 0.00076 -0.00266
Bi2 -0.00002 -0.00108 0.00089
Bi3 0.00296 0.00737 -0.00039
Bi4 -0.00059 -0.00250 0.00382
Cl1 -0.00084 -0.00106 -0.00016
Cl2 -0.00711 0.00823 -0.00478
Cl3 0.00207 -0.00380 -0.00190
Cl4 -0.00225 -0.00015 -0.00028
Cl5 -0.00038 -0.00025 0.00044
Cl6 0.00060 -0.00009 -0.00013
Cl7 -0.00014 0.00110 -0.00090
Cl8 0.00051 -0.00094 -0.00068
Cl9 -0.00099 -0.00004 -0.00010
Cl10 0.00031 0.00011 0.00003
Cl11 0.00030 0.00048 -0.00026
Cl12 -0.00156 0.00000 -0.00004
Cl13 0.00023 -0.00060 0.00001
Cl14 -0.00040 -0.00029 0.00053
Cl15 -0.00160 -0.00055 -0.00021
Cl16 0.12014 -0.00837 -0.01332
Cl17 0.00132 0.00006 0.00082
Cl18 -0.00054 0.00010 -0.00001
Cl19 0.00032 0.00039 0.00035
Cl20 -0.00085 0.00004 0.00046
Cl21 0.00074 0.00003 -0.00031
Cl22 -0.00066 0.00028 -0.00152
Cl23 -0.01383 -0.00800 -0.01035
Cl24 -0.01407 0.00796 0.02256
Cl25 -0.00560 -0.00009 -0.00979
Cl26 -0.00029 0.00060 -0.00058
Cl27 -0.00026 0.00103 0.00059
Cl28 -0.00038 0.00010 -0.00009
Cl29 -0.00016 0.00012 -0.00013
Cl30 0.00077 0.00073 -0.00055
Cl31 0.00047 0.00080 -0.00596
Cl32 -0.00065 -0.00164 0.00142
Cl33 -0.00020 0.00022 0.00024
Cl34 0.00026 -0.00031 -0.00107
Cl35 -0.01305 -0.00922 0.00182
Cl36 -0.00220 0.00044 -0.00001
Cl37 -0.00052 0.00012 0.00032
Cl38 -0.00031 0.00001 0.00009
Cl39 -0.00015 0.00054 -0.00015
Cl40 0.00098 0.00004 0.00031
Cl41 0.00056 0.00019 -0.00087
Cl42 0.00037 -0.00020 0.00026

Cl16 moved by 0.00375 0.01452 0.00001; energy -100600.553026
Al1 0.00363 0.01373 0.01443
Al2 0.00020 0.00005 -0.00122
Al3 0.00038 -0.00056 -0.00051
Al4 -0.00191 -0.00035 -0.00066
Al5 -0.00072 0.00292 -0.00024
Al6 -0.00018 -0.00096 0.00140
Al7 -0.00592 0.00050 0.00045
Al8 0.00528 0.00903 0.00171
Al9 0.00044 -0.00027 0.00083
Al10 0.00151 0.00142 0.00291
Bi1 -0.00040 0.00070 -0.00273
Bi2 -0.00083 -0.00113 0.00045
Bi3 -0.00425 -0.00144 0.00017
Bi4 0.00002 -0.00276 0.00303
Cl1 0.00087 0.00078 -0.00152
Cl2 -0.00517 0.00303 -0.00276
Cl3 0.00390 0.01507 0.00858
Cl4 -0.00002 0.00017 0.00032
Cl5 0.00016 -0.00011 0.00017
Cl6 0.00007 0.00001 -0.00031
Cl7 -0.00019 0.00122 -0.00067
Cl8 -0.00046 -0.00148 0.00060
Cl9 -0.00064 -0.00003 0.00000
Cl10 0.00044 -0.00026 0.00094
Cl11 0.00037 0.00059 -0.00022
Cl12 -0.00069 0.00029 0.00087
Cl13 0.00026 0.00004 -0.00115
Cl14 0.00047 -0.00067 -0.00040
Cl15 0.00114 -0.00103 -0.00041
Cl16 -0.02149 -0.05026 -0.02373
Cl17 -0.00047 0.00125 -0.00252
Cl18 0.00018 -0.00029 0.00075
Cl19 0.00048 0.00008 0.00060
Cl20 -0.00014 0.00024 -0.00080
Cl21 0.00006 0.00014 -0.00002
Cl22 -0.00061 0.00028 -0.00101
Cl23 0.00696 0.00176 0.00467
Cl24 -0.00376 -0.00379 -0.00002
Cl25 0.00432 -0.00177 0.00499
Cl26 -0.00040 0.00067 -0.00024
Cl27 -0.00103 0.00334 0.00189
Cl28 0.00178 0.00026 0.00051
Cl29 0.00052 0.00017 0.00010
Cl30 0.00084 0.00073 -0.00005
Cl31 -0.00144 -0.00029 -0.00679
Cl32 -0.00026 0.00019 -0.00011
Cl33 0.00029 0.00056 0.00008
Cl34 -0.00012 0.00012 -0.00086
Cl35 0.01627 0.00800 -0.00218
Cl36 0.00026 0.00025 -0.00042
Cl37 -0.00029 -0.00003 0.00059
Cl38 -0.00011 -0.00023 0.00060
Cl39 -0.00073 0.00007 0.00033
Cl40 0.00069 0.00009 -0.00009
Cl41 0.00025 0.00002 -0.00050
Cl42 0.00023 -0.00008 0.00021

Cl16 moved by -0.00375 -0.01452 -0.00001; energy -100600.553038
Al1 -0.00253 -0.01181 -0.01340
Al2 0.00064 -0.00048 -0.00029
Al3 0.00086 0.00002 0.00081
Al4 -0.00109 -0.00016 -0.00145
Al5 -0.00011 -0.00214 -0.00156
Al6 -0.00018 0.00034 0.00020
Al7 0.00395 -0.00087 -0.00052
Al8 -0.00647 -0.00896 -0.00147
Al9 0.00048 0.00152 -0.00082
Al10 0.00165 -0.00113 0.00202
Bi1 -0.00033 0.00047 -0.00253
Bi2 -0.00044 -0.00150 0.00133
Bi3 0.00446 0.00400 -0.00041
Bi4 0.00032 -0.00234 0.00393
Cl1 -0.00072 -0.00149 0.00005
Cl2 0.00555 -0.00331 0.00258
Cl3 -0.00212 -0.01442 -0.00825
Cl4 -0.00219 -0.00011 -0.00044
Cl5 0.00000 -0.00064 0.00052
Cl6 0.00025 -0.00011 -0.00014
Cl7 -0.00018 0.00107 -0.00093
Cl8 -0.00025 0.00006 -0.00098
Cl9 -0.00056 0.00021 -0.00011
Cl10 0.00016 0.00010 0.00016
Cl11 0.00042 0.00015 -0.00016
Cl12 -0.00119 -0.00003 0.00005
Cl13 0.00023 -0.00040 0.00016
Cl14 0.00029 -0.00063 -0.00048
Cl15 -0.00030 0.00076 -0.00019
Cl16 0.02196 0.04932 0.02280
Cl17 0.00010 -0.00066 0.00364
Cl18 -0.00020 0.00026 0.00087
Cl19 0.00038 0.00027 -0.00002
Cl20 -0.00086 0.00020 0.00058
Cl21 -0.00012 0.00035 -0.00005
Cl22 -0.00034 0.00045 -0.00112
Cl23 -0.00651 -0.00199 -0.00447
Cl24 0.00376 0.00408 -0.00067
Cl25 -0.00371 0.00189 -0.00532
Cl26 -0.00037 0.00073 -0.00065
Cl27 0.00080 -0.00358 -0.00191
Cl28 -0.00005 0.00005 -0.00026
Cl29 0.00020 0.00042 -0.00013
Cl30 0.00070 0.00082 -0.00054
Cl31 0.00027 -0.00002 0.00631
Cl32 -0.00057 -0.00108 0.00106
Cl33 -0.00001 0.00002 0.00024
Cl34 0.00013 -0.00050 -0.00132
Cl35 -0.01550 -0.00792 0.00216
Cl36 -0.00006 -0.00004 0.00012
Cl37 -0.00041 0.00001 0.00017
Cl38 -0.00022 -0.00017 0.00013
Cl39 -0.00096 0.00006 0.00050
Cl40 0.00066 -0.00029 0.00005
Cl41 0.00013 -0.00057 0.00006
Cl42 0.00019 -0.00028 0.00011

Cl16 moved by 0.00017 0.00091 0.01497; energy -100600.552456
Al1 -0.00026 0.02021 0.05984
Al2 -0.00024 0.00005 -0.00295
Al3 0.00066 -0.00059 -0.00091
Al4 -0.00041 -0.00026 -0.00092
Al5 -0.00106 0.00465 -0.00360
Al6 -0.00028 -0.00068 0.00129
Al7 -0.00235 -0.00018 0.00125
Al8 -0.01592 0.00331 0.01602
Al9 0.00014 -0.00117 0.00179
Al10 0.00121 -0.00127 -0.00286
Bi1 0.00050 0.00317 -0.00368
Bi2 -0.00148 -0.00140 -0.00165
Bi3 -0.00256 -0.00187 0.00126
Bi4 0.00122 -0.00119 0.00129
Cl1 0.00031 0.00012 -0.00145
Cl2 0.00399 -0.00434 -0.00035
Cl3 0.00315 0.00978 0.00314
Cl4 -0.00071 0.00022 0.00013
Cl5 -0.00005 -0.00004 0.00012
Cl6 0.00008 0.00007 -0.00056
Cl7 -0.00023 0.00059 0.00017
Cl8 -0.00013 -0.00044 0.00140
Cl9 -0.00056 0.00005 0.00022
Cl10 0.00075 -0.00032 0.00170
Cl11 0.00035 0.00058 -0.00022
Cl12 -0.00083 0.00019 0.00069
Cl13 0.00043 0.00012 -0.00149
Cl14 -0.00022 -0.00050 0.00088
Cl15 0.00087 -0.00043 -0.00127
Cl16 0.01212 -0.03202 -0.12961
Cl17 -0.00072 -0.00479 0.00628
Cl18 0.00064 -0.00043 0.00161
Cl19 0.00050 0.00024 0.00115
Cl20 -0.00030 0.00005 -0.00081
Cl21 -0.00071 -0.00040 0.00057
Cl22 0.00041 0.00060 0.00035
Cl23 0.00903 0.00360 0.00436
Cl24 -0.02284 0.00628 0.01402
Cl25 0.01142 -0.00080 0.01219
Cl26 -0.00040 0.00002 0.00080
Cl27 -0.00124 0.00366 0.00092
Cl28 0.00110 0.00012 -0.00007
Cl29 0.00089 0.00031 0.00037
Cl30 0.00109 0.00093 0.00068
Cl31 0.00144 -0.00559 0.01742
Cl32 -0.00024 0.00053 -0.00074
Cl33 0.00023 0.00041 0.00019
Cl34 -0.00009 0.00006 -0.00070
Cl35 0.00235 0.00065 -0.00185
Cl36 0.00003 -0.00014 -0.00059
Cl37 -0.00045 -0.00012 0.00089
Cl38 -0.00008 -0.00030 0.00108
Cl39 -0.00094 -0.00034 0.00061
Cl40 0.00054 0.00030 0.00003
Cl41 -0.00017 -0.00122 0.00121
Cl42 0.00007 -0.00006 0.00037

Cl16 moved by -0.00017 -0.00091 -0.01497; energy -100600.552492
Al1 0.00181 -0.01602 -0.05401
Al2 0.00108 -0.00049 0.00143
Al3 0.00058 0.00004 0.00121
Al4 -0.00262 -0.00025 -0.00119
Al5 0.00024 -0.00388 0.00179
Al6 -0.00008 0.00005 0.00034
Al7 0.00026 -0.00017 -0.00133
Al8 0.01473 -0.00327 -0.01581
Al9 0.00078 0.00242 -0.00179
Al10 0.00194 0.00152 0.00775
Bi1 -0.00124 -0.00204 -0.00159
Bi2 0.00021 -0.00123 0.00342
Bi3 0.00281 0.00442 -0.00151
Bi4 -0.00086 -0.00390 0.00569
Cl1 -0.00014 -0.00080 -0.00004
Cl2 -0.00349 0.00399 0.00025
Cl3 -0.00139 -0.00946 -0.00308
Cl4 -0.00151 -0.00016 -0.00026
Cl5 0.00022 -0.00070 0.00057
Cl6 0.00025 -0.00016 0.00011
Cl7 -0.00015 0.00171 -0.00177
Cl8 -0.00059 -0.00098 -0.00178
Cl9 -0.00063 0.00012 -0.00033
Cl10 -0.00015 0.00015 -0.00059
Cl11 0.00044 0.00016 -0.00017
Cl12 -0.00105 0.00007 0.00023
Cl13 0.00007 -0.00048 0.00050
Cl14 0.00101 -0.00081 -0.00176
Cl15 -0.00002 0.00015 0.00066
Cl16 -0.01196 0.02884 0.12373
Cl17 0.00036 0.00557 -0.00533
Cl18 -0.00066 0.00040 0.00002
Cl19 0.00036 0.00011 -0.00056
Cl20 -0.00069 0.00039 0.00058
Cl21 0.00064 0.00089 -0.00063
Cl22 -0.00136 0.00013 -0.00249
Cl23 -0.00853 -0.00379 -0.00416
Cl24 0.02221 -0.00579 -0.01435
Cl25 -0.01107 0.00087 -0.01272
Cl26 -0.00038 0.00140 -0.00170
Cl27 0.00099 -0.00388 -0.00086
Cl28 0.00066 0.00019 0.00033
Cl29 -0.00016 0.00028 -0.00041
Cl30 0.00045 0.00062 -0.00127
Cl31 -0.00256 0.00504 -0.01745
Cl32 -0.00060 -0.00143 0.00169
Cl33 0.00005 0.00016 0.00012
Cl34 0.00010 -0.00045 -0.00149
Cl35 -0.00102 -0.00028 0.00175
Cl36 0.00019 0.00036 0.00028
Cl37 -0.00024 0.00010 -0.00012
Cl38 -0.00025 -0.00011 -0.00035
Cl39 -0.00075 0.00047 0.00022
Cl40 0.00082 -0.00050 -0.00006
Cl41 0.00055 0.00066 -0.00164
Cl42 0.00035 -0.00031 -0.00005

Cl17 moved by 0.01500 0.00000 -0.00001; energy -100600.552726
Al1 0.00132 0.00113 0.00083
Al2 -0.00622 -0.00053 -0.00136
Al3 0.00023 0.00041 -0.00041
Al4 -0.00220 0.00103 -0.00156
Al5 0.04538 -0.00437 0.00021
Al6 0.00042 -0.00014 0.00143
Al7 -0.00168 -0.00120 0.00049
Al8 0.00066 -0.00310 0.00514
Al9 -0.00167 -0.00031 -0.00074
Al10 0.00127 -0.00029 0.00327
Bi1 0.01012 -0.00726 -0.00132
Bi2 -0.00259 0.00060 0.00162
Bi3 -0.00025 0.00165 -0.00150
Bi4 0.00031 -0.00328 0.00803
Cl1 0.00004 -0.00029 -0.00094
Cl2 0.00910 -0.00033 -0.01031
Cl3 0.00067 -0.00015 0.00005
Cl4 -0.00078 -0.00013 -0.00005
Cl5 0.00068 -0.00030 0.00046
Cl6 0.00121 0.00049 0.00179
Cl7 -0.00017 0.00123 -0.00296
Cl8 -0.00034 -0.00057 -0.00045
Cl9 0.00144 -0.00033 -0.00022
Cl10 0.01406 0.00107 0.01170
Cl11 0.00022 0.00006 -0.00011
Cl12 -0.00035 0.00006 0.00065
Cl13 0.00078 0.00016 0.00068
Cl14 0.00186 -0.00296 -0.00011
Cl15 0.00118 0.00071 -0.00090
Cl16 -0.00129 -0.00036 -0.00083
Cl17 -0.09325 0.00901 -0.00150
Cl18 0.00186 -0.00031 0.00145
Cl19 0.00150 0.00004 0.00115
Cl20 -0.00048 0.00043 -0.00049
Cl21 0.00017 0.00131 -0.00054
Cl22 -0.00040 0.00041 -0.00129
Cl23 0.00010 -0.00030 0.00003
Cl24 -0.00078 0.00042 -0.00103
Cl25 0.01179 0.01348 -0.00643
Cl26 -0.00153 0.00985 -0.00595
Cl27 0.00030 0.00007 0.00014
Cl28 0.00156 0.00011 0.00021
Cl29 0.00158 0.00121 -0.00009
Cl30 0.00109 0.00034 -0.00096
Cl31 -0.00067 0.00000 -0.00057
Cl32 -0.00011 -0.00043 0.00086
Cl33 0.00015 0.00013 0.00015
Cl34 -0.00062 -0.00049 -0.00214
Cl35 0.00067 0.00090 -0.00078
Cl36 0.00046 0.00016 0.00003
Cl37 -0.00012 -0.00068 0.00057
Cl38 0.00037 -0.00077 0.00097
Cl39 0.00263 -0.01660 0.00385
Cl40 0.00012 -0.00062 0.00038
Cl41 0.00046 -0.00014 -0.00039
Cl42 -0.00028 -0.00025 -0.00023

Cl17 moved by -0.01500 0.00000 0.00001; energy -100600.552699
Al1 -0.00031 0.00091 -0.00024
Al2 0.00705 0.00010 -0.00017
Al3 0.00102 -0.00097 0.00071
Al4 -0.00080 -0.00154 -0.00055
Al5 -0.05214 0.00564 -0.00210
Al6 -0.00079 -0.00049 0.00018
Al7 -0.00032 0.00085 -0.00057
Al8 -0.00193 0.00313 -0.00480
Al9 0.00260 0.00154 0.00076
Al10 0.00188 0.00058 0.00162
Bi1 -0.01078 0.00824 -0.00387
Bi2 0.00132 -0.00319 0.00015
Bi3 0.00051 0.00090 0.00124
Bi4 0.00003 -0.00181 -0.00113
Cl1 0.00012 -0.00041 -0.00054
Cl2 -0.00882 0.00007 0.01036
Cl3 0.00109 0.00039 0.00003
Cl4 -0.00145 0.00018 -0.00007
Cl5 -0.00052 -0.00044 0.00023
Cl6 -0.00090 -0.00058 -0.00228
Cl7 -0.00021 0.00107 0.00140
Cl8 -0.00037 -0.00085 0.00007
Cl9 -0.00260 0.00049 0.00009
Cl10 -0.01365 -0.00127 -0.01086
Cl11 0.00058 0.00069 -0.00027
Cl12 -0.00154 0.00020 0.00027
Cl13 -0.00027 -0.00050 -0.00165
Cl14 -0.00104 0.00159 -0.00075
Cl15 -0.00034 -0.00100 0.00029
Cl16 0.00171 -0.00056 0.00024
Cl17 0.09935 -0.00858 0.00272
Cl18 -0.00188 0.00028 0.00017
Cl19 -0.00064 0.00031 -0.00057
Cl20 -0.00052 0.00000 0.00027
Cl21 -0.00024 -0.00084 0.00048
Cl22 -0.00055 0.00032 -0.00084
Cl23 0.00029 0.00007 0.00012
Cl24 0.00062 -0.00005 0.00051
Cl25 -0.01136 -0.01370 0.00621
Cl26 0.00078 -0.00856 0.00512
Cl27 -0.00058 -0.00020 -0.00007
Cl28 0.00019 0.00020 0.00004
Cl29 -0.00086 -0.00063 0.00005
Cl30 0.00044 0.00122 0.00039
Cl31 -0.00050 -0.00034 0.00010
Cl32 -0.00073 -0.00047 0.00008
Cl33 0.00012 0.00045 0.00017
Cl34 0.00064 0.00011 -0.00003
Cl35 0.00050 -0.00062 0.00070
Cl36 -0.00026 0.00006 -0.00033
Cl37 -0.00058 0.00065 0.00020
Cl38 -0.00071 0.00037 -0.00024
Cl39 -0.00444 0.01698 -0.00306
Cl40 0.00116 0.00046 -0.00045
Cl41 -0.00009 -0.00041 -0.00005
Cl42 0.00070 -0.00011 0.00055

Cl17 moved by 0.00375 0.01452 0.00001; energy -100600.552721
Al1 0.00121 0.00203 0.00271
Al2 -0.00337 -0.00013 -0.00102
Al3 0.00056 0.00057 -0.00002
Al4 -0.00199 -0.00172 -0.00124
Al5 -0.00895 0.01391 -0.00197
Al6 0.00086 -0.00022 0.00186
Al7 -0.00179 -0.00161 0.00046
Al8 -0.00175 -0.00050 0.00615
Al9 -0.00198 0.00012 -0.00227
Al10 0.00036 -0.00116 0.00148
Bi1 0.00482 0.04782 -0.01532
Bi2 0.00079 -0.00266 0.00012
Bi3 0.00018 0.00263 -0.00035
Bi4 -0.00067 -0.00297 0.01299
Cl1 -0.00004 -0.00009 -0.00103
Cl2 0.00206 -0.00216 -0.00261
Cl3 0.00057 -0.00055 -0.00011
Cl4 -0.00104 -0.00017 -0.00020
Cl5 0.00041 0.00002 0.00064
Cl6 0.00212 0.00042 0.00413
Cl7 -0.00043 -0.00080 -0.00553
Cl8 -0.00020 -0.00067 -0.00031
Cl9 -0.00049 0.00030 -0.00005
Cl10 0.00828 -0.00092 0.00638
Cl11 0.00008 -0.00003 -0.00017
Cl12 -0.00061 -0.00004 0.00036
Cl13 0.00062 -0.00088 0.00010
Cl14 -0.00049 0.00080 -0.00042
Cl15 0.00121 0.00044 -0.00104
Cl16 0.00006 0.00045 -0.00546
Cl17 -0.01572 -0.09498 0.02151
Cl18 0.00092 -0.00084 0.00099
Cl19 0.00100 -0.00008 0.00106
Cl20 -0.00051 0.00065 -0.00069
Cl21 0.00105 0.00198 -0.00069
Cl22 -0.00059 0.00061 -0.00072
Cl23 -0.00014 -0.00061 -0.00010
Cl24 0.00001 0.00005 -0.00105
Cl25 0.01703 0.01438 -0.00835
Cl26 -0.00290 0.01896 -0.01182
Cl27 0.00050 0.00055 0.00010
Cl28 0.00113 0.00057 0.00032
Cl29 0.00040 0.00115 -0.00007
Cl30 0.00047 0.00305 0.00334
Cl31 -0.00060 0.00019 -0.00122
Cl32 0.00000 -0.00071 0.00113
Cl33 0.00001 0.00012 0.00006
Cl34 -0.00098 -0.00083 -0.00317
Cl35 0.00110 0.00128 -0.00093
Cl36 0.00016 0.00035 -0.00010
Cl37 -0.00040 0.00079 0.00043
Cl38 0.00021 -0.00112 0.00078
Cl39 -0.00907 0.00285 -0.00047
Cl40 0.00577 -0.00126 0.00242
Cl41 0.00115 0.00102 -0.00037
Cl42 -0.00032 -0.00035 -0.00064

Cl17 moved by -0.00375 -0.01452 -0.00001; energy -100600.552729
Al1 -0.00019 -0.00002 -0.00210
Al2 0.00414 -0.00031 -0.00051
Al3 0.00069 -0.00110 0.00031
Al4 -0.00101 0.00120 -0.00087
Al5 0.00781 -0.01316 0.00017
Al6 -0.00121 -0.00040 -0.00023
Al7 -0.00021 0.00125 -0.00054
Al8 0.00049 0.00043 -0.00580
Al9 0.00287 0.00113 0.00226
Al10 0.00278 0.00143 0.00343
Bi1 -0.00494 -0.04351 0.00908
Bi2 -0.00207 0.00002 0.00162
Bi3 0.00006 -0.00006 0.00011
Bi4 0.00101 -0.00209 -0.00588
Cl1 0.00020 -0.00061 -0.00045
Cl2 -0.00150 0.00190 0.00231
Cl3 0.00119 0.00079 0.00018
Cl4 -0.00118 0.00023 0.00007
Cl5 -0.00024 -0.00076 0.00005
Cl6 -0.00177 -0.00050 -0.00453
Cl7 0.00004 0.00305 0.00386
Cl8 -0.00050 -0.00074 -0.00008
Cl9 -0.00070 -0.00012 -0.00006
Cl10 -0.00755 0.00079 -0.00521
Cl11 0.00071 0.00077 -0.00021
Cl12 -0.00127 0.00030 0.00056
Cl13 -0.00012 0.00051 -0.00108
Cl14 0.00126 -0.00209 -0.00044
Cl15 -0.00037 -0.00070 0.00044
Cl16 0.00036 -0.00138 0.00497
Cl17 0.01540 0.09246 -0.01933
Cl18 -0.00092 0.00082 0.00064
Cl19 -0.00013 0.00043 -0.00046
Cl20 -0.00049 -0.00022 0.00046
Cl21 -0.00110 -0.00147 0.00062
Cl22 -0.00035 0.00012 -0.00141
Cl23 0.00054 0.00038 0.00024
Cl24 -0.00018 0.00033 0.00052
Cl25 -0.01685 -0.01458 0.00818
Cl26 0.00206 -0.01715 0.01071
Cl27 -0.00076 -0.00067 -0.00003
Cl28 0.00060 -0.00026 -0.00007
Cl29 0.00034 -0.00054 0.00004
Cl30 0.00108 -0.00155 -0.00400
Cl31 -0.00057 -0.00052 0.00074
Cl32 -0.00083 -0.00020 -0.00018
Cl33 0.00026 0.00045 0.00025
Cl34 0.00097 0.00044 0.00096
Cl35 0.00007 -0.00099 0.00085
Cl36 0.00004 -0.00013 -0.00021
Cl37 -0.00030 -0.00081 0.00034
Cl38 -0.00054 0.00071 -0.00004
Cl39 0.00725 -0.00276 0.00129
Cl40 -0.00435 0.00104 -0.00242
Cl41 -0.00076 -0.00157 -0.00007
Cl42 0.00073 -0.00001 0.00095

Cl17 moved by 0.00017 0.00091 0.01497; energy -100600.553195
Al1 0.00000 0.00075 -0.00112
Al2 -0.00280 0.00023 0.00019
Al3 0.00042 0.00003 -0.00081
Al4 -0.00147 -0.00020 -0.00065
Al5 0.00504 0.00002 0.00934
Al6 -0.00035 -0.00016 0.00017
Al7 -0.00080 0.00037 -0.00028
Al8 -0.00051 0.00272 -0.00096
Al9 0.00073 0.00054 0.00043
Al10 0.00194 0.00032 0.00152
Bi1 -0.00084 -0.00919 0.00510
Bi2 -0.00094 -0.00127 0.00155
Bi3 -0.00018 0.00086 -0.00078
Bi4 0.00015 -0.00215 0.00203
Cl1 0.00009 -0.00040 -0.00055
Cl2 -0.00902 -0.00008 0.00718
Cl3 0.00112 0.00015 0.00003
Cl4 -0.00101 0.00010 0.00038
Cl5 0.00008 -0.00035 0.00023
Cl6 -0.00017 0.00009 -0.00304
Cl7 -0.00049 -0.00114 -0.00114
Cl8 -0.00036 -0.00080 0.00018
Cl9 -0.00059 0.00007 -0.00008
Cl10 0.01282 0.00063 0.00747
Cl11 0.00041 0.00032 -0.00007
Cl12 -0.00084 0.00020 0.00081
Cl13 0.00039 0.00011 -0.00023
Cl14 0.00059 -0.00092 -0.00070
Cl15 0.00013 -0.00075 -0.00013
Cl16 -0.00003 -0.00360 0.00550
Cl17 -0.00284 0.01626 -0.03358
Cl18 0.00009 -0.00012 -0.00029
Cl19 0.00098 0.00002 0.00120
Cl20 -0.00051 0.00010 0.00019
Cl21 -0.00029 -0.00029 0.00025
Cl22 -0.00054 0.00032 -0.00104
Cl23 0.00030 -0.00004 0.00017
Cl24 0.00007 0.00015 0.00027
Cl25 -0.00249 -0.00305 -0.00124
Cl26 -0.00008 -0.00143 0.00143
Cl27 -0.00013 -0.00009 -0.00002
Cl28 0.00077 0.00002 -0.00003
Cl29 0.00091 0.00070 -0.00014
Cl30 0.00064 0.00280 0.00207
Cl31 -0.00054 -0.00031 0.00041
Cl32 -0.00059 -0.00038 0.00037
Cl33 0.00016 0.00028 0.00029
Cl34 0.00017 -0.00008 -0.00067
Cl35 0.00047 -0.00005 0.00005
Cl36 0.00003 0.00006 -0.00018
Cl37 -0.00033 0.00002 0.00010
Cl38 0.00010 -0.00061 0.00061
Cl39 -0.00010 -0.00056 -0.00191
Cl40 -0.00028 0.00013 -0.00028
Cl41 0.00007 -0.00020 -0.00005
Cl42 0.00040 -0.00012 0.00041

Cl17 moved by -0.00017 -0.00091 -0.01497; energy -100600.553179
Al1 0.00101 0.00127 0.00170
Al2 0.00364 -0.00067 -0.00173
Al3 0.00082 -0.00058 0.00110
Al4 -0.00154 -0.00030 -0.00146
Al5 -0.00556 0.00070 -0.01102
Al6 -0.00002 -0.00047 0.00144
Al7 -0.00120 -0.00072 0.00020
Al8 -0.00075 -0.00270 0.00133
Al9 0.00017 0.00070 -0.00041
Al10 0.00121 -0.00004 0.00338
Bi1 0.00015 0.01010 -0.01015
Bi2 -0.00034 -0.00135 0.00023
Bi3 0.00042 0.00169 0.00052
Bi4 0.00020 -0.00297 0.00489
Cl1 0.00007 -0.00030 -0.00094
Cl2 0.00927 -0.00019 -0.00725
Cl3 0.00064 0.00009 0.00004
Cl4 -0.00122 -0.00004 -0.00051
Cl5 0.00009 -0.00039 0.00045
Cl6 0.00050 -0.00015 0.00258
Cl7 0.00012 0.00353 -0.00051
Cl8 -0.00035 -0.00062 -0.00055
Cl9 -0.00060 0.00010 -0.00004
Cl10 -0.01247 -0.00082 -0.00650
Cl11 0.00039 0.00043 -0.00031
Cl12 -0.00105 0.00006 0.00011
Cl13 0.00011 -0.00046 -0.00075
Cl14 0.00017 -0.00040 -0.00018
Cl15 0.00070 0.00047 -0.00048
Cl16 0.00042 0.00253 -0.00585
Cl17 0.00247 -0.01511 0.03439
Cl18 -0.00010 0.00009 0.00191
Cl19 -0.00013 0.00033 -0.00062
Cl20 -0.00049 0.00033 -0.00041
Cl21 0.00023 0.00078 -0.00031
Cl22 -0.00041 0.00040 -0.00109
Cl23 0.00010 -0.00019 -0.00002
Cl24 -0.00024 0.00023 -0.00079
Cl25 0.00317 0.00319 0.00086
Cl26 -0.00069 0.00275 -0.00227
Cl27 -0.00014 -0.00004 0.00009
Cl28 0.00098 0.00029 0.00028
Cl29 -0.00019 -0.00011 0.00011
Cl30 0.00090 -0.00134 -0.00273
Cl31 -0.00064 -0.00003 -0.00087
Cl32 -0.00025 -0.00051 0.00058
Cl33 0.00012 0.00030 0.00002
Cl34 -0.00015 -0.00029 -0.00150
Cl35 0.00070 0.00034 -0.00013
Cl36 0.00017 0.00016 -0.00012
Cl37 -0.00037 -0.00005 0.00066
Cl38 -0.00044 0.00021 0.00012
Cl39 -0.00156 0.00061 0.00276
Cl40 0.00160 -0.00032 0.00023
Cl41 0.00030 -0.00035 -0.00039
Cl42 0.00002 -0.00024 -0.00009

Cl18 moved by 0.01500 0.00000 -0.00001; energy -100600.552418
Al1 -0.00010 0.00099 -0.00034
Al2 0.01601 -0.00431 -0.01727
Al3 0.00110 -0.00071 -0.00151
Al4 -0.00113 -0.00111 -0.00001
Al5 0.06179 -0.00518 -0.00022
Al6 0.00024 -0.00040 0.00046
Al7 -0.00019 -0.00017 -0.00016
Al8 0.00016 0.00104 -0.00322
Al9 -0.00018 0.00119 0.00064
Al10 0.00051 0.00038 0.00219
Bi1 -0.00786 -0.00064 -0.00190
Bi2 -0.00338 -0.00750 0.00112
Bi3 -0.00037 0.00106 0.00001
Bi4 0.00011 -0.00269 0.00411
Cl1 -0.00003 -0.00033 -0.00065
Cl2 0.00458 -0.00008 0.00828
Cl3 0.00135 0.00030 0.00015
Cl4 -0.00109 0.00008 0.00014
Cl5 0.00014 -0.00051 0.00032
Cl6 0.00089 0.00002 -0.00024
Cl7 -0.00004 0.00118 -0.00131
Cl8 -0.00024 -0.00087 -0.00013
Cl9 0.01617 0.00662 0.01434
Cl10 0.01779 -0.00615 -0.02268
Cl11 -0.00004 0.00047 0.00008
Cl12 -0.00096 0.00014 0.00075
Cl13 0.00117 -0.00077 -0.00196
Cl14 0.00090 0.00081 -0.00089
Cl15 -0.00037 -0.00022 0.00000
Cl16 0.00074 -0.00041 0.00036
Cl17 0.00168 0.00076 0.00062
Cl18 -0.13663 0.00869 0.01051
Cl19 -0.00043 0.00033 0.00062
Cl20 -0.00062 0.00023 0.00003
Cl21 0.00008 0.00017 0.00005
Cl22 0.00020 0.00061 -0.00041
Cl23 0.00052 0.00001 0.00013
Cl24 0.00008 0.00001 0.00032
Cl25 0.00688 -0.00848 0.00545
Cl26 -0.00001 0.00121 -0.00104
Cl27 0.00028 0.00005 -0.00014
Cl28 0.00037 0.00019 -0.00003
Cl29 -0.00087 0.00320 0.00164
Cl30 0.00201 0.00078 -0.00008
Cl31 -0.00041 -0.00031 0.00004
Cl32 -0.00033 -0.00056 0.00049
Cl33 -0.00015 0.00012 0.00047
Cl34 -0.00009 -0.00024 -0.00118
Cl35 0.00006 -0.00023 0.00050
Cl36 -0.00016 0.00011 -0.00038
Cl37 -0.00050 0.00127 -0.00058
Cl38 -0.00118 -0.00069 0.00287
Cl39 0.01541 0.01296 -0.00052
Cl40 0.00567 -0.00203 0.00011
Cl41 0.00046 -0.00028 -0.00020
Cl42 0.00002 -0.00015 0.00022

Cl18 moved by -0.01500 0.00000 0.00001; energy -100600.552448
Al1 0.00111 0.00104 0.00092
Al2 -0.01531 0.00385 0.01580
Al3 0.00013 0.00014 0.00175
Al4 -0.00189 0.00059 -0.00209
Al5 -0.05671 0.00553 -0.00078
Al6 -0.00059 -0.00022 0.00114
Al7 -0.00181 -0.00017 0.00008
Al8 -0.00142 -0.00103 0.00355
Al9 0.00110 0.00004 -0.00064
Al10 0.00264 -0.00009 0.00270
Bi1 0.00712 0.00182 -0.00335
Bi2 0.00205 0.00490 0.00066
Bi3 0.00061 0.00150 -0.00028
Bi4 0.00024 -0.00241 0.00285
Cl1 0.00019 -0.00037 -0.00083
Cl2 -0.00409 -0.00020 -0.00836
Cl3 0.00041 -0.00006 -0.00008
Cl4 -0.00113 -0.00002 -0.00026
Cl5 0.00002 -0.00023 0.00036
Cl6 -0.00057 -0.00012 -0.00022
Cl7 -0.00034 0.00111 -0.00030
Cl8 -0.00047 -0.00055 -0.00025
Cl9 -0.01764 -0.00654 -0.01483
Cl10 -0.01690 0.00584 0.02326
Cl11 0.00083 0.00028 -0.00045
Cl12 -0.00091 0.00012 0.00018
Cl13 -0.00070 0.00043 0.00102
Cl14 -0.00015 -0.00215 0.00002
Cl15 0.00121 -0.00007 -0.00061
Cl16 -0.00033 -0.00053 -0.00091
Cl17 -0.00206 -0.00017 0.00053
Cl18 0.13053 -0.00837 -0.00917
Cl19 0.00129 0.00002 -0.00001
Cl20 -0.00038 0.00020 -0.00025
Cl21 -0.00014 0.00032 -0.00011
Cl22 -0.00115 0.00011 -0.00173
Cl23 -0.00013 -0.00024 0.00001
Cl24 -0.00024 0.00037 -0.00083
Cl25 -0.00616 0.00841 -0.00570
Cl26 -0.00076 0.00020 0.00013
Cl27 -0.00055 -0.00018 0.00021
Cl28 0.00137 0.00012 0.00027
Cl29 0.00165 -0.00248 -0.00160
Cl30 -0.00046 0.00077 -0.00050
Cl31 -0.00077 -0.00003 -0.00051
Cl32 -0.00051 -0.00034 0.00046
Cl33 0.00042 0.00045 -0.00014
Cl34 0.00010 -0.00015 -0.00100
Cl35 0.00110 0.00052 -0.00058
Cl36 0.00036 0.00011 0.00008
Cl37 -0.00019 -0.00129 0.00134
Cl38 0.00086 0.00024 -0.00200
Cl39 -0.01683 -0.01252 0.00133
Cl40 -0.00439 0.00193 -0.00015
Cl41 -0.00008 -0.00027 -0.00024
Cl42 0.00040 -0.00021 0.00010

Cl18 moved by 0.00375 0.01452 0.00001; energy -100600.553070
Al1 0.00032 0.00128 0.00010
Al2 0.00260 0.00954 0.00576
Al3 0.00077 0.00101 0.00131
Al4 -0.00144 -0.00097 -0.00047
Al5 0.00842 0.00723 0.00040
Al6 -0.00038 -0.00056 0.00060
Al7 -0.00113 -0.00017 -0.00005
Al8 -0.00099 0.00194 0.00152
Al9 0.00014 0.00026 -0.00039
Al10 0.00126 -0.00012 0.00197
Bi1 -0.00582 0.00069 -0.00158
Bi2 -0.00462 -0.00306 0.00160
Bi3 0.00004 0.00146 -0.00036
Bi4 0.00023 -0.00338 0.00393
Cl1 0.00010 -0.00023 -0.00076
Cl2 0.00294 -0.00190 0.00379
Cl3 0.00098 0.00000 0.00013
Cl4 -0.00106 -0.00002 0.00007
Cl5 0.00014 0.00046 0.00058
Cl6 0.00045 0.00004 -0.00016
Cl7 -0.00027 0.00119 -0.00157
Cl8 -0.00030 -0.00082 0.00005
Cl9 0.00574 0.00033 0.00497
Cl10 -0.00126 -0.00428 -0.00012
Cl11 0.00057 0.00036 -0.00029
Cl12 -0.00118 0.00004 0.00040
Cl13 0.00008 -0.00021 -0.00019
Cl14 0.00098 0.00019 -0.00110
Cl15 0.00049 -0.00019 -0.00062
Cl16 0.00023 -0.00070 -0.00050
Cl17 -0.00001 -0.00035 0.00054
Cl18 -0.02517 -0.04371 -0.01558
Cl19 0.00030 -0.00063 0.00075
Cl20 -0.00047 0.00029 -0.00008
Cl21 -0.00007 0.00050 -0.00002
Cl22 -0.00012 0.00046 -0.00076
Cl23 0.00014 -0.00025 0.00011
Cl24 0.00007 0.00003 0.00002
Cl25 -0.00615 0.00486 -0.00401
Cl26 -0.00016 0.00132 -0.00097
Cl27 -0.00001 0.00025 -0.00008
Cl28 0.00081 0.00011 0.00009
Cl29 0.00248 0.01253 0.00880
Cl30 0.00172 0.00079 0.00008
Cl31 -0.00054 -0.00017 -0.00008
Cl32 -0.00038 -0.00044 0.00060
Cl33 0.00025 0.00057 -0.00016
Cl34 -0.00003 -0.00015 -0.00111
Cl35 0.00077 0.00024 -0.00022
Cl36 0.00004 0.00017 -0.00021
Cl37 -0.00036 0.00056 -0.00016
Cl38 -0.00042 0.00071 -0.00627
Cl39 0.01776 0.01127 -0.00074
Cl40 0.00106 0.00166 0.00030
Cl41 0.00028 -0.00003 -0.00024
Cl42 0.00018 -0.00004 0.00037

Cl18 moved by -0.00375 -0.01452 -0.00001; energy -100600.553071
Al1 0.00069 0.00075 0.00048
Al2 -0.00186 -0.00982 -0.00720
Al3 0.00047 -0.00156 -0.00103
Al4 -0.00157 0.00044 -0.00163
Al5 -0.00941 -0.00654 -0.00207
Al6 0.00001 -0.00006 0.00101
Al7 -0.00088 -0.00019 -0.00003
Al8 -0.00026 -0.00191 -0.00117
Al9 0.00077 0.00096 0.00040
Al10 0.00189 0.00040 0.00293
Bi1 0.00504 0.00049 -0.00366
Bi2 0.00336 0.00043 0.00015
Bi3 0.00021 0.00109 0.00008
Bi4 0.00011 -0.00172 0.00304
Cl1 0.00006 -0.00046 -0.00072
Cl2 -0.00250 0.00158 -0.00398
Cl3 0.00078 0.00024 -0.00005
Cl4 -0.00117 0.00007 -0.00020
Cl5 0.00002 -0.00116 0.00012
Cl6 -0.00013 -0.00013 -0.00029
Cl7 -0.00012 0.00110 -0.00004
Cl8 -0.00041 -0.00060 -0.00042
Cl9 -0.00694 -0.00013 -0.00512
Cl10 0.00167 0.00416 0.00139
Cl11 0.00022 0.00038 -0.00009
Cl12 -0.00070 0.00022 0.00053
Cl13 0.00041 -0.00014 -0.00079
Cl14 -0.00025 -0.00152 0.00024
Cl15 0.00034 -0.00009 0.00002
Cl16 0.00018 -0.00024 -0.00005
Cl17 -0.00037 0.00093 0.00061
Cl18 0.02511 0.04363 0.01718
Cl19 0.00057 0.00099 -0.00015
Cl20 -0.00053 0.00014 -0.00015
Cl21 0.00002 -0.00001 -0.00004
Cl22 -0.00083 0.00026 -0.00137
Cl23 0.00025 0.00002 0.00004
Cl24 -0.00023 0.00034 -0.00054
Cl25 0.00688 -0.00481 0.00371
Cl26 -0.00061 0.00008 0.00006
Cl27 -0.00025 -0.00037 0.00015
Cl28 0.00094 0.00020 0.00016
Cl29 -0.00175 -0.01226 -0.00911
Cl30 -0.00018 0.00076 -0.00067
Cl31 -0.00063 -0.00017 -0.00039
Cl32 -0.00046 -0.00045 0.00036
Cl33 0.00003 0.00001 0.00048
Cl34 0.00004 -0.00023 -0.00107
Cl35 0.00040 0.00005 0.00013
Cl36 0.00016 0.00004 -0.00009
Cl37 -0.00034 -0.00059 0.00093
Cl38 0.00009 -0.00112 0.00695
Cl39 -0.01897 -0.01087 0.00154
Cl40 0.00029 -0.00182 -0.00033
Cl41 0.00010 -0.00052 -0.00019
Cl42 0.00024 -0.00033 -0.00006

Cl18 moved by 0.00017 0.00091 0.01497; energy -100600.552570
Al1 -0.00033 0.00121 -0.00191
Al2 -0.00517 0.00863 0.04997
Al3 -0.00011 -0.00097 -0.00501
Al4 -0.00164 -0.00129 0.00061
Al5 -0.01184 0.00241 0.01443
Al6 0.00043 0.00055 -0.00082
Al7 -0.00053 0.00142 -0.00087
Al8 -0.00133 0.00460 -0.00326
Al9 0.00126 0.00009 -0.00012
Al10 0.00146 -0.00014 0.00102
Bi1 -0.00223 0.00062 -0.00032
Bi2 -0.00350 -0.00468 0.00371
Bi3 -0.00082 0.00083 -0.00304
Bi4 0.00029 -0.00296 0.00388
Cl1 -0.00003 -0.00050 -0.00014
Cl2 0.01194 -0.00137 0.01413
Cl3 0.00150 0.00022 0.00050
Cl4 -0.00065 0.00018 0.00094
Cl5 -0.00007 0.00077 0.00015
Cl6 0.00009 -0.00015 -0.00067
Cl7 -0.00022 0.00068 -0.00181
Cl8 -0.00023 -0.00072 0.00071
Cl9 0.01282 0.00402 0.00769
Cl10 -0.02226 0.00470 0.01190
Cl11 -0.00012 0.00007 0.00046
Cl12 0.00004 0.00048 0.00195
Cl13 -0.00128 0.00067 0.00215
Cl14 0.00030 -0.00076 -0.00162
Cl15 0.00004 -0.00175 0.00073
Cl16 0.00103 -0.00076 0.00051
Cl17 0.00045 0.00027 -0.00053
Cl18 0.00866 -0.02145 -0.11412
Cl19 0.00058 0.00021 0.00205
Cl20 -0.00061 -0.00018 0.00072
Cl21 -0.00014 0.00046 0.00008
Cl22 -0.00022 0.00044 -0.00089
Cl23 0.00023 -0.00016 0.00033
Cl24 0.00045 -0.00010 0.00114
Cl25 0.00496 -0.00526 0.00031
Cl26 -0.00033 0.00128 -0.00119
Cl27 -0.00013 0.00011 -0.00012
Cl28 0.00062 0.00006 -0.00014
Cl29 0.00257 0.01093 0.00499
Cl30 0.00116 0.00105 0.00006
Cl31 -0.00049 -0.00029 0.00056
Cl32 -0.00053 -0.00040 0.00089
Cl33 -0.00014 -0.00032 0.00117
Cl34 -0.00009 -0.00021 -0.00081
Cl35 0.00047 -0.00039 0.00027
Cl36 -0.00001 0.00025 -0.00007
Cl37 -0.00034 0.00102 -0.00114
Cl38 0.00024 -0.00477 0.01255
Cl39 0.00245 0.00182 -0.00208
Cl40 0.00106 -0.00022 -0.00037
Cl41 0.00028 -0.00014 -0.00008
Cl42 -0.00002 -0.00016 0.00057

Cl18 moved by -0.00017 -0.00091 -0.01497; energy -100600.552517
Al1 0.00133 0.00082 0.00249
Al2 0.00605 -0.01037 -0.05711
Al3 0.00135 0.00044 0.00533
Al4 -0.00137 0.00076 -0.00271
Al5 0.01098 -0.00161 -0.01616
Al6 -0.00080 -0.00117 0.00244
Al7 -0.00148 -0.00176 0.00080
Al8 0.00007 -0.00454 0.00365
Al9 -0.00034 0.00114 0.00014
Al10 0.00169 0.00042 0.00388
Bi1 0.00156 0.00054 -0.00495
Bi2 0.00224 0.00206 -0.00195
Bi3 0.00106 0.00172 0.00279
Bi4 0.00005 -0.00213 0.00306
Cl1 0.00019 -0.00019 -0.00134
Cl2 -0.01118 0.00109 -0.01401
Cl3 0.00027 0.00002 -0.00042
Cl4 -0.00157 -0.00012 -0.00107
Cl5 0.00023 -0.00148 0.00054
Cl6 0.00023 0.00005 0.00021
Cl7 -0.00016 0.00161 0.00021
Cl8 -0.00048 -0.00070 -0.00109
Cl9 -0.01425 -0.00388 -0.00793
Cl10 0.02326 -0.00495 -0.01089
Cl11 0.00092 0.00067 -0.00085
Cl12 -0.00193 -0.00023 -0.00103
Cl13 0.00171 -0.00100 -0.00309
Cl14 0.00046 -0.00054 0.00075
Cl15 0.00080 0.00143 -0.00131
Cl16 -0.00062 -0.00018 -0.00107
Cl17 -0.00083 0.00033 0.00168
Cl18 -0.00895 0.02285 0.12152
Cl19 0.00028 0.00014 -0.00145
Cl20 -0.00039 0.00061 -0.00094
Cl21 0.00008 0.00003 -0.00014
Cl22 -0.00073 0.00029 -0.00125
Cl23 0.00016 -0.00007 -0.00018
Cl24 -0.00062 0.00047 -0.00166
Cl25 -0.00437 0.00539 -0.00073
Cl26 -0.00044 0.00012 0.00031
Cl27 -0.00014 -0.00024 0.00019
Cl28 0.00113 0.00025 0.00038
Cl29 -0.00185 -0.01051 -0.00507
Cl30 0.00037 0.00050 -0.00064
Cl31 -0.00069 -0.00005 -0.00103
Cl32 -0.00031 -0.00049 0.00005
Cl33 0.00042 0.00090 -0.00087
Cl34 0.00010 -0.00017 -0.00137
Cl35 0.00070 0.00067 -0.00036
Cl36 0.00021 -0.00003 -0.00024
Cl37 -0.00036 -0.00105 0.00191
Cl38 -0.00057 0.00452 -0.01209
Cl39 -0.00431 -0.00181 0.00291
Cl40 0.00028 0.00001 0.00033
Cl41 0.00010 -0.00041 -0.00036
Cl42 0.00044 -0.00020 -0.00025

Cl19 moved by 0.01500 0.00000 -0.00001; energy -100600.553149
Al1 0.00032 0.00103 0.00030
Al2 0.00963 -0.00088 -0.00327
Al3 0.00981 -0.00370 0.00111
Al4 -0.00136 -0.00035 -0.00077
Al5 0.00034 -0.00036 -0.00384
Al6 0.00053 -0.00335 0.00138
Al7 -0.00087 -0.00050 0.00016
Al8 -0.00062 -0.00012 -0.00014
Al9 0.00038 0.00080 -0.00015
Al10 0.00118 0.00028 0.00238
Bi1 -0.00124 0.00037 -0.00249
Bi2 -0.00055 -0.00418 0.00126
Bi3 -0.00049 0.00030 -0.00278
Bi4 -0.00058 -0.00226 0.00312
Cl1 0.00008 0.00005 -0.00119
Cl2 0.00019 -0.00011 0.00002
Cl3 0.00119 0.00019 0.00002
Cl4 -0.00253 -0.00070 0.00202
Cl5 0.00000 -0.00039 0.00032
Cl6 0.00031 -0.00004 -0.00017
Cl7 -0.00005 0.00095 -0.00082
Cl8 -0.00052 -0.00073 -0.00018
Cl9 0.00742 -0.00026 -0.00926
Cl10 0.00455 0.00156 0.01092
Cl11 0.00552 0.01174 -0.00441
Cl12 0.00722 -0.00814 0.00412
Cl13 0.00014 -0.00021 0.00012
Cl14 0.00034 -0.00045 -0.00058
Cl15 0.00035 -0.00012 -0.00030
Cl16 0.00031 -0.00045 -0.00021
Cl17 0.00089 0.00061 0.00110
Cl18 -0.00088 0.00007 0.00096
Cl19 -0.03846 0.00634 0.00306
Cl20 -0.00051 0.00027 -0.00015
Cl21 0.00119 -0.00138 0.00021
Cl22 0.00019 0.00075 -0.00095
Cl23 0.00030 0.00012 -0.00002
Cl24 0.00021 0.00004 -0.00074
Cl25 0.00030 -0.00010 0.00032
Cl26 -0.00038 0.00078 -0.00039
Cl27 -0.00011 -0.00009 0.00004
Cl28 0.00074 0.00020 0.00000
Cl29 -0.00155 0.00068 -0.00032
Cl30 0.00095 0.00078 -0.00025
Cl31 -0.00056 -0.00016 -0.00022
Cl32 -0.00043 -0.00055 0.00067
Cl33 -0.00078 0.00039 0.00017
Cl34 0.00123 0.00037 -0.00103
Cl35 0.00058 0.00016 -0.00001
Cl36 -0.00003 0.00014 -0.00026
Cl37 -0.00045 0.00049 0.00002
Cl38 -0.00452 -0.00004 0.00030
Cl39 -0.00066 0.00054 0.00054
Cl40 0.00086 -0.00016 -0.00002
Cl41 0.00049 -0.00037 -0.00022
Cl42 0.00037 0.00012 0.00052

Cl19 moved by -0.01500 0.00000 0.00001; energy -100600.553137
Al1 0.00068 0.00099 0.00028
Al2 -0.00874 0.00025 0.00143
Al3 -0.00849 0.00279 -0.00082
Al4 -0.00164 -0.00017 -0.00133
Al5 -0.00115 0.00114 0.00207
Al6 -0.00088 0.00272 0.00022
Al7 -0.00113 0.00015 -0.00023
Al8 -0.00063 0.00014 0.00049
Al9 0.00054 0.00045 0.00016
Al10 0.00196 0.00000 0.00252
Bi1 0.00049 0.00078 -0.00277
Bi2 -0.00073 0.00155 0.00051
Bi3 0.00073 0.00226 0.00254
Bi4 0.00093 -0.00283 0.00383
Cl1 0.00008 -0.00075 -0.00030
Cl2 0.00024 -0.00018 -0.00020
Cl3 0.00057 0.00005 0.00005
Cl4 0.00031 0.00075 -0.00208
Cl5 0.00016 -0.00034 0.00037
Cl6 0.00001 -0.00005 -0.00029
Cl7 -0.00033 0.00134 -0.00078
Cl8 -0.00019 -0.00068 -0.00019
Cl9 -0.00876 0.00048 0.00937
Cl10 -0.00388 -0.00169 -0.00964
Cl11 -0.00465 -0.01079 0.00395
Cl12 -0.00926 0.00862 -0.00325
Cl13 0.00035 -0.00015 -0.00111
Cl14 0.00042 -0.00085 -0.00029
Cl15 0.00048 -0.00016 -0.00031
Cl16 0.00010 -0.00049 -0.00035
Cl17 -0.00125 -0.00001 0.00006
Cl18 0.00085 -0.00010 0.00065
Cl19 0.03930 -0.00568 -0.00229
Cl20 -0.00049 0.00016 -0.00008
Cl21 -0.00121 0.00181 -0.00027
Cl22 -0.00116 -0.00005 -0.00118
Cl23 0.00010 -0.00034 0.00017
Cl24 -0.00036 0.00033 0.00020
Cl25 0.00034 0.00018 -0.00063
Cl26 -0.00040 0.00062 -0.00050
Cl27 -0.00016 -0.00004 0.00003
Cl28 0.00100 0.00011 0.00025
Cl29 0.00227 -0.00003 0.00025
Cl30 0.00060 0.00077 -0.00033
Cl31 -0.00062 -0.00017 -0.00025
Cl32 -0.00040 -0.00035 0.00028
Cl33 0.00105 0.00017 0.00015
Cl34 -0.00121 -0.00075 -0.00115
Cl35 0.00058 0.00013 -0.00007
Cl36 0.00023 0.00007 -0.00005
Cl37 -0.00025 -0.00051 0.00075
Cl38 0.00419 -0.00058 0.00030
Cl39 -0.00103 -0.00040 0.00028
Cl40 0.00049 -0.00003 -0.00002
Cl41 -0.00010 -0.00018 -0.00022
Cl42 0.00005 -0.00048 -0.00019

Cl19 moved by 0.00375 0.01452 0.00001; energy -100600.552504
Al1 0.00096 0.00167 -0.00011
Al2 0.00228 0.02092 0.02160
Al3 0.00013 0.05765 -0.00865
Al4 -0.00168 -0.00111 -0.00059
Al5 -0.00043 0.00108 -0.00069
Al6 -0.00030 -0.00486 0.00182
Al7 -0.00101 -0.00090 0.00030
Al8 -0.00080 -0.00003 0.00001
Al9 0.00040 0.00010 0.00025
Al10 0.00147 -0.00032 0.00178
Bi1 -0.00041 0.00062 -0.00241
Bi2 -0.00585 -0.00331 0.00252
Bi3 0.00118 0.00294 0.00167
Bi4 -0.00077 -0.00535 0.00239
Cl1 0.00017 0.00048 -0.00145
Cl2 0.00025 -0.00041 -0.00010
Cl3 0.00058 -0.00048 0.00013
Cl4 -0.00269 0.00029 -0.00603
Cl5 0.00016 -0.00012 0.00020
Cl6 0.00005 0.00000 -0.00027
Cl7 -0.00018 0.00159 -0.00073
Cl8 -0.00037 -0.00095 0.00024
Cl9 0.00138 -0.00195 -0.00232
Cl10 0.00154 -0.00104 0.00253
Cl11 0.00925 0.01341 -0.00595
Cl12 -0.00774 0.00352 -0.00248
Cl13 0.00028 -0.00017 -0.00120
Cl14 0.00051 -0.00024 -0.00121
Cl15 0.00046 -0.00011 -0.00035
Cl16 0.00002 -0.00051 -0.00020
Cl17 -0.00005 0.00015 0.00057
Cl18 -0.00008 -0.00084 0.00092
Cl19 -0.00328 -0.12839 -0.00507
Cl20 -0.00046 0.00075 -0.00028
Cl21 -0.00163 0.00263 -0.00031
Cl22 0.00103 0.00089 -0.00113
Cl23 0.00007 -0.00068 0.00014
Cl24 -0.00025 0.00022 0.00009
Cl25 0.00035 -0.00017 -0.00036
Cl26 -0.00046 0.00110 -0.00016
Cl27 -0.00004 0.00023 -0.00009
Cl28 0.00087 0.00024 -0.00022
Cl29 0.00326 0.01034 -0.01496
Cl30 0.00181 0.00077 0.00007
Cl31 -0.00063 -0.00006 0.00012
Cl32 -0.00040 -0.00045 0.00024
Cl33 0.00025 0.00157 -0.00057
Cl34 0.00114 0.00091 -0.00063
Cl35 0.00066 0.00038 -0.00010
Cl36 0.00007 0.00022 -0.00039
Cl37 -0.00031 0.00090 0.00007
Cl38 -0.00167 0.02608 0.02063
Cl39 -0.00072 -0.00028 0.00040
Cl40 0.00057 -0.00005 -0.00002
Cl41 0.00027 0.00082 -0.00044
Cl42 0.00078 0.00030 0.00080

Cl19 moved by -0.00375 -0.01452 -0.00001; energy -100600.552520
Al1 0.00005 0.00035 0.00070
Al2 -0.00158 -0.02154 -0.02288
Al3 0.00055 -0.05365 0.00725
Al4 -0.00132 0.00060 -0.00151
Al5 -0.00040 -0.00028 -0.00101
Al6 -0.00005 0.00424 -0.00021
Al7 -0.00099 0.00055 -0.00036
Al8 -0.00045 0.00005 0.00036
Al9 0.00051 0.00114 -0.00023
Al10 0.00168 0.00059 0.00312
Bi1 -0.00033 0.00056 -0.00285
Bi2 0.00459 0.00064 -0.00079
Bi3 -0.00095 -0.00041 -0.00191
Bi4 0.00112 0.00029 0.00454
Cl1 -0.00001 -0.00118 -0.00004
Cl2 0.00018 0.00012 -0.00008
Cl3 0.00118 0.00072 -0.00006
Cl4 0.00048 -0.00026 0.00595
Cl5 0.00000 -0.00061 0.00048
Cl6 0.00028 -0.00009 -0.00019
Cl7 -0.00020 0.00069 -0.00086
Cl8 -0.00034 -0.00046 -0.00061
Cl9 -0.00246 0.00216 0.00212
Cl10 -0.00100 0.00084 -0.00154
Cl11 -0.00819 -0.01240 0.00542
Cl12 0.00582 -0.00327 0.00340
Cl13 0.00022 -0.00019 0.00020
Cl14 0.00026 -0.00106 0.00035
Cl15 0.00038 -0.00017 -0.00026
Cl16 0.00039 -0.00043 -0.00036
Cl17 -0.00033 0.00044 0.00058
Cl18 0.00006 0.00081 0.00068
Cl19 0.00455 0.12366 0.00658
Cl20 -0.00054 -0.00032 0.00004
Cl21 0.00163 -0.00218 0.00026
Cl22 -0.00203 -0.00018 -0.00099
Cl23 0.00033 0.00046 0.00001
Cl24 0.00009 0.00016 -0.00061
Cl25 0.00028 0.00026 0.00003
Cl26 -0.00032 0.00030 -0.00072
Cl27 -0.00022 -0.00035 0.00016
Cl28 0.00087 0.00007 0.00046
Cl29 -0.00251 -0.00979 0.01519
Cl30 -0.00027 0.00079 -0.00064
Cl31 -0.00054 -0.00028 -0.00059
Cl32 -0.00044 -0.00045 0.00071
Cl33 0.00002 -0.00101 0.00090
Cl34 -0.00111 -0.00129 -0.00155
Cl35 0.00051 -0.00010 0.00002
Cl36 0.00013 0.00000 0.00008
Cl37 -0.00039 -0.00091 0.00069
Cl38 0.00127 -0.02585 -0.01934
Cl39 -0.00097 0.00041 0.00042
Cl40 0.00078 -0.00014 -0.00002
Cl41 0.00011 -0.00139 0.00000
Cl42 -0.00036 -0.00066 -0.00048

Cl19 moved by 0.00017 0.00091 0.01497; energy -100600.552515
Al1 0.00075 0.00005 0.00063
Al2 -0.00012 0.01408 0.05311
Al3 0.00077 0.00632 0.01338
Al4 -0.00132 0.00051 -0.00318
Al5 -0.00049 -0.00030 -0.00608
Al6 -0.00016 0.00270 0.00108
Al7 -0.00117 0.00006 -0.00134
Al8 -0.00080 -0.00030 -0.00253
Al9 0.00025 0.00130 -0.00237
Al10 0.00180 0.00001 0.00452
Bi1 -0.00098 -0.00075 -0.00308
Bi2 0.00340 0.00235 0.00175
Bi3 -0.00650 0.00134 -0.00302
Bi4 0.00020 -0.00231 0.00588
Cl1 0.00005 -0.00085 -0.00014
Cl2 0.00026 -0.00015 0.00119
Cl3 0.00210 0.00081 0.00014
Cl4 0.00516 -0.00940 0.02067
Cl5 -0.00006 -0.00081 0.00082
Cl6 0.00041 0.00004 0.00040
Cl7 -0.00016 0.00169 -0.00143
Cl8 -0.00038 -0.00029 -0.00093
Cl9 -0.01121 -0.00012 0.00836
Cl10 0.00731 0.00156 0.01194
Cl11 -0.00341 -0.00688 0.00090
Cl12 0.00313 -0.00364 0.00012
Cl13 0.00053 -0.00048 0.00099
Cl14 0.00032 -0.00106 0.00018
Cl15 0.00036 -0.00001 -0.00009
Cl16 0.00015 -0.00014 0.00057
Cl17 0.00069 0.00086 0.00145
Cl18 0.00030 0.00032 0.00253
Cl19 0.00306 -0.01528 -0.12319
Cl20 -0.00053 0.00009 -0.00013
Cl21 0.00011 0.00028 -0.00037
Cl22 -0.00069 0.00022 -0.00227
Cl23 0.00074 0.00024 0.00001
Cl24 -0.00081 0.00066 0.00128
Cl25 0.00033 -0.00022 0.00122
Cl26 -0.00027 0.00067 -0.00118
Cl27 -0.00028 -0.00032 0.00050
Cl28 0.00102 0.00021 0.00094
Cl29 -0.00240 -0.01211 0.01249
Cl30 -0.00022 0.00054 -0.00143
Cl31 -0.00064 0.00009 -0.00072
Cl32 -0.00030 -0.00112 0.00153
Cl33 0.00016 -0.00066 -0.00046
Cl34 -0.00080 -0.00105 -0.00185
Cl35 0.00057 0.00015 0.00032
Cl36 0.00019 0.00010 0.00046
Cl37 -0.00045 -0.00080 0.00160
Cl38 -0.00062 0.02233 0.00475
Cl39 -0.00042 0.00066 0.00072
Cl40 0.00083 0.00000 0.00083
Cl41 0.00008 -0.00043 -0.00048
Cl42 0.00018 -0.00080 -0.00097

Cl19 moved by -0.00017 -0.00091 -0.01497; energy -100600.552534
Al1 0.00026 0.00198 -0.00005
Al2 0.00081 -0.01327 -0.04903
Al3 0.00045 -0.00662 -0.01312
Al4 -0.00169 -0.00103 0.00107
Al5 -0.00032 0.00109 0.00428
Al6 -0.00020 -0.00329 0.00052
Al7 -0.00083 -0.00040 0.00126
Al8 -0.00045 0.00032 0.00287
Al9 0.00067 -0.00006 0.00238
Al10 0.00134 0.00028 0.00039
Bi1 0.00024 0.00190 -0.00217
Bi2 -0.00466 -0.00496 0.00002
Bi3 0.00679 0.00120 0.00273
Bi4 0.00014 -0.00278 0.00110
Cl1 0.00011 0.00014 -0.00133
Cl2 0.00017 -0.00014 -0.00136
Cl3 -0.00034 -0.00057 -0.00007
Cl4 -0.00749 0.00978 -0.02136
Cl5 0.00022 0.00008 -0.00013
Cl6 -0.00009 -0.00014 -0.00086
Cl7 -0.00022 0.00060 -0.00017
Cl8 -0.00033 -0.00112 0.00055
Cl9 0.00979 0.00033 -0.00834
Cl10 -0.00651 -0.00169 -0.01063
Cl11 0.00417 0.00755 -0.00123
Cl12 -0.00492 0.00384 0.00087
Cl13 -0.00005 0.00013 -0.00198
Cl14 0.00044 -0.00025 -0.00105
Cl15 0.00047 -0.00027 -0.00051
Cl16 0.00027 -0.00080 -0.00112
Cl17 -0.00104 -0.00025 -0.00028
Cl18 -0.00033 -0.00034 -0.00092
Cl19 -0.00202 0.01390 0.11820
Cl20 -0.00047 0.00034 -0.00010
Cl21 -0.00017 0.00022 0.00030
Cl22 -0.00025 0.00050 0.00014
Cl23 -0.00035 -0.00046 0.00014
Cl24 0.00068 -0.00030 -0.00184
Cl25 0.00030 0.00030 -0.00154
Cl26 -0.00050 0.00073 0.00028
Cl27 0.00002 0.00019 -0.00042
Cl28 0.00072 0.00009 -0.00069
Cl29 0.00311 0.01242 -0.01224
Cl30 0.00176 0.00101 0.00083
Cl31 -0.00053 -0.00043 0.00025
Cl32 -0.00054 0.00023 -0.00058
Cl33 0.00011 0.00122 0.00078
Cl34 0.00080 0.00067 -0.00034
Cl35 0.00059 0.00013 -0.00040
Cl36 0.00001 0.00011 -0.00076
Cl37 -0.00025 0.00077 -0.00083
Cl38 0.00029 -0.02248 -0.00409
Cl39 -0.00127 -0.00051 0.00011
Cl40 0.00053 -0.00019 -0.00087
Cl41 0.00030 -0.00013 0.00004
Cl42 0.00024 0.00043 0.00128

Cl20 moved by 0.01500 0.00000 -0.00001; energy -100600.553119
Al1 0.00019 0.00103 0.00003
Al2 0.00054 -0.00048 -0.00058
Al3 0.00131 -0.00314 0.00087
Al4 -0.00070 -0.00138 -0.00415
Al5 -0.00032 0.00003 -0.00073
Al6 0.00862 -0.00164 0.00120
Al7 0.00777 -0.00074 -0.00201
Al8 -0.00041 -0.00283 0.00039
Al9 -0.00011 0.00030 0.00006
Al10 0.00129 0.00010 0.00234
Bi1 -0.00046 0.00077 -0.00277
Bi2 -0.00060 -0.00142 0.00043
Bi3 -0.00073 0.00143 -0.00036
Bi4 -0.00009 -0.00362 0.00085
Cl1 -0.00401 -0.00107 -0.00098
Cl2 0.00017 -0.00008 -0.00006
Cl3 0.00112 0.00012 0.00006
Cl4 -0.00089 0.00036 0.00027
Cl5 0.00018 0.00009 0.00042
Cl6 0.00035 -0.00004 -0.00022
Cl7 -0.00019 0.00103 -0.00060
Cl8 -0.00034 -0.00070 -0.00016
Cl9 -0.00060 0.00009 -0.00005
Cl10 0.00020 -0.00003 0.00043
Cl11 -0.00047 0.00051 -0.00017
Cl12 0.00023 0.00072 0.00048
Cl13 0.00031 -0.00016 -0.00044
Cl14 0.00036 -0.00099 0.00028
Cl15 -0.00119 0.00061 -0.00089
Cl16 0.00056 -0.00019 -0.00010
Cl17 -0.00016 0.00028 0.00057
Cl18 -0.00013 0.00005 0.00070
Cl19 0.00042 0.00022 0.00026
Cl20 -0.04155 0.00278 0.00324
Cl21 0.00039 0.00057 0.00016
Cl22 0.00081 -0.00017 -0.00225
Cl23 0.00066 -0.00045 0.00021
Cl24 0.00076 0.00109 -0.00027
Cl25 0.00029 0.00051 -0.00047
Cl26 -0.00046 0.00070 0.00020
Cl27 0.00080 0.00034 0.00053
Cl28 -0.00007 0.00022 0.00025
Cl29 0.00030 0.00030 -0.00003
Cl30 0.00091 0.00078 -0.00028
Cl31 -0.00075 -0.00017 -0.00019
Cl32 -0.00036 -0.00047 0.00041
Cl33 0.00478 0.01045 -0.00339
Cl34 0.00808 -0.00870 0.00239
Cl35 0.00873 0.00068 -0.00986
Cl36 0.00619 0.00278 0.01217
Cl37 -0.00039 0.00003 0.00047
Cl38 -0.00019 0.00011 -0.00001
Cl39 -0.00089 0.00006 0.00041
Cl40 0.00082 -0.00003 0.00004
Cl41 0.00044 -0.00021 -0.00022
Cl42 -0.00150 -0.00043 0.00112

Cl20 moved by -0.01500 0.00000 0.00001; energy -100600.553134
Al1 0.00083 0.00100 0.00055
Al2 0.00029 0.00005 -0.00095
Al3 -0.00008 0.00259 -0.00056
Al4 -0.00232 0.00087 0.00205
Al5 -0.00050 0.00076 -0.00104
Al6 -0.00902 0.00138 0.00044
Al7 -0.00983 0.00057 0.00231
Al8 -0.00083 0.00284 -0.00006
Al9 0.00103 0.00094 -0.00005
Al10 0.00186 0.00018 0.00257
Bi1 -0.00028 0.00039 -0.00249
Bi2 -0.00067 -0.00121 0.00132
Bi3 0.00098 0.00113 0.00013
Bi4 0.00044 -0.00148 0.00612
Cl1 0.00416 0.00058 -0.00039
Cl2 0.00026 -0.00021 -0.00012
Cl3 0.00064 0.00013 0.00001
Cl4 -0.00133 -0.00030 -0.00041
Cl5 -0.00002 -0.00084 0.00026
Cl6 -0.00002 -0.00006 -0.00023
Cl7 -0.00019 0.00127 -0.00099
Cl8 -0.00037 -0.00072 -0.00022
Cl9 -0.00060 0.00008 -0.00005
Cl10 0.00040 -0.00013 0.00067
Cl11 0.00127 0.00025 -0.00022
Cl12 -0.00213 -0.00046 0.00044
Cl13 0.00018 -0.00020 -0.00056
Cl14 0.00040 -0.00031 -0.00115
Cl15 0.00202 -0.00093 0.00031
Cl16 -0.00015 -0.00075 -0.00045
Cl17 -0.00020 0.00032 0.00058
Cl18 0.00011 -0.00008 0.00092
Cl19 0.00044 0.00014 0.00033
Cl20 0.04058 -0.00267 -0.00365
Cl21 -0.00043 -0.00008 -0.00021
Cl22 -0.00180 0.00092 0.00017
Cl23 -0.00029 0.00025 -0.00006
Cl24 -0.00090 -0.00069 -0.00026
Cl25 0.00035 -0.00042 0.00015
Cl26 -0.00031 0.00070 -0.00110
Cl27 -0.00107 -0.00047 -0.00046
Cl28 0.00182 0.00008 0.00001
Cl29 0.00043 0.00029 0.00000
Cl30 0.00062 0.00077 -0.00031
Cl31 -0.00042 -0.00017 -0.00028
Cl32 -0.00047 -0.00042 0.00054
Cl33 -0.00458 -0.01006 0.00377
Cl34 -0.00792 0.00810 -0.00453
Cl35 -0.00741 -0.00042 0.00955
Cl36 -0.00610 -0.00262 -0.01271
Cl37 -0.00031 -0.00006 0.00030
Cl38 -0.00014 -0.00051 0.00074
Cl39 -0.00080 0.00008 0.00042
Cl40 0.00053 -0.00016 -0.00008
Cl41 -0.00006 -0.00034 -0.00022
Cl42 0.00193 0.00007 -0.00086

Cl20 moved by 0.00375 0.01452 0.00001; energy -100600.552557
Al1 -0.00025 0.00043 -0.00011
Al2 0.00042 -0.00093 -0.00034
Al3 0.00048 -0.00473 0.00130
Al4 -0.00156 0.00055 -0.00086
Al5 -0.00075 -0.00052 -0.00014
Al6 0.00164 0.05108 -0.00383
Al7 0.00048 0.02160 0.02313
Al8 -0.00497 -0.00125 0.00153
Al9 0.00037 0.00059 0.00003
Al10 0.00200 0.00084 0.00214
Bi1 -0.00038 -0.00008 -0.00220
Bi2 -0.00092 -0.00121 0.00035
Bi3 -0.00053 -0.00113 -0.00135
Bi4 0.00143 -0.00035 0.00535
Cl1 -0.00206 0.02370 0.01870
Cl2 0.00069 0.00077 -0.00064
Cl3 0.00107 0.00127 -0.00012
Cl4 -0.00064 0.00053 0.00060
Cl5 0.00035 -0.00077 0.00028
Cl6 -0.00008 -0.00006 -0.00035
Cl7 -0.00020 0.00110 -0.00108
Cl8 -0.00037 -0.00049 0.00006
Cl9 -0.00056 0.00027 -0.00012
Cl10 0.00030 0.00003 0.00033
Cl11 0.00058 0.00174 -0.00093
Cl12 0.00014 0.00122 0.00079
Cl13 0.00021 0.00020 -0.00023
Cl14 0.00040 -0.00092 -0.00030
Cl15 0.00359 0.00771 -0.01317
Cl16 0.00046 -0.00043 -0.00040
Cl17 0.00003 0.00067 0.00044
Cl18 -0.00002 0.00007 0.00040
Cl19 0.00048 0.00071 0.00014
Cl20 -0.00832 -0.11791 -0.01143
Cl21 0.00030 -0.00040 0.00024
Cl22 -0.00112 0.00029 -0.00048
Cl23 -0.00058 0.00109 0.00009
Cl24 0.00235 0.00119 -0.00039
Cl25 0.00078 0.00045 -0.00091
Cl26 -0.00042 0.00079 -0.00132
Cl27 -0.00008 -0.00037 0.00010
Cl28 0.00086 -0.00081 0.00032
Cl29 0.00043 0.00032 -0.00009
Cl30 0.00070 0.00073 -0.00009
Cl31 -0.00056 -0.00040 0.00011
Cl32 -0.00041 -0.00011 0.00053
Cl33 0.00799 0.01198 -0.00461
Cl34 -0.00699 0.00362 -0.00402
Cl35 0.00322 -0.00202 -0.00267
Cl36 0.00196 -0.00102 0.00250
Cl37 -0.00031 -0.00026 0.00032
Cl38 -0.00012 0.00056 -0.00032
Cl39 -0.00075 0.00038 0.00028
Cl40 0.00066 -0.00008 0.00000
Cl41 -0.00018 -0.00099 -0.00007
Cl42 -0.00121 0.00077 -0.00749

Cl20 moved by -0.00375 -0.01452 -0.00001; energy -100600.552530
Al1 0.00125 0.00161 0.00070
Al2 0.00042 0.00050 -0.00120
Al3 0.00075 0.00419 -0.00100
Al4 -0.00144 -0.00108 -0.00131
Al5 -0.00008 0.00132 -0.00164
Al6 -0.00166 -0.05640 0.00696
Al7 -0.00237 -0.02175 -0.02336
Al8 0.00371 0.00133 -0.00118
Al9 0.00054 0.00064 -0.00001
Al10 0.00115 -0.00055 0.00277
Bi1 -0.00036 0.00124 -0.00307
Bi2 -0.00035 -0.00141 0.00137
Bi3 0.00078 0.00366 0.00112
Bi4 -0.00107 -0.00472 0.00161
Cl1 0.00230 -0.02497 -0.02072
Cl2 -0.00026 -0.00106 0.00046
Cl3 0.00070 -0.00102 0.00019
Cl4 -0.00158 -0.00047 -0.00073
Cl5 -0.00019 0.00004 0.00041
Cl6 0.00040 -0.00002 -0.00010
Cl7 -0.00018 0.00120 -0.00051
Cl8 -0.00033 -0.00093 -0.00043
Cl9 -0.00064 -0.00010 0.00001
Cl10 0.00031 -0.00020 0.00078
Cl11 0.00022 -0.00098 0.00054
Cl12 -0.00204 -0.00097 0.00012
Cl13 0.00028 -0.00055 -0.00076
Cl14 0.00037 -0.00039 -0.00054
Cl15 -0.00276 -0.00796 0.01235
Cl16 -0.00006 -0.00052 -0.00016
Cl17 -0.00040 -0.00008 0.00072
Cl18 0.00000 -0.00010 0.00122
Cl19 0.00038 -0.00035 0.00046
Cl20 0.00697 0.12349 0.01033
Cl21 -0.00034 0.00087 -0.00030
Cl22 0.00016 0.00043 -0.00165
Cl23 0.00096 -0.00130 0.00005
Cl24 -0.00244 -0.00078 -0.00016
Cl25 -0.00014 -0.00038 0.00059
Cl26 -0.00035 0.00061 0.00043
Cl27 -0.00018 0.00026 -0.00002
Cl28 0.00088 0.00112 -0.00006
Cl29 0.00029 0.00027 0.00006
Cl30 0.00084 0.00082 -0.00049
Cl31 -0.00061 0.00006 -0.00058
Cl32 -0.00043 -0.00078 0.00041
Cl33 -0.00796 -0.01165 0.00504
Cl34 0.00706 -0.00400 0.00184
Cl35 -0.00216 0.00226 0.00268
Cl36 -0.00168 0.00129 -0.00269
Cl37 -0.00038 0.00024 0.00046
Cl38 -0.00021 -0.00096 0.00105
Cl39 -0.00094 -0.00024 0.00054
Cl40 0.00069 -0.00011 -0.00003
Cl41 0.00056 0.00043 -0.00037
Cl42 0.00162 -0.00111 0.00778

Cl20 moved by 0.00017 0.00091 0.01497; energy -100600.552484
Al1 0.00079 0.00087 0.00220
Al2 0.00029 0.00003 -0.00208
Al3 0.00070 0.00224 0.00047
Al4 -0.00165 -0.00127 -0.00648
Al5 -0.00011 0.00133 -0.00273
Al6 -0.00022 0.00822 0.01400
Al7 -0.00228 0.01306 0.05425
Al8 0.00246 0.00340 0.00040
Al9 -0.00022 -0.00033 -0.00009
Al10 0.00155 -0.00072 0.00340
Bi1 -0.00074 0.00118 -0.00552
Bi2 -0.00097 -0.00154 -0.00285
Bi3 0.00039 0.00169 0.00201
Bi4 -0.00647 -0.00222 0.00060
Cl1 -0.00042 0.02150 0.00428
Cl2 -0.00032 -0.00071 0.00046
Cl3 0.00064 0.00000 -0.00027
Cl4 -0.00135 -0.00052 -0.00102
Cl5 0.00055 0.00025 0.00058
Cl6 0.00030 0.00034 0.00060
Cl7 -0.00001 0.00037 0.00062
Cl8 -0.00041 -0.00041 -0.00088
Cl9 -0.00065 -0.00003 0.00017
Cl10 0.00038 -0.00011 0.00120
Cl11 0.00043 -0.00047 -0.00090
Cl12 -0.00168 -0.00062 -0.00021
Cl13 0.00038 -0.00016 -0.00103
Cl14 0.00043 -0.00118 0.00161
Cl15 -0.00225 -0.00933 0.00962
Cl16 -0.00034 -0.00103 -0.00094
Cl17 -0.00055 -0.00017 0.00090
Cl18 0.00013 -0.00001 0.00161
Cl19 0.00040 0.00005 0.00028
Cl20 0.00250 -0.01857 -0.12482
Cl21 0.00122 0.00054 0.00016
Cl22 -0.00234 0.00125 0.00133
Cl23 0.00035 -0.00022 -0.00004
Cl24 -0.00071 -0.00045 -0.00139
Cl25 0.00002 -0.00058 0.00097
Cl26 -0.00013 0.00031 0.00110
Cl27 0.00067 0.00053 0.00076
Cl28 0.00126 0.00064 0.00181
Cl29 0.00037 0.00049 0.00008
Cl30 0.00088 0.00108 0.00048
Cl31 -0.00060 0.00014 -0.00116
Cl32 -0.00023 -0.00010 -0.00014
Cl33 -0.00286 -0.00537 0.00076
Cl34 0.00409 -0.00393 -0.00159
Cl35 -0.00943 -0.00083 0.00836
Cl36 0.00978 0.00273 0.01317
Cl37 -0.00029 -0.00006 0.00175
Cl38 -0.00018 -0.00071 0.00084
Cl39 -0.00094 -0.00017 0.00070
Cl40 0.00094 0.00020 0.00058
Cl41 0.00151 0.00034 -0.00034
Cl42 0.00495 -0.01101 0.02236

Cl20 moved by -0.00017 -0.00091 -0.01497; energy -100600.552457
Al1 0.00022 0.00115 -0.00162
Al2 0.00054 -0.00047 0.00057
Al3 0.00055 -0.00283 -0.00015
Al4 -0.00137 0.00077 0.00439
Al5 -0.00072 -0.00054 0.00096
Al6 -0.00012 -0.00902 -0.01233
Al7 0.00051 -0.01462 -0.06031
Al8 -0.00372 -0.00340 -0.00007
Al9 0.00113 0.00158 0.00010
Al10 0.00160 0.00101 0.00151
Bi1 -0.00001 -0.00002 0.00026
Bi2 -0.00031 -0.00109 0.00461
Bi3 -0.00015 0.00085 -0.00227
Bi4 0.00677 -0.00285 0.00641
Cl1 0.00058 -0.02246 -0.00571
Cl2 0.00076 0.00042 -0.00063
Cl3 0.00112 0.00024 0.00034
Cl4 -0.00087 0.00058 0.00090
Cl5 -0.00039 -0.00100 0.00011
Cl6 0.00002 -0.00044 -0.00105
Cl7 -0.00037 0.00192 -0.00223
Cl8 -0.00029 -0.00100 0.00051
Cl9 -0.00054 0.00020 -0.00028
Cl10 0.00022 -0.00006 -0.00010
Cl11 0.00037 0.00123 0.00051
Cl12 -0.00019 0.00089 0.00113
Cl13 0.00011 -0.00020 0.00004
Cl14 0.00034 -0.00012 -0.00248
Cl15 0.00312 0.00926 -0.01046
Cl16 0.00076 0.00009 0.00039
Cl17 0.00018 0.00077 0.00025
Cl18 -0.00015 -0.00002 0.00001
Cl19 0.00046 0.00030 0.00031
Cl20 -0.00366 0.02071 0.13051
Cl21 -0.00125 -0.00005 -0.00021
Cl22 0.00133 -0.00051 -0.00343
Cl23 0.00005 0.00000 0.00019
Cl24 0.00054 0.00083 0.00087
Cl25 0.00062 0.00066 -0.00129
Cl26 -0.00064 0.00109 -0.00200
Cl27 -0.00094 -0.00066 -0.00069
Cl28 0.00048 -0.00033 -0.00155
Cl29 0.00035 0.00010 -0.00011
Cl30 0.00066 0.00047 -0.00107
Cl31 -0.00058 -0.00048 0.00069
Cl32 -0.00060 -0.00080 0.00110
Cl33 0.00318 0.00603 -0.00050
Cl34 -0.00417 0.00361 -0.00066
Cl35 0.01081 0.00110 -0.00857
Cl36 -0.00985 -0.00257 -0.01371
Cl37 -0.00041 0.00004 -0.00099
Cl38 -0.00015 0.00031 -0.00013
Cl39 -0.00075 0.00031 0.00013
Cl40 0.00042 -0.00040 -0.00061
Cl41 -0.00112 -0.00089 -0.00010
Cl42 -0.00447 0.01028 -0.02148

Cl21 moved by 0.01500 0.00000 -0.00001; energy -100600.552707
Al1 0.00206 -0.00182 0.00401
Al2 -0.00014 0.00057 -0.00046
Al3 -0.00008 0.00053 -0.00030
Al4 -0.00175 0.00015 -0.00136
Al5 -0.00050 0.00003 -0.00034
Al6 -0.00215 -0.00164 -0.00088
Al7 -0.00126 0.00000 -0.00137
Al8 0.00009 0.00004 0.00031
Al9 0.00095 0.00080 0.00051
Al10 0.04638 -0.00306 0.00090
Bi1 0.00018 -0.00039 0.00085
Bi2 -0.00879 -0.00156 -0.00061
Bi3 -0.00069 -0.00004 0.00026
Bi4 0.01034 -0.01631 0.00728
Cl1 0.00032 -0.00024 -0.00035
Cl2 0.00015 -0.00004 -0.00023
Cl3 0.00087 0.00080 -0.00069
Cl4 -0.00075 0.00007 0.00019
Cl5 0.00014 -0.00048 0.00035
Cl6 -0.00036 -0.00031 -0.00105
Cl7 0.00024 0.00751 -0.00486
Cl8 0.00782 0.01104 -0.00631
Cl9 0.00004 0.00031 -0.00006
Cl10 0.00053 -0.00007 0.00030
Cl11 0.00085 0.00070 -0.00005
Cl12 -0.00055 -0.00004 0.00048
Cl13 0.00024 -0.00006 -0.00073
Cl14 0.00059 -0.00079 0.00002
Cl15 0.00043 -0.00028 -0.00022
Cl16 -0.00056 -0.00017 -0.00096
Cl17 0.00003 0.00136 0.00025
Cl18 0.00010 -0.00009 0.00071
Cl19 0.00161 -0.00179 0.00054
Cl20 -0.00010 0.00043 0.00109
Cl21 -0.09801 0.01021 0.00198
Cl22 0.00124 0.00029 -0.00052
Cl23 0.00090 0.00065 -0.00024
Cl24 -0.00124 0.00019 0.00001
Cl25 0.00032 0.00013 -0.00034
Cl26 -0.00038 0.00172 -0.00181
Cl27 -0.00018 -0.00029 0.00006
Cl28 0.00116 0.00006 0.00014
Cl29 0.00600 -0.00028 -0.00230
Cl30 0.01741 0.00553 0.01386
Cl31 0.00889 -0.00090 -0.01383
Cl32 -0.00048 -0.00027 0.00015
Cl33 0.00084 0.00044 0.00029
Cl34 0.00061 0.00061 0.00034
Cl35 0.00034 -0.00010 0.00008
Cl36 0.00057 0.00004 0.00005
Cl37 -0.00035 -0.00040 0.00074
Cl38 -0.00004 -0.00042 0.00023
Cl39 -0.00073 0.00026 0.00026
Cl40 0.00021 -0.00019 -0.00019
Cl41 0.00632 -0.01517 0.00347
Cl42 0.00029 0.00274 0.00035

Cl21 moved by -0.01500 0.00000 0.00001; energy -100600.552735
Al1 -0.00105 0.00383 -0.00342
Al2 0.00097 -0.00102 -0.00107
Al3 0.00132 -0.00108 0.00061
Al4 -0.00125 -0.00066 -0.00075
Al5 -0.00034 0.00075 -0.00142
Al6 0.00175 0.00103 0.00252
Al7 -0.00075 -0.00035 0.00131
Al8 -0.00134 -0.00003 0.00003
Al9 -0.00002 0.00045 -0.00049
Al10 -0.03798 0.00343 0.00375
Bi1 -0.00092 0.00156 -0.00601
Bi2 0.00751 -0.00107 0.00238
Bi3 0.00094 0.00259 -0.00050
Bi4 -0.01014 0.01146 -0.00039
Cl1 -0.00016 -0.00047 -0.00114
Cl2 0.00029 -0.00025 0.00005
Cl3 0.00089 -0.00055 0.00076
Cl4 -0.00147 -0.00001 -0.00031
Cl5 0.00001 -0.00026 0.00034
Cl6 0.00067 0.00021 0.00058
Cl7 -0.00063 -0.00503 0.00314
Cl8 -0.00842 -0.01223 0.00584
Cl9 -0.00124 -0.00013 -0.00005
Cl10 0.00008 -0.00010 0.00081
Cl11 -0.00005 0.00004 -0.00034
Cl12 -0.00134 0.00030 0.00044
Cl13 0.00026 -0.00029 -0.00027
Cl14 0.00018 -0.00051 -0.00088
Cl15 0.00041 0.00000 -0.00039
Cl16 0.00097 -0.00076 0.00041
Cl17 -0.00038 -0.00075 0.00090
Cl18 -0.00012 0.00006 0.00092
Cl19 -0.00078 0.00220 0.00004
Cl20 -0.00091 -0.00001 -0.00135
Cl21 0.09234 -0.01020 -0.00183
Cl22 -0.00219 0.00044 -0.00162
Cl23 -0.00050 -0.00087 0.00039
Cl24 0.00108 0.00018 -0.00051
Cl25 0.00032 -0.00004 0.00002
Cl26 -0.00039 -0.00033 0.00089
Cl27 -0.00009 0.00016 0.00001
Cl28 0.00058 0.00025 0.00011
Cl29 -0.00536 0.00092 0.00236
Cl30 -0.01564 -0.00387 -0.01414
Cl31 -0.00993 0.00052 0.01310
Cl32 -0.00036 -0.00063 0.00079
Cl33 -0.00057 0.00013 0.00003
Cl34 -0.00057 -0.00099 -0.00248
Cl35 0.00082 0.00038 -0.00016
Cl36 -0.00037 0.00017 -0.00036
Cl37 -0.00035 0.00038 0.00003
Cl38 -0.00030 0.00001 0.00051
Cl39 -0.00094 -0.00012 0.00056
Cl40 0.00113 -0.00001 0.00015
Cl41 -0.00574 0.01435 -0.00383
Cl42 0.00008 -0.00323 -0.00002

Cl21 moved by 0.00375 0.01452 0.00001; energy -100600.552688
Al1 -0.00029 0.00079 0.00618
Al2 0.00105 -0.00185 -0.00146
Al3 0.00040 -0.00183 0.00018
Al4 -0.00155 0.00058 -0.00124
Al5 -0.00167 -0.00075 -0.00126
Al6 -0.00285 -0.00040 -0.00085
Al7 -0.00111 0.00072 -0.00022
Al8 -0.00002 0.00092 0.00237
Al9 0.00166 0.00091 0.00111
Al10 -0.00586 0.01207 0.00103
Bi1 -0.00031 0.00085 0.00763
Bi2 -0.00573 -0.00100 -0.00011
Bi3 -0.00112 -0.00108 0.00036
Bi4 -0.00125 0.04921 -0.00676
Cl1 0.00049 -0.00065 -0.00027
Cl2 0.00027 0.00028 -0.00102
Cl3 0.00124 0.00141 -0.00109
Cl4 -0.00092 0.00025 0.00014
Cl5 -0.00002 -0.00057 0.00029
Cl6 -0.00089 -0.00095 -0.00247
Cl7 -0.00001 0.02133 -0.01360
Cl8 0.01501 0.01494 -0.01023
Cl9 -0.00086 0.00077 0.00004
Cl10 0.00073 0.00111 0.00227
Cl11 0.00114 0.00101 -0.00023
Cl12 -0.00124 0.00055 0.00072
Cl13 0.00016 0.00018 -0.00091
Cl14 0.00046 -0.00096 0.00019
Cl15 0.00024 -0.00047 -0.00040
Cl16 0.00023 -0.00056 -0.00106
Cl17 0.00090 0.00201 -0.00012
Cl18 -0.00006 0.00024 0.00098
Cl19 -0.00083 0.00249 0.00023
Cl20 -0.00009 -0.00044 0.00051
Cl21 -0.01422 -0.09879 0.01795
Cl22 0.00036 -0.00047 -0.00074
Cl23 0.00109 0.00042 -0.00058
Cl24 -0.00055 0.00036 -0.00399
Cl25 0.00048 0.00017 -0.00033
Cl26 0.00011 -0.00055 -0.00479
Cl27 -0.00042 -0.00051 0.00003
Cl28 0.00109 -0.00004 0.00002
Cl29 0.00192 0.00096 -0.00015
Cl30 0.01322 0.00182 0.00949
Cl31 0.00070 -0.00281 -0.00297
Cl32 -0.00062 -0.00007 -0.00005
Cl33 0.00035 0.00049 0.00035
Cl34 0.00211 0.00050 0.00326
Cl35 0.00035 -0.00051 -0.00005
Cl36 0.00031 -0.00011 -0.00022
Cl37 -0.00040 -0.00076 0.00074
Cl38 -0.00012 0.00051 0.00046
Cl39 0.00016 0.00108 0.00017
Cl40 0.00000 -0.00032 -0.00068
Cl41 -0.00618 -0.00159 -0.00023
Cl42 0.00294 -0.00089 0.00136

Cl21 moved by -0.00375 -0.01452 -0.00001; energy -100600.552664
Al1 0.00131 0.00134 -0.00561
Al2 -0.00021 0.00143 -0.00004
Al3 0.00084 0.00128 0.00012
Al4 -0.00145 -0.00111 -0.00087
Al5 0.00086 0.00156 -0.00053
Al6 0.00251 -0.00024 0.00248
Al7 -0.00089 -0.00108 0.00013
Al8 -0.00124 -0.00090 -0.00205
Al9 -0.00076 0.00032 -0.00112
Al10 0.00955 -0.01173 0.00387
Bi1 -0.00044 0.00027 -0.01305
Bi2 0.00449 -0.00163 0.00190
Bi3 0.00136 0.00365 -0.00060
Bi4 0.00143 -0.05809 0.01470
Cl1 -0.00033 -0.00004 -0.00121
Cl2 0.00016 -0.00058 0.00085
Cl3 0.00052 -0.00118 0.00116
Cl4 -0.00130 -0.00020 -0.00027
Cl5 0.00018 -0.00016 0.00039
Cl6 0.00123 0.00087 0.00205
Cl7 -0.00037 -0.01946 0.01223
Cl8 -0.01529 -0.01600 0.00963
Cl9 -0.00033 -0.00060 -0.00015
Cl10 -0.00015 -0.00123 -0.00112
Cl11 -0.00036 -0.00027 -0.00015
Cl12 -0.00064 -0.00029 0.00019
Cl13 0.00033 -0.00054 -0.00007
Cl14 0.00031 -0.00034 -0.00106
Cl15 0.00059 0.00019 -0.00020
Cl16 0.00019 -0.00039 0.00052
Cl17 -0.00128 -0.00143 0.00128
Cl18 0.00003 -0.00027 0.00064
Cl19 0.00165 -0.00213 0.00035
Cl20 -0.00092 0.00088 -0.00074
Cl21 0.01358 0.10300 -0.01906
Cl22 -0.00134 0.00119 -0.00140
Cl23 -0.00071 -0.00067 0.00073
Cl24 0.00039 0.00001 0.00345
Cl25 0.00016 -0.00010 0.00001
Cl26 -0.00089 0.00198 0.00396
Cl27 0.00016 0.00039 0.00004
Cl28 0.00065 0.00035 0.00024
Cl29 -0.00118 -0.00038 0.00010
Cl30 -0.01172 -0.00034 -0.01009
Cl31 -0.00203 0.00245 0.00268
Cl32 -0.00021 -0.00083 0.00100
Cl33 -0.00008 0.00009 -0.00003
Cl34 -0.00212 -0.00091 -0.00550
Cl35 0.00081 0.00080 -0.00003
Cl36 -0.00011 0.00033 -0.00008
Cl37 -0.00030 0.00075 0.00002
Cl38 -0.00022 -0.00091 0.00027
Cl39 -0.00185 -0.00095 0.00066
Cl40 0.00136 0.00013 0.00065
Cl41 0.00660 0.00117 -0.00023
Cl42 -0.00255 0.00051 -0.00104

Cl21 moved by 0.00017 0.00091 0.01497; energy -100600.553164
Al1 0.00026 0.00382 -0.00128
Al2 0.00009 -0.00061 -0.00028
Al3 0.00060 -0.00025 0.00060
Al4 -0.00158 -0.00019 -0.00197
Al5 -0.00002 0.00055 -0.00140
Al6 -0.00012 -0.00040 0.00110
Al7 -0.00101 -0.00040 -0.00036
Al8 -0.00114 -0.00026 -0.00110
Al9 0.00027 0.00068 -0.00077
Al10 0.00398 -0.00002 0.01110
Bi1 -0.00054 0.00108 -0.00413
Bi2 -0.00381 -0.00070 0.00136
Bi3 0.00061 0.00204 -0.00032
Bi4 0.00105 -0.01103 0.01017
Cl1 -0.00005 -0.00029 -0.00080
Cl2 0.00022 -0.00033 0.00052
Cl3 0.00079 -0.00011 0.00020
Cl4 -0.00122 0.00000 -0.00018
Cl5 0.00005 -0.00039 0.00051
Cl6 0.00039 0.00007 0.00026
Cl7 -0.00021 -0.00093 0.00123
Cl8 -0.00410 -0.00526 0.00013
Cl9 -0.00036 0.00018 -0.00011
Cl10 0.00027 0.00064 0.00103
Cl11 0.00042 0.00035 -0.00027
Cl12 -0.00100 0.00006 0.00025
Cl13 0.00025 -0.00026 -0.00025
Cl14 0.00042 -0.00079 -0.00022
Cl15 0.00048 -0.00011 -0.00021
Cl16 0.00048 -0.00053 0.00028
Cl17 -0.00062 -0.00014 0.00086
Cl18 0.00007 -0.00001 0.00093
Cl19 0.00059 -0.00002 -0.00002
Cl20 -0.00030 0.00040 0.00008
Cl21 0.00138 0.01219 -0.03681
Cl22 -0.00090 0.00035 -0.00207
Cl23 -0.00026 -0.00077 0.00019
Cl24 0.00040 -0.00152 0.00409
Cl25 0.00030 -0.00003 0.00016
Cl26 -0.00035 -0.00228 -0.00054
Cl27 -0.00013 -0.00010 0.00017
Cl28 0.00090 0.00022 0.00043
Cl29 -0.00033 0.00136 0.00135
Cl30 0.01469 0.00434 0.00785
Cl31 -0.01220 0.00049 0.01087
Cl32 -0.00041 -0.00059 0.00087
Cl33 0.00017 0.00029 0.00008
Cl34 -0.00038 0.00084 -0.00350
Cl35 0.00074 0.00023 -0.00007
Cl36 0.00003 0.00018 0.00018
Cl37 -0.00041 -0.00033 0.00081
Cl38 -0.00015 -0.00017 0.00013
Cl39 -0.00098 -0.00006 0.00054
Cl40 0.00085 -0.00002 0.00022
Cl41 0.00200 -0.00152 -0.00185
Cl42 -0.00016 0.00009 -0.00006

Cl21 moved by -0.00017 -0.00091 -0.01497; energy -100600.553163
Al1 0.00076 -0.00180 0.00184
Al2 0.00074 0.00017 -0.00126
Al3 0.00065 -0.00032 -0.00029
Al4 -0.00142 -0.00033 -0.00013
Al5 -0.00081 0.00024 -0.00037
Al6 -0.00024 -0.00023 0.00052
Al7 -0.00099 0.00005 0.00029
Al8 -0.00011 0.00029 0.00144
Al9 0.00065 0.00056 0.00079
Al10 -0.00109 0.00036 -0.00622
Bi1 -0.00021 0.00012 -0.00107
Bi2 0.00254 -0.00192 0.00041
Bi3 -0.00036 0.00051 0.00007
Bi4 -0.00080 0.00627 -0.00340
Cl1 0.00021 -0.00040 -0.00068
Cl2 0.00021 0.00004 -0.00070
Cl3 0.00097 0.00035 -0.00012
Cl4 -0.00100 0.00006 0.00005
Cl5 0.00010 -0.00035 0.00017
Cl6 -0.00007 -0.00017 -0.00072
Cl7 -0.00017 0.00333 -0.00290
Cl8 0.00337 0.00382 -0.00046
Cl9 -0.00085 -0.00001 0.00001
Cl10 0.00034 -0.00077 0.00009
Cl11 0.00037 0.00040 -0.00012
Cl12 -0.00089 0.00020 0.00067
Cl13 0.00025 -0.00009 -0.00074
Cl14 0.00034 -0.00051 -0.00065
Cl15 0.00035 -0.00017 -0.00040
Cl16 -0.00007 -0.00040 -0.00083
Cl17 0.00026 0.00073 0.00030
Cl18 -0.00009 -0.00002 0.00069
Cl19 0.00027 0.00038 0.00062
Cl20 -0.00071 0.00003 -0.00032
Cl21 -0.00150 -0.01224 0.03713
Cl22 -0.00006 0.00037 -0.00006
Cl23 0.00065 0.00055 -0.00004
Cl24 -0.00057 0.00199 -0.00478
Cl25 0.00034 0.00012 -0.00049
Cl26 -0.00043 0.00357 -0.00030
Cl27 -0.00013 -0.00003 -0.00010
Cl28 0.00084 0.00009 -0.00018
Cl29 0.00099 -0.00074 -0.00134
Cl30 -0.01289 -0.00272 -0.00832
Cl31 0.01132 -0.00088 -0.01154
Cl32 -0.00043 -0.00031 0.00008
Cl33 0.00010 0.00029 0.00024
Cl34 0.00039 -0.00126 0.00131
Cl35 0.00042 0.00006 -0.00001
Cl36 0.00017 0.00004 -0.00049
Cl37 -0.00029 0.00031 -0.00004
Cl38 -0.00019 -0.00022 0.00061
Cl39 -0.00070 0.00020 0.00029
Cl40 0.00050 -0.00018 -0.00026
Cl41 -0.00164 0.00103 0.00138
Cl42 0.00059 -0.00047 0.00038

Cl22 moved by 0.01500 0.00000 -0.00001; energy -100600.552703
Al1 0.00117 0.00295 -0.00496
Al2 -0.00196 -0.00193 -0.00120
Al3 0.00076 -0.00137 0.00101
Al4 -0.00126 0.00293 -0.00303
Al5 -0.00126 0.00065 -0.00099
Al6 -0.00084 0.00086 0.00087
Al7 -0.00182 -0.00010 0.00016
Al8 -0.00155 -0.00017 -0.00084
Al9 0.00101 0.00099 -0.00049
Al10 0.04762 0.00020 -0.00087
Bi1 -0.00033 0.00024 -0.00175
Bi2 0.00921 -0.00277 -0.01062
Bi3 0.00147 0.00155 -0.00042
Bi4 -0.00757 -0.00414 0.00352
Cl1 0.00021 -0.00078 -0.00057
Cl2 0.00037 -0.00024 0.00023
Cl3 0.00030 -0.00049 0.00084
Cl4 -0.00149 0.00004 -0.00031
Cl5 -0.00022 -0.00068 0.00061
Cl6 -0.00004 -0.00018 -0.00034
Cl7 -0.00011 0.00165 -0.00142
Cl8 0.00989 -0.01055 0.00586
Cl9 0.00030 0.00221 0.00005
Cl10 0.00100 0.00002 0.00058
Cl11 0.00082 0.00036 -0.00035
Cl12 -0.00143 0.00040 0.00040
Cl13 0.00012 -0.00014 -0.00024
Cl14 0.00059 -0.00147 0.00842
Cl15 0.00098 0.00002 -0.00025
Cl16 0.00039 -0.00066 0.00062
Cl17 -0.00010 0.00015 0.00052
Cl18 0.00066 0.00018 0.00105
Cl19 0.00112 0.00160 -0.00002
Cl20 0.00082 -0.00079 -0.00194
Cl21 0.00169 0.00068 -0.00049
Cl22 -0.09607 -0.00138 0.01176
Cl23 -0.00131 -0.00059 0.00072
Cl24 0.00074 0.00020 0.00077
Cl25 0.00047 -0.00001 -0.00005
Cl26 -0.00026 0.00086 -0.00113
Cl27 -0.00083 -0.00055 0.00034
Cl28 0.00141 0.00002 0.00064
Cl29 -0.00023 0.00087 0.00100
Cl30 0.00587 -0.00282 -0.01666
Cl31 0.00823 0.00156 0.01080
Cl32 -0.00052 -0.00048 0.00085
Cl33 0.00022 -0.00010 0.00030
Cl34 0.00073 -0.00018 -0.00089
Cl35 0.00125 0.00028 -0.00008
Cl36 0.00034 -0.00035 0.00073
Cl37 0.00002 -0.00156 0.00093
Cl38 0.00006 0.00032 0.00019
Cl39 -0.00061 0.00007 0.00041
Cl40 0.00047 -0.00014 -0.00010
Cl41 0.01485 0.01431 -0.00450
Cl42 0.00466 -0.00157 0.00036

Cl22 moved by -0.01500 0.00000 0.00001; energy -100600.552686
Al1 -0.00017 -0.00092 0.00557
Al2 0.00283 0.00148 -0.00034
Al3 0.00049 0.00080 -0.00071
Al4 -0.00175 -0.00352 0.00096
Al5 0.00043 0.00014 -0.00079
Al6 0.00048 -0.00149 0.00076
Al7 -0.00016 -0.00026 -0.00020
Al8 0.00030 0.00019 0.00118
Al9 -0.00010 0.00024 0.00051
Al10 -0.05030 -0.00012 0.00601
Bi1 -0.00042 0.00093 -0.00352
Bi2 -0.01035 0.00010 0.01219
Bi3 -0.00123 0.00100 0.00018
Bi4 0.00791 -0.00096 0.00344
Cl1 -0.00006 0.00008 -0.00092
Cl2 0.00007 -0.00005 -0.00041
Cl3 0.00146 0.00073 -0.00077
Cl4 -0.00073 0.00002 0.00018
Cl5 0.00038 -0.00006 0.00007
Cl6 0.00037 0.00009 -0.00011
Cl7 -0.00027 0.00064 -0.00018
Cl8 -0.01079 0.00938 -0.00633
Cl9 -0.00152 -0.00207 -0.00014
Cl10 -0.00040 -0.00019 0.00053
Cl11 -0.00003 0.00039 -0.00004
Cl12 -0.00045 -0.00014 0.00052
Cl13 0.00038 -0.00022 -0.00076
Cl14 0.00019 0.00019 -0.00946
Cl15 -0.00016 -0.00030 -0.00036
Cl16 0.00003 -0.00028 -0.00118
Cl17 -0.00026 0.00044 0.00064
Cl18 -0.00069 -0.00021 0.00057
Cl19 -0.00024 -0.00121 0.00061
Cl20 -0.00179 0.00120 0.00165
Cl21 -0.00174 -0.00019 0.00043
Cl22 0.10136 0.00243 -0.01389
Cl23 0.00172 0.00035 -0.00055
Cl24 -0.00091 0.00017 -0.00129
Cl25 0.00017 0.00009 -0.00027
Cl26 -0.00052 0.00054 0.00024
Cl27 0.00058 0.00044 -0.00027
Cl28 0.00032 0.00029 -0.00040
Cl29 0.00095 -0.00025 -0.00094
Cl30 -0.00449 0.00445 0.01634
Cl31 -0.00956 -0.00195 -0.01150
Cl32 -0.00032 -0.00042 0.00009
Cl33 0.00005 0.00068 0.00002
Cl34 -0.00072 -0.00020 -0.00129
Cl35 -0.00008 0.00001 -0.00001
Cl36 -0.00015 0.00057 -0.00106
Cl37 -0.00072 0.00159 -0.00016
Cl38 -0.00039 -0.00072 0.00055
Cl39 -0.00108 0.00007 0.00042
Cl40 0.00088 -0.00005 0.00006
Cl41 -0.01462 -0.01514 0.00415
Cl42 -0.00419 0.00116 -0.00004

Cl22 moved by 0.00375 0.01452 0.00001; energy -100600.553171
Al1 0.00033 0.00349 0.00060
Al2 -0.00087 -0.00117 -0.00049
Al3 0.00066 -0.00145 0.00065
Al4 -0.00153 0.00166 -0.00235
Al5 -0.00077 0.00033 -0.00101
Al6 -0.00028 -0.00043 -0.00016
Al7 -0.00144 0.00001 -0.00057
Al8 -0.00099 0.00015 -0.00016
Al9 0.00077 0.00088 -0.00026
Al10 0.01335 0.00905 0.00236
Bi1 -0.00043 -0.00022 -0.00174
Bi2 0.00132 0.00395 0.00341
Bi3 -0.00002 0.00101 -0.00041
Bi4 -0.00604 -0.00279 0.00354
Cl1 0.00015 -0.00049 -0.00045
Cl2 0.00028 -0.00015 0.00004
Cl3 0.00098 0.00022 -0.00006
Cl4 -0.00108 0.00019 0.00003
Cl5 -0.00005 -0.00052 0.00052
Cl6 0.00004 -0.00011 -0.00036
Cl7 -0.00017 0.00174 -0.00136
Cl8 -0.00682 0.00198 -0.00323
Cl9 0.00023 0.00062 0.00181
Cl10 0.00051 0.00003 0.00052
Cl11 0.00044 0.00077 -0.00029
Cl12 -0.00102 0.00029 0.00060
Cl13 0.00019 -0.00009 -0.00035
Cl14 0.00039 -0.00079 0.00465
Cl15 0.00058 -0.00019 -0.00023
Cl16 0.00033 -0.00062 0.00018
Cl17 -0.00012 0.00050 0.00051
Cl18 0.00040 0.00007 0.00094
Cl19 0.00100 0.00098 0.00005
Cl20 -0.00070 0.00003 0.00029
Cl21 0.00034 -0.00046 -0.00011
Cl22 -0.02670 -0.02961 -0.00682
Cl23 -0.00035 0.00035 -0.00222
Cl24 0.00010 -0.00004 -0.00024
Cl25 0.00039 0.00002 -0.00001
Cl26 -0.00035 0.00092 -0.00137
Cl27 -0.00046 -0.00042 0.00022
Cl28 0.00116 0.00004 0.00042
Cl29 0.00073 0.00073 -0.00006
Cl30 -0.00096 -0.00166 -0.00150
Cl31 0.00486 -0.00104 0.00576
Cl32 -0.00048 -0.00043 0.00073
Cl33 0.00009 0.00178 0.00052
Cl34 0.00024 -0.00003 -0.00067
Cl35 0.00076 0.00003 0.00003
Cl36 0.00030 -0.00014 0.00038
Cl37 0.00002 -0.00345 0.00126
Cl38 -0.00011 0.00019 0.00013
Cl39 -0.00068 0.00020 0.00038
Cl40 0.00056 -0.00012 -0.00012
Cl41 0.01883 0.01400 -0.00471
Cl42 0.00210 0.00021 0.00073

Cl22 moved by -0.00375 -0.01452 -0.00001; energy -100600.553161
Al1 0.00069 -0.00146 -0.00003
Al2 0.00169 0.00073 -0.00104
Al3 0.00059 0.00090 -0.00035
Al4 -0.00147 -0.00222 0.00024
Al5 -0.00006 0.00046 -0.00077
Al6 -0.00008 -0.00019 0.00178
Al7 -0.00056 -0.00037 0.00051
Al8 -0.00027 -0.00013 0.00050
Al9 0.00015 0.00035 0.00027
Al10 -0.01042 -0.00860 0.00250
Bi1 -0.00031 0.00139 -0.00354
Bi2 -0.00251 -0.00666 -0.00191
Bi3 0.00027 0.00155 0.00017
Bi4 0.00644 -0.00232 0.00343
Cl1 0.00001 -0.00021 -0.00104
Cl2 0.00016 -0.00014 -0.00022
Cl3 0.00077 0.00002 0.00013
Cl4 -0.00114 -0.00013 -0.00016
Cl5 0.00021 -0.00021 0.00017
Cl6 0.00028 0.00002 -0.00010
Cl7 -0.00021 0.00056 -0.00023
Cl8 0.00607 -0.00343 0.00285
Cl9 -0.00141 -0.00042 -0.00183
Cl10 0.00010 -0.00019 0.00059
Cl11 0.00035 -0.00003 -0.00010
Cl12 -0.00087 -0.00003 0.00031
Cl13 0.00030 -0.00026 -0.00064
Cl14 0.00038 -0.00049 -0.00561
Cl15 0.00025 -0.00009 -0.00038
Cl16 0.00008 -0.00032 -0.00074
Cl17 -0.00024 0.00009 0.00065
Cl18 -0.00042 -0.00010 0.00068
Cl19 -0.00011 -0.00060 0.00054
Cl20 -0.00030 0.00040 -0.00052
Cl21 -0.00038 0.00095 0.00005
Cl22 0.02632 0.03068 0.00498
Cl23 0.00073 -0.00058 0.00234
Cl24 -0.00026 0.00041 -0.00028
Cl25 0.00025 0.00006 -0.00031
Cl26 -0.00042 0.00048 0.00048
Cl27 0.00020 0.00030 -0.00015
Cl28 0.00057 0.00027 -0.00017
Cl29 -0.00002 -0.00013 0.00005
Cl30 0.00254 0.00319 0.00081
Cl31 -0.00606 0.00073 -0.00625
Cl32 -0.00035 -0.00047 0.00022
Cl33 0.00018 -0.00127 -0.00023
Cl34 -0.00022 -0.00035 -0.00151
Cl35 0.00041 0.00025 -0.00012
Cl36 -0.00011 0.00036 -0.00070
Cl37 -0.00072 0.00343 -0.00047
Cl38 -0.00023 -0.00059 0.00060
Cl39 -0.00101 -0.00006 0.00044
Cl40 0.00080 -0.00007 0.00009
Cl41 -0.01893 -0.01490 0.00441
Cl42 -0.00171 -0.00058 -0.00042

Cl22 moved by 0.00017 0.00091 0.01497; energy -100600.552656
Al1 -0.00102 0.00457 -0.00433
Al2 -0.00185 -0.00159 0.00145
Al3 0.00038 -0.00142 0.00175
Al4 -0.00180 0.00751 -0.00520
Al5 -0.00055 0.00038 -0.00151
Al6 0.00076 -0.00092 0.00012
Al7 -0.00270 -0.00009 -0.00329
Al8 -0.00164 0.00017 -0.00200
Al9 0.00104 0.00194 -0.00178
Al10 -0.01916 0.00087 0.01824
Bi1 -0.00033 -0.00037 -0.00173
Bi2 -0.00183 0.00849 0.05358
Bi3 0.00113 0.00423 -0.00169
Bi4 -0.00067 -0.00326 0.00547
Cl1 0.00018 -0.00039 0.00019
Cl2 0.00028 -0.00022 0.00066
Cl3 0.00088 -0.00042 0.00046
Cl4 -0.00115 0.00026 0.00006
Cl5 -0.00020 -0.00096 0.00085
Cl6 -0.00001 -0.00022 -0.00005
Cl7 -0.00023 0.00171 -0.00169
Cl8 0.00488 -0.00563 0.00052
Cl9 0.00184 0.00504 -0.00180
Cl10 0.00029 0.00011 0.00020
Cl11 0.00032 0.00055 -0.00030
Cl12 -0.00105 0.00023 0.00019
Cl13 0.00004 -0.00045 0.00047
Cl14 0.00005 -0.00288 0.01967
Cl15 0.00100 -0.00020 0.00011
Cl16 0.00066 -0.00054 0.00117
Cl17 -0.00040 0.00073 0.00057
Cl18 0.00067 0.00013 0.00098
Cl19 0.00057 0.00012 -0.00092
Cl20 -0.00170 0.00111 0.00225
Cl21 0.00055 0.00040 -0.00106
Cl22 0.01096 -0.01130 -0.10295
Cl23 0.00056 -0.00446 0.00582
Cl24 0.00079 0.00003 0.00095
Cl25 0.00043 0.00005 0.00050
Cl26 -0.00030 0.00083 -0.00148
Cl27 -0.00108 -0.00146 0.00077
Cl28 0.00197 -0.00022 0.00140
Cl29 0.00385 0.00079 -0.00259
Cl30 -0.00845 0.00193 0.00388
Cl31 0.01162 0.00115 0.01116
Cl32 -0.00065 -0.00110 0.00178
Cl33 -0.00010 0.00161 -0.00003
Cl34 0.00000 -0.00022 -0.00137
Cl35 0.00093 0.00007 0.00048
Cl36 0.00102 -0.00087 0.00238
Cl37 -0.00005 -0.00453 0.00045
Cl38 0.00017 0.00036 -0.00081
Cl39 -0.00073 0.00018 0.00044
Cl40 0.00045 -0.00028 0.00015
Cl41 -0.00080 -0.00114 -0.00245
Cl42 0.00020 -0.00042 -0.00010

Cl22 moved by -0.00017 -0.00091 -0.01497; energy -100600.552705
Al1 0.00204 -0.00256 0.00482
Al2 0.00266 0.00115 -0.00295
Al3 0.00086 0.00086 -0.00146
Al4 -0.00121 -0.00790 0.00307
Al5 -0.00028 0.00041 -0.00026
Al6 -0.00113 0.00030 0.00146
Al7 0.00068 -0.00026 0.00319
Al8 0.00038 -0.00016 0.00233
Al9 -0.00011 -0.00068 0.00179
Al10 0.02217 -0.00061 -0.01353
Bi1 -0.00041 0.00152 -0.00349
Bi2 0.00103 -0.01044 -0.04832
Bi3 -0.00088 -0.00169 0.00141
Bi4 0.00091 -0.00185 0.00150
Cl1 -0.00001 -0.00031 -0.00166
Cl2 0.00015 -0.00007 -0.00084
Cl3 0.00087 0.00065 -0.00037
Cl4 -0.00107 -0.00020 -0.00019
Cl5 0.00036 0.00021 -0.00016
Cl6 0.00033 0.00012 -0.00041
Cl7 -0.00015 0.00060 0.00007
Cl8 -0.00548 0.00414 -0.00077
Cl9 -0.00301 -0.00478 0.00166
Cl10 0.00031 -0.00027 0.00090
Cl11 0.00048 0.00020 -0.00009
Cl12 -0.00083 0.00003 0.00074
Cl13 0.00045 0.00010 -0.00146
Cl14 0.00070 0.00155 -0.02009
Cl15 -0.00016 -0.00007 -0.00072
Cl16 -0.00025 -0.00040 -0.00171
Cl17 0.00004 -0.00013 0.00058
Cl18 -0.00069 -0.00017 0.00064
Cl19 0.00029 0.00023 0.00151
Cl20 0.00075 -0.00070 -0.00250
Cl21 -0.00058 0.00009 0.00100
Cl22 -0.01209 0.01114 0.09749
Cl23 -0.00021 0.00439 -0.00589
Cl24 -0.00094 0.00035 -0.00145
Cl25 0.00021 0.00004 -0.00082
Cl26 -0.00048 0.00058 0.00056
Cl27 0.00080 0.00131 -0.00069
Cl28 -0.00021 0.00052 -0.00114
Cl29 -0.00308 -0.00020 0.00251
Cl30 0.00978 -0.00034 -0.00442
Cl31 -0.01305 -0.00154 -0.01176
Cl32 -0.00019 0.00020 -0.00082
Cl33 0.00038 -0.00105 0.00035
Cl34 0.00002 -0.00016 -0.00080
Cl35 0.00024 0.00021 -0.00056
Cl36 -0.00080 0.00107 -0.00265
Cl37 -0.00064 0.00444 0.00029
Cl38 -0.00050 -0.00075 0.00153
Cl39 -0.00095 -0.00004 0.00038
Cl40 0.00090 0.00008 -0.00019
Cl41 0.00137 0.00074 0.00194
Cl42 0.00026 0.00006 0.00043

Cl23 moved by 0.01500 0.00000 -0.00001; energy -100600.552755
Al1 0.04018 -0.00245 -0.00141
Al2 0.00003 0.00011 -0.00153
Al3 -0.00160 -0.00108 -0.00165
Al4 -0.00171 -0.00079 -0.00026
Al5 -0.00078 0.00107 -0.00140
Al6 -0.00096 0.00051 0.00059
Al7 -0.00217 0.00130 0.00000
Al8 -0.00733 -0.00009 -0.00011
Al9 0.00100 -0.00063 0.00316
Al10 0.00326 -0.00242 0.00683
Bi1 0.00041 0.00109 -0.00182
Bi2 0.00012 -0.00139 0.00127
Bi3 0.00877 -0.01073 0.00256
Bi4 -0.00053 -0.00390 0.00402
Cl1 0.00026 -0.00070 -0.00084
Cl2 0.00061 -0.00052 0.00025
Cl3 0.00836 -0.01799 0.00231
Cl4 -0.00114 0.00266 0.00070
Cl5 0.00047 -0.00003 -0.00007
Cl6 -0.00081 -0.00007 -0.00074
Cl7 -0.00025 0.00140 -0.00122
Cl8 0.00732 -0.00143 -0.01151
Cl9 -0.00068 -0.00005 0.00006
Cl10 0.00061 -0.00018 0.00063
Cl11 0.00118 0.00046 -0.00003
Cl12 0.00030 0.00045 0.00234
Cl13 0.00018 0.00222 -0.00176
Cl14 0.00041 -0.00054 -0.00059
Cl15 0.00432 -0.00085 -0.00149
Cl16 0.01423 0.00278 0.00804
Cl17 -0.00027 -0.00003 0.00070
Cl18 0.00031 -0.00015 0.00085
Cl19 0.00053 0.00002 0.00085
Cl20 -0.00002 -0.00072 0.00009
Cl21 0.00067 0.00099 -0.00054
Cl22 -0.00199 0.00021 -0.00067
Cl23 -0.08987 0.01093 0.00705
Cl24 0.00187 0.00014 0.00015
Cl25 0.00137 -0.00014 0.00067
Cl26 -0.00036 0.00073 -0.00066
Cl27 -0.00016 0.00057 -0.00075
Cl28 0.00113 0.00010 0.00007
Cl29 0.00030 0.00010 0.00009
Cl30 0.00009 0.00110 -0.00108
Cl31 0.00812 0.01215 -0.00746
Cl32 0.00118 0.00566 -0.00396
Cl33 0.00073 0.00063 0.00029
Cl34 0.00033 -0.00027 -0.00110
Cl35 0.00197 0.00038 -0.00008
Cl36 0.00018 -0.00069 -0.00081
Cl37 -0.00032 0.00010 0.00014
Cl38 0.00013 -0.00021 0.00072
Cl39 -0.00093 -0.00013 0.00049
Cl40 0.00026 0.00008 -0.00076
Cl41 0.00011 0.00037 -0.00100
Cl42 0.00056 -0.00016 0.00039

Cl23 moved by -0.01500 0.00000 0.00001; energy -100600.552720
Al1 -0.04452 0.00453 0.00240
Al2 0.00081 -0.00054 0.00001
Al3 0.00288 0.00052 0.00192
Al4 -0.00128 0.00028 -0.00185
Al5 -0.00005 -0.00029 -0.00036
Al6 0.00060 -0.00114 0.00102
Al7 0.00018 -0.00164 -0.00007
Al8 0.00608 0.00010 0.00044
Al9 -0.00009 0.00185 -0.00323
Al10 -0.00013 0.00271 -0.00193
Bi1 -0.00117 0.00006 -0.00345
Bi2 -0.00140 -0.00123 0.00049
Bi3 -0.00836 0.01307 -0.00280
Bi4 0.00087 -0.00118 0.00294
Cl1 -0.00010 0.00000 -0.00064
Cl2 -0.00017 0.00024 -0.00043
Cl3 -0.00680 0.01854 -0.00231
Cl4 -0.00103 -0.00248 -0.00081
Cl5 -0.00033 -0.00072 0.00077
Cl6 0.00115 -0.00002 0.00030
Cl7 -0.00013 0.00090 -0.00037
Cl8 -0.00813 0.00006 0.01135
Cl9 -0.00052 0.00023 -0.00016
Cl10 -0.00001 0.00002 0.00048
Cl11 -0.00038 0.00029 -0.00035
Cl12 -0.00222 -0.00018 -0.00148
Cl13 0.00030 -0.00257 0.00078
Cl14 0.00035 -0.00076 -0.00028
Cl15 -0.00338 0.00053 0.00082
Cl16 -0.01408 -0.00381 -0.00883
Cl17 -0.00008 0.00063 0.00046
Cl18 -0.00034 0.00012 0.00077
Cl19 0.00033 0.00034 -0.00025
Cl20 -0.00097 0.00112 -0.00031
Cl21 -0.00073 -0.00051 0.00048
Cl22 0.00104 0.00053 -0.00149
Cl23 0.09601 -0.01095 -0.00724
Cl24 -0.00203 0.00024 -0.00067
Cl25 -0.00074 0.00022 -0.00101
Cl26 -0.00041 0.00067 -0.00023
Cl27 -0.00011 -0.00071 0.00084
Cl28 0.00060 0.00020 0.00017
Cl29 0.00042 0.00049 -0.00012
Cl30 0.00145 0.00045 0.00049
Cl31 -0.00942 -0.01273 0.00710
Cl32 -0.00204 -0.00672 0.00503
Cl33 -0.00047 -0.00005 0.00003
Cl34 -0.00031 -0.00011 -0.00109
Cl35 -0.00080 -0.00011 0.00001
Cl36 0.00000 0.00093 0.00051
Cl37 -0.00038 -0.00012 0.00063
Cl38 -0.00047 -0.00019 0.00001
Cl39 -0.00075 0.00027 0.00034
Cl40 0.00109 -0.00027 0.00073
Cl41 0.00027 -0.00092 0.00056
Cl42 -0.00014 -0.00021 -0.00007

Cl23 moved by 0.00375 0.01452 0.00001; energy -100600.552631
Al1 -0.00855 0.01354 0.00102
Al2 0.00027 0.00069 -0.00116
Al3 -0.00246 -0.00035 -0.00122
Al4 -0.00322 -0.00234 -0.00180
Al5 -0.00061 0.00150 -0.00131
Al6 -0.00052 -0.00148 0.00082
Al7 -0.00052 -0.00107 -0.00027
Al8 -0.00497 0.00047 0.00019
Al9 0.00022 0.00119 0.00844
Al10 0.00105 0.00027 0.00836
Bi1 0.00074 0.00154 -0.00072
Bi2 0.00027 -0.00070 0.00331
Bi3 -0.00217 0.05666 0.00119
Bi4 -0.00093 -0.00482 0.00386
Cl1 0.00009 0.00039 -0.00083
Cl2 0.00056 -0.00110 0.00027
Cl3 -0.00736 0.00040 -0.00019
Cl4 0.00106 -0.00081 0.00084
Cl5 0.00148 0.00080 -0.00035
Cl6 -0.00115 -0.00046 -0.00177
Cl7 -0.00028 0.00157 -0.00156
Cl8 0.00046 -0.00305 -0.00252
Cl9 -0.00081 -0.00055 0.00013
Cl10 0.00049 -0.00029 0.00057
Cl11 0.00067 0.00053 -0.00005
Cl12 0.00213 -0.00019 0.00599
Cl13 0.00110 0.00109 -0.00432
Cl14 0.00058 -0.00029 -0.00128
Cl15 0.00062 -0.00012 -0.00044
Cl16 0.01147 0.00026 0.00534
Cl17 -0.00038 -0.00024 0.00071
Cl18 0.00019 -0.00022 0.00078
Cl19 0.00068 -0.00049 0.00081
Cl20 -0.00071 0.00127 -0.00025
Cl21 0.00088 0.00080 -0.00083
Cl22 -0.00131 0.00091 -0.00528
Cl23 -0.01227 -0.10811 0.00749
Cl24 0.00098 -0.00059 -0.00033
Cl25 0.00101 -0.00033 0.00100
Cl26 -0.00041 0.00087 -0.00069
Cl27 0.00085 0.00154 -0.00201
Cl28 0.00072 0.00043 0.00041
Cl29 0.00013 -0.00005 0.00009
Cl30 0.00067 0.00082 -0.00087
Cl31 0.01443 0.01524 -0.01111
Cl32 0.00316 0.01702 -0.01291
Cl33 0.00097 0.00088 0.00011
Cl34 -0.00024 0.00024 -0.00076
Cl35 0.00124 0.00093 -0.00021
Cl36 -0.00063 0.00517 0.00382
Cl37 -0.00018 0.00036 -0.00007
Cl38 0.00030 -0.00047 0.00098
Cl39 -0.00107 -0.00025 0.00048
Cl40 0.00030 0.00001 -0.00100
Cl41 0.00053 0.00090 -0.00131
Cl42 0.00048 0.00004 0.00041

Cl23 moved by -0.00375 -0.01452 -0.00001; energy -100600.552650
Al1 0.00906 -0.01155 -0.00041
Al2 0.00056 -0.00112 -0.00035
Al3 0.00367 -0.00019 0.00152
Al4 0.00020 0.00179 -0.00029
Al5 -0.00022 -0.00070 -0.00047
Al6 0.00016 0.00085 0.00080
Al7 -0.00149 0.00071 0.00017
Al8 0.00367 -0.00045 0.00014
Al9 0.00070 0.00008 -0.00830
Al10 0.00208 -0.00008 -0.00343
Bi1 -0.00147 -0.00036 -0.00451
Bi2 -0.00153 -0.00193 -0.00152
Bi3 0.00273 -0.05018 -0.00150
Bi4 0.00128 -0.00029 0.00309
Cl1 0.00007 -0.00108 -0.00065
Cl2 -0.00012 0.00081 -0.00045
Cl3 0.00905 -0.00028 0.00027
Cl4 -0.00327 0.00087 -0.00096
Cl5 -0.00130 -0.00154 0.00102
Cl6 0.00145 0.00036 0.00130
Cl7 -0.00010 0.00073 -0.00006
Cl8 -0.00105 0.00164 0.00199
Cl9 -0.00038 0.00072 -0.00024
Cl10 0.00011 0.00012 0.00053
Cl11 0.00013 0.00021 -0.00033
Cl12 -0.00397 0.00044 -0.00498
Cl13 -0.00059 -0.00141 0.00323
Cl14 0.00019 -0.00100 0.00040
Cl15 0.00020 -0.00016 -0.00016
Cl16 -0.01103 -0.00115 -0.00589
Cl17 0.00002 0.00083 0.00045
Cl18 -0.00021 0.00019 0.00084
Cl19 0.00019 0.00083 -0.00022
Cl20 -0.00028 -0.00083 0.00002
Cl21 -0.00093 -0.00029 0.00077
Cl22 0.00036 -0.00017 0.00315
Cl23 0.01301 0.10416 -0.00706
Cl24 -0.00112 0.00097 -0.00018
Cl25 -0.00037 0.00041 -0.00132
Cl26 -0.00036 0.00053 -0.00020
Cl27 -0.00110 -0.00164 0.00205
Cl28 0.00103 -0.00012 -0.00016
Cl29 0.00059 0.00064 -0.00013
Cl30 0.00087 0.00074 0.00027
Cl31 -0.01602 -0.01590 0.01087
Cl32 -0.00392 -0.01753 0.01358
Cl33 -0.00068 -0.00030 0.00020
Cl34 0.00024 -0.00061 -0.00141
Cl35 -0.00007 -0.00063 0.00013
Cl36 0.00089 -0.00514 -0.00426
Cl37 -0.00052 -0.00038 0.00083
Cl38 -0.00062 0.00006 -0.00024
Cl39 -0.00062 0.00038 0.00034
Cl40 0.00105 -0.00021 0.00095
Cl41 -0.00014 -0.00145 0.00087
Cl42 -0.00006 -0.00040 -0.00009

Cl23 moved by 0.00017 0.00091 0.01497; energy -100600.553202
Al1 -0.00267 0.00230 0.01017
Al2 0.00034 -0.00039 -0.00104
Al3 0.00070 -0.00037 0.00017
Al4 -0.00158 -0.00009 -0.00155
Al5 -0.00052 0.00078 -0.00168
Al6 -0.00019 -0.00059 0.00132
Al7 -0.00129 -0.00021 0.00003
Al8 -0.00336 0.00060 0.00103
Al9 0.00015 0.00210 0.00085
Al10 0.00127 0.00280 0.00163
Bi1 -0.00056 0.00081 -0.00335
Bi2 -0.00134 -0.00161 -0.00070
Bi3 0.00057 0.00427 0.00515
Bi4 0.00044 -0.00202 0.00321
Cl1 0.00011 -0.00025 -0.00092
Cl2 0.00039 -0.00046 0.00007
Cl3 0.00313 -0.00266 -0.00205
Cl4 -0.00105 0.00001 -0.00010
Cl5 -0.00001 -0.00057 0.00042
Cl6 0.00026 -0.00009 -0.00014
Cl7 -0.00017 0.00104 -0.00044
Cl8 -0.01036 -0.00023 0.00912
Cl9 -0.00044 0.00022 -0.00003
Cl10 0.00031 -0.00006 0.00084
Cl11 0.00043 0.00040 -0.00027
Cl12 -0.00143 0.00007 -0.00110
Cl13 0.00010 -0.00537 -0.00053
Cl14 0.00041 -0.00072 0.00005
Cl15 -0.00065 0.00007 0.00021
Cl16 0.01130 0.00153 0.00403
Cl17 -0.00024 0.00010 0.00069
Cl18 0.00006 -0.00001 0.00106
Cl19 0.00035 0.00022 0.00026
Cl20 -0.00038 0.00027 -0.00024
Cl21 -0.00029 -0.00032 0.00008
Cl22 0.00012 -0.00218 0.00477
Cl23 0.00692 -0.00079 -0.03121
Cl24 -0.00008 -0.00007 -0.00119
Cl25 0.00076 -0.00013 0.00073
Cl26 -0.00038 0.00056 -0.00022
Cl27 -0.00012 0.00000 -0.00013
Cl28 0.00090 0.00013 0.00021
Cl29 0.00055 0.00035 0.00000
Cl30 0.00105 0.00063 0.00015
Cl31 -0.00392 -0.00439 -0.00044
Cl32 -0.00001 0.00140 -0.00077
Cl33 0.00019 0.00034 0.00010
Cl34 -0.00013 -0.00019 -0.00121
Cl35 0.00112 0.00059 -0.00020
Cl36 -0.00040 0.00309 0.00132
Cl37 -0.00034 -0.00009 0.00064
Cl38 -0.00026 -0.00017 0.00034
Cl39 -0.00083 0.00003 0.00049
Cl40 0.00085 -0.00017 0.00049
Cl41 0.00010 -0.00038 -0.00020
Cl42 0.00011 -0.00017 0.00006

Cl23 moved by -0.00017 -0.00091 -0.01497; energy -100600.553200
Al1 0.00394 -0.00034 -0.00965
Al2 0.00050 -0.00004 -0.00048
Al3 0.00055 -0.00018 0.00012
Al4 -0.00141 -0.00042 -0.00055
Al5 -0.00031 0.00001 -0.00009
Al6 -0.00018 -0.00003 0.00029
Al7 -0.00072 -0.00013 -0.00011
Al8 0.00209 -0.00059 -0.00070
Al9 0.00078 -0.00091 -0.00087
Al10 0.00186 -0.00252 0.00330
Bi1 -0.00018 0.00034 -0.00192
Bi2 0.00006 -0.00103 0.00246
Bi3 -0.00024 -0.00216 -0.00543
Bi4 -0.00010 -0.00307 0.00376
Cl1 0.00005 -0.00046 -0.00056
Cl2 0.00005 0.00017 -0.00025
Cl3 -0.00132 0.00282 0.00215
Cl4 -0.00118 0.00007 -0.00002
Cl5 0.00016 -0.00016 0.00027
Cl6 0.00007 0.00001 -0.00030
Cl7 -0.00021 0.00126 -0.00116
Cl8 0.00942 -0.00114 -0.00932
Cl9 -0.00075 -0.00005 -0.00008
Cl10 0.00029 -0.00010 0.00026
Cl11 0.00036 0.00034 -0.00012
Cl12 -0.00047 0.00021 0.00199
Cl13 0.00042 0.00515 -0.00053
Cl14 0.00036 -0.00058 -0.00091
Cl15 0.00152 -0.00037 -0.00083
Cl16 -0.01107 -0.00250 -0.00464
Cl17 -0.00012 0.00049 0.00046
Cl18 -0.00008 -0.00002 0.00056
Cl19 0.00051 0.00013 0.00033
Cl20 -0.00062 0.00016 0.00001
Cl21 0.00024 0.00081 -0.00014
Cl22 -0.00106 0.00279 -0.00669
Cl23 -0.00656 0.00126 0.03121
Cl24 -0.00007 0.00045 0.00067
Cl25 -0.00012 0.00022 -0.00106
Cl26 -0.00039 0.00084 -0.00068
Cl27 -0.00015 -0.00014 0.00021
Cl28 0.00084 0.00018 0.00004
Cl29 0.00017 0.00024 -0.00004
Cl30 0.00049 0.00092 -0.00074
Cl31 0.00277 0.00408 -0.00008
Cl32 -0.00084 -0.00236 0.00178
Cl33 0.00008 0.00023 0.00022
Cl34 0.00015 -0.00019 -0.00097
Cl35 0.00004 -0.00031 0.00012
Cl36 0.00062 -0.00295 -0.00164
Cl37 -0.00036 0.00007 0.00012
Cl38 -0.00008 -0.00024 0.00038
Cl39 -0.00086 0.00011 0.00033
Cl40 0.00050 -0.00003 -0.00053
Cl41 0.00028 -0.00017 -0.00024
Cl42 0.00031 -0.00019 0.00026

Cl24 moved by 0.01500 0.00000 -0.00001; energy -100600.552543
Al1 0.05146 0.00040 -0.00432
Al2 0.00030 -0.00033 -0.00079
Al3 0.00029 0.00025 0.00069
Al4 -0.00288 -0.00016 -0.00158
Al5 0.00041 -0.00021 -0.00337
Al6 0.00012 -0.00188 0.00179
Al7 -0.00317 -0.00549 0.00035
Al8 0.01485 -0.00391 -0.01343
Al9 0.00022 0.00084 0.00030
Al10 0.00214 0.00131 -0.00168
Bi1 0.00028 0.00039 -0.00292
Bi2 -0.00149 -0.00133 -0.00032
Bi3 -0.00690 -0.00033 -0.00076
Bi4 0.00128 -0.00249 0.00343
Cl1 0.00020 0.00023 -0.00086
Cl2 -0.00142 -0.00134 0.00502
Cl3 0.01435 0.01292 -0.00227
Cl4 0.00399 -0.00231 0.00001
Cl5 0.00049 -0.00034 0.00036
Cl6 0.00004 0.00010 -0.00027
Cl7 -0.00021 0.00124 -0.00061
Cl8 0.00564 0.00062 0.00789
Cl9 -0.00025 0.00016 -0.00006
Cl10 0.00016 -0.00005 0.00073
Cl11 0.00042 0.00030 -0.00013
Cl12 -0.00032 0.00019 0.00064
Cl13 0.00040 -0.00011 -0.00095
Cl14 0.00066 -0.00075 0.00005
Cl15 0.01302 0.00631 0.00956
Cl16 0.01419 -0.00801 -0.02278
Cl17 -0.00089 0.00057 0.00073
Cl18 0.00015 0.00010 0.00134
Cl19 0.00071 -0.00007 -0.00043
Cl20 0.00032 0.00245 -0.00088
Cl21 -0.00119 0.00006 0.00047
Cl22 0.00035 0.00034 -0.00021
Cl23 0.00214 0.00046 0.00001
Cl24 -0.11970 0.00312 0.01552
Cl25 -0.00057 0.00023 0.00035
Cl26 -0.00048 0.00077 -0.00035
Cl27 0.00019 -0.00039 0.00011
Cl28 0.00154 0.00075 0.00065
Cl29 0.00062 0.00045 -0.00003
Cl30 0.00098 0.00055 0.00033
Cl31 0.00864 -0.00902 0.00546
Cl32 -0.00027 -0.00015 0.00009
Cl33 0.00045 0.00046 -0.00006
Cl34 -0.00050 0.00001 -0.00115
Cl35 -0.00056 0.00437 0.00206
Cl36 0.00134 0.00071 0.00002
Cl37 -0.00019 -0.00014 0.00064
Cl38 -0.00010 -0.00038 0.00044
Cl39 -0.00135 -0.00039 0.00101
Cl40 0.00056 -0.00018 -0.00010
Cl41 -0.00030 -0.00078 0.00047
Cl42 -0.00017 -0.00013 -0.00023

Cl24 moved by -0.01500 0.00000 0.00001; energy -100600.552574
Al1 -0.04497 0.00181 0.00491
Al2 0.00053 -0.00010 -0.00075
Al3 0.00095 -0.00080 -0.00040
Al4 -0.00013 -0.00035 -0.00052
Al5 -0.00123 0.00099 0.00153
Al6 -0.00050 0.00126 -0.00017
Al7 0.00111 0.00516 -0.00041
Al8 -0.01619 0.00393 0.01380
Al9 0.00070 0.00039 -0.00028
Al10 0.00100 -0.00103 0.00657
Bi1 -0.00101 0.00078 -0.00235
Bi2 0.00021 -0.00129 0.00207
Bi3 0.00715 0.00290 0.00052
Bi4 -0.00093 -0.00259 0.00352
Cl1 -0.00003 -0.00092 -0.00064
Cl2 0.00188 0.00099 -0.00504
Cl3 -0.01242 -0.01243 0.00228
Cl4 -0.00629 0.00246 -0.00013
Cl5 -0.00033 -0.00040 0.00032
Cl6 0.00028 -0.00019 -0.00019
Cl7 -0.00017 0.00106 -0.00098
Cl8 -0.00625 -0.00200 -0.00813
Cl9 -0.00095 0.00001 -0.00005
Cl10 0.00044 -0.00011 0.00038
Cl11 0.00038 0.00044 -0.00025
Cl12 -0.00157 0.00007 0.00028
Cl13 0.00009 -0.00025 -0.00005
Cl14 0.00011 -0.00055 -0.00091
Cl15 -0.01242 -0.00671 -0.01044
Cl16 -0.01362 0.00692 0.02178
Cl17 0.00052 0.00002 0.00043
Cl18 -0.00016 -0.00013 0.00029
Cl19 0.00014 0.00043 0.00104
Cl20 -0.00134 -0.00207 0.00066
Cl21 0.00113 0.00043 -0.00054
Cl22 -0.00130 0.00039 -0.00192
Cl23 -0.00176 -0.00070 0.00013
Cl24 0.11387 -0.00286 -0.01572
Cl25 0.00121 -0.00014 -0.00066
Cl26 -0.00030 0.00063 -0.00054
Cl27 -0.00045 0.00027 -0.00004
Cl28 0.00021 -0.00044 -0.00040
Cl29 0.00011 0.00014 0.00000
Cl30 0.00056 0.00100 -0.00092
Cl31 -0.00965 0.00847 -0.00584
Cl32 -0.00057 -0.00074 0.00085
Cl33 -0.00018 0.00012 0.00038
Cl34 0.00052 -0.00039 -0.00103
Cl35 0.00180 -0.00397 -0.00208
Cl36 -0.00114 -0.00050 -0.00033
Cl37 -0.00051 0.00012 0.00013
Cl38 -0.00023 -0.00002 0.00030
Cl39 -0.00034 0.00052 -0.00017
Cl40 0.00079 -0.00002 0.00006
Cl41 0.00068 0.00022 -0.00090
Cl42 0.00059 -0.00023 0.00055

Cl24 moved by 0.00375 0.01452 0.00001; energy -100600.553041
Al1 0.00983 0.00908 0.00153
Al2 0.00037 -0.00008 -0.00097
Al3 0.00040 -0.00064 -0.00019
Al4 -0.00224 -0.00062 -0.00144
Al5 -0.00064 0.00167 -0.00016
Al6 -0.00012 -0.00140 0.00167
Al7 -0.00485 -0.00206 0.00094
Al8 0.00277 0.01065 0.00777
Al9 0.00045 0.00005 0.00030
Al10 0.00110 0.00252 0.00285
Bi1 -0.00056 0.00037 -0.00306
Bi2 -0.00098 -0.00100 0.00010
Bi3 -0.00528 0.00079 -0.00051
Bi4 0.00023 -0.00234 0.00345
Cl1 0.00040 0.00027 -0.00127
Cl2 -0.00037 0.00055 -0.00761
Cl3 0.01756 0.01239 -0.00281
Cl4 -0.00054 0.00106 0.00021
Cl5 0.00028 -0.00010 0.00031
Cl6 0.00007 0.00030 -0.00007
Cl7 -0.00020 0.00115 -0.00053
Cl8 0.00423 -0.00136 0.00481
Cl9 -0.00063 -0.00007 -0.00002
Cl10 0.00032 -0.00015 0.00073
Cl11 0.00046 0.00121 -0.00003
Cl12 -0.00070 0.00034 0.00092
Cl13 0.00036 0.00001 -0.00106
Cl14 0.00049 -0.00071 0.00001
Cl15 0.00650 0.00110 0.00390
Cl16 -0.00387 -0.00430 0.00031
Cl17 -0.00013 0.00016 0.00059
Cl18 -0.00014 -0.00010 0.00067
Cl19 0.00036 0.00018 0.00058
Cl20 0.00055 0.00152 -0.00098
Cl21 -0.00031 0.00037 -0.00161
Cl22 -0.00025 0.00012 -0.00099
Cl23 0.00063 -0.00074 -0.00015
Cl24 -0.02647 -0.04759 -0.01415
Cl25 0.00013 -0.00082 0.00058
Cl26 -0.00039 0.00075 -0.00037
Cl27 -0.00009 0.00004 -0.00005
Cl28 0.00170 0.00045 0.00059
Cl29 0.00040 0.00020 0.00003
Cl30 0.00097 0.00060 0.00015
Cl31 -0.00620 0.00231 -0.00298
Cl32 -0.00038 0.00007 0.00009
Cl33 0.00028 0.00064 -0.00003
Cl34 -0.00016 -0.00015 -0.00114
Cl35 0.00407 0.01305 0.00816
Cl36 0.00052 0.00035 -0.00014
Cl37 -0.00025 -0.00005 0.00071
Cl38 -0.00012 -0.00019 0.00048
Cl39 -0.00067 0.00042 0.00014
Cl40 0.00070 0.00000 0.00000
Cl41 0.00027 -0.00026 -0.00031
Cl42 0.00015 -0.00008 0.00005

Cl24 moved by -0.00375 -0.01452 -0.00001; energy -100600.553036
Al1 -0.00869 -0.00717 -0.00083
Al2 0.00047 -0.00035 -0.00057
Al3 0.00084 0.00007 0.00048
Al4 -0.00075 0.00009 -0.00067
Al5 -0.00019 -0.00088 -0.00164
Al6 -0.00025 0.00077 -0.00006
Al7 0.00287 0.00170 -0.00102
Al8 -0.00411 -0.01052 -0.00760
Al9 0.00046 0.00118 -0.00028
Al10 0.00205 -0.00222 0.00208
Bi1 -0.00017 0.00080 -0.00219
Bi2 -0.00029 -0.00163 0.00165
Bi3 0.00547 0.00178 0.00026
Bi4 0.00010 -0.00276 0.00351
Cl1 -0.00024 -0.00097 -0.00022
Cl2 0.00080 -0.00086 0.00741
Cl3 -0.01538 -0.01186 0.00279
Cl4 -0.00168 -0.00099 -0.00034
Cl5 -0.00012 -0.00064 0.00038
Cl6 0.00026 -0.00039 -0.00039
Cl7 -0.00018 0.00115 -0.00107
Cl8 -0.00488 -0.00008 -0.00515
Cl9 -0.00057 0.00024 -0.00009
Cl10 0.00028 -0.00002 0.00038
Cl11 0.00034 -0.00043 -0.00034
Cl12 -0.00118 -0.00008 0.00000
Cl13 0.00013 -0.00037 0.00006
Cl14 0.00027 -0.00059 -0.00087
Cl15 -0.00572 -0.00137 -0.00457
Cl16 0.00411 0.00345 -0.00069
Cl17 -0.00023 0.00043 0.00057
Cl18 0.00013 0.00007 0.00095
Cl19 0.00050 0.00017 0.00002
Cl20 -0.00159 -0.00113 0.00076
Cl21 0.00026 0.00012 0.00156
Cl22 -0.00070 0.00060 -0.00114
Cl23 -0.00025 0.00050 0.00029
Cl24 0.02612 0.04796 0.01390
Cl25 0.00051 0.00091 -0.00089
Cl26 -0.00038 0.00065 -0.00052
Cl27 -0.00018 -0.00017 0.00012
Cl28 0.00004 -0.00014 -0.00034
Cl29 0.00033 0.00039 -0.00006
Cl30 0.00057 0.00095 -0.00073
Cl31 0.00506 -0.00263 0.00251
Cl32 -0.00045 -0.00097 0.00086
Cl33 -0.00001 -0.00006 0.00035
Cl34 0.00018 -0.00023 -0.00104
Cl35 -0.00296 -0.01312 -0.00851
Cl36 -0.00033 -0.00014 -0.00017
Cl37 -0.00045 0.00003 0.00005
Cl38 -0.00021 -0.00021 0.00025
Cl39 -0.00102 -0.00028 0.00069
Cl40 0.00065 -0.00020 -0.00004
Cl41 0.00011 -0.00029 -0.00013
Cl42 0.00027 -0.00028 0.00027

Cl24 moved by 0.00017 0.00091 0.01497; energy -100600.552537
Al1 -0.01600 0.00342 0.01749
Al2 0.00012 -0.00044 -0.00314
Al3 0.00149 -0.00091 -0.00025
Al4 -0.00162 -0.00052 -0.00174
Al5 -0.00002 -0.00036 -0.00642
Al6 -0.00036 -0.00153 0.00233
Al7 -0.00359 -0.00247 0.00211
Al8 -0.00227 0.01191 0.05076
Al9 0.00028 -0.00001 0.00061
Al10 0.00017 0.00371 -0.00086
Bi1 0.00072 0.00171 -0.00472
Bi2 -0.00169 -0.00099 -0.00216
Bi3 -0.00044 0.00094 0.00153
Bi4 0.00091 0.00014 0.00216
Cl1 0.00039 0.00026 -0.00179
Cl2 0.00118 -0.00661 0.01674
Cl3 0.00104 -0.00003 -0.00202
Cl4 -0.00155 -0.00007 -0.00050
Cl5 0.00021 -0.00022 0.00037
Cl6 0.00008 0.00028 0.00015
Cl7 -0.00020 0.00057 0.00052
Cl8 0.01056 0.00031 0.01007
Cl9 -0.00053 0.00003 0.00033
Cl10 0.00046 -0.00002 0.00153
Cl11 0.00021 0.00141 -0.00035
Cl12 -0.00098 0.00011 0.00024
Cl13 0.00037 -0.00019 -0.00122
Cl14 0.00037 -0.00054 0.00087
Cl15 0.00866 0.00300 0.00373
Cl16 -0.02242 0.00541 0.01382
Cl17 -0.00094 -0.00033 0.00116
Cl18 0.00055 0.00012 0.00218
Cl19 -0.00006 0.00067 0.00187
Cl20 -0.00044 0.00017 -0.00129
Cl21 0.00024 -0.00372 0.00463
Cl22 0.00056 0.00010 0.00014
Cl23 0.00062 -0.00034 -0.00087
Cl24 0.01439 -0.02036 -0.11768
Cl25 0.00038 0.00014 0.00159
Cl26 -0.00045 0.00012 0.00053
Cl27 -0.00021 0.00029 -0.00009
Cl28 0.00145 0.00046 0.00045
Cl29 0.00060 0.00036 0.00024
Cl30 0.00138 0.00061 0.00098
Cl31 0.00424 -0.00487 0.00004
Cl32 -0.00033 -0.00008 -0.00020
Cl33 0.00007 0.00053 0.00001
Cl34 -0.00009 -0.00011 -0.00134
Cl35 0.00355 0.00947 0.00357
Cl36 0.00031 0.00036 -0.00033
Cl37 -0.00031 -0.00022 0.00112
Cl38 -0.00018 -0.00013 0.00099
Cl39 -0.00163 -0.00102 0.00174
Cl40 0.00051 0.00005 0.00015
Cl41 0.00018 -0.00068 0.00007
Cl42 0.00008 0.00005 0.00018

Cl24 moved by -0.00017 -0.00091 -0.01497; energy -100600.552517
Al1 0.01699 -0.00139 -0.01677
Al2 0.00071 0.00000 0.00161
Al3 -0.00023 0.00035 0.00056
Al4 -0.00138 0.00000 -0.00037
Al5 -0.00082 0.00117 0.00466
Al6 -0.00001 0.00090 -0.00070
Al7 0.00159 0.00212 -0.00218
Al8 0.00053 -0.01357 -0.05570
Al9 0.00064 0.00125 -0.00061
Al10 0.00296 -0.00340 0.00581
Bi1 -0.00147 -0.00055 -0.00055
Bi2 0.00041 -0.00163 0.00392
Bi3 0.00077 0.00163 -0.00175
Bi4 -0.00057 -0.00520 0.00481
Cl1 -0.00023 -0.00096 0.00030
Cl2 -0.00078 0.00656 -0.01732
Cl3 0.00056 0.00013 0.00212
Cl4 -0.00069 0.00011 0.00037
Cl5 -0.00005 -0.00051 0.00031
Cl6 0.00025 -0.00037 -0.00059
Cl7 -0.00017 0.00172 -0.00211
Cl8 -0.01103 -0.00168 -0.01029
Cl9 -0.00067 0.00014 -0.00044
Cl10 0.00014 -0.00014 -0.00043
Cl11 0.00058 -0.00064 -0.00003
Cl12 -0.00091 0.00014 0.00067
Cl13 0.00012 -0.00017 0.00024
Cl14 0.00040 -0.00076 -0.00174
Cl15 -0.00794 -0.00331 -0.00439
Cl16 0.02330 -0.00647 -0.01456
Cl17 0.00058 0.00092 0.00000
Cl18 -0.00058 -0.00015 -0.00057
Cl19 0.00089 -0.00030 -0.00124
Cl20 -0.00056 0.00026 0.00106
Cl21 -0.00026 0.00407 -0.00451
Cl22 -0.00152 0.00062 -0.00228
Cl23 -0.00024 0.00011 0.00101
Cl24 -0.01441 0.02251 0.12259
Cl25 0.00026 -0.00006 -0.00190
Cl26 -0.00032 0.00128 -0.00142
Cl27 -0.00005 -0.00042 0.00016
Cl28 0.00029 -0.00015 -0.00020
Cl29 0.00013 0.00023 -0.00027
Cl30 0.00016 0.00094 -0.00157
Cl31 -0.00548 0.00458 -0.00060
Cl32 -0.00050 -0.00082 0.00115
Cl33 0.00020 0.00004 0.00031
Cl34 0.00011 -0.00027 -0.00085
Cl35 -0.00240 -0.00930 -0.00367
Cl36 -0.00011 -0.00015 0.00003
Cl37 -0.00039 0.00020 -0.00035
Cl38 -0.00015 -0.00028 -0.00026
Cl39 -0.00004 0.00116 -0.00092
Cl40 0.00085 -0.00024 -0.00018
Cl41 0.00021 0.00013 -0.00052
Cl42 0.00035 -0.00041 0.00014

Cl25 moved by 0.01500 0.00000 -0.00001; energy -100600.553099
Al1 0.00105 -0.00025 -0.00242
Al2 0.00068 -0.00117 -0.00321
Al3 0.00058 -0.00035 -0.00006
Al4 -0.00188 -0.00025 -0.00131
Al5 0.00767 0.00296 -0.00162
Al6 -0.00001 -0.00067 0.00105
Al7 -0.00105 -0.00289 0.00018
Al8 0.00828 0.00011 0.00092
Al9 0.00005 0.00073 -0.00010
Al10 0.00140 -0.00002 0.00214
Bi1 -0.00022 -0.00359 -0.00183
Bi2 -0.00104 -0.00153 0.00085
Bi3 -0.00038 0.00104 -0.00008
Bi4 0.00032 -0.00266 0.00440
Cl1 0.00005 -0.00026 -0.00076
Cl2 -0.00384 -0.00180 -0.00096
Cl3 0.00097 0.00052 0.00014
Cl4 -0.00098 0.00002 -0.00009
Cl5 0.00029 -0.00035 0.00041
Cl6 0.00044 0.00006 0.00015
Cl7 -0.00018 0.00116 -0.00116
Cl8 -0.00035 -0.00067 -0.00015
Cl9 -0.00013 0.00036 0.00013
Cl10 -0.00081 0.00015 0.00056
Cl11 0.00031 0.00036 -0.00017
Cl12 -0.00082 0.00013 0.00050
Cl13 0.00030 -0.00024 -0.00050
Cl14 0.00022 -0.00067 -0.00039
Cl15 0.00766 0.00018 -0.00956
Cl16 0.00613 0.00218 0.01086
Cl17 0.01150 0.01496 -0.00331
Cl18 0.00646 -0.00834 0.00588
Cl19 0.00041 0.00022 0.00031
Cl20 -0.00053 0.00070 -0.00045
Cl21 -0.00003 0.00041 -0.00006
Cl22 -0.00032 0.00040 -0.00096
Cl23 0.00126 0.00033 0.00048
Cl24 -0.00098 0.00022 -0.00020
Cl25 -0.04512 -0.00638 -0.00016
Cl26 -0.00057 0.00239 -0.00145
Cl27 0.00039 -0.00045 0.00018
Cl28 0.00221 0.00163 -0.00007
Cl29 0.00153 0.00077 0.00165
Cl30 0.00092 0.00078 -0.00035
Cl31 -0.00055 -0.00031 0.00036
Cl32 -0.00034 -0.00038 0.00047
Cl33 0.00015 0.00030 0.00016
Cl34 -0.00020 -0.00020 -0.00134
Cl35 -0.00071 0.00098 -0.00076
Cl36 0.00044 0.00035 0.00000
Cl37 -0.00034 0.00005 0.00039
Cl38 -0.00017 -0.00026 0.00083
Cl39 -0.00160 -0.00009 0.00053
Cl40 0.00120 -0.00019 0.00010
Cl41 0.00023 -0.00030 -0.00015
Cl42 0.00005 -0.00017 -0.00003

Cl25 moved by -0.01500 0.00000 0.00001; energy -100600.553089
Al1 -0.00002 0.00227 0.00301
Al2 0.00015 0.00074 0.00169
Al3 0.00067 -0.00020 0.00036
Al4 -0.00112 -0.00027 -0.00079
Al5 -0.00855 -0.00251 -0.00017
Al6 -0.00035 0.00005 0.00057
Al7 -0.00095 0.00253 -0.00025
Al8 -0.00954 -0.00027 -0.00086
Al9 0.00086 0.00051 0.00011
Al10 0.00174 0.00030 0.00277
Bi1 -0.00050 0.00475 -0.00344
Bi2 -0.00023 -0.00110 0.00090
Bi3 0.00063 0.00152 -0.00016
Bi4 0.00002 -0.00243 0.00259
Cl1 0.00011 -0.00044 -0.00073
Cl2 0.00430 0.00130 0.00066
Cl3 0.00079 -0.00028 -0.00007
Cl4 -0.00124 0.00004 -0.00004
Cl5 -0.00013 -0.00039 0.00028
Cl6 -0.00011 -0.00015 -0.00060
Cl7 -0.00020 0.00113 -0.00044
Cl8 -0.00036 -0.00075 -0.00022
Cl9 -0.00106 -0.00019 -0.00024
Cl10 0.00141 -0.00032 0.00058
Cl11 0.00049 0.00038 -0.00022
Cl12 -0.00107 0.00012 0.00042
Cl13 0.00020 -0.00013 -0.00049
Cl14 0.00055 -0.00062 -0.00048
Cl15 -0.00696 -0.00043 0.00916
Cl16 -0.00561 -0.00307 -0.01120
Cl17 -0.01165 -0.01405 0.00438
Cl18 -0.00658 0.00849 -0.00434
Cl19 0.00045 0.00014 0.00028
Cl20 -0.00047 -0.00027 0.00022
Cl21 -0.00003 0.00008 -0.00001
Cl22 -0.00062 0.00033 -0.00117
Cl23 -0.00085 -0.00055 -0.00033
Cl24 0.00081 0.00015 -0.00033
Cl25 0.04571 0.00668 0.00003
Cl26 -0.00020 -0.00097 0.00053
Cl27 -0.00064 0.00030 -0.00011
Cl28 -0.00051 -0.00137 0.00034
Cl29 -0.00084 -0.00018 -0.00173
Cl30 0.00062 0.00077 -0.00025
Cl31 -0.00063 -0.00002 -0.00083
Cl32 -0.00050 -0.00052 0.00048
Cl33 0.00012 0.00028 0.00016
Cl34 0.00021 -0.00018 -0.00085
Cl35 0.00188 -0.00066 0.00066
Cl36 -0.00024 -0.00014 -0.00031
Cl37 -0.00036 -0.00007 0.00037
Cl38 -0.00017 -0.00015 -0.00010
Cl39 -0.00010 0.00021 0.00030
Cl40 0.00016 -0.00001 -0.00014
Cl41 0.00015 -0.00025 -0.00029
Cl42 0.00037 -0.00020 0.00034

Cl25 moved by 0.00375 0.01452 0.00001; energy -100600.552485
Al1 0.00039 0.00178 0.00072
Al2 0.00133 0.00144 0.00149
Al3 0.00053 -0.00062 0.00056
Al4 -0.00239 -0.00056 -0.00170
Al5 0.00240 0.05676 -0.00750
Al6 -0.00057 -0.00125 0.00158
Al7 -0.00524 -0.00147 0.00137
Al8 0.00148 0.02202 0.02194
Al9 0.00024 -0.00107 -0.00050
Al10 0.00137 0.00018 0.00248
Bi1 -0.00166 -0.00563 -0.00149
Bi2 -0.00077 -0.00023 0.00046
Bi3 0.00012 0.00112 -0.00022
Bi4 0.00028 -0.00307 0.00431
Cl1 0.00046 0.00049 -0.00125
Cl2 -0.00209 0.02409 0.01986
Cl3 0.00111 -0.00031 0.00010
Cl4 -0.00116 0.00012 0.00004
Cl5 0.00015 0.00061 0.00024
Cl6 0.00052 0.00024 0.00048
Cl7 -0.00017 0.00162 -0.00128
Cl8 -0.00032 -0.00094 -0.00021
Cl9 -0.00101 -0.00070 -0.00038
Cl10 -0.00032 0.00109 -0.00405
Cl11 0.00053 0.00066 -0.00037
Cl12 -0.00105 0.00021 0.00045
Cl13 0.00026 0.00003 -0.00026
Cl14 0.00041 -0.00106 -0.00006
Cl15 0.00293 -0.00229 -0.00279
Cl16 0.00176 -0.00170 0.00173
Cl17 0.01606 0.01514 -0.00429
Cl18 -0.00658 0.00484 -0.00342
Cl19 0.00029 0.00001 0.00006
Cl20 -0.00006 0.00064 -0.00082
Cl21 0.00005 0.00040 -0.00012
Cl22 -0.00048 0.00036 -0.00103
Cl23 0.00028 -0.00033 0.00002
Cl24 -0.00012 -0.00071 -0.00010
Cl25 -0.01742 -0.12731 -0.01259
Cl26 -0.00054 0.00364 -0.00086
Cl27 -0.00084 0.00083 -0.00015
Cl28 0.00406 0.00181 -0.00025
Cl29 0.00111 -0.00060 0.00081
Cl30 0.00083 0.00082 -0.00019
Cl31 -0.00054 -0.00033 -0.00037
Cl32 -0.00035 -0.00001 0.00048
Cl33 0.00028 0.00062 -0.00004
Cl34 -0.00001 -0.00007 -0.00159
Cl35 0.00351 0.00711 -0.01172
Cl36 0.00041 0.00012 -0.00027
Cl37 -0.00029 -0.00003 0.00094
Cl38 -0.00025 0.00000 -0.00025
Cl39 -0.00036 0.00143 -0.00016
Cl40 0.00110 0.00031 0.00054
Cl41 0.00020 -0.00018 -0.00028
Cl42 0.00017 -0.00012 -0.00009

Cl25 moved by -0.00375 -0.01452 -0.00001; energy -100600.552507
Al1 0.00062 0.00027 -0.00006
Al2 -0.00051 -0.00190 -0.00301
Al3 0.00071 0.00007 -0.00026
Al4 -0.00059 0.00003 -0.00042
Al5 -0.00322 -0.05112 0.00421
Al6 0.00021 0.00062 0.00004
Al7 0.00324 0.00106 -0.00146
Al8 -0.00284 -0.02217 -0.02133
Al9 0.00068 0.00232 0.00050
Al10 0.00178 0.00011 0.00245
Bi1 0.00094 0.00679 -0.00377
Bi2 -0.00049 -0.00240 0.00130
Bi3 0.00013 0.00146 -0.00003
Bi4 0.00007 -0.00202 0.00268
Cl1 -0.00030 -0.00119 -0.00023
Cl2 0.00243 -0.02382 -0.01949
Cl3 0.00064 0.00053 -0.00003
Cl4 -0.00107 -0.00006 -0.00017
Cl5 0.00000 -0.00136 0.00045
Cl6 -0.00019 -0.00033 -0.00093
Cl7 -0.00021 0.00067 -0.00033
Cl8 -0.00039 -0.00048 -0.00018
Cl9 -0.00018 0.00088 0.00027
Cl10 0.00093 -0.00126 0.00516
Cl11 0.00026 0.00008 -0.00002
Cl12 -0.00084 0.00005 0.00047
Cl13 0.00023 -0.00040 -0.00073
Cl14 0.00036 -0.00024 -0.00080
Cl15 -0.00200 0.00204 0.00209
Cl16 -0.00142 0.00071 -0.00240
Cl17 -0.01603 -0.01428 0.00533
Cl18 0.00650 -0.00485 0.00502
Cl19 0.00057 0.00034 0.00053
Cl20 -0.00094 -0.00020 0.00059
Cl21 -0.00011 0.00009 0.00005
Cl22 -0.00047 0.00036 -0.00110
Cl23 0.00010 0.00009 0.00011
Cl24 -0.00004 0.00108 -0.00043
Cl25 0.01798 0.12208 0.01312
Cl26 -0.00023 -0.00229 -0.00007
Cl27 0.00059 -0.00096 0.00022
Cl28 -0.00243 -0.00157 0.00054
Cl29 -0.00040 0.00120 -0.00085
Cl30 0.00071 0.00073 -0.00040
Cl31 -0.00064 0.00000 -0.00012
Cl32 -0.00049 -0.00089 0.00048
Cl33 -0.00001 -0.00004 0.00036
Cl34 0.00002 -0.00031 -0.00060
Cl35 -0.00234 -0.00684 0.01181
Cl36 -0.00021 0.00010 -0.00002
Cl37 -0.00041 0.00001 -0.00018
Cl38 -0.00008 -0.00040 0.00098
Cl39 -0.00133 -0.00131 0.00100
Cl40 0.00026 -0.00050 -0.00058
Cl41 0.00018 -0.00037 -0.00017
Cl42 0.00025 -0.00024 0.00041

Cl25 moved by 0.00017 0.00091 0.01497; energy -100600.552622
Al1 0.00010 -0.00051 -0.00486
Al2 -0.00419 0.00043 -0.00374
Al3 0.00028 0.00032 -0.00237
Al4 -0.00100 -0.00050 0.00097
Al5 0.00027 0.01057 0.01373
Al6 -0.00007 0.00079 -0.00112
Al7 0.00238 0.00342 0.00033
Al8 -0.00054 0.01125 0.04571
Al9 0.00076 0.00067 0.00162
Al10 0.00154 -0.00024 -0.00047
Bi1 0.00009 0.00365 -0.00193
Bi2 -0.00202 -0.00249 0.00144
Bi3 -0.00067 -0.00016 -0.00047
Bi4 -0.00004 -0.00257 0.00098
Cl1 -0.00029 -0.00090 -0.00021
Cl2 -0.00049 0.02233 0.00501
Cl3 0.00138 0.00091 0.00035
Cl4 -0.00087 0.00015 0.00069
Cl5 -0.00011 -0.00036 0.00001
Cl6 -0.00002 -0.00034 -0.00121
Cl7 -0.00027 0.00074 -0.00058
Cl8 -0.00023 -0.00073 0.00108
Cl9 -0.00013 0.00035 0.00013
Cl10 0.00257 -0.00731 0.01246
Cl11 0.00027 0.00003 0.00023
Cl12 -0.00069 0.00020 0.00117
Cl13 0.00021 0.00002 -0.00093
Cl14 0.00031 -0.00025 -0.00132
Cl15 -0.00954 -0.00072 0.00842
Cl16 0.00995 0.00231 0.01208
Cl17 -0.00560 -0.00580 -0.00023
Cl18 0.00514 -0.00511 0.00136
Cl19 0.00089 -0.00016 0.00167
Cl20 -0.00078 -0.00045 0.00102
Cl21 -0.00020 0.00012 0.00030
Cl22 -0.00037 0.00049 -0.00041
Cl23 0.00104 0.00086 0.00090
Cl24 0.00043 0.00076 0.00144
Cl25 -0.00066 -0.02164 -0.10804
Cl26 -0.00034 0.00055 0.00092
Cl27 -0.00015 -0.00005 -0.00023
Cl28 0.00009 -0.00056 -0.00112
Cl29 0.00378 0.00092 0.00240
Cl30 0.00085 0.00099 0.00081
Cl31 -0.00046 -0.00047 0.00134
Cl32 -0.00045 -0.00032 -0.00001
Cl33 0.00002 0.00002 0.00060
Cl34 0.00027 -0.00007 0.00009
Cl35 -0.00217 -0.00891 0.01008
Cl36 -0.00044 -0.00034 -0.00091
Cl37 -0.00043 0.00035 -0.00040
Cl38 0.00037 -0.00095 0.00154
Cl39 -0.00080 -0.00058 -0.00053
Cl40 0.00048 -0.00036 -0.00079
Cl41 0.00020 -0.00023 0.00013
Cl42 0.00037 -0.00013 0.00089

Cl25 moved by -0.00017 -0.00091 -0.01497; energy -100600.552653
Al1 0.00092 0.00253 0.00543
Al2 0.00506 -0.00088 0.00217
Al3 0.00097 -0.00087 0.00267
Al4 -0.00200 -0.00002 -0.00307
Al5 -0.00108 -0.00964 -0.01557
Al6 -0.00030 -0.00142 0.00274
Al7 -0.00437 -0.00376 -0.00040
Al8 -0.00076 -0.01016 -0.04022
Al9 0.00016 0.00057 -0.00160
Al10 0.00161 0.00053 0.00537
Bi1 -0.00082 -0.00243 -0.00334
Bi2 0.00076 -0.00014 0.00030
Bi3 0.00091 0.00271 0.00023
Bi4 0.00039 -0.00251 0.00596
Cl1 0.00044 0.00020 -0.00127
Cl2 0.00092 -0.02235 -0.00523
Cl3 0.00038 -0.00066 -0.00028
Cl4 -0.00136 -0.00010 -0.00082
Cl5 0.00027 -0.00038 0.00067
Cl6 0.00034 0.00025 0.00075
Cl7 -0.00010 0.00155 -0.00101
Cl8 -0.00048 -0.00068 -0.00146
Cl9 -0.00106 -0.00017 -0.00023
Cl10 -0.00199 0.00735 -0.01164
Cl11 0.00052 0.00071 -0.00062
Cl12 -0.00119 0.00005 -0.00026
Cl13 0.00028 -0.00038 -0.00006
Cl14 0.00045 -0.00105 0.00046
Cl15 0.01016 0.00046 -0.00888
Cl16 -0.00929 -0.00320 -0.01243
Cl17 0.00511 0.00627 0.00146
Cl18 -0.00511 0.00504 0.00035
Cl19 -0.00004 0.00051 -0.00108
Cl20 -0.00022 0.00089 -0.00125
Cl21 0.00015 0.00036 -0.00036
Cl22 -0.00058 0.00023 -0.00172
Cl23 -0.00063 -0.00107 -0.00074
Cl24 -0.00059 -0.00038 -0.00198
Cl25 0.00146 0.02033 0.10242
Cl26 -0.00044 0.00081 -0.00180
Cl27 -0.00012 -0.00008 0.00030
Cl28 0.00166 0.00087 0.00136
Cl29 -0.00316 -0.00033 -0.00252
Cl30 0.00070 0.00056 -0.00142
Cl31 -0.00072 0.00013 -0.00181
Cl32 -0.00039 -0.00057 0.00095
Cl33 0.00025 0.00055 -0.00028
Cl34 -0.00025 -0.00031 -0.00227
Cl35 0.00330 0.00900 -0.00994
Cl36 0.00064 0.00055 0.00060
Cl37 -0.00027 -0.00037 0.00117
Cl38 -0.00071 0.00054 -0.00080
Cl39 -0.00088 0.00071 0.00136
Cl40 0.00087 0.00016 0.00075
Cl41 0.00018 -0.00033 -0.00057
Cl42 0.00005 -0.00023 -0.00057

Cl26 moved by 0.01500 0.00000 -0.00001; energy -100600.553326
Al1 0.00056 0.00098 0.00028
Al2 0.00044 0.00018 -0.00098
Al3 0.00049 -0.00035 0.00005
Al4 -0.00215 -0.00026 -0.00083
Al5 0.00079 -0.00093 -0.00081
Al6 0.00091 -0.00089 -0.00037
Al7 -0.00083 -0.00024 0.00039
Al8 -0.00042 -0.00013 0.00034
Al9 0.00029 0.00037 -0.00084
Al10 0.00149 -0.00040 0.00258
Bi1 0.00786 -0.00641 -0.00067
Bi2 -0.00153 -0.00097 0.00073
Bi3 -0.00005 0.00135 -0.00028
Bi4 0.00760 -0.00418 -0.00340
Cl1 -0.00010 -0.00023 -0.00093
Cl2 0.00014 0.00007 -0.00033
Cl3 0.00088 0.00005 0.00006
Cl4 -0.00103 0.00004 -0.00001
Cl5 0.00027 -0.00025 0.00033
Cl6 0.00001 -0.00014 0.00053
Cl7 -0.00067 0.00127 -0.00078
Cl8 -0.00034 -0.00071 -0.00018
Cl9 -0.00037 -0.00011 -0.00002
Cl10 0.00017 -0.00001 0.00060
Cl11 0.00031 0.00048 -0.00011
Cl12 -0.00080 0.00014 0.00052
Cl13 0.00021 -0.00018 -0.00028
Cl14 0.00045 -0.00073 -0.00047
Cl15 0.00038 -0.00020 -0.00032
Cl16 0.00012 -0.00046 -0.00029
Cl17 -0.00130 -0.00192 0.00103
Cl18 0.00037 0.00011 0.00085
Cl19 0.00044 0.00010 0.00042
Cl20 -0.00057 0.00020 0.00014
Cl21 -0.00002 0.00075 -0.00003
Cl22 -0.00035 0.00036 -0.00098
Cl23 0.00022 -0.00015 0.00008
Cl24 -0.00017 0.00020 -0.00032
Cl25 0.00014 -0.00007 -0.00010
Cl26 -0.01404 0.01302 0.00540
Cl27 0.00036 0.00007 0.00018
Cl28 0.00188 -0.00024 -0.00145
Cl29 0.00135 -0.00153 0.00043
Cl30 0.00126 0.00106 -0.00032
Cl31 -0.00062 -0.00003 -0.00029
Cl32 -0.00040 -0.00047 0.00045
Cl33 0.00050 0.00046 0.00029
Cl34 -0.00080 -0.00094 -0.00318
Cl35 0.00049 0.00017 -0.00007
Cl36 0.00038 0.00009 -0.00028
Cl37 -0.00033 -0.00021 0.00030
Cl38 -0.00018 -0.00021 0.00042
Cl39 -0.00228 0.00399 -0.00054
Cl40 0.00098 -0.00237 0.00132
Cl41 -0.00067 -0.00047 -0.00192
Cl42 -0.00169 0.00084 0.00366

Cl26 moved by -0.01500 0.00000 0.00001; energy -100600.553336
Al1 0.00045 0.00105 0.00031
Al2 0.00039 -0.00062 -0.00053
Al3 0.00076 -0.00020 0.00026
Al4 -0.00085 -0.00026 -0.00128
Al5 -0.00167 0.00174 -0.00097
Al6 -0.00133 0.00028 0.00202
Al7 -0.00117 -0.00010 -0.00048
Al8 -0.00083 0.00015 -0.00001
Al9 0.00063 0.00087 0.00084
Al10 0.00166 0.00068 0.00232
Bi1 -0.00876 0.00787 -0.00464
Bi2 0.00027 -0.00166 0.00103
Bi3 0.00031 0.00120 0.00004
Bi4 -0.00740 -0.00079 0.01068
Cl1 0.00027 -0.00047 -0.00054
Cl2 0.00030 -0.00036 0.00015
Cl3 0.00088 0.00020 0.00002
Cl4 -0.00119 0.00002 -0.00012
Cl5 -0.00011 -0.00048 0.00036
Cl6 0.00031 0.00003 -0.00099
Cl7 0.00030 0.00103 -0.00082
Cl8 -0.00036 -0.00071 -0.00020
Cl9 -0.00083 0.00028 -0.00009
Cl10 0.00043 -0.00015 0.00050
Cl11 0.00049 0.00027 -0.00028
Cl12 -0.00109 0.00011 0.00040
Cl13 0.00028 -0.00018 -0.00071
Cl14 0.00032 -0.00057 -0.00040
Cl15 0.00046 -0.00009 -0.00029
Cl16 0.00030 -0.00048 -0.00026
Cl17 0.00100 0.00260 0.00011
Cl18 -0.00039 -0.00015 0.00077
Cl19 0.00042 0.00025 0.00017
Cl20 -0.00042 0.00023 -0.00037
Cl21 -0.00003 -0.00029 -0.00004
Cl22 -0.00061 0.00036 -0.00115
Cl23 0.00018 -0.00008 0.00007
Cl24 0.00001 0.00017 -0.00020
Cl25 0.00051 0.00016 -0.00022
Cl26 0.01357 -0.01200 -0.00659
Cl27 -0.00062 -0.00020 -0.00010
Cl28 -0.00017 0.00057 0.00176
Cl29 -0.00065 0.00217 -0.00048
Cl30 0.00028 0.00051 -0.00027
Cl31 -0.00056 -0.00031 -0.00019
Cl32 -0.00044 -0.00043 0.00050
Cl33 -0.00024 0.00011 0.00002
Cl34 0.00087 0.00059 0.00109
Cl35 0.00067 0.00011 -0.00001
Cl36 -0.00018 0.00012 -0.00002
Cl37 -0.00038 0.00019 0.00047
Cl38 -0.00016 -0.00019 0.00030
Cl39 0.00056 -0.00395 0.00139
Cl40 0.00041 0.00210 -0.00132
Cl41 0.00105 -0.00009 0.00141
Cl42 0.00209 -0.00122 -0.00343

Cl26 moved by 0.00375 0.01452 0.00001; energy -100600.552902
Al1 0.00051 0.00060 0.00151
Al2 -0.00057 -0.00235 -0.00135
Al3 0.00092 -0.00014 0.00007
Al4 -0.00096 -0.00003 -0.00117
Al5 -0.00757 -0.00103 -0.00116
Al6 0.00045 0.00013 0.00179
Al7 -0.00131 -0.00068 -0.00031
Al8 -0.00117 -0.00095 0.00111
Al9 0.00136 0.00212 0.00145
Al10 0.00002 -0.00111 0.00355
Bi1 -0.00789 0.04687 -0.01298
Bi2 0.00013 -0.00218 -0.00030
Bi3 0.00024 0.00135 0.00098
Bi4 -0.00045 0.01452 0.02955
Cl1 -0.00004 -0.00047 -0.00093
Cl2 0.00080 0.00069 -0.00099
Cl3 0.00083 0.00019 -0.00015
Cl4 -0.00128 -0.00004 -0.00031
Cl5 -0.00021 -0.00098 0.00026
Cl6 -0.00057 -0.00275 -0.00257
Cl7 -0.00044 0.00010 0.00508
Cl8 -0.00025 -0.00023 -0.00054
Cl9 -0.00114 0.00093 0.00003
Cl10 0.00152 0.00020 0.00165
Cl11 0.00029 -0.00001 -0.00021
Cl12 -0.00115 0.00002 0.00022
Cl13 0.00022 -0.00022 -0.00117
Cl14 0.00022 -0.00017 -0.00004
Cl15 0.00064 0.00024 -0.00046
Cl16 0.00028 -0.00052 -0.00094
Cl17 0.00837 0.01535 -0.00237
Cl18 0.00057 0.00051 0.00134
Cl19 0.00051 0.00054 0.00026
Cl20 -0.00052 0.00029 -0.00043
Cl21 0.00097 -0.00114 -0.00284
Cl22 -0.00029 0.00054 -0.00094
Cl23 0.00023 0.00004 -0.00007
Cl24 -0.00004 0.00023 -0.00084
Cl25 0.00189 0.00257 -0.00042
Cl26 0.00795 -0.07563 -0.01023
Cl27 0.00009 -0.00073 0.00006
Cl28 0.00056 0.00031 0.00050
Cl29 -0.00128 0.00365 -0.00062
Cl30 0.00161 0.00143 -0.00018
Cl31 -0.00042 0.00018 -0.00095
Cl32 -0.00053 -0.00058 0.00011
Cl33 -0.00003 -0.00002 0.00008
Cl34 -0.00055 -0.00038 -0.00302
Cl35 0.00083 0.00032 -0.00024
Cl36 -0.00015 0.00016 0.00000
Cl37 -0.00056 -0.00011 0.00077
Cl38 -0.00012 -0.00027 0.00072
Cl39 0.00079 0.00182 -0.00003
Cl40 -0.00355 -0.00284 -0.00076
Cl41 0.00043 -0.00008 -0.00140
Cl42 -0.00018 -0.00030 -0.00022

Cl26 moved by -0.00375 -0.01452 -0.00001; energy -100600.552871
Al1 0.00049 0.00142 -0.00093
Al2 0.00141 0.00190 -0.00015
Al3 0.00031 -0.00043 0.00023
Al4 -0.00205 -0.00048 -0.00094
Al5 0.00682 0.00180 -0.00060
Al6 -0.00091 -0.00077 -0.00020
Al7 -0.00069 0.00035 0.00020
Al8 -0.00008 0.00099 -0.00082
Al9 -0.00045 -0.00088 -0.00147
Al10 0.00312 0.00144 0.00137
Bi1 0.00779 -0.04856 0.00871
Bi2 -0.00141 -0.00041 0.00207
Bi3 0.00001 0.00119 -0.00125
Bi4 0.00086 -0.01939 -0.02277
Cl1 0.00022 -0.00024 -0.00053
Cl2 -0.00037 -0.00098 0.00083
Cl3 0.00094 0.00006 0.00023
Cl4 -0.00094 0.00010 0.00018
Cl5 0.00037 0.00025 0.00042
Cl6 0.00089 0.00270 0.00214
Cl7 0.00008 0.00212 -0.00680
Cl8 -0.00046 -0.00119 0.00016
Cl9 -0.00006 -0.00075 -0.00014
Cl10 -0.00093 -0.00037 -0.00056
Cl11 0.00052 0.00078 -0.00018
Cl12 -0.00074 0.00025 0.00071
Cl13 0.00027 -0.00014 0.00019
Cl14 0.00055 -0.00114 -0.00083
Cl15 0.00018 -0.00053 -0.00014
Cl16 0.00014 -0.00042 0.00040
Cl17 -0.00888 -0.01501 0.00357
Cl18 -0.00060 -0.00054 0.00027
Cl19 0.00035 -0.00018 0.00031
Cl20 -0.00048 0.00013 0.00022
Cl21 -0.00101 0.00164 0.00268
Cl22 -0.00066 0.00018 -0.00120
Cl23 0.00016 -0.00027 0.00022
Cl24 -0.00013 0.00015 0.00032
Cl25 -0.00127 -0.00246 0.00015
Cl26 -0.00936 0.07984 0.00843
Cl27 -0.00034 0.00060 0.00001
Cl28 0.00119 -0.00001 -0.00025
Cl29 0.00195 -0.00301 0.00056
Cl30 -0.00004 0.00013 -0.00043
Cl31 -0.00075 -0.00053 0.00049
Cl32 -0.00031 -0.00032 0.00085
Cl33 0.00032 0.00061 0.00024
Cl34 0.00066 0.00007 0.00105
Cl35 0.00033 -0.00005 0.00016
Cl36 0.00035 0.00005 -0.00030
Cl37 -0.00013 0.00008 0.00000
Cl38 -0.00021 -0.00012 -0.00001
Cl39 -0.00252 -0.00177 0.00089
Cl40 0.00496 0.00269 0.00072
Cl41 -0.00011 -0.00052 0.00095
Cl42 0.00062 -0.00006 0.00055

Cl26 moved by 0.00017 0.00091 0.01497; energy -100600.552859
Al1 0.00047 0.00137 -0.00158
Al2 0.00082 -0.00061 0.00135
Al3 -0.00043 -0.00127 0.00077
Al4 -0.00173 -0.00060 -0.00126
Al5 0.00372 0.00141 -0.00029
Al6 -0.00871 -0.00031 -0.00078
Al7 -0.00165 0.00111 -0.00449
Al8 -0.00046 0.00100 -0.00281
Al9 -0.00249 0.00080 -0.00353
Al10 0.00380 0.00338 0.00294
Bi1 0.00133 0.01299 0.00580
Bi2 0.00022 -0.00108 0.00402
Bi3 0.00062 0.00076 -0.00352
Bi4 -0.00818 0.00685 0.04845
Cl1 0.00194 -0.00108 0.00217
Cl2 -0.00016 -0.00033 0.00124
Cl3 0.00082 0.00046 0.00030
Cl4 -0.00082 0.00033 0.00051
Cl5 0.00038 -0.00038 0.00072
Cl6 0.00263 -0.00388 0.00397
Cl7 -0.00049 0.00726 -0.00861
Cl8 -0.00059 -0.00108 0.00006
Cl9 -0.00051 0.00014 -0.00033
Cl10 -0.00039 -0.00040 -0.00086
Cl11 0.00192 0.00151 -0.00045
Cl12 -0.00101 0.00056 0.00113
Cl13 0.00045 -0.00066 0.00114
Cl14 0.00047 -0.00056 -0.00121
Cl15 0.00029 -0.00041 0.00034
Cl16 0.00034 -0.00030 0.00091
Cl17 -0.00511 -0.00883 0.00291
Cl18 -0.00056 -0.00036 0.00012
Cl19 0.00049 0.00047 -0.00045
Cl20 0.00014 -0.00084 0.00147
Cl21 -0.00130 -0.00398 -0.00007
Cl22 -0.00114 -0.00040 -0.00201
Cl23 -0.00001 -0.00030 0.00031
Cl24 0.00001 0.00025 0.00067
Cl25 -0.00056 0.00007 0.00119
Cl26 0.00594 -0.01485 -0.07510
Cl27 0.00110 0.00014 0.00046
Cl28 -0.00090 0.00072 0.00304
Cl29 0.00047 -0.00033 -0.00016
Cl30 0.00017 0.00002 -0.00178
Cl31 -0.00077 -0.00093 0.00073
Cl32 -0.00027 -0.00038 0.00230
Cl33 0.00079 0.00074 0.00032
Cl34 0.00936 0.00659 0.01815
Cl35 0.00041 -0.00050 0.00046
Cl36 0.00022 0.00033 0.00125
Cl37 -0.00032 0.00038 -0.00043
Cl38 -0.00011 0.00025 -0.00069
Cl39 -0.00178 -0.00195 0.00079
Cl40 0.00374 0.00021 0.00094
Cl41 -0.00556 -0.00339 -0.00159
Cl42 0.00295 -0.00014 0.00111

Cl26 moved by -0.00017 -0.00091 -0.01497; energy -100600.552852
Al1 0.00055 0.00066 0.00219
Al2 0.00001 0.00019 -0.00289
Al3 0.00169 0.00074 -0.00049
Al4 -0.00126 0.00009 -0.00081
Al5 -0.00464 -0.00063 -0.00148
Al6 0.00848 -0.00032 0.00239
Al7 -0.00035 -0.00149 0.00445
Al8 -0.00080 -0.00101 0.00319
Al9 0.00339 0.00045 0.00361
Al10 -0.00067 -0.00313 0.00194
Bi1 -0.00209 -0.01193 -0.01096
Bi2 -0.00151 -0.00155 -0.00229
Bi3 -0.00039 0.00182 0.00330
Bi4 0.00908 -0.01278 -0.04501
Cl1 -0.00181 0.00039 -0.00368
Cl2 0.00060 0.00005 -0.00144
Cl3 0.00095 -0.00024 -0.00023
Cl4 -0.00140 -0.00028 -0.00064
Cl5 -0.00023 -0.00036 -0.00005
Cl6 -0.00224 0.00362 -0.00426
Cl7 0.00011 -0.00504 0.00707
Cl8 -0.00012 -0.00034 -0.00042
Cl9 -0.00069 0.00003 0.00023
Cl10 0.00100 0.00023 0.00198
Cl11 -0.00115 -0.00078 0.00008
Cl12 -0.00087 -0.00030 -0.00022
Cl13 0.00005 0.00030 -0.00215
Cl14 0.00029 -0.00073 0.00034
Cl15 0.00055 0.00014 -0.00096
Cl16 0.00007 -0.00064 -0.00148
Cl17 0.00485 0.00962 -0.00178
Cl18 0.00054 0.00033 0.00150
Cl19 0.00037 -0.00013 0.00105
Cl20 -0.00115 0.00129 -0.00171
Cl21 0.00126 0.00453 -0.00002
Cl22 0.00020 0.00113 -0.00010
Cl23 0.00041 0.00007 -0.00016
Cl24 -0.00018 0.00013 -0.00120
Cl25 0.00122 0.00005 -0.00153
Cl26 -0.00717 0.01729 0.07786
Cl27 -0.00135 -0.00027 -0.00039
Cl28 0.00257 -0.00039 -0.00274
Cl29 0.00026 0.00091 0.00014
Cl30 0.00137 0.00154 0.00122
Cl31 -0.00040 0.00060 -0.00120
Cl32 -0.00056 -0.00052 -0.00136
Cl33 -0.00053 -0.00017 -0.00001
Cl34 -0.00954 -0.00710 -0.02074
Cl35 0.00075 0.00079 -0.00055
Cl36 -0.00003 -0.00012 -0.00156
Cl37 -0.00038 -0.00041 0.00120
Cl38 -0.00022 -0.00066 0.00144
Cl39 0.00011 0.00209 0.00003
Cl40 -0.00243 -0.00043 -0.00101
Cl41 0.00604 0.00288 0.00117
Cl42 -0.00259 -0.00023 -0.00084

Cl27 moved by 0.01500 0.00000 -0.00001; energy -100600.552559
Al1 0.00061 0.00074 0.00121
Al2 -0.00019 -0.00064 -0.00053
Al3 0.00090 -0.00022 0.00036
Al4 0.05305 -0.00454 0.00125
Al5 -0.00125 0.00104 -0.00099
Al6 -0.00061 0.00032 0.00025
Al7 -0.00636 -0.00021 -0.00045
Al8 -0.00207 0.00119 0.00039
Al9 0.01574 -0.01361 0.00451
Al10 0.00232 0.00020 0.00264
Bi1 -0.00356 -0.00239 -0.00773
Bi2 0.00082 -0.00456 0.00506
Bi3 0.00061 -0.00137 0.00057
Bi4 -0.00022 -0.00198 0.00194
Cl1 0.00040 -0.00072 -0.00032
Cl2 0.00042 -0.00052 -0.00022
Cl3 0.00076 0.00026 -0.00018
Cl4 -0.00159 0.00011 -0.00012
Cl5 0.01304 -0.02131 0.00598
Cl6 0.01172 0.01157 -0.00060
Cl7 -0.00012 0.00108 0.00073
Cl8 -0.00045 -0.00058 -0.00034
Cl9 -0.00020 0.00140 -0.00031
Cl10 0.00062 -0.00004 0.00067
Cl11 0.00049 0.00027 -0.00017
Cl12 -0.00129 0.00013 0.00020
Cl13 -0.00070 0.00019 -0.00054
Cl14 0.00773 0.01045 -0.00514
Cl15 0.00150 0.00009 -0.00036
Cl16 0.00033 -0.00145 -0.00134
Cl17 0.00026 0.00084 0.00054
Cl18 0.00040 0.00000 0.00081
Cl19 0.00045 0.00026 0.00014
Cl20 0.00044 0.00002 0.00070
Cl21 -0.00008 -0.00004 -0.00001
Cl22 -0.00118 0.00020 -0.00199
Cl23 0.00018 0.00091 0.00003
Cl24 0.00024 0.00015 -0.00034
Cl25 0.00083 -0.00081 -0.00013
Cl26 0.00010 0.00079 0.00075
Cl27 -0.11770 0.01245 -0.00233
Cl28 0.00277 0.00034 0.00053
Cl29 0.00067 0.00065 -0.00015
Cl30 0.00001 0.00076 -0.00034
Cl31 -0.00065 -0.00009 -0.00044
Cl32 -0.00178 0.00301 -0.00343
Cl33 0.00002 0.00007 0.00023
Cl34 0.00058 -0.00022 -0.00072
Cl35 0.00225 0.00007 -0.00007
Cl36 0.01104 0.00261 0.00751
Cl37 0.00857 -0.00024 -0.01081
Cl38 -0.00011 -0.00014 0.00029
Cl39 0.00033 0.00032 0.00040
Cl40 -0.00068 0.00396 0.00244
Cl41 0.00001 -0.00046 -0.00020
Cl42 0.00059 -0.00033 0.00019

Cl27 moved by -0.01500 0.00000 0.00001; energy -100600.552593
Al1 0.00039 0.00128 -0.00063
Al2 0.00103 0.00020 -0.00099
Al3 0.00036 -0.00033 -0.00005
Al4 -0.05033 0.00413 -0.00330
Al5 0.00043 -0.00027 -0.00077
Al6 0.00025 -0.00094 0.00137
Al7 0.00436 -0.00014 0.00039
Al8 0.00082 -0.00118 -0.00006
Al9 -0.01492 0.01495 -0.00452
Al10 0.00082 0.00009 0.00227
Bi1 0.00276 0.00356 0.00250
Bi2 -0.00209 0.00192 -0.00330
Bi3 -0.00038 0.00387 -0.00080
Bi4 0.00056 -0.00311 0.00503
Cl1 -0.00025 0.00002 -0.00116
Cl2 0.00002 0.00023 0.00004
Cl3 0.00101 -0.00001 0.00025
Cl4 -0.00064 -0.00005 -0.00001
Cl5 -0.01271 0.02017 -0.00518
Cl6 -0.01159 -0.01192 0.00021
Cl7 -0.00025 0.00121 -0.00233
Cl8 -0.00026 -0.00083 -0.00003
Cl9 -0.00100 -0.00121 0.00020
Cl10 -0.00002 -0.00013 0.00043
Cl11 0.00030 0.00047 -0.00021
Cl12 -0.00060 0.00013 0.00071
Cl13 0.00120 -0.00054 -0.00045
Cl14 -0.00686 -0.01157 0.00423
Cl15 -0.00067 -0.00036 -0.00025
Cl16 0.00009 0.00051 0.00078
Cl17 -0.00062 -0.00024 0.00061
Cl18 -0.00043 -0.00003 0.00081
Cl19 0.00040 0.00009 0.00045
Cl20 -0.00144 0.00041 -0.00092
Cl21 0.00002 0.00053 -0.00005
Cl22 0.00023 0.00052 -0.00014
Cl23 0.00022 -0.00111 0.00012
Cl24 -0.00040 0.00023 -0.00018
Cl25 -0.00021 0.00093 -0.00020
Cl26 -0.00088 0.00060 -0.00167
Cl27 0.11142 -0.01255 0.00230
Cl28 -0.00104 -0.00004 -0.00028
Cl29 0.00005 -0.00005 0.00011
Cl30 0.00153 0.00079 -0.00025
Cl31 -0.00052 -0.00024 -0.00003
Cl32 0.00098 -0.00380 0.00422
Cl33 0.00025 0.00050 0.00008
Cl34 -0.00056 -0.00016 -0.00146
Cl35 -0.00113 0.00022 0.00001
Cl36 -0.01068 -0.00234 -0.00762
Cl37 -0.00911 0.00017 0.01135
Cl38 -0.00022 -0.00026 0.00044
Cl39 -0.00201 -0.00018 0.00043
Cl40 0.00210 -0.00401 -0.00238
Cl41 0.00037 -0.00009 -0.00024
Cl42 -0.00017 -0.00004 0.00013

Cl27 moved by 0.00375 0.01452 0.00001; energy -100600.552553
Al1 -0.00021 0.00006 -0.00079
Al2 0.00003 -0.00136 -0.00062
Al3 0.00114 -0.00030 0.00063
Al4 -0.00343 0.01324 -0.00281
Al5 -0.00066 -0.00116 -0.00092
Al6 -0.00036 0.00057 0.00082
Al7 -0.00437 0.00079 -0.00008
Al8 -0.00008 -0.00047 0.00016
Al9 0.00117 0.04914 -0.01101
Al10 0.00242 0.00061 0.00337
Bi1 -0.00548 -0.00098 -0.00619
Bi2 -0.00153 -0.00264 0.00823
Bi3 -0.00072 -0.00314 0.00177
Bi4 0.00015 -0.00118 0.00298
Cl1 0.00036 -0.00125 -0.00068
Cl2 0.00020 0.00062 -0.00025
Cl3 0.00135 0.00105 0.00004
Cl4 -0.00143 0.00001 -0.00043
Cl5 -0.01614 0.00720 -0.00270
Cl6 0.01045 0.00775 -0.00083
Cl7 -0.00006 0.00084 0.00058
Cl8 -0.00043 -0.00045 -0.00058
Cl9 -0.00024 0.00145 -0.00032
Cl10 0.00041 0.00018 0.00068
Cl11 0.00037 0.00031 -0.00023
Cl12 -0.00135 0.00010 -0.00008
Cl13 0.00023 0.00125 -0.00147
Cl14 0.01602 0.01539 -0.00858
Cl15 0.00108 0.00015 -0.00037
Cl16 -0.00083 0.00307 0.00295
Cl17 0.00006 0.00101 0.00051
Cl18 0.00021 0.00027 0.00096
Cl19 0.00041 0.00049 -0.00001
Cl20 0.00013 -0.00025 0.00069
Cl21 -0.00026 -0.00022 -0.00003
Cl22 -0.00113 0.00008 -0.00263
Cl23 0.00082 0.00157 0.00004
Cl24 -0.00032 0.00036 0.00006
Cl25 0.00008 0.00082 -0.00020
Cl26 -0.00013 0.00003 0.00010
Cl27 -0.01685 -0.11621 0.01720
Cl28 0.00176 -0.00067 0.00021
Cl29 0.00111 0.00091 -0.00026
Cl30 0.00055 0.00071 -0.00122
Cl31 -0.00059 -0.00014 -0.00027
Cl32 0.00059 0.00650 -0.01150
Cl33 -0.00008 0.00001 0.00020
Cl34 0.00032 -0.00036 -0.00113
Cl35 0.00082 -0.00013 0.00001
Cl36 0.00819 0.00033 0.00460
Cl37 0.00164 -0.00194 -0.00209
Cl38 -0.00016 0.00003 0.00034
Cl39 0.00031 0.00077 0.00037
Cl40 0.00417 0.01629 0.01092
Cl41 -0.00006 -0.00076 -0.00021
Cl42 0.00035 -0.00036 0.00010

Cl27 moved by -0.00375 -0.01452 -0.00001; energy -100600.552531
Al1 0.00122 0.00197 0.00136
Al2 0.00081 0.00093 -0.00090
Al3 0.00011 -0.00025 -0.00033
Al4 0.00073 -0.01378 0.00071
Al5 -0.00016 0.00195 -0.00085
Al6 0.00000 -0.00120 0.00080
Al7 0.00239 -0.00114 0.00001
Al8 -0.00116 0.00049 0.00019
Al9 -0.00041 -0.05304 0.01263
Al10 0.00072 -0.00032 0.00154
Bi1 0.00478 0.00214 0.00096
Bi2 0.00025 0.00009 -0.00645
Bi3 0.00096 0.00570 -0.00201
Bi4 0.00019 -0.00392 0.00399
Cl1 -0.00020 0.00055 -0.00081
Cl2 0.00024 -0.00091 0.00007
Cl3 0.00042 -0.00080 0.00003
Cl4 -0.00080 0.00005 0.00030
Cl5 0.01646 -0.00788 0.00341
Cl6 -0.01038 -0.00802 0.00042
Cl7 -0.00032 0.00146 -0.00219
Cl8 -0.00028 -0.00097 0.00020
Cl9 -0.00096 -0.00130 0.00021
Cl10 0.00019 -0.00035 0.00042
Cl11 0.00042 0.00044 -0.00016
Cl12 -0.00053 0.00016 0.00100
Cl13 0.00027 -0.00160 0.00047
Cl14 -0.01479 -0.01630 0.00755
Cl15 -0.00026 -0.00043 -0.00024
Cl16 0.00121 -0.00390 -0.00340
Cl17 -0.00042 -0.00042 0.00065
Cl18 -0.00022 -0.00030 0.00066
Cl19 0.00045 -0.00014 0.00060
Cl20 -0.00113 0.00068 -0.00092
Cl21 0.00020 0.00071 -0.00003
Cl22 0.00018 0.00064 0.00049
Cl23 -0.00042 -0.00179 0.00011
Cl24 0.00015 0.00001 -0.00058
Cl25 0.00055 -0.00073 -0.00012
Cl26 -0.00064 0.00138 -0.00100
Cl27 0.01621 0.12128 -0.01869
Cl28 -0.00003 0.00097 0.00004
Cl29 -0.00039 -0.00032 0.00023
Cl30 0.00099 0.00084 0.00062
Cl31 -0.00058 -0.00020 -0.00020
Cl32 -0.00141 -0.00740 0.01257
Cl33 0.00035 0.00057 0.00012
Cl34 -0.00031 -0.00002 -0.00105
Cl35 0.00034 0.00042 -0.00009
Cl36 -0.00801 -0.00015 -0.00490
Cl37 -0.00244 0.00190 0.00297
Cl38 -0.00017 -0.00044 0.00039
Cl39 -0.00201 -0.00064 0.00046
Cl40 -0.00284 -0.01690 -0.01128
Cl41 0.00044 0.00020 -0.00022
Cl42 0.00007 0.00000 0.00022

Cl27 moved by 0.00017 0.00091 0.01497; energy -100600.553079
Al1 0.00137 0.00139 0.00026
Al2 0.00089 0.00002 -0.00119
Al3 0.00018 -0.00005 -0.00101
Al4 0.00270 -0.00152 0.00876
Al5 -0.00042 0.00038 -0.00041
Al6 -0.00039 -0.00009 -0.00005
Al7 -0.00385 0.00010 0.00097
Al8 -0.00113 0.00028 0.00070
Al9 0.00173 -0.00955 0.01057
Al10 0.00130 0.00021 0.00140
Bi1 -0.00259 0.00083 -0.00188
Bi2 -0.00078 0.00126 -0.00134
Bi3 0.00073 0.00591 -0.00034
Bi4 0.00002 -0.00267 0.00245
Cl1 0.00026 -0.00054 -0.00066
Cl2 0.00029 -0.00019 -0.00043
Cl3 0.00048 -0.00002 0.00003
Cl4 -0.00069 0.00006 0.00026
Cl5 0.00461 -0.00451 -0.00231
Cl6 -0.00136 -0.00135 -0.00142
Cl7 -0.00016 0.00106 -0.00074
Cl8 -0.00038 -0.00081 0.00025
Cl9 -0.00097 -0.00040 0.00013
Cl10 0.00026 -0.00012 0.00061
Cl11 0.00044 0.00033 0.00000
Cl12 -0.00064 0.00016 0.00097
Cl13 0.00023 -0.00050 -0.00116
Cl14 -0.00243 -0.00375 -0.00080
Cl15 0.00092 0.00013 -0.00046
Cl16 -0.00042 0.00189 0.00071
Cl17 -0.00006 0.00038 0.00052
Cl18 -0.00017 -0.00007 0.00067
Cl19 0.00043 0.00007 0.00074
Cl20 0.00003 0.00012 0.00066
Cl21 -0.00002 0.00020 0.00011
Cl22 -0.00021 0.00046 -0.00044
Cl23 -0.00056 -0.00191 0.00002
Cl24 -0.00003 0.00009 -0.00036
Cl25 0.00044 -0.00013 -0.00042
Cl26 -0.00023 0.00064 0.00000
Cl27 -0.00288 0.01160 -0.04823
Cl28 0.00100 0.00010 -0.00084
Cl29 0.00010 0.00002 0.00009
Cl30 0.00106 0.00073 0.00032
Cl31 -0.00065 -0.00025 0.00002
Cl32 -0.00221 -0.01316 0.01553
Cl33 0.00029 0.00022 0.00028
Cl34 -0.00001 -0.00006 -0.00066
Cl35 0.00064 0.00015 0.00003
Cl36 0.01012 0.00174 0.00439
Cl37 -0.01000 0.00080 0.00805
Cl38 -0.00016 -0.00026 0.00079
Cl39 -0.00029 0.00017 0.00024
Cl40 0.00263 0.01072 0.00410
Cl41 0.00031 -0.00027 -0.00016
Cl42 0.00025 -0.00007 0.00068

Cl27 moved by -0.00017 -0.00091 -0.01497; energy -100600.553078
Al1 -0.00035 0.00064 0.00033
Al2 -0.00005 -0.00045 -0.00033
Al3 0.00106 -0.00050 0.00131
Al4 -0.00603 0.00111 -0.01097
Al5 -0.00040 0.00039 -0.00136
Al6 0.00003 -0.00053 0.00167
Al7 0.00185 -0.00043 -0.00104
Al8 -0.00013 -0.00027 -0.00038
Al9 -0.00092 0.01084 -0.01078
Al10 0.00184 0.00008 0.00351
Bi1 0.00184 0.00032 -0.00338
Bi2 -0.00050 -0.00389 0.00310
Bi3 -0.00048 -0.00331 0.00012
Bi4 0.00032 -0.00242 0.00452
Cl1 -0.00010 -0.00016 -0.00083
Cl2 0.00015 -0.00010 0.00026
Cl3 0.00128 0.00026 0.00004
Cl4 -0.00153 0.00000 -0.00039
Cl5 -0.00458 0.00390 0.00293
Cl6 0.00172 0.00127 0.00096
Cl7 -0.00022 0.00124 -0.00086
Cl8 -0.00033 -0.00061 -0.00063
Cl9 -0.00022 0.00057 -0.00024
Cl10 0.00033 -0.00005 0.00049
Cl11 0.00035 0.00042 -0.00038
Cl12 -0.00124 0.00010 -0.00005
Cl13 0.00027 0.00015 0.00016
Cl14 0.00320 0.00241 -0.00003
Cl15 -0.00009 -0.00041 -0.00014
Cl16 0.00082 -0.00276 -0.00124
Cl17 -0.00030 0.00022 0.00064
Cl18 0.00015 0.00005 0.00095
Cl19 0.00043 0.00028 -0.00016
Cl20 -0.00103 0.00031 -0.00088
Cl21 -0.00004 0.00028 -0.00017
Cl22 -0.00074 0.00026 -0.00169
Cl23 0.00095 0.00166 0.00012
Cl24 -0.00014 0.00029 -0.00016
Cl25 0.00019 0.00022 0.00010
Cl26 -0.00055 0.00075 -0.00091
Cl27 0.00281 -0.01160 0.04830
Cl28 0.00073 0.00020 0.00109
Cl29 0.00063 0.00058 -0.00012
Cl30 0.00048 0.00083 -0.00092
Cl31 -0.00052 -0.00009 -0.00049
Cl32 0.00134 0.01194 -0.01421
Cl33 -0.00001 0.00035 0.00003
Cl34 0.00002 -0.00032 -0.00153
Cl35 0.00051 0.00013 -0.00010
Cl36 -0.00974 -0.00149 -0.00461
Cl37 0.00951 -0.00087 -0.00739
Cl38 -0.00018 -0.00014 -0.00006
Cl39 -0.00140 -0.00003 0.00058
Cl40 -0.00127 -0.01107 -0.00415
Cl41 0.00007 -0.00028 -0.00027
Cl42 0.00017 -0.00029 -0.00036

Cl28 moved by 0.01500 0.00000 -0.00001; energy -100600.552536
Al1 -0.00094 0.00112 -0.00028
Al2 0.00132 -0.00027 -0.00073
Al3 0.00113 -0.00035 -0.00023
Al4 0.04977 -0.00201 -0.00411
Al5 -0.00022 -0.00111 0.00004
Al6 0.00037 -0.00093 -0.00135
Al7 0.01477 -0.00469 -0.01479
Al8 -0.00233 -0.00536 0.00060
Al9 -0.00510 0.00026 0.00006
Al10 0.00079 0.00013 0.00199
Bi1 -0.00176 0.00170 -0.00151
Bi2 0.00016 0.00059 -0.00352
Bi3 -0.00013 0.00128 0.00047
Bi4 -0.00016 -0.00276 0.00375
Cl1 -0.00157 -0.00118 0.00304
Cl2 0.00031 0.00035 -0.00014
Cl3 0.00128 0.00015 0.00012
Cl4 -0.00127 0.00004 -0.00006
Cl5 0.01197 0.00778 -0.00110
Cl6 0.00256 -0.00054 -0.00055
Cl7 -0.00015 0.00104 -0.00106
Cl8 -0.00015 -0.00083 0.00005
Cl9 -0.00122 -0.00068 0.00015
Cl10 0.00008 -0.00009 0.00024
Cl11 0.00003 0.00011 0.00025
Cl12 -0.00105 0.00008 0.00039
Cl13 0.00136 0.00046 -0.00103
Cl14 0.00824 -0.00954 0.00499
Cl15 -0.00115 0.00303 0.00127
Cl16 0.00146 0.00015 -0.00011
Cl17 0.00050 0.00040 0.00046
Cl18 -0.00051 0.00005 0.00056
Cl19 0.00030 0.00021 0.00044
Cl20 -0.00145 0.00045 0.00026
Cl21 0.00026 0.00040 -0.00001
Cl22 0.00007 0.00053 0.00001
Cl23 0.00046 -0.00034 0.00012
Cl24 0.00058 0.00087 0.00027
Cl25 0.00169 0.00309 -0.00115
Cl26 0.00065 0.00010 -0.00219
Cl27 0.00178 0.00037 0.00012
Cl28 -0.11974 0.00397 0.01161
Cl29 -0.00036 0.00020 0.00004
Cl30 0.00113 0.00084 0.00006
Cl31 -0.00034 -0.00033 -0.00006
Cl32 0.00002 -0.00038 0.00002
Cl33 -0.00042 0.00041 0.00048
Cl34 0.00004 -0.00017 -0.00090
Cl35 0.01431 0.00740 0.01155
Cl36 0.01505 -0.00672 -0.02148
Cl37 0.00595 0.00124 0.01154
Cl38 -0.00031 -0.00015 0.00048
Cl39 -0.00059 -0.00031 0.00030
Cl40 0.00176 0.00014 0.00032
Cl41 0.00064 -0.00013 -0.00014
Cl42 0.00014 -0.00011 0.00042

Cl28 moved by -0.01500 0.00000 0.00001; energy -100600.552480
Al1 0.00195 0.00090 0.00086
Al2 -0.00048 -0.00017 -0.00079
Al3 0.00010 -0.00021 0.00054
Al4 -0.05855 0.00157 0.00162
Al5 -0.00060 0.00190 -0.00181
Al6 -0.00073 0.00032 0.00303
Al7 -0.01668 0.00431 0.01462
Al8 0.00113 0.00536 -0.00027
Al9 0.00601 0.00096 -0.00006
Al10 0.00235 0.00015 0.00292
Bi1 0.00101 -0.00053 -0.00373
Bi2 -0.00143 -0.00321 0.00529
Bi3 0.00037 0.00128 -0.00073
Bi4 0.00050 -0.00233 0.00324
Cl1 0.00172 0.00054 -0.00469
Cl2 0.00012 -0.00064 -0.00003
Cl3 0.00048 0.00009 -0.00005
Cl4 -0.00095 0.00001 -0.00007
Cl5 -0.01201 -0.00873 0.00183
Cl6 -0.00217 0.00041 0.00010
Cl7 -0.00022 0.00125 -0.00055
Cl8 -0.00056 -0.00058 -0.00043
Cl9 0.00002 0.00085 -0.00026
Cl10 0.00052 -0.00007 0.00086
Cl11 0.00077 0.00064 -0.00065
Cl12 -0.00083 0.00018 0.00053
Cl13 -0.00087 -0.00084 0.00005
Cl14 -0.00760 0.00844 -0.00593
Cl15 0.00192 -0.00343 -0.00194
Cl16 -0.00105 -0.00109 -0.00044
Cl17 -0.00086 0.00020 0.00069
Cl18 0.00049 -0.00008 0.00106
Cl19 0.00056 0.00015 0.00015
Cl20 0.00045 -0.00002 -0.00051
Cl21 -0.00032 0.00009 -0.00005
Cl22 -0.00102 0.00020 -0.00214
Cl23 -0.00007 0.00012 0.00003
Cl24 -0.00075 -0.00050 -0.00079
Cl25 -0.00102 -0.00293 0.00082
Cl26 -0.00140 0.00128 0.00124
Cl27 -0.00203 -0.00049 -0.00005
Cl28 0.12745 -0.00389 -0.01124
Cl29 0.00109 0.00039 -0.00008
Cl30 0.00041 0.00071 -0.00065
Cl31 -0.00084 0.00000 -0.00042
Cl32 -0.00085 -0.00051 0.00093
Cl33 0.00070 0.00017 -0.00017
Cl34 -0.00004 -0.00022 -0.00129
Cl35 -0.01291 -0.00699 -0.01133
Cl36 -0.01507 0.00708 0.02163
Cl37 -0.00672 -0.00130 -0.01092
Cl38 -0.00002 -0.00025 0.00024
Cl39 -0.00109 0.00044 0.00053
Cl40 -0.00041 -0.00034 -0.00035
Cl41 -0.00026 -0.00042 -0.00030
Cl42 0.00028 -0.00026 -0.00011

Cl28 moved by 0.00375 0.01452 0.00001; energy -100600.553058
Al1 -0.00017 0.00066 -0.00006
Al2 0.00057 -0.00023 -0.00069
Al3 0.00043 -0.00045 -0.00017
Al4 0.00754 0.00825 -0.00018
Al5 -0.00029 -0.00076 0.00006
Al6 -0.00018 0.00115 0.00192
Al7 0.00164 0.01097 0.00934
Al8 -0.00414 -0.00167 0.00119
Al9 -0.00398 0.00133 0.00021
Al10 0.00153 0.00036 0.00196
Bi1 -0.00075 0.00022 -0.00227
Bi2 -0.00103 0.00117 0.00159
Bi3 -0.00001 0.00057 0.00042
Bi4 0.00008 -0.00235 0.00328
Cl1 -0.00026 0.00086 -0.00949
Cl2 0.00052 0.00039 -0.00063
Cl3 0.00107 0.00040 0.00003
Cl4 -0.00112 0.00014 0.00013
Cl5 0.01423 0.00651 -0.00132
Cl6 0.00019 0.00005 -0.00049
Cl7 -0.00018 0.00111 -0.00078
Cl8 -0.00028 -0.00067 0.00005
Cl9 -0.00073 -0.00037 -0.00004
Cl10 0.00024 0.00003 0.00049
Cl11 0.00052 0.00070 -0.00054
Cl12 -0.00099 0.00015 0.00047
Cl13 0.00115 0.00097 -0.00119
Cl14 -0.00581 0.00308 -0.00343
Cl15 0.00303 0.01202 0.00756
Cl16 0.00057 -0.00022 -0.00027
Cl17 -0.00005 0.00074 0.00039
Cl18 -0.00010 -0.00005 0.00066
Cl19 0.00044 0.00026 0.00038
Cl20 -0.00067 -0.00071 0.00051
Cl21 -0.00005 0.00011 0.00005
Cl22 -0.00047 0.00032 -0.00115
Cl23 0.00021 0.00012 0.00004
Cl24 0.00067 0.00051 0.00015
Cl25 0.00215 0.00214 -0.00121
Cl26 -0.00052 0.00081 -0.00035
Cl27 0.00053 -0.00082 0.00006
Cl28 -0.02620 -0.04553 -0.01915
Cl29 0.00044 0.00025 -0.00007
Cl30 0.00092 0.00073 -0.00024
Cl31 -0.00050 -0.00024 0.00008
Cl32 -0.00004 -0.00050 -0.00025
Cl33 0.00031 0.00025 0.00011
Cl34 -0.00030 -0.00029 -0.00120
Cl35 0.00719 0.00134 0.00493
Cl36 -0.00298 -0.00365 -0.00016
Cl37 0.00466 -0.00118 0.00743
Cl38 -0.00018 -0.00011 0.00038
Cl39 -0.00076 0.00172 0.00079
Cl40 0.00137 0.00006 0.00037
Cl41 0.00029 -0.00042 -0.00009
Cl42 0.00024 -0.00023 0.00035

Cl28 moved by -0.00375 -0.01452 -0.00001; energy -100600.553047
Al1 0.00117 0.00137 0.00065
Al2 0.00027 -0.00020 -0.00083
Al3 0.00081 -0.00010 0.00047
Al4 -0.01052 -0.00867 -0.00204
Al5 -0.00053 0.00155 -0.00184
Al6 -0.00018 -0.00177 -0.00027
Al7 -0.00357 -0.01147 -0.00930
Al8 0.00287 0.00170 -0.00084
Al9 0.00492 -0.00012 -0.00019
Al10 0.00161 -0.00007 0.00295
Bi1 0.00001 0.00096 -0.00299
Bi2 -0.00025 -0.00381 0.00014
Bi3 0.00026 0.00199 -0.00067
Bi4 0.00027 -0.00274 0.00371
Cl1 0.00042 -0.00153 0.00806
Cl2 -0.00008 -0.00068 0.00045
Cl3 0.00069 -0.00016 0.00004
Cl4 -0.00111 -0.00008 -0.00025
Cl5 -0.01444 -0.00745 0.00206
Cl6 0.00013 -0.00014 0.00004
Cl7 -0.00020 0.00118 -0.00082
Cl8 -0.00043 -0.00075 -0.00042
Cl9 -0.00047 0.00054 -0.00007
Cl10 0.00036 -0.00020 0.00062
Cl11 0.00027 0.00004 0.00015
Cl12 -0.00089 0.00011 0.00045
Cl13 -0.00067 -0.00134 0.00021
Cl14 0.00651 -0.00438 0.00256
Cl15 -0.00217 -0.01197 -0.00793
Cl16 -0.00016 -0.00072 -0.00028
Cl17 -0.00031 -0.00015 0.00076
Cl18 0.00008 0.00002 0.00096
Cl19 0.00042 0.00009 0.00020
Cl20 -0.00033 0.00114 -0.00074
Cl21 0.00000 0.00038 -0.00011
Cl22 -0.00048 0.00040 -0.00098
Cl23 0.00018 -0.00035 0.00010
Cl24 -0.00082 -0.00013 -0.00067
Cl25 -0.00143 -0.00199 0.00087
Cl26 -0.00025 0.00058 -0.00055
Cl27 -0.00079 0.00070 0.00001
Cl28 0.02798 0.04578 0.01921
Cl29 0.00028 0.00034 0.00003
Cl30 0.00062 0.00082 -0.00035
Cl31 -0.00067 -0.00010 -0.00056
Cl32 -0.00080 -0.00039 0.00121
Cl33 -0.00004 0.00033 0.00020
Cl34 0.00031 -0.00009 -0.00099
Cl35 -0.00598 -0.00106 -0.00496
Cl36 0.00336 0.00380 -0.00031
Cl37 -0.00540 0.00120 -0.00670
Cl38 -0.00015 -0.00030 0.00034
Cl39 -0.00092 -0.00165 0.00000
Cl40 -0.00002 -0.00025 -0.00041
Cl41 0.00009 -0.00013 -0.00035
Cl42 0.00018 -0.00013 -0.00004

Cl28 moved by 0.00017 0.00091 0.01497; energy -100600.552480
Al1 0.00030 0.00071 -0.00043
Al2 0.00106 0.00080 -0.00152
Al3 0.00137 0.00067 -0.00161
Al4 -0.01492 0.00200 0.01394
Al5 -0.00066 -0.00088 0.00061
Al6 -0.00063 -0.00136 -0.00489
Al7 -0.00438 0.01491 0.06022
Al8 -0.00303 -0.00250 0.00260
Al9 -0.00052 0.00060 0.00163
Al10 0.00100 0.00026 0.00033
Bi1 0.00064 0.00006 -0.00264
Bi2 -0.00169 0.00388 -0.00382
Bi3 0.00001 0.00074 0.00024
Bi4 -0.00060 -0.00296 0.00040
Cl1 0.00049 -0.00766 0.01717
Cl2 0.00061 0.00046 -0.00124
Cl3 0.00099 0.00021 0.00013
Cl4 -0.00128 0.00002 0.00022
Cl5 0.00128 -0.00006 -0.00118
Cl6 0.00002 -0.00021 -0.00061
Cl7 -0.00017 0.00102 -0.00039
Cl8 -0.00026 -0.00076 0.00054
Cl9 -0.00123 -0.00137 0.00021
Cl10 0.00029 0.00006 0.00074
Cl11 -0.00003 -0.00046 0.00110
Cl12 -0.00102 0.00007 0.00082
Cl13 0.00045 0.00026 -0.00115
Cl14 0.00486 -0.00508 -0.00010
Cl15 0.00278 0.00874 0.00323
Cl16 0.00043 -0.00011 -0.00050
Cl17 -0.00009 0.00051 0.00040
Cl18 -0.00016 -0.00001 0.00054
Cl19 0.00030 -0.00014 0.00113
Cl20 -0.00039 0.00032 0.00158
Cl21 -0.00001 0.00012 0.00029
Cl22 0.00004 0.00053 0.00018
Cl23 0.00015 0.00021 0.00014
Cl24 0.00049 0.00055 0.00006
Cl25 0.00022 -0.00020 -0.00144
Cl26 -0.00197 0.00150 0.00240
Cl27 0.00031 -0.00013 -0.00093
Cl28 0.01112 -0.02622 -0.12722
Cl29 0.00012 -0.00058 0.00049
Cl30 0.00151 0.00083 0.00049
Cl31 -0.00046 -0.00004 0.00067
Cl32 -0.00026 -0.00066 -0.00042
Cl33 -0.00048 -0.00008 0.00084
Cl34 0.00105 0.00023 0.00055
Cl35 0.01050 0.00406 0.00532
Cl36 -0.02199 0.00543 0.01194
Cl37 0.01339 0.00081 0.01653
Cl38 -0.00031 -0.00037 0.00111
Cl39 -0.00107 0.00173 0.00040
Cl40 0.00068 -0.00015 -0.00046
Cl41 0.00058 -0.00029 0.00015
Cl42 0.00053 -0.00001 0.00119

Cl28 moved by -0.00017 -0.00091 -0.01497; energy -100600.552505
Al1 0.00071 0.00132 0.00102
Al2 -0.00022 -0.00124 0.00000
Al3 -0.00012 -0.00121 0.00191
Al4 0.01196 -0.00249 -0.01614
Al5 -0.00016 0.00167 -0.00239
Al6 0.00027 0.00071 0.00649
Al7 0.00258 -0.01348 -0.05469
Al8 0.00178 0.00251 -0.00227
Al9 0.00136 0.00064 -0.00162
Al10 0.00214 0.00002 0.00458
Bi1 -0.00140 0.00111 -0.00263
Bi2 0.00043 -0.00654 0.00554
Bi3 0.00023 0.00182 -0.00047
Bi4 0.00094 -0.00213 0.00657
Cl1 -0.00032 0.00671 -0.01824
Cl2 -0.00018 -0.00075 0.00107
Cl3 0.00077 0.00003 -0.00006
Cl4 -0.00095 0.00003 -0.00035
Cl5 -0.00097 -0.00059 0.00184
Cl6 0.00031 0.00012 0.00015
Cl7 -0.00021 0.00128 -0.00121
Cl8 -0.00044 -0.00065 -0.00092
Cl9 0.00003 0.00154 -0.00031
Cl10 0.00031 -0.00023 0.00036
Cl11 0.00082 0.00120 -0.00148
Cl12 -0.00087 0.00018 0.00010
Cl13 0.00006 -0.00061 0.00015
Cl14 -0.00404 0.00371 -0.00069
Cl15 -0.00194 -0.00891 -0.00382
Cl16 -0.00002 -0.00082 -0.00005
Cl17 -0.00027 0.00009 0.00076
Cl18 0.00014 -0.00001 0.00108
Cl19 0.00055 0.00049 -0.00055
Cl20 -0.00061 0.00011 -0.00183
Cl21 -0.00004 0.00037 -0.00035
Cl22 -0.00099 0.00020 -0.00230
Cl23 0.00025 -0.00044 0.00001
Cl24 -0.00065 -0.00017 -0.00058
Cl25 0.00041 0.00028 0.00112
Cl26 0.00126 -0.00012 -0.00335
Cl27 -0.00056 0.00000 0.00101
Cl28 -0.00927 0.02486 0.12165
Cl29 0.00060 0.00119 -0.00055
Cl30 0.00002 0.00073 -0.00108
Cl31 -0.00072 -0.00030 -0.00114
Cl32 -0.00056 -0.00023 0.00136
Cl33 0.00074 0.00065 -0.00052
Cl34 -0.00104 -0.00061 -0.00274
Cl35 -0.00919 -0.00373 -0.00532
Cl36 0.02178 -0.00512 -0.01211
Cl37 -0.01445 -0.00091 -0.01604
Cl38 -0.00002 -0.00004 -0.00038
Cl39 -0.00061 -0.00162 0.00042
Cl40 0.00069 -0.00004 0.00043
Cl41 -0.00020 -0.00026 -0.00059
Cl42 -0.00011 -0.00035 -0.00087

Cl29 moved by 0.01500 0.00000 -0.00001; energy -100600.552617
Al1 0.00009 0.00098 -0.00091
Al2 0.01340 -0.01922 0.00228
Al3 0.00113 -0.00291 0.00093
Al4 -0.00070 -0.00255 0.00105
Al5 -0.00237 -0.00142 -0.00539
Al6 -0.00005 -0.00080 0.00126
Al7 -0.00032 -0.00015 -0.00008
Al8 -0.00045 0.00009 -0.00188
Al9 0.00020 -0.00021 0.00021
Al10 -0.00141 -0.00281 -0.00564
Bi1 -0.00186 0.00107 -0.00287
Bi2 0.05680 0.00019 -0.00239
Bi3 0.00080 0.00153 -0.00012
Bi4 -0.00204 -0.00234 0.00408
Cl1 0.00000 -0.00023 -0.00079
Cl2 0.00032 0.00004 0.00033
Cl3 0.00084 -0.00013 0.00027
Cl4 -0.00158 0.00031 -0.00082
Cl5 0.00003 0.00006 0.00007
Cl6 0.00044 0.00010 -0.00012
Cl7 0.00021 0.00119 -0.00094
Cl8 -0.00004 -0.00098 0.00118
Cl9 0.00453 -0.00904 0.00103
Cl10 0.01689 0.01571 0.00257
Cl11 0.00052 0.00075 -0.00037
Cl12 -0.00162 0.00046 0.00045
Cl13 0.00024 -0.00013 -0.00046
Cl14 -0.00048 -0.00003 -0.00594
Cl15 0.00003 -0.00033 -0.00016
Cl16 0.00073 -0.00044 0.00024
Cl17 0.00104 0.00001 0.00113
Cl18 -0.00130 0.00241 0.00282
Cl19 -0.00149 0.00357 -0.00257
Cl20 -0.00057 0.00031 -0.00011
Cl21 0.00568 0.00035 -0.00082
Cl22 -0.00105 0.00090 0.00236
Cl23 0.00014 -0.00033 0.00028
Cl24 0.00017 0.00016 -0.00003
Cl25 0.00152 0.00052 0.00331
Cl26 0.00062 -0.00125 -0.00023
Cl27 0.00018 0.00063 -0.00028
Cl28 0.00015 0.00043 -0.00012
Cl29 -0.10870 0.00777 0.00039
Cl30 0.02018 0.00014 0.00848
Cl31 -0.00005 -0.00019 -0.00003
Cl32 -0.00038 -0.00034 0.00038
Cl33 -0.00005 0.00056 0.00002
Cl34 0.00014 -0.00015 -0.00119
Cl35 0.00043 -0.00006 0.00016
Cl36 -0.00036 0.00040 -0.00065
Cl37 -0.00283 0.00318 -0.00160
Cl38 -0.00082 0.00040 0.00031
Cl39 -0.00023 0.00095 0.00077
Cl40 0.00113 0.00004 -0.00004
Cl41 0.00142 0.00104 0.00023
Cl42 0.00072 -0.00022 -0.00007

Cl29 moved by -0.01500 0.00000 0.00001; energy -100600.552586
Al1 0.00093 0.00104 0.00152
Al2 -0.01237 0.01899 -0.00383
Al3 0.00010 0.00245 -0.00066
Al4 -0.00231 0.00205 -0.00317
Al5 0.00164 0.00220 0.00362
Al6 -0.00031 0.00019 0.00036
Al7 -0.00169 -0.00020 0.00000
Al8 -0.00079 -0.00008 0.00221
Al9 0.00071 0.00146 -0.00020
Al10 0.00454 0.00313 0.01067
Bi1 0.00112 0.00010 -0.00240
Bi2 -0.06225 -0.00337 0.00438
Bi3 -0.00058 0.00103 -0.00013
Bi4 0.00241 -0.00271 0.00289
Cl1 0.00015 -0.00047 -0.00069
Cl2 0.00011 -0.00033 -0.00052
Cl3 0.00093 0.00038 -0.00020
Cl4 -0.00063 -0.00026 0.00072
Cl5 0.00013 -0.00081 0.00062
Cl6 -0.00011 -0.00019 -0.00033
Cl7 -0.00059 0.00110 -0.00066
Cl8 -0.00067 -0.00043 -0.00158
Cl9 -0.00579 0.00943 -0.00117
Cl10 -0.01605 -0.01549 -0.00147
Cl11 0.00026 -0.00003 0.00000
Cl12 -0.00025 -0.00020 0.00047
Cl13 0.00025 -0.00023 -0.00053
Cl14 0.00126 -0.00127 0.00516
Cl15 0.00080 0.00005 -0.00045
Cl16 -0.00032 -0.00050 -0.00079
Cl17 -0.00141 0.00058 0.00002
Cl18 0.00122 -0.00259 -0.00132
Cl19 0.00233 -0.00340 0.00333
Cl20 -0.00043 0.00013 -0.00012
Cl21 -0.00568 0.00008 0.00065
Cl22 0.00012 -0.00018 -0.00454
Cl23 0.00026 0.00011 -0.00013
Cl24 -0.00034 0.00022 -0.00050
Cl25 -0.00086 -0.00042 -0.00356
Cl26 -0.00138 0.00260 -0.00065
Cl27 -0.00044 -0.00076 0.00035
Cl28 0.00160 -0.00012 0.00037
Cl29 0.11353 -0.00711 -0.00059
Cl30 -0.01907 0.00145 -0.00925
Cl31 -0.00112 -0.00014 -0.00046
Cl32 -0.00046 -0.00056 0.00058
Cl33 0.00032 0.00001 0.00030
Cl34 -0.00013 -0.00024 -0.00100
Cl35 0.00073 0.00035 -0.00024
Cl36 0.00057 -0.00019 0.00035
Cl37 0.00217 -0.00324 0.00239
Cl38 0.00048 -0.00083 0.00042
Cl39 -0.00148 -0.00082 0.00007
Cl40 0.00022 -0.00024 0.00000
Cl41 -0.00105 -0.00161 -0.00067
Cl42 -0.00031 -0.00014 0.00038

Cl29 moved by 0.00375 0.01452 0.00001; energy -100600.552756
Al1 0.00024 0.00157 -0.00052
Al2 0.00055 0.03726 -0.00570
Al3 0.00080 -0.00532 0.00182
Al4 -0.00203 -0.00220 0.00165
Al5 -0.00501 0.00061 -0.00535
Al6 -0.00062 -0.00170 -0.00006
Al7 -0.00046 0.00024 0.00071
Al8 -0.00059 0.00097 -0.00054
Al9 0.00035 -0.00069 0.00006
Al10 0.00044 -0.00111 -0.00228
Bi1 -0.00151 -0.00213 -0.00264
Bi2 0.00372 0.01002 -0.00232
Bi3 0.00149 0.00153 0.00045
Bi4 0.00054 -0.00528 0.00301
Cl1 0.00008 -0.00001 -0.00106
Cl2 0.00068 -0.00065 0.00065
Cl3 0.00065 -0.00019 0.00019
Cl4 -0.00190 0.00063 -0.00160
Cl5 0.00023 0.00045 -0.00001
Cl6 0.00020 0.00018 -0.00012
Cl7 -0.00021 0.00263 -0.00111
Cl8 -0.00015 -0.00137 0.00079
Cl9 -0.01546 0.00356 -0.00015
Cl10 0.01872 0.01344 0.00234
Cl11 0.00107 0.00170 -0.00050
Cl12 -0.00174 0.00050 0.00007
Cl13 0.00022 0.00005 -0.00056
Cl14 -0.00004 -0.00064 -0.00422
Cl15 0.00011 -0.00061 -0.00024
Cl16 0.00050 -0.00063 -0.00013
Cl17 0.00101 0.00084 0.00106
Cl18 0.00244 0.01243 0.01112
Cl19 0.00029 0.01104 -0.01305
Cl20 -0.00051 0.00027 0.00007
Cl21 0.00080 0.00110 0.00077
Cl22 -0.00009 0.00078 0.00027
Cl23 -0.00001 -0.00046 0.00020
Cl24 0.00013 0.00005 -0.00013
Cl25 0.00108 -0.00087 0.00136
Cl26 -0.00190 0.00399 -0.00119
Cl27 0.00028 0.00064 -0.00035
Cl28 0.00059 0.00020 -0.00079
Cl29 -0.02024 -0.08952 0.01246
Cl30 0.01300 0.00067 0.00497
Cl31 -0.00039 -0.00037 0.00037
Cl32 -0.00040 -0.00016 0.00030
Cl33 0.00040 0.00100 -0.00007
Cl34 0.00005 0.00015 -0.00070
Cl35 0.00039 -0.00012 0.00002
Cl36 0.00001 0.00030 -0.00067
Cl37 0.00098 0.00060 -0.00066
Cl38 -0.00049 0.00143 -0.00042
Cl39 0.00023 0.00121 0.00057
Cl40 0.00088 0.00027 0.00023
Cl41 0.00054 0.00060 -0.00002
Cl42 0.00008 0.00109 0.00167

Cl29 moved by -0.00375 -0.01452 -0.00001; energy -100600.552771
Al1 0.00077 0.00046 0.00110
Al2 0.00019 -0.03288 0.00330
Al3 0.00044 0.00477 -0.00152
Al4 -0.00097 0.00165 -0.00378
Al5 0.00417 0.00021 0.00357
Al6 0.00025 0.00107 0.00169
Al7 -0.00154 -0.00059 -0.00079
Al8 -0.00066 -0.00094 0.00089
Al9 0.00057 0.00193 -0.00005
Al10 0.00271 0.00138 0.00715
Bi1 0.00077 0.00330 -0.00261
Bi2 -0.00513 -0.01265 0.00408
Bi3 -0.00124 0.00103 -0.00070
Bi4 -0.00021 0.00016 0.00395
Cl1 0.00008 -0.00069 -0.00043
Cl2 -0.00024 0.00035 -0.00082
Cl3 0.00111 0.00043 -0.00012
Cl4 -0.00032 -0.00058 0.00147
Cl5 -0.00007 -0.00119 0.00070
Cl6 0.00012 -0.00027 -0.00033
Cl7 -0.00016 -0.00033 -0.00049
Cl8 -0.00056 -0.00005 -0.00116
Cl9 0.01418 -0.00334 0.00003
Cl10 -0.01764 -0.01330 -0.00124
Cl11 -0.00028 -0.00096 0.00012
Cl12 -0.00015 -0.00024 0.00085
Cl13 0.00027 -0.00041 -0.00043
Cl14 0.00082 -0.00065 0.00335
Cl15 0.00072 0.00033 -0.00036
Cl16 -0.00009 -0.00031 -0.00043
Cl17 -0.00137 -0.00025 0.00010
Cl18 -0.00244 -0.01219 -0.00924
Cl19 0.00056 -0.01065 0.01344
Cl20 -0.00049 0.00017 -0.00030
Cl21 -0.00087 -0.00060 -0.00081
Cl22 -0.00088 -0.00006 -0.00237
Cl23 0.00040 0.00023 -0.00005
Cl24 -0.00030 0.00033 -0.00039
Cl25 -0.00044 0.00093 -0.00169
Cl26 0.00118 -0.00263 0.00032
Cl27 -0.00055 -0.00076 0.00042
Cl28 0.00115 0.00011 0.00105
Cl29 0.02089 0.08476 -0.01168
Cl30 -0.01141 0.00087 -0.00553
Cl31 -0.00079 0.00003 -0.00084
Cl32 -0.00043 -0.00074 0.00065
Cl33 -0.00013 -0.00042 0.00039
Cl34 -0.00003 -0.00052 -0.00148
Cl35 0.00078 0.00041 -0.00010
Cl36 0.00018 -0.00009 0.00036
Cl37 -0.00180 -0.00064 0.00145
Cl38 0.00015 -0.00184 0.00115
Cl39 -0.00192 -0.00108 0.00026
Cl40 0.00048 -0.00047 -0.00026
Cl41 -0.00016 -0.00115 -0.00042
Cl42 0.00035 -0.00149 -0.00139

Cl29 moved by 0.00017 0.00091 0.01497; energy -100600.553204
Al1 0.00052 0.00093 -0.00008
Al2 0.00099 -0.00412 0.00983
Al3 0.00004 0.00405 -0.00008
Al4 -0.00141 0.00016 -0.00151
Al5 -0.00270 0.00057 -0.00059
Al6 -0.00007 0.00025 0.00047
Al7 -0.00102 -0.00004 -0.00072
Al8 -0.00058 0.00012 -0.00086
Al9 0.00062 0.00075 -0.00043
Al10 0.00162 0.00034 0.00312
Bi1 -0.00064 0.00065 -0.00231
Bi2 0.00175 -0.00214 0.00660
Bi3 -0.00083 0.00126 -0.00114
Bi4 0.00017 -0.00253 0.00417
Cl1 0.00006 -0.00046 -0.00044
Cl2 0.00034 -0.00022 0.00028
Cl3 0.00107 0.00024 0.00010
Cl4 -0.00038 -0.00035 0.00139
Cl5 0.00001 -0.00035 0.00039
Cl6 0.00015 -0.00007 -0.00020
Cl7 -0.00016 0.00120 -0.00109
Cl8 -0.00032 -0.00073 -0.00021
Cl9 0.00046 -0.00055 -0.00230
Cl10 0.00052 -0.00013 -0.00181
Cl11 -0.00012 -0.00043 0.00010
Cl12 -0.00026 -0.00012 0.00071
Cl13 0.00023 -0.00019 -0.00006
Cl14 -0.00191 -0.00117 -0.00114
Cl15 0.00040 -0.00021 -0.00026
Cl16 0.00033 -0.00039 0.00012
Cl17 -0.00018 0.00029 0.00048
Cl18 0.00177 0.00964 0.00594
Cl19 0.00016 -0.01446 0.01264
Cl20 -0.00051 0.00015 0.00000
Cl21 -0.00228 0.00076 0.00135
Cl22 0.00050 0.00008 -0.00354
Cl23 0.00029 -0.00005 0.00010
Cl24 -0.00008 0.00023 0.00000
Cl25 0.00209 0.00042 0.00237
Cl26 -0.00003 0.00018 -0.00061
Cl27 -0.00024 -0.00024 0.00013
Cl28 0.00092 0.00008 0.00060
Cl29 -0.00029 0.00704 -0.03117
Cl30 -0.00012 0.00081 -0.00038
Cl31 -0.00061 -0.00016 0.00003
Cl32 -0.00044 -0.00056 0.00075
Cl33 0.00011 0.00007 0.00019
Cl34 -0.00015 -0.00033 -0.00117
Cl35 0.00056 0.00008 0.00007
Cl36 0.00014 0.00019 0.00000
Cl37 -0.00088 0.00016 0.00046
Cl38 -0.00015 -0.00072 -0.00060
Cl39 -0.00042 0.00021 0.00030
Cl40 0.00067 -0.00015 0.00001
Cl41 0.00018 -0.00022 -0.00032
Cl42 0.00011 0.00016 0.00031

Cl29 moved by -0.00017 -0.00091 -0.01497; energy -100600.553204
Al1 0.00049 0.00110 0.00066
Al2 -0.00009 0.00349 -0.01124
Al3 0.00121 -0.00462 0.00037
Al4 -0.00160 -0.00068 -0.00060
Al5 0.00188 0.00023 -0.00116
Al6 -0.00029 -0.00088 0.00115
Al7 -0.00098 -0.00032 0.00064
Al8 -0.00067 -0.00010 0.00120
Al9 0.00029 0.00049 0.00044
Al10 0.00153 -0.00007 0.00172
Bi1 -0.00010 0.00054 -0.00295
Bi2 -0.00255 -0.00053 -0.00484
Bi3 0.00108 0.00130 0.00089
Bi4 0.00016 -0.00257 0.00281
Cl1 0.00010 -0.00023 -0.00104
Cl2 0.00009 -0.00007 -0.00046
Cl3 0.00069 0.00000 -0.00003
Cl4 -0.00185 0.00040 -0.00153
Cl5 0.00015 -0.00039 0.00029
Cl6 0.00017 -0.00002 -0.00025
Cl7 -0.00021 0.00109 -0.00052
Cl8 -0.00039 -0.00068 -0.00016
Cl9 -0.00157 0.00068 0.00220
Cl10 -0.00001 -0.00010 0.00291
Cl11 0.00092 0.00118 -0.00049
Cl12 -0.00163 0.00038 0.00021
Cl13 0.00026 -0.00016 -0.00093
Cl14 0.00260 -0.00014 0.00029
Cl15 0.00043 -0.00007 -0.00035
Cl16 0.00008 -0.00055 -0.00067
Cl17 -0.00018 0.00030 0.00067
Cl18 -0.00179 -0.00949 -0.00427
Cl19 0.00071 0.01517 -0.01234
Cl20 -0.00048 0.00029 -0.00022
Cl21 0.00231 -0.00028 -0.00145
Cl22 -0.00150 0.00064 0.00141
Cl23 0.00011 -0.00018 0.00005
Cl24 -0.00008 0.00014 -0.00052
Cl25 -0.00137 -0.00031 -0.00261
Cl26 -0.00074 0.00120 -0.00029
Cl27 -0.00003 0.00012 -0.00006
Cl28 0.00082 0.00022 -0.00033
Cl29 0.00033 -0.00660 0.03118
Cl30 0.00177 0.00074 -0.00015
Cl31 -0.00056 -0.00018 -0.00050
Cl32 -0.00040 -0.00034 0.00020
Cl33 0.00016 0.00051 0.00013
Cl34 0.00016 -0.00005 -0.00101
Cl35 0.00060 0.00021 -0.00015
Cl36 0.00006 0.00002 -0.00030
Cl37 0.00014 -0.00017 0.00030
Cl38 -0.00018 0.00031 0.00134
Cl39 -0.00127 -0.00007 0.00052
Cl40 0.00069 -0.00005 -0.00005
Cl41 0.00020 -0.00032 -0.00012
Cl42 0.00031 -0.00054 0.00001

Cl30 moved by 0.01500 0.00000 -0.00001; energy -100600.552644
Al1 0.00084 0.00034 -0.00225
Al2 -0.00289 -0.00832 0.00052
Al3 0.00062 -0.00126 0.00079
Al4 -0.00068 0.00027 -0.00403
Al5 -0.00216 0.00048 -0.00079
Al6 -0.00088 -0.00021 0.00061
Al7 -0.00140 -0.00026 -0.00092
Al8 -0.00092 -0.00016 -0.00055
Al9 0.00123 0.00055 -0.00029
Al10 0.01463 -0.00623 -0.01638
Bi1 0.00009 0.00046 -0.00162
Bi2 0.05449 -0.00914 0.00131
Bi3 0.00105 0.00141 -0.00042
Bi4 -0.00278 -0.00853 0.00446
Cl1 0.00019 -0.00049 -0.00040
Cl2 0.00040 -0.00021 0.00015
Cl3 0.00055 -0.00035 0.00066
Cl4 -0.00136 0.00012 -0.00030
Cl5 -0.00038 -0.00067 0.00089
Cl6 -0.00009 -0.00017 -0.00044
Cl7 -0.00019 0.00242 -0.00177
Cl8 -0.00149 -0.00136 0.00433
Cl9 -0.00034 0.00348 -0.00036
Cl10 0.00825 -0.00253 0.00043
Cl11 0.00073 0.00053 -0.00032
Cl12 -0.00126 0.00033 0.00039
Cl13 0.00012 -0.00018 -0.00033
Cl14 -0.00179 -0.00058 0.00274
Cl15 0.00070 -0.00006 -0.00023
Cl16 0.00021 -0.00039 0.00005
Cl17 0.00015 -0.00010 0.00046
Cl18 0.00122 0.00065 0.00116
Cl19 0.00060 0.00122 -0.00077
Cl20 -0.00035 0.00011 0.00000
Cl21 0.01638 0.00878 0.01290
Cl22 0.00474 -0.00281 -0.01018
Cl23 -0.00049 -0.00005 0.00036
Cl24 0.00014 0.00034 0.00035
Cl25 0.00046 0.00007 -0.00008
Cl26 0.00010 0.00141 -0.00110
Cl27 -0.00090 -0.00009 0.00034
Cl28 0.00123 0.00021 0.00087
Cl29 0.02020 0.00791 -0.00166
Cl30 -0.10685 0.01550 0.00535
Cl31 -0.00124 0.00000 0.00019
Cl32 -0.00054 -0.00044 0.00063
Cl33 0.00016 0.00027 0.00022
Cl34 0.00057 0.00009 -0.00062
Cl35 0.00085 0.00020 0.00007
Cl36 0.00018 0.00005 0.00032
Cl37 -0.00197 -0.00474 0.00412
Cl38 0.00031 0.00007 0.00014
Cl39 -0.00052 0.00009 0.00041
Cl40 0.00023 -0.00013 -0.00001
Cl41 -0.00158 0.00221 0.00053
Cl42 0.00140 -0.00012 0.00006

Cl30 moved by -0.01500 0.00000 0.00001; energy -100600.552638
Al1 0.00017 0.00167 0.00275
Al2 0.00375 0.00777 -0.00200
Al3 0.00063 0.00069 -0.00047
Al4 -0.00232 -0.00079 0.00189
Al5 0.00132 0.00030 -0.00101
Al6 0.00052 -0.00041 0.00100
Al7 -0.00061 -0.00009 0.00083
Al8 -0.00034 0.00018 0.00085
Al9 -0.00031 0.00069 0.00029
Al10 -0.01168 0.00645 0.02116
Bi1 -0.00085 0.00070 -0.00363
Bi2 -0.05209 0.00611 0.00107
Bi3 -0.00078 0.00116 0.00016
Bi4 0.00302 0.00345 0.00252
Cl1 -0.00003 -0.00020 -0.00107
Cl2 0.00004 -0.00008 -0.00032
Cl3 0.00120 0.00058 -0.00056
Cl4 -0.00087 -0.00006 0.00017
Cl5 0.00053 -0.00007 -0.00020
Cl6 0.00042 0.00008 -0.00001
Cl7 -0.00018 -0.00013 0.00015
Cl8 0.00080 -0.00010 -0.00451
Cl9 -0.00085 -0.00325 0.00025
Cl10 -0.00779 0.00256 0.00070
Cl11 0.00007 0.00022 -0.00007
Cl12 -0.00064 -0.00006 0.00053
Cl13 0.00037 -0.00018 -0.00065
Cl14 0.00252 -0.00072 -0.00358
Cl15 0.00013 -0.00023 -0.00037
Cl16 0.00021 -0.00054 -0.00059
Cl17 -0.00050 0.00070 0.00069
Cl18 -0.00124 -0.00067 0.00048
Cl19 0.00025 -0.00085 0.00134
Cl20 -0.00064 0.00032 -0.00023
Cl21 -0.01667 -0.00843 -0.01331
Cl22 -0.00562 0.00347 0.00783
Cl23 0.00087 -0.00018 -0.00020
Cl24 -0.00029 0.00003 -0.00085
Cl25 0.00017 0.00002 -0.00022
Cl26 -0.00088 -0.00004 0.00019
Cl27 0.00063 -0.00004 -0.00027
Cl28 0.00051 0.00010 -0.00061
Cl29 -0.01904 -0.00717 0.00158
Cl30 0.10483 -0.01364 -0.00617
Cl31 0.00007 -0.00034 -0.00064
Cl32 -0.00030 -0.00046 0.00033
Cl33 0.00011 0.00031 0.00009
Cl34 -0.00055 -0.00047 -0.00156
Cl35 0.00032 0.00009 -0.00015
Cl36 0.00002 0.00016 -0.00062
Cl37 0.00124 0.00463 -0.00330
Cl38 -0.00065 -0.00046 0.00057
Cl39 -0.00116 0.00005 0.00042
Cl40 0.00113 -0.00006 -0.00003
Cl41 0.00202 -0.00255 -0.00089
Cl42 -0.00095 -0.00024 0.00025

Cl30 moved by 0.00375 0.01452 0.00001; energy -100600.553187
Al1 0.00048 0.00238 0.00109
Al2 -0.00054 -0.00175 0.00016
Al3 0.00088 -0.00096 0.00042
Al4 -0.00141 0.00001 -0.00216
Al5 -0.00058 0.00023 -0.00095
Al6 -0.00036 -0.00059 0.00027
Al7 -0.00110 -0.00003 -0.00071
Al8 -0.00070 0.00016 -0.00032
Al9 0.00075 0.00077 -0.00013
Al10 0.00356 0.01275 0.01254
Bi1 -0.00058 -0.00077 -0.00172
Bi2 0.00340 0.00234 0.00133
Bi3 -0.00021 0.00090 -0.00073
Bi4 -0.00490 -0.00550 0.00453
Cl1 0.00012 -0.00037 -0.00043
Cl2 0.00021 -0.00015 0.00012
Cl3 0.00103 0.00052 -0.00032
Cl4 -0.00108 0.00013 0.00003
Cl5 -0.00007 -0.00054 0.00064
Cl6 0.00012 -0.00006 -0.00033
Cl7 -0.00015 0.00203 -0.00152
Cl8 -0.00107 -0.00058 -0.00720
Cl9 0.00156 -0.00121 0.00018
Cl10 -0.00218 0.00203 0.00054
Cl11 0.00048 0.00064 -0.00024
Cl12 -0.00107 0.00058 0.00086
Cl13 0.00019 -0.00013 -0.00032
Cl14 0.00033 -0.00067 -0.00018
Cl15 0.00041 -0.00024 -0.00020
Cl16 0.00025 -0.00050 -0.00004
Cl17 -0.00054 0.00265 0.00245
Cl18 0.00030 0.00017 0.00116
Cl19 0.00048 0.00042 -0.00020
Cl20 -0.00046 0.00015 0.00021
Cl21 0.00864 0.00233 0.00659
Cl22 -0.00276 -0.00193 -0.00206
Cl23 0.00034 -0.00014 0.00001
Cl24 -0.00024 0.00011 -0.00026
Cl25 0.00036 0.00009 0.00006
Cl26 -0.00001 0.00146 -0.00139
Cl27 -0.00034 -0.00013 0.00007
Cl28 0.00102 0.00010 0.00036
Cl29 0.00459 0.00222 -0.00038
Cl30 -0.01136 -0.03202 -0.02462
Cl31 -0.00070 -0.00102 0.00046
Cl32 -0.00047 -0.00040 0.00065
Cl33 0.00000 0.00046 0.00018
Cl34 0.00033 -0.00002 -0.00075
Cl35 0.00059 0.00003 0.00007
Cl36 0.00018 0.00010 0.00010
Cl37 -0.00117 -0.00293 0.00226
Cl38 -0.00004 0.00037 -0.00010
Cl39 -0.00071 0.00026 0.00034
Cl40 0.00062 -0.00018 -0.00011
Cl41 0.00211 0.01650 0.00926
Cl42 0.00146 -0.00011 0.00042

Cl30 moved by -0.00375 -0.01452 -0.00001; energy -100600.553157
Al1 0.00053 -0.00036 -0.00052
Al2 0.00136 0.00137 -0.00168
Al3 0.00036 0.00041 -0.00011
Al4 -0.00159 -0.00052 0.00005
Al5 -0.00023 0.00056 -0.00082
Al6 0.00000 -0.00004 0.00134
Al7 -0.00090 -0.00032 0.00063
Al8 -0.00056 -0.00014 0.00065
Al9 0.00017 0.00047 0.00014
Al10 -0.00042 -0.01236 -0.00794
Bi1 -0.00016 0.00190 -0.00354
Bi2 -0.00498 -0.00493 0.00049
Bi3 0.00046 0.00167 0.00048
Bi4 0.00527 0.00038 0.00243
Cl1 0.00004 -0.00033 -0.00105
Cl2 0.00023 -0.00015 -0.00029
Cl3 0.00073 -0.00029 0.00040
Cl4 -0.00114 -0.00008 -0.00016
Cl5 0.00023 -0.00020 0.00005
Cl6 0.00020 -0.00003 -0.00013
Cl7 -0.00023 0.00027 -0.00008
Cl8 0.00036 -0.00087 0.00682
Cl9 -0.00265 0.00137 -0.00028
Cl10 0.00272 -0.00220 0.00056
Cl11 0.00031 0.00010 -0.00014
Cl12 -0.00082 -0.00032 0.00006
Cl13 0.00030 -0.00023 -0.00068
Cl14 0.00046 -0.00064 -0.00071
Cl15 0.00042 -0.00004 -0.00040
Cl16 0.00016 -0.00043 -0.00050
Cl17 0.00016 -0.00198 -0.00123
Cl18 -0.00032 -0.00020 0.00046
Cl19 0.00038 -0.00008 0.00078
Cl20 -0.00054 0.00029 -0.00044
Cl21 -0.00874 -0.00179 -0.00672
Cl22 0.00171 0.00267 -0.00003
Cl23 0.00005 -0.00009 0.00014
Cl24 0.00008 0.00027 -0.00026
Cl25 0.00028 -0.00001 -0.00038
Cl26 -0.00078 -0.00007 0.00050
Cl27 0.00007 0.00001 0.00001
Cl28 0.00072 0.00020 -0.00011
Cl29 -0.00396 -0.00167 0.00035
Cl30 0.01336 0.03382 0.02453
Cl31 -0.00047 0.00069 -0.00092
Cl32 -0.00037 -0.00050 0.00030
Cl33 0.00027 0.00011 0.00014
Cl34 -0.00032 -0.00036 -0.00143
Cl35 0.00057 0.00026 -0.00015
Cl36 0.00002 0.00011 -0.00041
Cl37 0.00049 0.00290 -0.00149
Cl38 -0.00029 -0.00077 0.00082
Cl39 -0.00098 -0.00012 0.00048
Cl40 0.00073 -0.00001 0.00007
Cl41 -0.00170 -0.01749 -0.00999
Cl42 -0.00105 -0.00025 -0.00010

Cl30 moved by 0.00017 0.00091 0.01497; energy -100600.552734
Al1 0.00035 -0.00062 -0.00546
Al2 -0.00004 -0.00368 0.00119
Al3 0.00070 -0.00113 0.00113
Al4 -0.00224 0.00072 -0.00367
Al5 0.00052 -0.00023 -0.00177
Al6 -0.00021 -0.00071 0.00022
Al7 -0.00132 -0.00011 -0.00200
Al8 -0.00094 -0.00002 -0.00243
Al9 0.00091 0.00192 -0.00129
Al10 -0.00210 0.01188 0.04797
Bi1 -0.00084 -0.00147 -0.00096
Bi2 -0.01010 -0.00096 0.01108
Bi3 0.00148 0.00260 -0.00163
Bi4 -0.00337 -0.00684 0.00691
Cl1 0.00010 -0.00036 -0.00012
Cl2 0.00010 -0.00015 0.00079
Cl3 0.00045 -0.00101 0.00162
Cl4 -0.00135 0.00016 -0.00006
Cl5 0.00003 -0.00079 0.00078
Cl6 0.00006 -0.00014 -0.00012
Cl7 -0.00016 0.00258 -0.00233
Cl8 0.00069 -0.00569 0.01692
Cl9 -0.00004 0.00145 -0.00024
Cl10 0.00019 0.00087 -0.00006
Cl11 0.00059 0.00055 -0.00027
Cl12 -0.00122 0.00047 0.00065
Cl13 0.00010 -0.00034 0.00025
Cl14 0.00143 -0.00141 -0.00122
Cl15 0.00049 -0.00019 0.00014
Cl16 0.00046 -0.00029 0.00070
Cl17 -0.00088 0.00446 0.00290
Cl18 0.00021 0.00032 0.00115
Cl19 0.00047 0.00054 -0.00088
Cl20 -0.00048 0.00042 0.00067
Cl21 0.01429 0.00677 0.00780
Cl22 -0.01698 0.00326 0.00299
Cl23 -0.00057 -0.00050 0.00055
Cl24 0.00053 0.00047 0.00098
Cl25 0.00026 0.00017 0.00096
Cl26 -0.00039 0.00089 -0.00202
Cl27 -0.00018 -0.00102 0.00072
Cl28 0.00123 0.00011 0.00092
Cl29 0.00931 0.00349 -0.00042
Cl30 0.00628 -0.02723 -0.09080
Cl31 -0.00072 0.00020 0.00126
Cl32 -0.00057 -0.00093 0.00141
Cl33 0.00009 0.00049 0.00008
Cl34 0.00017 -0.00011 -0.00113
Cl35 0.00063 0.00009 0.00034
Cl36 0.00036 0.00018 0.00067
Cl37 -0.00037 -0.00156 0.00195
Cl38 -0.00010 0.00044 -0.00055
Cl39 -0.00083 0.00040 0.00039
Cl40 0.00063 -0.00024 0.00012
Cl41 0.00178 0.01184 0.00312
Cl42 0.00112 -0.00005 0.00011

Cl30 moved by -0.00017 -0.00091 -0.01497; energy -100600.552713
Al1 0.00067 0.00268 0.00607
Al2 0.00088 0.00331 -0.00272
Al3 0.00054 0.00060 -0.00084
Al4 -0.00078 -0.00121 0.00158
Al5 -0.00132 0.00102 0.00003
Al6 -0.00015 0.00009 0.00139
Al7 -0.00069 -0.00024 0.00193
Al8 -0.00031 0.00004 0.00278
Al9 0.00000 -0.00067 0.00131
Al10 0.00534 -0.01351 -0.04830
Bi1 0.00009 0.00261 -0.00427
Bi2 0.00861 -0.00165 -0.00921
Bi3 -0.00125 -0.00005 0.00138
Bi4 0.00371 0.00175 0.00004
Cl1 0.00006 -0.00034 -0.00136
Cl2 0.00034 -0.00015 -0.00097
Cl3 0.00131 0.00126 -0.00156
Cl4 -0.00087 -0.00011 -0.00006
Cl5 0.00013 0.00005 -0.00010
Cl6 0.00026 0.00005 -0.00034
Cl7 -0.00022 -0.00029 0.00073
Cl8 -0.00143 0.00449 -0.01772
Cl9 -0.00115 -0.00129 0.00013
Cl10 0.00043 -0.00108 0.00116
Cl11 0.00020 0.00019 -0.00011
Cl12 -0.00066 -0.00021 0.00028
Cl13 0.00039 -0.00002 -0.00124
Cl14 -0.00057 0.00009 0.00035
Cl15 0.00034 -0.00009 -0.00075
Cl16 -0.00005 -0.00065 -0.00125
Cl17 0.00050 -0.00374 -0.00167
Cl18 -0.00024 -0.00036 0.00046
Cl19 0.00039 -0.00019 0.00148
Cl20 -0.00052 0.00002 -0.00090
Cl21 -0.01461 -0.00637 -0.00798
Cl22 0.01628 -0.00260 -0.00527
Cl23 0.00097 0.00027 -0.00040
Cl24 -0.00070 -0.00010 -0.00151
Cl25 0.00036 -0.00008 -0.00128
Cl26 -0.00038 0.00053 0.00112
Cl27 -0.00007 0.00087 -0.00064
Cl28 0.00051 0.00019 -0.00067
Cl29 -0.00874 -0.00295 0.00041
Cl30 -0.00454 0.03060 0.09588
Cl31 -0.00046 -0.00055 -0.00172
Cl32 -0.00026 0.00003 -0.00046
Cl33 0.00018 0.00008 0.00024
Cl34 -0.00016 -0.00027 -0.00104
Cl35 0.00054 0.00019 -0.00042
Cl36 -0.00015 0.00003 -0.00097
Cl37 -0.00030 0.00158 -0.00122
Cl38 -0.00023 -0.00085 0.00129
Cl39 -0.00086 -0.00026 0.00043
Cl40 0.00073 0.00004 -0.00016
Cl41 -0.00138 -0.01250 -0.00354
Cl42 -0.00070 -0.00031 0.00021

Cl31 moved by 0.01500 0.00000 -0.00001; energy -100600.553070
Al1 0.00854 -0.00056 0.00084
Al2 -0.00009 -0.00021 -0.00070
Al3 0.00021 -0.00016 0.00014
Al4 -0.00159 0.00016 -0.00140
Al5 -0.00050 0.00041 -0.00127
Al6 -0.00039 -0.00029 0.00078
Al7 -0.00143 -0.00041 -0.00014
Al8 -0.00103 -0.00117 -0.00261
Al9 0.00060 0.00049 0.00050
Al10 0.00925 0.00026 0.00332
Bi1 -0.00005 0.00055 -0.00221
Bi2 -0.00068 -0.00182 -0.00293
Bi3 0.00006 -0.00234 -0.00018
Bi4 0.00061 -0.00561 0.00394
Cl1 0.00010 -0.00033 -0.00071
Cl2 0.00022 -0.00026 0.00053
Cl3 0.00013 -0.00023 0.00003
Cl4 -0.00071 0.00010 0.00003
Cl5 0.00016 -0.00035 0.00033
Cl6 -0.00005 -0.00008 -0.00039
Cl7 -0.00021 0.00173 -0.00120
Cl8 -0.00400 -0.00168 -0.00117
Cl9 -0.00032 0.00037 -0.00010
Cl10 0.00041 -0.00008 0.00051
Cl11 0.00055 0.00037 -0.00017
Cl12 -0.00063 0.00012 0.00081
Cl13 0.00024 0.00015 -0.00065
Cl14 0.00040 -0.00076 0.00113
Cl15 0.00090 0.00017 -0.00010
Cl16 -0.00087 -0.00107 0.00179
Cl17 -0.00026 0.00030 0.00063
Cl18 0.00017 -0.00001 0.00091
Cl19 0.00046 0.00012 0.00024
Cl20 -0.00066 0.00029 -0.00012
Cl21 0.00930 -0.00073 -0.01173
Cl22 0.00850 0.00374 0.01111
Cl23 0.00903 0.01348 -0.00424
Cl24 0.00897 -0.00788 0.00496
Cl25 0.00036 0.00008 -0.00003
Cl26 -0.00042 0.00088 -0.00065
Cl27 -0.00019 -0.00005 -0.00003
Cl28 0.00112 0.00018 0.00025
Cl29 0.00090 0.00036 -0.00005
Cl30 0.00011 0.00083 -0.00043
Cl31 -0.04808 0.00140 -0.00081
Cl32 -0.00022 0.00059 -0.00033
Cl33 0.00049 -0.00001 0.00028
Cl34 0.00043 0.00021 -0.00095
Cl35 0.00123 0.00058 0.00046
Cl36 0.00073 -0.00008 -0.00059
Cl37 -0.00029 -0.00027 0.00050
Cl38 -0.00006 -0.00022 0.00035
Cl39 -0.00090 -0.00004 0.00048
Cl40 0.00052 -0.00009 -0.00013
Cl41 -0.00140 -0.00104 0.00101
Cl42 0.00029 -0.00013 0.00017

Cl31 moved by -0.01500 0.00000 0.00001; energy -100600.553087
Al1 -0.00746 0.00229 -0.00027
Al2 0.00092 -0.00023 -0.00082
Al3 0.00102 -0.00039 0.00016
Al4 -0.00141 -0.00067 -0.00070
Al5 -0.00033 0.00038 -0.00050
Al6 0.00002 -0.00034 0.00083
Al7 -0.00058 0.00006 0.00005
Al8 -0.00023 0.00120 0.00294
Al9 0.00032 0.00076 -0.00047
Al10 -0.00613 -0.00018 0.00130
Bi1 -0.00069 0.00061 -0.00303
Bi2 -0.00058 -0.00081 0.00468
Bi3 0.00020 0.00491 -0.00009
Bi4 -0.00027 0.00050 0.00303
Cl1 0.00006 -0.00037 -0.00077
Cl2 0.00022 -0.00003 -0.00071
Cl3 0.00162 0.00045 0.00006
Cl4 -0.00151 -0.00005 -0.00015
Cl5 0.00000 -0.00039 0.00035
Cl6 0.00036 -0.00001 -0.00007
Cl7 -0.00017 0.00057 -0.00041
Cl8 0.00330 0.00006 0.00069
Cl9 -0.00088 -0.00020 -0.00001
Cl10 0.00019 -0.00009 0.00060
Cl11 0.00025 0.00038 -0.00022
Cl12 -0.00126 0.00014 0.00012
Cl13 0.00025 -0.00051 -0.00034
Cl14 0.00036 -0.00055 -0.00199
Cl15 -0.00007 -0.00045 -0.00050
Cl16 0.00129 0.00013 -0.00230
Cl17 -0.00010 0.00029 0.00053
Cl18 -0.00019 -0.00002 0.00071
Cl19 0.00040 0.00023 0.00035
Cl20 -0.00034 0.00015 -0.00010
Cl21 -0.00951 0.00129 0.01193
Cl22 -0.00929 -0.00293 -0.01299
Cl23 -0.00851 -0.01345 0.00430
Cl24 -0.00932 0.00848 -0.00557
Cl25 0.00028 0.00000 -0.00028
Cl26 -0.00035 0.00052 -0.00025
Cl27 -0.00007 -0.00008 0.00010
Cl28 0.00062 0.00013 0.00000
Cl29 -0.00018 0.00023 0.00002
Cl30 0.00142 0.00073 -0.00018
Cl31 0.04690 -0.00166 0.00044
Cl32 -0.00062 -0.00149 0.00127
Cl33 -0.00021 0.00057 0.00004
Cl34 -0.00044 -0.00061 -0.00122
Cl35 -0.00009 -0.00030 -0.00056
Cl36 -0.00051 0.00029 0.00026
Cl37 -0.00041 0.00025 0.00026
Cl38 -0.00027 -0.00018 0.00037
Cl39 -0.00079 0.00017 0.00034
Cl40 0.00083 -0.00011 0.00009
Cl41 0.00177 0.00053 -0.00148
Cl42 0.00013 -0.00023 0.00015

Cl31 moved by 0.00375 0.01452 0.00001; energy -100600.552533
Al1 -0.00092 0.05322 -0.00831
Al2 0.00049 -0.00036 -0.00075
Al3 0.00034 -0.00185 -0.00037
Al4 -0.00173 -0.00023 -0.00142
Al5 -0.00048 0.00021 -0.00051
Al6 -0.00045 -0.00081 0.00034
Al7 -0.00079 0.00057 -0.00026
Al8 -0.00018 0.00157 0.00175
Al9 0.00040 0.00008 0.00010
Al10 0.00449 0.02477 0.02702
Bi1 -0.00065 -0.00044 -0.00221
Bi2 -0.00069 -0.00070 0.00036
Bi3 -0.00155 -0.00549 0.00031
Bi4 -0.00461 -0.00499 0.00568
Cl1 0.00008 -0.00022 -0.00051
Cl2 0.00024 -0.00008 -0.00057
Cl3 0.00109 0.00138 -0.00074
Cl4 -0.00068 0.00054 0.00046
Cl5 0.00014 -0.00017 0.00032
Cl6 0.00020 0.00006 -0.00031
Cl7 -0.00014 0.00218 -0.00097
Cl8 -0.00186 0.02459 0.01639
Cl9 -0.00054 -0.00003 -0.00007
Cl10 0.00025 -0.00004 0.00055
Cl11 0.00028 0.00133 -0.00030
Cl12 -0.00044 0.00042 0.00119
Cl13 0.00029 0.00076 -0.00079
Cl14 0.00042 -0.00088 -0.00018
Cl15 0.00022 -0.00088 -0.00046
Cl16 -0.00097 -0.00053 -0.00487
Cl17 -0.00004 0.00061 0.00043
Cl18 -0.00010 0.00002 0.00071
Cl19 0.00044 0.00027 0.00053
Cl20 -0.00054 0.00001 0.00020
Cl21 0.00170 -0.00245 -0.00222
Cl22 0.00343 -0.00015 0.00328
Cl23 0.01461 0.01586 -0.00609
Cl24 -0.00627 0.00279 -0.00371
Cl25 0.00019 -0.00008 -0.00041
Cl26 -0.00026 0.00107 -0.00125
Cl27 -0.00007 -0.00005 -0.00006
Cl28 0.00077 0.00013 0.00029
Cl29 0.00047 0.00012 -0.00001
Cl30 0.00077 -0.00011 0.00009
Cl31 -0.01087 -0.12176 -0.01077
Cl32 -0.00013 0.00263 0.00075
Cl33 -0.00032 0.00138 -0.00002
Cl34 0.00139 0.00044 -0.00116
Cl35 0.00099 -0.00056 0.00016
Cl36 -0.00007 0.00015 0.00010
Cl37 -0.00032 -0.00025 0.00026
Cl38 -0.00011 0.00018 0.00035
Cl39 -0.00074 0.00030 0.00030
Cl40 0.00074 -0.00003 -0.00040
Cl41 0.00088 0.00566 -0.01264
Cl42 0.00119 -0.00016 0.00038

Cl31 moved by -0.00375 -0.01452 -0.00001; energy -100600.552565
Al1 0.00138 -0.04710 0.00720
Al2 0.00036 -0.00006 -0.00077
Al3 0.00091 0.00132 0.00065
Al4 -0.00128 -0.00030 -0.00067
Al5 -0.00035 0.00058 -0.00126
Al6 0.00010 0.00016 0.00127
Al7 -0.00121 -0.00092 0.00018
Al8 -0.00109 -0.00158 -0.00142
Al9 0.00051 0.00115 -0.00006
Al10 -0.00146 -0.02461 -0.02159
Bi1 -0.00009 0.00161 -0.00304
Bi2 -0.00058 -0.00192 0.00147
Bi3 0.00182 0.00807 -0.00057
Bi4 0.00496 -0.00016 0.00123
Cl1 0.00008 -0.00048 -0.00098
Cl2 0.00020 -0.00021 0.00039
Cl3 0.00066 -0.00116 0.00082
Cl4 -0.00155 -0.00048 -0.00058
Cl5 0.00003 -0.00056 0.00036
Cl6 0.00012 -0.00015 -0.00015
Cl7 -0.00023 0.00013 -0.00064
Cl8 0.00108 -0.02535 -0.01629
Cl9 -0.00066 0.00020 -0.00003
Cl10 0.00035 -0.00013 0.00056
Cl11 0.00051 -0.00059 -0.00008
Cl12 -0.00145 -0.00016 -0.00027
Cl13 0.00020 -0.00112 -0.00021
Cl14 0.00034 -0.00041 -0.00072
Cl15 0.00061 0.00060 -0.00015
Cl16 0.00141 -0.00043 0.00439
Cl17 -0.00032 -0.00002 0.00072
Cl18 0.00008 -0.00005 0.00090
Cl19 0.00042 0.00007 0.00006
Cl20 -0.00046 0.00043 -0.00042
Cl21 -0.00162 0.00297 0.00204
Cl22 -0.00443 0.00082 -0.00549
Cl23 -0.01385 -0.01579 0.00605
Cl24 0.00609 -0.00244 0.00320
Cl25 0.00045 0.00016 0.00009
Cl26 -0.00052 0.00033 0.00036
Cl27 -0.00019 -0.00007 0.00012
Cl28 0.00096 0.00018 -0.00004
Cl29 0.00025 0.00047 -0.00003
Cl30 0.00077 0.00166 -0.00069
Cl31 0.00995 0.11669 0.01120
Cl32 -0.00070 -0.00360 0.00014
Cl33 0.00061 -0.00081 0.00034
Cl34 -0.00144 -0.00084 -0.00100
Cl35 0.00016 0.00086 -0.00025
Cl36 0.00027 0.00007 -0.00041
Cl37 -0.00038 0.00024 0.00050
Cl38 -0.00023 -0.00059 0.00038
Cl39 -0.00095 -0.00016 0.00052
Cl40 0.00062 -0.00017 0.00035
Cl41 -0.00046 -0.00617 0.01232
Cl42 -0.00076 -0.00019 -0.00005

Cl31 moved by 0.00017 0.00091 0.01497; energy -100600.552545
Al1 0.00114 0.00758 0.01352
Al2 0.00009 -0.00101 -0.00121
Al3 0.00100 -0.00025 0.00182
Al4 -0.00149 0.00004 -0.00355
Al5 -0.00072 0.00116 -0.00336
Al6 0.00002 -0.00048 0.00287
Al7 -0.00168 -0.00096 0.00068
Al8 -0.00600 0.00017 -0.00214
Al9 0.00022 0.00047 -0.00185
Al10 0.00330 0.01591 0.05288
Bi1 -0.00014 0.00170 -0.00538
Bi2 -0.00177 -0.00181 -0.00530
Bi3 0.00066 0.00478 0.00136
Bi4 0.00414 0.00248 0.00369
Cl1 0.00008 -0.00005 -0.00134
Cl2 0.00066 -0.00088 0.00098
Cl3 0.00074 -0.00084 -0.00083
Cl4 -0.00150 -0.00037 -0.00091
Cl5 -0.00005 -0.00037 0.00072
Cl6 0.00049 0.00022 0.00067
Cl7 -0.00022 0.00011 0.00063
Cl8 -0.00118 0.01762 0.00121
Cl9 -0.00026 0.00049 0.00001
Cl10 0.00038 -0.00001 0.00121
Cl11 0.00023 0.00034 -0.00049
Cl12 -0.00119 -0.00013 -0.00075
Cl13 0.00029 -0.00039 -0.00027
Cl14 0.00039 -0.00088 0.00205
Cl15 0.00079 -0.00001 -0.00021
Cl16 0.00572 -0.00855 0.01706
Cl17 -0.00050 -0.00060 0.00127
Cl18 0.00026 0.00008 0.00159
Cl19 0.00044 0.00055 -0.00020
Cl20 -0.00046 0.00055 -0.00104
Cl21 -0.01355 0.00066 0.01130
Cl22 0.01097 0.00366 0.01036
Cl23 -0.00625 -0.00868 0.00023
Cl24 0.00516 -0.00392 0.00006
Cl25 0.00090 -0.00025 0.00140
Cl26 -0.00043 -0.00001 0.00051
Cl27 -0.00033 -0.00005 0.00029
Cl28 0.00104 0.00044 0.00102
Cl29 0.00058 0.00086 0.00021
Cl30 0.00119 0.00132 0.00117
Cl31 -0.00178 -0.01985 -0.11831
Cl32 -0.00053 -0.00009 0.00200
Cl33 0.00012 0.00015 -0.00008
Cl34 -0.00023 -0.00057 -0.00215
Cl35 0.00240 0.00079 0.00030
Cl36 -0.00080 0.00027 0.00102
Cl37 -0.00032 -0.00040 0.00150
Cl38 -0.00021 -0.00024 0.00022
Cl39 -0.00098 -0.00018 0.00075
Cl40 0.00072 0.00006 0.00076
Cl41 -0.00067 -0.01016 0.01285
Cl42 -0.00088 -0.00049 -0.00081

Cl31 moved by -0.00017 -0.00091 -0.01497; energy -100600.552579
Al1 -0.00014 -0.00521 -0.01303
Al2 0.00075 0.00057 -0.00031
Al3 0.00024 -0.00030 -0.00152
Al4 -0.00151 -0.00056 0.00144
Al5 -0.00010 -0.00037 0.00159
Al6 -0.00038 -0.00014 -0.00125
Al7 -0.00032 0.00060 -0.00077
Al8 0.00479 -0.00016 0.00243
Al9 0.00069 0.00077 0.00185
Al10 0.00010 -0.01397 -0.04273
Bi1 -0.00060 -0.00054 0.00012
Bi2 0.00051 -0.00082 0.00704
Bi3 -0.00040 -0.00218 -0.00161
Bi4 -0.00378 -0.00756 0.00329
Cl1 0.00008 -0.00065 -0.00014
Cl2 -0.00023 0.00059 -0.00115
Cl3 0.00102 0.00107 0.00091
Cl4 -0.00073 0.00042 0.00078
Cl5 0.00021 -0.00037 -0.00003
Cl6 -0.00017 -0.00031 -0.00112
Cl7 -0.00016 0.00218 -0.00223
Cl8 0.00046 -0.01890 -0.00169
Cl9 -0.00093 -0.00032 -0.00011
Cl10 0.00022 -0.00016 -0.00011
Cl11 0.00056 0.00040 0.00011
Cl12 -0.00070 0.00038 0.00167
Cl13 0.00020 0.00003 -0.00072
Cl14 0.00037 -0.00042 -0.00291
Cl15 0.00005 -0.00027 -0.00039
Cl16 -0.00542 0.00789 -0.01809
Cl17 0.00014 0.00120 -0.00011
Cl18 -0.00028 -0.00011 0.00003
Cl19 0.00042 -0.00019 0.00079
Cl20 -0.00054 -0.00011 0.00081
Cl21 0.01320 -0.00012 -0.01118
Cl22 -0.01171 -0.00287 -0.01235
Cl23 0.00658 0.00837 -0.00001
Cl24 -0.00526 0.00425 -0.00050
Cl25 -0.00027 0.00033 -0.00173
Cl26 -0.00035 0.00141 -0.00141
Cl27 0.00007 -0.00008 -0.00021
Cl28 0.00070 -0.00013 -0.00077
Cl29 0.00014 -0.00026 -0.00025
Cl30 0.00035 0.00023 -0.00177
Cl31 0.00048 0.01738 0.11256
Cl32 -0.00031 -0.00085 -0.00105
Cl33 0.00015 0.00043 0.00040
Cl34 0.00025 0.00019 -0.00004
Cl35 -0.00127 -0.00050 -0.00039
Cl36 0.00104 -0.00006 -0.00135
Cl37 -0.00038 0.00038 -0.00073
Cl38 -0.00013 -0.00017 0.00050
Cl39 -0.00070 0.00032 0.00008
Cl40 0.00064 -0.00026 -0.00079
Cl41 0.00108 0.00936 -0.01296
Cl42 0.00130 0.00012 0.00112

Cl32 moved by 0.01500 0.00000 -0.00001; energy -100600.553166
Al1 -0.00089 0.00091 0.00018
Al2 0.00031 -0.00025 -0.00061
Al3 0.00078 -0.00032 -0.00024
Al4 -0.00207 -0.00350 -0.00037
Al5 -0.00088 0.00037 -0.00069
Al6 -0.00080 -0.00031 0.00045
Al7 -0.00172 -0.00022 -0.00055
Al8 -0.00075 0.00015 0.00009
Al9 0.00874 0.00216 0.00271
Al10 0.00173 0.00008 0.00262
Bi1 -0.00029 -0.00121 -0.00641
Bi2 -0.00055 -0.00196 0.00159
Bi3 0.00535 0.00836 -0.00323
Bi4 0.00027 -0.00179 0.00329
Cl1 -0.00007 -0.00038 -0.00054
Cl2 0.00025 -0.00019 -0.00015
Cl3 -0.00065 -0.00037 -0.00017
Cl4 -0.00226 -0.00283 0.00124
Cl5 0.01060 -0.00093 -0.01145
Cl6 0.01118 0.00471 0.01597
Cl7 -0.00012 0.00103 0.00101
Cl8 -0.00029 -0.00059 -0.00032
Cl9 -0.00056 0.00033 -0.00010
Cl10 0.00041 -0.00008 0.00052
Cl11 0.00043 0.00033 -0.00026
Cl12 -0.00118 -0.00049 -0.00005
Cl13 -0.00172 -0.00220 -0.00079
Cl14 0.00043 -0.00050 -0.00063
Cl15 0.00069 -0.00006 -0.00027
Cl16 0.00044 -0.00037 -0.00010
Cl17 0.00013 0.00065 0.00038
Cl18 0.00008 0.00000 0.00070
Cl19 0.00041 0.00020 0.00042
Cl20 -0.00044 0.00022 0.00007
Cl21 -0.00009 0.00005 -0.00001
Cl22 -0.00057 0.00032 -0.00129
Cl23 0.00182 0.00318 0.00027
Cl24 0.00007 0.00019 -0.00018
Cl25 0.00040 0.00009 -0.00019
Cl26 -0.00037 0.00058 -0.00029
Cl27 -0.00152 0.00131 -0.00178
Cl28 0.00130 0.00044 0.00025
Cl29 0.00040 0.00030 -0.00004
Cl30 0.00065 0.00075 -0.00045
Cl31 -0.00039 0.00008 -0.00037
Cl32 -0.03540 -0.00973 0.00067
Cl33 0.00127 0.00037 0.00131
Cl34 0.00136 -0.00046 -0.00197
Cl35 0.00153 -0.00052 0.00021
Cl36 0.00295 0.00249 -0.00040
Cl37 -0.00034 0.00055 -0.00031
Cl38 -0.00017 -0.00018 0.00030
Cl39 -0.00031 0.00016 0.00038
Cl40 -0.00016 -0.00038 -0.00036
Cl41 0.00009 -0.00034 -0.00022
Cl42 0.00048 -0.00022 0.00015

Cl32 moved by -0.01500 0.00000 0.00001; energy -100600.553180
Al1 0.00186 0.00110 0.00042
Al2 0.00053 -0.00018 -0.00092
Al3 0.00046 -0.00023 0.00053
Al4 -0.00091 0.00297 -0.00174
Al5 0.00005 0.00043 -0.00108
Al6 0.00044 -0.00032 0.00118
Al7 -0.00029 -0.00013 0.00047
Al8 -0.00051 -0.00012 0.00025
Al9 -0.00781 -0.00079 -0.00245
Al10 0.00141 0.00020 0.00227
Bi1 -0.00046 0.00238 0.00116
Bi2 -0.00072 -0.00067 0.00016
Bi3 -0.00501 -0.00545 0.00293
Bi4 0.00007 -0.00331 0.00367
Cl1 0.00023 -0.00032 -0.00095
Cl2 0.00019 -0.00010 -0.00003
Cl3 0.00244 0.00059 0.00026
Cl4 0.00008 0.00282 -0.00133
Cl5 -0.01025 0.00014 0.01186
Cl6 -0.01104 -0.00490 -0.01676
Cl7 -0.00025 0.00127 -0.00263
Cl8 -0.00042 -0.00082 -0.00005
Cl9 -0.00063 -0.00016 -0.00001
Cl10 0.00018 -0.00009 0.00059
Cl11 0.00036 0.00041 -0.00012
Cl12 -0.00072 0.00072 0.00096
Cl13 0.00221 0.00194 -0.00019
Cl14 0.00033 -0.00080 -0.00024
Cl15 0.00014 -0.00022 -0.00034
Cl16 -0.00003 -0.00057 -0.00045
Cl17 -0.00049 -0.00006 0.00078
Cl18 -0.00010 -0.00003 0.00092
Cl19 0.00044 0.00015 0.00017
Cl20 -0.00055 0.00022 -0.00030
Cl21 0.00003 0.00044 -0.00005
Cl22 -0.00037 0.00040 -0.00084
Cl23 -0.00139 -0.00331 -0.00012
Cl24 -0.00023 0.00019 -0.00035
Cl25 0.00024 -0.00001 -0.00012
Cl26 -0.00041 0.00082 -0.00060
Cl27 0.00123 -0.00149 0.00192
Cl28 0.00044 -0.00013 0.00000
Cl29 0.00032 0.00029 0.00000
Cl30 0.00089 0.00080 -0.00014
Cl31 -0.00078 -0.00041 -0.00011
Cl32 0.03438 0.00833 0.00053
Cl33 -0.00096 0.00021 -0.00096
Cl34 -0.00140 0.00009 -0.00017
Cl35 -0.00040 0.00084 -0.00030
Cl36 -0.00267 -0.00219 0.00007
Cl37 -0.00036 -0.00057 0.00108
Cl38 -0.00016 -0.00023 0.00042
Cl39 -0.00138 -0.00002 0.00045
Cl40 0.00151 0.00019 0.00033
Cl41 0.00029 -0.00021 -0.00021
Cl42 -0.00006 -0.00014 0.00017

Cl32 moved by 0.00375 0.01452 0.00001; energy -100600.552647
Al1 -0.00659 -0.00123 0.00100
Al2 0.00034 -0.00039 -0.00016
Al3 0.00204 0.00163 0.00151
Al4 -0.00574 -0.00175 0.00014
Al5 -0.00031 0.00038 -0.00098
Al6 -0.00001 0.00008 0.00058
Al7 -0.00150 -0.00052 -0.00085
Al8 -0.00128 -0.00177 -0.00022
Al9 0.00245 0.02332 0.02595
Al10 0.00131 -0.00083 0.00310
Bi1 -0.00026 0.00109 -0.00268
Bi2 -0.00083 -0.00244 0.00273
Bi3 0.00650 0.05184 -0.01535
Bi4 -0.00022 -0.00280 0.00297
Cl1 0.00000 -0.00057 -0.00040
Cl2 0.00030 -0.00001 0.00027
Cl3 0.00417 -0.00056 0.00121
Cl4 -0.00569 -0.00061 -0.00160
Cl5 0.00235 -0.00263 -0.00162
Cl6 0.00515 -0.00091 0.00622
Cl7 -0.00015 0.00099 -0.00100
Cl8 0.00013 0.00021 -0.00113
Cl9 -0.00043 0.00045 -0.00016
Cl10 0.00018 -0.00006 0.00040
Cl11 0.00007 -0.00046 -0.00027
Cl12 -0.00282 -0.00344 -0.00253
Cl13 -0.00004 0.01017 0.00636
Cl14 0.00083 0.00029 -0.00119
Cl15 0.00029 0.00107 -0.00040
Cl16 0.00141 -0.00011 0.00068
Cl17 -0.00008 0.00013 0.00061
Cl18 -0.00009 0.00002 0.00082
Cl19 0.00033 0.00021 -0.00033
Cl20 -0.00051 0.00055 0.00025
Cl21 0.00013 0.00053 -0.00018
Cl22 -0.00053 0.00038 -0.00175
Cl23 0.00655 0.01628 0.00091
Cl24 0.00024 0.00063 0.00009
Cl25 0.00040 0.00048 -0.00008
Cl26 -0.00040 0.00054 -0.00033
Cl27 0.00281 0.00637 -0.01307
Cl28 0.00104 0.00014 -0.00006
Cl29 0.00048 0.00056 -0.00015
Cl30 0.00075 0.00081 -0.00079
Cl31 0.00047 0.00278 -0.00005
Cl32 -0.01787 -0.10270 -0.00775
Cl33 0.00088 -0.00064 0.00071
Cl34 -0.00032 -0.00010 -0.00091
Cl35 -0.00052 0.00132 -0.00020
Cl36 0.00468 0.00265 -0.00027
Cl37 0.00011 0.00043 -0.00057
Cl38 -0.00040 -0.00033 0.00003
Cl39 -0.00083 -0.00020 0.00043
Cl40 0.00039 -0.00097 0.00004
Cl41 0.00034 -0.00019 -0.00035
Cl42 0.00029 -0.00015 0.00039

Cl32 moved by -0.00375 -0.01452 -0.00001; energy -100600.552647
Al1 0.00769 0.00323 -0.00040
Al2 0.00050 -0.00004 -0.00138
Al3 -0.00081 -0.00217 -0.00121
Al4 0.00276 0.00132 -0.00223
Al5 -0.00052 0.00039 -0.00078
Al6 -0.00037 -0.00070 0.00105
Al7 -0.00053 0.00020 0.00078
Al8 0.00003 0.00178 0.00058
Al9 -0.00143 -0.02193 -0.02652
Al10 0.00184 0.00112 0.00176
Bi1 -0.00050 0.00003 -0.00268
Bi2 -0.00045 -0.00018 -0.00099
Bi3 -0.00657 -0.05247 0.01656
Bi4 0.00057 -0.00227 0.00396
Cl1 0.00016 -0.00014 -0.00109
Cl2 0.00014 -0.00027 -0.00046
Cl3 -0.00243 0.00082 -0.00116
Cl4 0.00353 0.00067 0.00147
Cl5 -0.00235 0.00186 0.00244
Cl6 -0.00474 0.00093 -0.00658
Cl7 -0.00022 0.00130 -0.00055
Cl8 -0.00085 -0.00162 0.00077
Cl9 -0.00077 -0.00028 0.00006
Cl10 0.00042 -0.00010 0.00071
Cl11 0.00072 0.00121 -0.00012
Cl12 0.00096 0.00374 0.00349
Cl13 0.00057 -0.01083 -0.00759
Cl14 -0.00007 -0.00160 0.00033
Cl15 0.00055 -0.00135 -0.00021
Cl16 -0.00101 -0.00083 -0.00124
Cl17 -0.00028 0.00048 0.00055
Cl18 0.00007 -0.00005 0.00080
Cl19 0.00053 0.00014 0.00092
Cl20 -0.00049 -0.00013 -0.00048
Cl21 -0.00019 -0.00005 0.00012
Cl22 -0.00042 0.00034 -0.00037
Cl23 -0.00625 -0.01679 -0.00079
Cl24 -0.00041 -0.00026 -0.00061
Cl25 0.00023 -0.00039 -0.00025
Cl26 -0.00037 0.00085 -0.00055
Cl27 -0.00308 -0.00652 0.01299
Cl28 0.00070 0.00015 0.00029
Cl29 0.00024 0.00003 0.00011
Cl30 0.00079 0.00074 0.00022
Cl31 -0.00165 -0.00306 -0.00035
Cl32 0.01711 0.10512 0.00803
Cl33 -0.00059 0.00121 -0.00040
Cl34 0.00034 -0.00028 -0.00127
Cl35 0.00166 -0.00103 0.00012
Cl36 -0.00432 -0.00236 -0.00009
Cl37 -0.00081 -0.00047 0.00136
Cl38 0.00007 -0.00007 0.00071
Cl39 -0.00085 0.00035 0.00040
Cl40 0.00096 0.00078 -0.00006
Cl41 0.00003 -0.00036 -0.00008
Cl42 0.00014 -0.00021 -0.00006

Cl32 moved by 0.00017 0.00091 0.01497; energy -100600.552729
Al1 0.00509 0.00141 0.00082
Al2 0.00036 0.00005 -0.00277
Al3 -0.00119 0.00023 -0.00268
Al4 0.00268 0.00392 -0.00052
Al5 -0.00083 -0.00070 -0.00073
Al6 -0.00054 -0.00077 0.00169
Al7 -0.00067 0.00009 0.00207
Al8 -0.00008 -0.00009 0.00184
Al9 -0.00101 0.01119 0.03955
Al10 0.00160 0.00031 -0.00007
Bi1 -0.00142 -0.00177 -0.00995
Bi2 -0.00063 -0.00004 -0.00230
Bi3 0.00106 0.00558 0.01386
Bi4 0.00004 -0.00192 -0.00062
Cl1 0.00015 -0.00019 -0.00178
Cl2 0.00022 0.00022 -0.00084
Cl3 -0.00177 0.00016 -0.00049
Cl4 0.00186 -0.00072 0.00076
Cl5 -0.01247 -0.00012 0.00987
Cl6 0.01706 0.00590 0.01658
Cl7 -0.00011 0.00077 0.00252
Cl8 -0.00067 -0.00072 0.00088
Cl9 -0.00089 -0.00042 0.00033
Cl10 0.00052 0.00008 0.00122
Cl11 0.00068 0.00028 0.00004
Cl12 -0.00039 -0.00066 0.00128
Cl13 0.00057 0.01396 -0.00124
Cl14 -0.00029 -0.00141 0.00043
Cl15 0.00041 -0.00026 -0.00058
Cl16 -0.00066 -0.00081 -0.00140
Cl17 0.00021 0.00086 0.00044
Cl18 0.00000 0.00011 0.00122
Cl19 0.00062 -0.00012 0.00132
Cl20 -0.00057 0.00032 -0.00072
Cl21 -0.00034 -0.00019 0.00038
Cl22 -0.00010 0.00053 0.00018
Cl23 -0.00388 -0.01155 -0.00033
Cl24 -0.00044 -0.00008 -0.00089
Cl25 0.00032 0.00007 -0.00063
Cl26 -0.00041 0.00032 0.00141
Cl27 -0.00372 -0.01095 0.01466
Cl28 0.00042 -0.00048 -0.00073
Cl29 0.00027 0.00016 0.00026
Cl30 0.00092 0.00092 0.00060
Cl31 -0.00132 0.00055 0.00127
Cl32 -0.00141 -0.01426 -0.09287
Cl33 0.00262 0.00056 0.00135
Cl34 -0.00193 0.00056 0.00101
Cl35 0.00065 -0.00014 -0.00019
Cl36 -0.00085 -0.00100 -0.00184
Cl37 -0.00074 -0.00082 0.00182
Cl38 -0.00005 -0.00040 0.00145
Cl39 -0.00051 0.00081 0.00057
Cl40 0.00096 0.00079 0.00132
Cl41 0.00014 -0.00032 0.00002
Cl42 0.00046 0.00021 0.00113

Cl32 moved by -0.00017 -0.00091 -0.01497; energy -100600.552687
Al1 -0.00412 0.00061 -0.00022
Al2 0.00047 -0.00047 0.00125
Al3 0.00242 -0.00076 0.00299
Al4 -0.00569 -0.00445 -0.00161
Al5 0.00000 0.00149 -0.00105
Al6 0.00018 0.00014 -0.00006
Al7 -0.00133 -0.00045 -0.00215
Al8 -0.00117 0.00012 -0.00151
Al9 0.00213 -0.01156 -0.04471
Al10 0.00155 -0.00004 0.00498
Bi1 0.00066 0.00293 0.00472
Bi2 -0.00064 -0.00258 0.00406
Bi3 -0.00080 -0.00302 -0.01409
Bi4 0.00030 -0.00319 0.00757
Cl1 0.00001 -0.00050 0.00029
Cl2 0.00022 -0.00051 0.00067
Cl3 0.00355 0.00008 0.00057
Cl4 -0.00409 0.00076 -0.00090
Cl5 0.01286 -0.00065 -0.00930
Cl6 -0.01709 -0.00609 -0.01726
Cl7 -0.00027 0.00153 -0.00413
Cl8 -0.00004 -0.00069 -0.00126
Cl9 -0.00031 0.00059 -0.00044
Cl10 0.00008 -0.00024 -0.00012
Cl11 0.00011 0.00045 -0.00043
Cl12 -0.00150 0.00082 -0.00034
Cl13 -0.00006 -0.01444 0.00022
Cl14 0.00106 0.00012 -0.00130
Cl15 0.00042 -0.00002 -0.00002
Cl16 0.00108 -0.00013 0.00085
Cl17 -0.00057 -0.00026 0.00072
Cl18 -0.00002 -0.00014 0.00040
Cl19 0.00024 0.00046 -0.00074
Cl20 -0.00043 0.00012 0.00049
Cl21 0.00028 0.00069 -0.00045
Cl22 -0.00085 0.00020 -0.00231
Cl23 0.00430 0.01139 0.00050
Cl24 0.00028 0.00046 0.00037
Cl25 0.00032 0.00001 0.00032
Cl26 -0.00036 0.00108 -0.00230
Cl27 0.00351 0.01112 -0.01494
Cl28 0.00132 0.00079 0.00099
Cl29 0.00045 0.00043 -0.00030
Cl30 0.00062 0.00063 -0.00119
Cl31 0.00014 -0.00085 -0.00175
Cl32 0.00043 0.01494 0.09955
Cl33 -0.00228 0.00002 -0.00100
Cl34 0.00189 -0.00093 -0.00317
Cl35 0.00052 0.00042 0.00011
Cl36 0.00104 0.00121 0.00155
Cl37 0.00004 0.00080 -0.00105
Cl38 -0.00029 0.00000 -0.00072
Cl39 -0.00118 -0.00068 0.00025
Cl40 0.00040 -0.00098 -0.00135
Cl41 0.00024 -0.00023 -0.00046
Cl42 -0.00003 -0.00057 -0.00080

Cl33 moved by 0.01500 0.00000 -0.00001; energy -100600.552439
Al1 -0.00044 0.00150 0.00031
Al2 0.00090 -0.00192 -0.00043
Al3 0.01624 -0.01609 0.00457
Al4 -0.00075 -0.00015 -0.00092
Al5 -0.00015 0.00028 -0.00082
Al6 0.06060 -0.00362 -0.00296
Al7 -0.00013 -0.00290 0.00272
Al8 -0.00096 -0.00068 0.00050
Al9 0.00045 0.00101 -0.00158
Al10 0.00092 0.00120 0.00240
Bi1 -0.00083 0.00113 -0.00322
Bi2 -0.00023 -0.00203 0.00134
Bi3 -0.00353 -0.00146 -0.00538
Bi4 -0.00748 -0.00277 0.00241
Cl1 0.00701 0.00050 -0.01028
Cl2 0.00025 -0.00005 -0.00010
Cl3 0.00211 0.00037 0.00004
Cl4 -0.00180 0.00395 0.00227
Cl5 -0.00029 -0.00061 0.00047
Cl6 0.00087 0.00000 0.00021
Cl7 -0.00003 0.00066 -0.00052
Cl8 -0.00011 -0.00102 -0.00029
Cl9 -0.00062 0.00055 -0.00016
Cl10 -0.00008 0.00017 0.00050
Cl11 0.01705 -0.02330 0.00503
Cl12 0.01445 0.01381 -0.00162
Cl13 0.00007 -0.00021 0.00092
Cl14 0.00029 -0.00054 -0.00059
Cl15 0.00042 0.00040 -0.00077
Cl16 0.00054 -0.00040 -0.00020
Cl17 -0.00017 0.00016 0.00061
Cl18 -0.00029 0.00018 0.00052
Cl19 -0.00049 0.00054 0.00031
Cl20 0.00421 0.00730 -0.00364
Cl21 0.00068 0.00028 -0.00001
Cl22 -0.00039 0.00029 -0.00130
Cl23 0.00080 0.00058 0.00008
Cl24 0.00023 0.00025 -0.00033
Cl25 0.00033 0.00019 -0.00028
Cl26 -0.00001 0.00042 0.00023
Cl27 -0.00025 -0.00026 0.00020
Cl28 0.00031 0.00048 -0.00050
Cl29 0.00018 0.00062 -0.00006
Cl30 0.00080 0.00063 -0.00032
Cl31 -0.00024 -0.00073 -0.00022
Cl32 0.00068 0.00001 0.00285
Cl33 -0.13398 0.01476 -0.00018
Cl34 0.00199 -0.00006 -0.00070
Cl35 0.00104 0.00073 -0.00037
Cl36 -0.00077 0.00036 -0.00043
Cl37 -0.00047 0.00017 0.00026
Cl38 -0.00117 0.00173 -0.00122
Cl39 -0.00084 -0.00003 0.00040
Cl40 0.00091 -0.00020 0.00010
Cl41 0.00577 -0.00127 -0.00251
Cl42 0.01639 0.00506 0.01266

Cl33 moved by -0.01500 0.00000 0.00001; energy -100600.552465
Al1 0.00145 0.00052 0.00028
Al2 -0.00007 0.00143 -0.00108
Al3 -0.01511 0.01555 -0.00430
Al4 -0.00226 -0.00037 -0.00118
Al5 -0.00067 0.00051 -0.00095
Al6 -0.05504 0.00330 0.00399
Al7 -0.00188 0.00254 -0.00280
Al8 -0.00029 0.00069 -0.00016
Al9 0.00046 0.00024 0.00161
Al10 0.00222 -0.00093 0.00251
Bi1 0.00009 0.00004 -0.00203
Bi2 -0.00105 -0.00060 0.00041
Bi3 0.00372 0.00404 0.00515
Bi4 0.00783 -0.00230 0.00457
Cl1 -0.00675 -0.00122 0.00863
Cl2 0.00018 -0.00024 -0.00008
Cl3 -0.00035 -0.00013 0.00004
Cl4 -0.00035 -0.00378 -0.00232
Cl5 0.00045 -0.00013 0.00021
Cl6 -0.00055 -0.00010 -0.00067
Cl7 -0.00035 0.00163 -0.00108
Cl8 -0.00060 -0.00039 -0.00008
Cl9 -0.00056 -0.00037 0.00005
Cl10 0.00067 -0.00033 0.00060
Cl11 -0.01601 0.02353 -0.00530
Cl12 -0.01657 -0.01387 0.00266
Cl13 0.00043 -0.00015 -0.00191
Cl14 0.00047 -0.00076 -0.00029
Cl15 0.00041 -0.00068 0.00016
Cl16 -0.00013 -0.00054 -0.00036
Cl17 -0.00020 0.00043 0.00055
Cl18 0.00027 -0.00020 0.00109
Cl19 0.00135 -0.00018 0.00028
Cl20 -0.00515 -0.00676 0.00337
Cl21 -0.00074 0.00021 -0.00006
Cl22 -0.00056 0.00043 -0.00083
Cl23 -0.00040 -0.00081 0.00006
Cl24 -0.00040 0.00012 -0.00019
Cl25 0.00030 -0.00011 -0.00004
Cl26 -0.00076 0.00097 -0.00112
Cl27 -0.00002 0.00013 -0.00013
Cl28 0.00143 -0.00017 0.00075
Cl29 0.00055 -0.00002 0.00002
Cl30 0.00074 0.00092 -0.00026
Cl31 -0.00094 0.00041 -0.00026
Cl32 -0.00155 -0.00093 -0.00197
Cl33 0.12816 -0.01412 0.00077
Cl34 -0.00199 -0.00033 -0.00149
Cl35 0.00012 -0.00044 0.00029
Cl36 0.00098 -0.00015 0.00012
Cl37 -0.00023 -0.00019 0.00050
Cl38 0.00084 -0.00204 0.00184
Cl39 -0.00085 0.00017 0.00042
Cl40 0.00045 0.00001 -0.00014
Cl41 -0.00548 0.00077 0.00216
Cl42 -0.01571 -0.00530 -0.01205

Cl33 moved by 0.00375 0.01452 0.00001; energy -100600.552649
Al1 0.00011 -0.00058 0.00025
Al2 0.00017 -0.00341 0.00082
Al3 0.00036 0.04065 -0.01060
Al4 -0.00097 0.00046 0.00037
Al5 0.00010 0.00023 -0.00033
Al6 0.00029 0.01362 -0.00193
Al7 -0.00178 -0.00082 0.00546
Al8 -0.00127 -0.00130 0.00036
Al9 0.00059 0.00179 -0.00038
Al10 0.00211 -0.00120 0.00258
Bi1 -0.00051 0.00162 -0.00264
Bi2 -0.00109 -0.00274 0.00020
Bi3 -0.00492 0.00107 -0.00451
Bi4 -0.00473 -0.00141 0.00326
Cl1 0.00231 -0.00234 -0.00382
Cl2 0.00026 0.00014 -0.00007
Cl3 0.00192 0.00093 0.00019
Cl4 0.00297 0.01418 0.00855
Cl5 -0.00026 -0.00085 0.00034
Cl6 0.00040 -0.00026 -0.00029
Cl7 -0.00012 0.00013 -0.00093
Cl8 -0.00035 0.00023 -0.00035
Cl9 -0.00004 0.00099 -0.00027
Cl10 -0.00013 0.00014 0.00005
Cl11 -0.01833 0.00814 -0.00194
Cl12 0.01331 0.00958 -0.00136
Cl13 0.00022 -0.00063 0.00083
Cl14 0.00030 -0.00036 -0.00068
Cl15 0.00081 0.00102 -0.00114
Cl16 0.00035 -0.00020 -0.00015
Cl17 -0.00033 0.00014 0.00058
Cl18 -0.00024 0.00035 0.00013
Cl19 0.00031 0.00153 -0.00069
Cl20 0.01076 0.01137 -0.00728
Cl21 0.00030 0.00041 -0.00003
Cl22 -0.00083 0.00200 0.00009
Cl23 0.00068 0.00056 0.00010
Cl24 0.00016 0.00051 -0.00006
Cl25 0.00033 0.00041 -0.00047
Cl26 -0.00012 0.00027 0.00019
Cl27 -0.00037 -0.00034 0.00003
Cl28 0.00085 0.00016 -0.00038
Cl29 0.00058 0.00102 -0.00028
Cl30 0.00076 0.00092 -0.00011
Cl31 -0.00079 0.00086 -0.00044
Cl32 -0.00006 -0.00128 0.00140
Cl33 -0.01885 -0.10294 0.01633
Cl34 0.00080 -0.00126 -0.00110
Cl35 0.00135 0.00068 -0.00066
Cl36 -0.00024 0.00018 -0.00211
Cl37 -0.00043 0.00018 0.00022
Cl38 -0.00020 0.00467 -0.00628
Cl39 -0.00098 -0.00015 0.00038
Cl40 0.00077 -0.00030 0.00000
Cl41 0.00118 0.00015 0.00006
Cl42 0.01253 0.00104 0.00854

Cl33 moved by -0.00375 -0.01452 -0.00001; energy -100600.552617
Al1 0.00091 0.00260 0.00034
Al2 0.00066 0.00297 -0.00234
Al3 0.00086 -0.04576 0.01256
Al4 -0.00204 -0.00097 -0.00248
Al5 -0.00093 0.00056 -0.00143
Al6 -0.00031 -0.01427 0.00352
Al7 -0.00022 0.00054 -0.00551
Al8 0.00001 0.00133 -0.00001
Al9 0.00032 -0.00056 0.00040
Al10 0.00104 0.00149 0.00232
Bi1 -0.00023 -0.00046 -0.00262
Bi2 -0.00019 0.00012 0.00155
Bi3 0.00519 0.00147 0.00429
Bi4 0.00508 -0.00369 0.00371
Cl1 -0.00224 0.00161 0.00244
Cl2 0.00018 -0.00043 -0.00011
Cl3 -0.00017 -0.00069 -0.00012
Cl4 -0.00524 -0.01453 -0.00894
Cl5 0.00042 0.00011 0.00034
Cl6 -0.00008 0.00017 -0.00016
Cl7 -0.00026 0.00216 -0.00067
Cl8 -0.00036 -0.00164 -0.00003
Cl9 -0.00115 -0.00082 0.00016
Cl10 0.00073 -0.00030 0.00105
Cl11 0.01928 -0.00732 0.00157
Cl12 -0.01551 -0.00952 0.00237
Cl13 0.00027 0.00028 -0.00183
Cl14 0.00046 -0.00095 -0.00018
Cl15 0.00003 -0.00131 0.00052
Cl16 0.00006 -0.00074 -0.00040
Cl17 -0.00003 0.00045 0.00057
Cl18 0.00022 -0.00038 0.00149
Cl19 0.00056 -0.00117 0.00128
Cl20 -0.01143 -0.01065 0.00688
Cl21 -0.00035 0.00007 -0.00003
Cl22 -0.00013 -0.00121 -0.00218
Cl23 -0.00029 -0.00079 0.00005
Cl24 -0.00032 -0.00014 -0.00046
Cl25 0.00031 -0.00033 0.00015
Cl26 -0.00065 0.00113 -0.00108
Cl27 0.00011 0.00021 0.00004
Cl28 0.00090 0.00014 0.00063
Cl29 0.00014 -0.00043 0.00025
Cl30 0.00078 0.00063 -0.00047
Cl31 -0.00040 -0.00119 -0.00004
Cl32 -0.00077 0.00039 -0.00045
Cl33 0.01870 0.10832 -0.01756
Cl34 -0.00080 0.00087 -0.00109
Cl35 -0.00019 -0.00040 0.00057
Cl36 0.00044 0.00003 0.00178
Cl37 -0.00027 -0.00020 0.00055
Cl38 -0.00012 -0.00508 0.00707
Cl39 -0.00071 0.00028 0.00045
Cl40 0.00058 0.00011 -0.00003
Cl41 -0.00078 -0.00071 -0.00051
Cl42 -0.01208 -0.00145 -0.00818

Cl33 moved by 0.00017 0.00091 0.01497; energy -100600.553098
Al1 0.00056 0.00103 0.00077
Al2 0.00058 0.00344 -0.00106
Al3 0.00140 -0.00874 0.01202
Al4 -0.00199 -0.00029 -0.00225
Al5 -0.00087 0.00060 -0.00195
Al6 0.00165 -0.00181 0.00967
Al7 -0.00119 0.00249 -0.00189
Al8 -0.00028 0.00052 -0.00032
Al9 0.00036 0.00043 -0.00060
Al10 0.00104 -0.00016 0.00311
Bi1 -0.00056 0.00053 -0.00378
Bi2 -0.00038 -0.00079 0.00070
Bi3 -0.00136 0.00185 0.00119
Bi4 -0.00271 -0.00233 0.00435
Cl1 -0.00927 -0.00084 0.00816
Cl2 0.00022 -0.00021 0.00026
Cl3 0.00115 0.00018 -0.00004
Cl4 0.00083 0.00809 0.00240
Cl5 0.00028 -0.00037 0.00035
Cl6 0.00016 0.00015 0.00029
Cl7 -0.00026 0.00101 -0.00032
Cl8 -0.00032 -0.00079 -0.00047
Cl9 -0.00110 -0.00053 0.00006
Cl10 0.00078 -0.00038 0.00093
Cl11 0.00429 -0.00208 -0.00450
Cl12 -0.00483 -0.00290 -0.00087
Cl13 0.00036 -0.00020 -0.00069
Cl14 0.00044 -0.00082 -0.00009
Cl15 0.00028 -0.00033 -0.00009
Cl16 0.00013 -0.00051 -0.00023
Cl17 -0.00020 0.00020 0.00072
Cl18 0.00028 -0.00040 0.00181
Cl19 0.00044 -0.00050 -0.00035
Cl20 -0.00340 -0.00318 0.00039
Cl21 0.00012 0.00042 -0.00012
Cl22 -0.00036 0.00082 -0.00121
Cl23 0.00036 -0.00015 0.00001
Cl24 -0.00029 0.00007 -0.00038
Cl25 0.00032 -0.00014 0.00028
Cl26 -0.00024 0.00056 -0.00024
Cl27 -0.00007 -0.00006 0.00016
Cl28 0.00120 0.00002 0.00078
Cl29 0.00024 0.00014 0.00001
Cl30 0.00083 0.00079 -0.00036
Cl31 -0.00048 -0.00031 -0.00048
Cl32 0.00071 -0.00023 0.00165
Cl33 -0.00083 0.01119 -0.04576
Cl34 -0.00052 -0.00021 -0.00200
Cl35 0.00016 -0.00041 0.00025
Cl36 0.00047 -0.00044 0.00120
Cl37 -0.00031 -0.00011 0.00082
Cl38 -0.00018 -0.00906 0.00862
Cl39 -0.00072 0.00008 0.00053
Cl40 0.00073 0.00002 0.00035
Cl41 -0.00097 0.00133 0.00135
Cl42 0.01333 0.00331 0.00688

Cl33 moved by -0.00017 -0.00091 -0.01497; energy -100600.553093
Al1 0.00045 0.00098 -0.00018
Al2 0.00025 -0.00384 -0.00044
Al3 -0.00028 0.00815 -0.01187
Al4 -0.00101 -0.00022 0.00015
Al5 0.00004 0.00019 0.00018
Al6 -0.00235 0.00126 -0.00805
Al7 -0.00081 -0.00285 0.00181
Al8 -0.00097 -0.00051 0.00065
Al9 0.00055 0.00081 0.00062
Al10 0.00211 0.00043 0.00179
Bi1 -0.00018 0.00063 -0.00147
Bi2 -0.00090 -0.00183 0.00106
Bi3 0.00159 0.00071 -0.00143
Bi4 0.00307 -0.00274 0.00262
Cl1 0.00966 0.00013 -0.00982
Cl2 0.00022 -0.00008 -0.00044
Cl3 0.00061 0.00006 0.00012
Cl4 -0.00305 -0.00813 -0.00252
Cl5 -0.00012 -0.00037 0.00034
Cl6 0.00017 -0.00024 -0.00075
Cl7 -0.00012 0.00129 -0.00128
Cl8 -0.00039 -0.00061 0.00010
Cl9 -0.00010 0.00070 -0.00017
Cl10 -0.00017 0.00021 0.00018
Cl11 -0.00366 0.00298 0.00405
Cl12 0.00297 0.00315 0.00177
Cl13 0.00014 -0.00016 -0.00030
Cl14 0.00032 -0.00048 -0.00078
Cl15 0.00055 0.00005 -0.00052
Cl16 0.00028 -0.00043 -0.00032
Cl17 -0.00016 0.00040 0.00044
Cl18 -0.00030 0.00037 -0.00019
Cl19 0.00043 0.00085 0.00093
Cl20 0.00241 0.00361 -0.00059
Cl21 -0.00018 0.00007 0.00006
Cl22 -0.00059 -0.00009 -0.00092
Cl23 0.00004 -0.00007 0.00013
Cl24 0.00012 0.00031 -0.00014
Cl25 0.00032 0.00022 -0.00060
Cl26 -0.00053 0.00084 -0.00065
Cl27 -0.00019 -0.00007 -0.00009
Cl28 0.00054 0.00029 -0.00053
Cl29 0.00048 0.00045 -0.00004
Cl30 0.00071 0.00076 -0.00022
Cl31 -0.00069 -0.00001 0.00001
Cl32 -0.00159 -0.00068 -0.00073
Cl33 0.00135 -0.01062 0.04616
Cl34 0.00052 -0.00017 -0.00018
Cl35 0.00100 0.00070 -0.00033
Cl36 -0.00027 0.00068 -0.00155
Cl37 -0.00039 0.00008 -0.00006
Cl38 -0.00015 0.00845 -0.00767
Cl39 -0.00096 0.00006 0.00030
Cl40 0.00062 -0.00021 -0.00039
Cl41 0.00128 -0.00185 -0.00174
Cl42 -0.01268 -0.00361 -0.00648

Cl34 moved by 0.01500 0.00000 -0.00001; energy -100600.552771
Al1 0.00091 0.00015 0.00092
Al2 0.00033 -0.00072 0.00034
Al3 -0.00664 -0.00064 0.00087
Al4 -0.00235 -0.00033 -0.00196
Al5 0.00027 0.00056 -0.00104
Al6 0.03854 -0.00262 -0.00295
Al7 0.00015 0.00281 -0.00513
Al8 0.00028 0.00015 -0.00028
Al9 -0.00054 0.00064 0.00068
Al10 -0.00037 -0.00118 0.00201
Bi1 -0.00032 0.00374 -0.00491
Bi2 -0.00159 -0.00072 0.00098
Bi3 -0.00261 0.00455 0.00156
Bi4 0.01125 -0.00522 -0.00340
Cl1 0.01161 -0.00013 0.01504
Cl2 0.00003 -0.00016 0.00016
Cl3 0.00090 -0.00038 -0.00005
Cl4 0.00054 0.00019 0.00047
Cl5 0.00102 -0.00023 0.00026
Cl6 0.00051 0.00003 0.00060
Cl7 -0.00014 0.00008 0.00021
Cl8 -0.00013 -0.00029 -0.00026
Cl9 -0.00029 0.00002 -0.00018
Cl10 0.00001 -0.00011 0.00028
Cl11 0.01579 0.01093 -0.00408
Cl12 0.00214 -0.00052 0.00019
Cl13 0.00047 -0.00040 -0.00074
Cl14 0.00050 -0.00082 -0.00024
Cl15 -0.00023 -0.00060 0.00033
Cl16 -0.00005 -0.00053 -0.00037
Cl17 -0.00080 -0.00054 0.00079
Cl18 -0.00011 -0.00003 0.00072
Cl19 0.00165 0.00102 -0.00056
Cl20 0.00744 -0.00901 0.00447
Cl21 0.00056 0.00226 -0.00054
Cl22 0.00025 0.00041 -0.00109
Cl23 0.00051 -0.00044 -0.00005
Cl24 -0.00059 0.00014 -0.00035
Cl25 0.00012 0.00008 0.00010
Cl26 -0.00120 0.00029 0.00896
Cl27 0.00044 0.00012 0.00000
Cl28 0.00091 -0.00017 0.00119
Cl29 0.00050 0.00030 -0.00017
Cl30 0.00132 0.00097 -0.00014
Cl31 -0.00014 0.00119 -0.00056
Cl32 0.00098 -0.00115 -0.00145
Cl33 0.00213 0.00060 -0.00040
Cl34 -0.08751 0.00171 0.00270
Cl35 -0.00066 -0.00007 0.00030
Cl36 0.00094 0.00002 0.00090
Cl37 -0.00019 -0.00019 0.00031
Cl38 0.00034 0.00005 -0.00032
Cl39 -0.00130 -0.00020 0.00053
Cl40 0.00110 0.00001 0.00026
Cl41 -0.00060 -0.00016 -0.00013
Cl42 0.00395 -0.00546 -0.01479

Cl34 moved by -0.01500 0.00000 0.00001; energy -100600.552741
Al1 0.00011 0.00187 -0.00033
Al2 0.00050 0.00030 -0.00188
Al3 0.00788 0.00009 -0.00057
Al4 -0.00065 -0.00019 -0.00015
Al5 -0.00111 0.00023 -0.00073
Al6 -0.04433 0.00231 0.00484
Al7 -0.00216 -0.00316 0.00507
Al8 -0.00153 -0.00013 0.00063
Al9 0.00148 0.00060 -0.00064
Al10 0.00354 0.00146 0.00288
Bi1 -0.00042 -0.00265 -0.00031
Bi2 0.00032 -0.00191 0.00077
Bi3 0.00286 -0.00195 -0.00176
Bi4 -0.01085 0.00008 0.01018
Cl1 -0.01164 -0.00060 -0.01685
Cl2 0.00040 -0.00014 -0.00034
Cl3 0.00085 0.00063 0.00013
Cl4 -0.00276 -0.00014 -0.00061
Cl5 -0.00085 -0.00050 0.00042
Cl6 -0.00019 -0.00012 -0.00107
Cl7 -0.00024 0.00225 -0.00182
Cl8 -0.00058 -0.00113 -0.00010
Cl9 -0.00090 0.00015 0.00007
Cl10 0.00060 -0.00006 0.00083
Cl11 -0.01524 -0.01046 0.00380
Cl12 -0.00396 0.00074 0.00073
Cl13 0.00002 0.00004 -0.00026
Cl14 0.00026 -0.00048 -0.00063
Cl15 0.00107 0.00032 -0.00094
Cl16 0.00046 -0.00041 -0.00019
Cl17 0.00045 0.00115 0.00036
Cl18 0.00009 0.00000 0.00090
Cl19 -0.00079 -0.00068 0.00117
Cl20 -0.00856 0.00964 -0.00477
Cl21 -0.00063 -0.00180 0.00049
Cl22 -0.00120 0.00031 -0.00104
Cl23 -0.00012 0.00021 0.00019
Cl24 0.00043 0.00023 -0.00017
Cl25 0.00052 0.00001 -0.00042
Cl26 0.00045 0.00112 -0.01001
Cl27 -0.00071 -0.00024 0.00007
Cl28 0.00083 0.00048 -0.00095
Cl29 0.00023 0.00029 0.00014
Cl30 0.00021 0.00058 -0.00044
Cl31 -0.00102 -0.00150 0.00009
Cl32 -0.00178 0.00025 0.00233
Cl33 -0.00185 -0.00002 0.00072
Cl34 0.09348 -0.00229 -0.00484
Cl35 0.00183 0.00034 -0.00036
Cl36 -0.00074 0.00019 -0.00121
Cl37 -0.00051 0.00017 0.00045
Cl38 -0.00067 -0.00045 0.00106
Cl39 -0.00038 0.00035 0.00030
Cl40 0.00024 -0.00020 -0.00030
Cl41 0.00094 -0.00038 -0.00025
Cl42 -0.00366 0.00518 0.01533

Cl34 moved by 0.00375 0.01452 0.00001; energy -100600.553162
Al1 0.00057 -0.00053 0.00096
Al2 0.00036 -0.00090 0.00040
Al3 -0.00436 0.00052 0.00095
Al4 -0.00172 -0.00001 -0.00153
Al5 0.00002 0.00043 -0.00104
Al6 0.00466 0.00959 0.00193
Al7 -0.00123 0.00267 0.00038
Al8 -0.00083 -0.00004 -0.00041
Al9 0.00005 0.00081 -0.00088
Al10 0.00031 -0.00109 0.00312
Bi1 -0.00062 0.00429 -0.00398
Bi2 -0.00106 -0.00156 0.00073
Bi3 0.00043 0.00089 -0.00063
Bi4 0.00346 0.00492 0.01457
Cl1 0.00588 -0.00304 0.00614
Cl2 0.00018 -0.00005 0.00018
Cl3 0.00089 0.00287 0.00082
Cl4 -0.00028 0.00021 0.00047
Cl5 0.00026 -0.00053 0.00052
Cl6 0.00040 -0.00016 0.00013
Cl7 -0.00052 -0.00203 -0.00259
Cl8 -0.00028 -0.00031 -0.00054
Cl9 -0.00037 0.00028 -0.00019
Cl10 0.00009 -0.00007 0.00034
Cl11 0.01725 0.00873 -0.00409
Cl12 -0.00085 0.00011 0.00036
Cl13 0.00030 -0.00026 -0.00011
Cl14 0.00041 -0.00067 -0.00028
Cl15 0.00051 -0.00011 -0.00032
Cl16 0.00025 -0.00021 -0.00007
Cl17 -0.00063 -0.00047 0.00077
Cl18 -0.00008 0.00003 0.00076
Cl19 0.00127 0.00134 -0.00082
Cl20 -0.00666 0.00380 -0.00289
Cl21 0.00090 0.00127 0.00086
Cl22 -0.00028 0.00053 -0.00111
Cl23 0.00020 0.00025 0.00002
Cl24 -0.00002 0.00017 -0.00021
Cl25 0.00026 0.00017 0.00001
Cl26 -0.00133 0.00057 0.00856
Cl27 -0.00002 -0.00018 0.00016
Cl28 0.00091 -0.00004 0.00081
Cl29 0.00044 0.00062 -0.00021
Cl30 0.00118 0.00092 -0.00019
Cl31 -0.00007 0.00072 -0.00073
Cl32 -0.00034 -0.00047 0.00071
Cl33 0.00077 -0.00073 0.00006
Cl34 -0.02052 -0.03192 -0.01916
Cl35 0.00042 0.00123 -0.00204
Cl36 0.00027 -0.00019 -0.00007
Cl37 -0.00034 0.00002 0.00056
Cl38 0.00016 -0.00015 -0.00061
Cl39 -0.00100 -0.00019 0.00052
Cl40 0.00100 -0.00006 0.00035
Cl41 0.00128 0.00024 -0.00108
Cl42 -0.00192 -0.00228 -0.00042

Cl34 moved by -0.00375 -0.01452 -0.00001; energy -100600.553166
Al1 0.00045 0.00257 -0.00038
Al2 0.00048 0.00047 -0.00193
Al3 0.00562 -0.00110 -0.00065
Al4 -0.00128 -0.00051 -0.00057
Al5 -0.00085 0.00036 -0.00074
Al6 -0.00502 -0.01016 -0.00037
Al7 -0.00078 -0.00302 -0.00049
Al8 -0.00041 0.00007 0.00075
Al9 0.00087 0.00043 0.00091
Al10 0.00283 0.00138 0.00178
Bi1 -0.00012 -0.00316 -0.00129
Bi2 -0.00021 -0.00105 0.00103
Bi3 -0.00018 0.00169 0.00039
Bi4 -0.00304 -0.01014 -0.00760
Cl1 -0.00570 0.00240 -0.00760
Cl2 0.00026 -0.00024 -0.00036
Cl3 0.00087 -0.00272 -0.00080
Cl4 -0.00195 -0.00016 -0.00061
Cl5 -0.00010 -0.00020 0.00016
Cl6 -0.00008 0.00007 -0.00059
Cl7 0.00015 0.00430 0.00103
Cl8 -0.00043 -0.00111 0.00016
Cl9 -0.00083 -0.00011 0.00008
Cl10 0.00051 -0.00009 0.00077
Cl11 -0.01686 -0.00818 0.00382
Cl12 -0.00103 0.00014 0.00056
Cl13 0.00020 -0.00010 -0.00088
Cl14 0.00036 -0.00063 -0.00059
Cl15 0.00032 -0.00018 -0.00029
Cl16 0.00015 -0.00074 -0.00048
Cl17 0.00027 0.00107 0.00038
Cl18 0.00006 -0.00006 0.00085
Cl19 -0.00042 -0.00101 0.00142
Cl20 0.00560 -0.00336 0.00266
Cl21 -0.00094 -0.00075 -0.00084
Cl22 -0.00066 0.00019 -0.00102
Cl23 0.00019 -0.00048 0.00013
Cl24 -0.00015 0.00020 -0.00031
Cl25 0.00038 -0.00009 -0.00033
Cl26 0.00056 0.00085 -0.00950
Cl27 -0.00024 0.00006 -0.00009
Cl28 0.00084 0.00034 -0.00056
Cl29 0.00029 -0.00003 0.00018
Cl30 0.00036 0.00063 -0.00040
Cl31 -0.00108 -0.00103 0.00025
Cl32 -0.00050 -0.00044 0.00022
Cl33 -0.00049 0.00132 0.00025
Cl34 0.02086 0.03186 0.01703
Cl35 0.00073 -0.00093 0.00191
Cl36 -0.00006 0.00040 -0.00024
Cl37 -0.00036 -0.00005 0.00020
Cl38 -0.00049 -0.00025 0.00134
Cl39 -0.00069 0.00033 0.00031
Cl40 0.00035 -0.00013 -0.00039
Cl41 -0.00093 -0.00079 0.00065
Cl42 0.00237 0.00187 0.00065

Cl34 moved by 0.00017 0.00091 0.01497; energy -100600.552647
Al1 0.00035 -0.00054 0.00175
Al2 0.00046 -0.00098 0.00001
Al3 -0.00018 -0.00062 0.00170
Al4 -0.00211 0.00006 -0.00334
Al5 0.00059 0.00119 -0.00207
Al6 -0.01867 0.00293 0.01554
Al7 -0.00212 0.00430 -0.00383
Al8 -0.00025 0.00223 -0.00128
Al9 -0.00111 0.00057 -0.00276
Al10 -0.00016 -0.00174 0.00491
Bi1 -0.00115 0.00822 -0.00781
Bi2 -0.00071 -0.00165 0.00032
Bi3 0.00272 -0.00058 -0.00121
Bi4 0.00357 0.01196 0.05664
Cl1 0.01569 -0.00095 0.01428
Cl2 0.00005 -0.00026 0.00075
Cl3 0.00052 0.00285 0.00015
Cl4 -0.00142 0.00003 -0.00038
Cl5 0.00051 -0.00052 0.00099
Cl6 0.00124 0.00011 0.00179
Cl7 -0.00011 -0.00212 0.00086
Cl8 -0.00007 -0.00012 -0.00132
Cl9 -0.00045 0.00024 -0.00014
Cl10 0.00001 -0.00012 0.00052
Cl11 0.00026 -0.00015 -0.00191
Cl12 -0.00134 0.00014 0.00020
Cl13 0.00032 -0.00031 0.00037
Cl14 0.00046 -0.00079 0.00018
Cl15 0.00050 -0.00067 0.00003
Cl16 0.00019 -0.00021 0.00012
Cl17 -0.00127 -0.00162 0.00113
Cl18 -0.00010 -0.00001 0.00108
Cl19 0.00054 0.00072 -0.00057
Cl20 0.00258 -0.00348 -0.00053
Cl21 0.00143 0.00448 -0.00268
Cl22 -0.00026 0.00075 -0.00138
Cl23 0.00019 0.00025 -0.00007
Cl24 -0.00014 0.00015 -0.00049
Cl25 0.00007 -0.00040 0.00106
Cl26 -0.00259 -0.00087 0.01984
Cl27 0.00024 -0.00021 0.00048
Cl28 0.00107 -0.00002 0.00182
Cl29 0.00027 0.00074 -0.00014
Cl30 0.00126 0.00101 -0.00035
Cl31 -0.00042 -0.00023 -0.00132
Cl32 -0.00130 -0.00004 0.00256
Cl33 0.00058 0.00011 -0.00075
Cl34 0.00272 -0.02247 -0.10330
Cl35 0.00050 -0.00375 0.00324
Cl36 0.00076 -0.00023 0.00098
Cl37 -0.00034 0.00013 0.00120
Cl38 -0.00008 -0.00021 -0.00053
Cl39 -0.00137 -0.00069 0.00071
Cl40 0.00157 0.00007 0.00104
Cl41 0.00462 0.00084 -0.00299
Cl42 -0.00810 0.00243 0.00489

Cl34 moved by -0.00017 -0.00091 -0.01497; energy -100600.552696
Al1 0.00066 0.00257 -0.00118
Al2 0.00037 0.00054 -0.00150
Al3 0.00132 0.00007 -0.00139
Al4 -0.00090 -0.00058 0.00123
Al5 -0.00140 -0.00040 0.00030
Al6 0.01813 -0.00354 -0.01410
Al7 0.00012 -0.00465 0.00366
Al8 -0.00099 -0.00223 0.00159
Al9 0.00201 0.00068 0.00275
Al10 0.00329 0.00200 0.00001
Bi1 0.00040 -0.00693 0.00252
Bi2 -0.00057 -0.00098 0.00145
Bi3 -0.00250 0.00316 0.00094
Bi4 -0.00256 -0.01589 -0.04639
Cl1 -0.01590 0.00023 -0.01596
Cl2 0.00038 -0.00003 -0.00092
Cl3 0.00124 -0.00265 -0.00007
Cl4 -0.00078 0.00003 0.00027
Cl5 -0.00034 -0.00022 -0.00030
Cl6 -0.00091 -0.00020 -0.00222
Cl7 -0.00026 0.00436 -0.00242
Cl8 -0.00064 -0.00129 0.00094
Cl9 -0.00074 -0.00006 0.00003
Cl10 0.00058 -0.00005 0.00057
Cl11 0.00073 0.00099 0.00147
Cl12 -0.00053 0.00011 0.00072
Cl13 0.00018 -0.00005 -0.00136
Cl14 0.00031 -0.00051 -0.00105
Cl15 0.00032 0.00038 -0.00063
Cl16 0.00022 -0.00073 -0.00067
Cl17 0.00089 0.00219 0.00003
Cl18 0.00008 -0.00002 0.00053
Cl19 0.00033 -0.00035 0.00114
Cl20 -0.00348 0.00381 0.00040
Cl21 -0.00148 -0.00393 0.00257
Cl22 -0.00068 -0.00003 -0.00076
Cl23 0.00021 -0.00048 0.00022
Cl24 -0.00003 0.00023 -0.00002
Cl25 0.00057 0.00049 -0.00138
Cl26 0.00176 0.00226 -0.02033
Cl27 -0.00050 0.00008 -0.00041
Cl28 0.00067 0.00033 -0.00156
Cl29 0.00045 -0.00014 0.00010
Cl30 0.00028 0.00054 -0.00024
Cl31 -0.00075 -0.00010 0.00084
Cl32 0.00050 -0.00087 -0.00163
Cl33 -0.00028 0.00046 0.00107
Cl34 -0.00290 0.02070 0.09794
Cl35 0.00065 0.00415 -0.00341
Cl36 -0.00056 0.00045 -0.00126
Cl37 -0.00036 -0.00014 -0.00044
Cl38 -0.00024 -0.00019 0.00124
Cl39 -0.00032 0.00082 0.00012
Cl40 -0.00021 -0.00027 -0.00107
Cl41 -0.00417 -0.00138 0.00251
Cl42 0.00833 -0.00273 -0.00451

Cl35 moved by 0.01500 0.00000 -0.00001; energy -100600.552550
Al1 -0.00169 -0.00140 -0.00464
Al2 0.00083 -0.00029 -0.00065
Al3 0.00036 -0.00104 0.00049
Al4 -0.00729 -0.00021 -0.00146
Al5 0.00001 -0.00198 -0.00045
Al6 0.00106 -0.00336 0.00393
Al7 0.04918 -0.00364 -0.00040
Al8 0.01513 -0.01512 0.00323
Al9 -0.00085 0.00174 0.00020
Al10 0.00112 0.00017 0.00084
Bi1 -0.00008 0.00001 -0.00165
Bi2 -0.00096 -0.00045 0.00004
Bi3 -0.00131 0.00162 -0.00029
Bi4 0.00111 -0.00236 0.00363
Cl1 0.00477 0.00660 -0.00414
Cl2 -0.00074 0.00039 -0.00003
Cl3 0.00155 0.00120 0.00043
Cl4 -0.00055 0.00005 -0.00009
Cl5 0.00120 -0.00010 0.00031
Cl6 0.00012 -0.00147 -0.00124
Cl7 -0.00020 0.00118 -0.00113
Cl8 -0.00015 -0.00060 0.00021
Cl9 -0.00067 -0.00016 -0.00003
Cl10 -0.00003 0.00016 0.00008
Cl11 0.00031 0.00086 -0.00061
Cl12 -0.00063 0.00026 0.00054
Cl13 0.00048 -0.00047 -0.00065
Cl14 0.00081 -0.00112 0.00003
Cl15 0.01539 -0.02356 0.00360
Cl16 0.01385 0.01260 0.00046
Cl17 -0.00010 0.00080 0.00043
Cl18 -0.00053 0.00031 0.00068
Cl19 0.00043 0.00025 0.00028
Cl20 0.00750 0.00093 -0.01029
Cl21 -0.00027 0.00007 0.00014
Cl22 0.00019 0.00037 -0.00073
Cl23 0.00158 0.00020 0.00058
Cl24 -0.00130 0.00406 0.00245
Cl25 -0.00098 0.00334 -0.00303
Cl26 -0.00048 0.00098 -0.00063
Cl27 0.00158 -0.00026 0.00009
Cl28 0.01436 0.00339 0.00951
Cl29 0.00022 0.00013 -0.00002
Cl30 0.00104 0.00072 -0.00025
Cl31 0.00008 0.00010 0.00160
Cl32 0.00056 -0.00185 0.00062
Cl33 0.00060 0.00096 -0.00030
Cl34 -0.00124 -0.00002 -0.00117
Cl35 -0.11753 0.01620 -0.00234
Cl36 0.00207 0.00029 0.00024
Cl37 0.00078 -0.00025 0.00159
Cl38 -0.00018 -0.00005 0.00025
Cl39 -0.00103 0.00037 0.00036
Cl40 0.00085 -0.00019 -0.00004
Cl41 0.00011 -0.00055 0.00003
Cl42 -0.00047 0.00016 -0.00061

Cl35 moved by -0.01500 0.00000 0.00001; energy -100600.552503
Al1 0.00276 0.00342 0.00520
Al2 -0.00001 -0.00014 -0.00088
Al3 0.00088 0.00050 -0.00019
Al4 0.00429 -0.00032 -0.00066
Al5 -0.00083 0.00283 -0.00133
Al6 -0.00142 0.00274 -0.00231
Al7 -0.05688 0.00304 0.00058
Al8 -0.01627 0.01509 -0.00287
Al9 0.00175 -0.00049 -0.00019
Al10 0.00204 0.00011 0.00405
Bi1 -0.00065 0.00117 -0.00359
Bi2 -0.00031 -0.00219 0.00172
Bi3 0.00156 0.00095 0.00004
Bi4 -0.00077 -0.00274 0.00332
Cl1 -0.00468 -0.00741 0.00269
Cl2 0.00118 -0.00069 -0.00015
Cl3 0.00020 -0.00097 -0.00035
Cl4 -0.00167 0.00001 -0.00004
Cl5 -0.00104 -0.00064 0.00038
Cl6 0.00019 0.00140 0.00079
Cl7 -0.00017 0.00112 -0.00047
Cl8 -0.00057 -0.00082 -0.00059
Cl9 -0.00053 0.00034 -0.00007
Cl10 0.00063 -0.00033 0.00104
Cl11 0.00048 -0.00012 0.00023
Cl12 -0.00126 0.00000 0.00038
Cl13 0.00001 0.00011 -0.00034
Cl14 -0.00004 -0.00018 -0.00090
Cl15 -0.01476 0.02377 -0.00429
Cl16 -0.01319 -0.01323 -0.00105
Cl17 -0.00027 -0.00022 0.00073
Cl18 0.00051 -0.00034 0.00094
Cl19 0.00043 0.00010 0.00031
Cl20 -0.00864 -0.00047 0.01027
Cl21 0.00021 0.00042 -0.00020
Cl22 -0.00114 0.00036 -0.00140
Cl23 -0.00118 -0.00043 -0.00043
Cl24 0.00106 -0.00380 -0.00305
Cl25 0.00160 -0.00338 0.00283
Cl26 -0.00030 0.00042 -0.00026
Cl27 -0.00181 0.00012 -0.00003
Cl28 -0.01284 -0.00317 -0.00951
Cl29 0.00051 0.00046 -0.00001
Cl30 0.00050 0.00084 -0.00034
Cl31 -0.00124 -0.00041 -0.00204
Cl32 -0.00136 0.00090 0.00034
Cl33 -0.00032 -0.00039 0.00062
Cl34 0.00125 -0.00035 -0.00102
Cl35 0.12461 -0.01604 0.00209
Cl36 -0.00186 -0.00007 -0.00054
Cl37 -0.00149 0.00023 -0.00084
Cl38 -0.00016 -0.00036 0.00048
Cl39 -0.00066 -0.00023 0.00047
Cl40 0.00050 -0.00001 0.00000
Cl41 0.00027 0.00000 -0.00047
Cl42 0.00089 -0.00052 0.00093

Cl35 moved by 0.00375 0.01452 0.00001; energy -100600.552547
Al1 -0.00363 0.00018 -0.00316
Al2 0.00107 -0.00035 -0.00009
Al3 0.00005 -0.00158 0.00030
Al4 -0.00570 0.00061 -0.00097
Al5 -0.00085 -0.00368 0.00066
Al6 -0.00086 -0.00097 0.00620
Al7 -0.00322 0.01439 -0.00135
Al8 0.00071 0.05290 -0.01006
Al9 0.00099 0.00036 0.00012
Al10 0.00144 0.00103 0.00169
Bi1 -0.00115 -0.00139 -0.00384
Bi2 -0.00071 -0.00020 0.00066
Bi3 -0.00071 -0.00086 -0.00041
Bi4 0.00113 -0.00117 0.00533
Cl1 0.01045 0.01004 -0.00730
Cl2 0.00012 0.00138 -0.00103
Cl3 0.00174 0.00151 0.00010
Cl4 -0.00070 0.00032 0.00024
Cl5 0.00085 -0.00009 0.00026
Cl6 -0.00145 0.00518 0.00354
Cl7 -0.00020 0.00128 -0.00047
Cl8 0.00012 -0.00093 0.00062
Cl9 -0.00082 -0.00016 -0.00008
Cl10 0.00004 0.00038 -0.00035
Cl11 0.00080 0.00136 -0.00096
Cl12 -0.00084 0.00038 0.00070
Cl13 0.00015 0.00064 -0.00070
Cl14 0.00077 -0.00163 -0.00033
Cl15 -0.01868 0.00846 -0.00208
Cl16 0.01268 0.00851 -0.00010
Cl17 0.00058 0.00137 0.00028
Cl18 -0.00050 0.00026 0.00026
Cl19 0.00045 0.00043 0.00029
Cl20 0.00209 -0.00186 -0.00353
Cl21 -0.00032 -0.00040 0.00013
Cl22 -0.00017 0.00022 -0.00104
Cl23 0.00078 0.00068 0.00059
Cl24 0.00369 0.01338 0.00889
Cl25 0.00078 0.00767 -0.01006
Cl26 -0.00038 0.00095 -0.00113
Cl27 0.00022 -0.00037 0.00008
Cl28 0.01125 0.00040 0.00623
Cl29 0.00012 0.00004 -0.00006
Cl30 0.00089 0.00063 -0.00032
Cl31 0.00001 -0.00093 0.00089
Cl32 -0.00083 0.00055 0.00016
Cl33 0.00082 0.00086 -0.00052
Cl34 -0.00051 0.00098 -0.00497
Cl35 -0.01399 -0.11982 0.01534
Cl36 0.00108 -0.00075 -0.00020
Cl37 0.00047 -0.00039 0.00162
Cl38 -0.00018 0.00017 0.00004
Cl39 -0.00051 0.00083 0.00009
Cl40 0.00062 0.00000 0.00018
Cl41 -0.00006 -0.00067 -0.00003
Cl42 0.00005 -0.00015 -0.00035

Cl35 moved by -0.00375 -0.01452 -0.00001; energy -100600.552564
Al1 0.00462 0.00186 0.00373
Al2 -0.00023 -0.00008 -0.00143
Al3 0.00121 0.00103 0.00000
Al4 0.00267 -0.00113 -0.00115
Al5 0.00002 0.00447 -0.00243
Al6 0.00050 0.00028 -0.00460
Al7 0.00088 -0.01474 0.00128
Al8 -0.00178 -0.04759 0.00906
Al9 -0.00008 0.00087 -0.00011
Al10 0.00171 -0.00074 0.00321
Bi1 0.00042 0.00254 -0.00140
Bi2 -0.00056 -0.00242 0.00110
Bi3 0.00095 0.00341 0.00017
Bi4 -0.00078 -0.00393 0.00162
Cl1 -0.01060 -0.01100 0.00596
Cl2 0.00031 -0.00168 0.00085
Cl3 0.00002 -0.00126 -0.00003
Cl4 -0.00153 -0.00026 -0.00037
Cl5 -0.00068 -0.00064 0.00043
Cl6 0.00183 -0.00544 -0.00413
Cl7 -0.00017 0.00101 -0.00113
Cl8 -0.00082 -0.00049 -0.00099
Cl9 -0.00037 0.00033 -0.00003
Cl10 0.00055 -0.00055 0.00145
Cl11 -0.00001 -0.00061 0.00058
Cl12 -0.00105 -0.00012 0.00022
Cl13 0.00034 -0.00101 -0.00029
Cl14 -0.00001 0.00033 -0.00054
Cl15 0.01933 -0.00880 0.00146
Cl16 -0.01197 -0.00925 -0.00048
Cl17 -0.00094 -0.00077 0.00087
Cl18 0.00048 -0.00029 0.00136
Cl19 0.00041 -0.00008 0.00030
Cl20 -0.00299 0.00234 0.00320
Cl21 0.00027 0.00089 -0.00020
Cl22 -0.00077 0.00050 -0.00109
Cl23 -0.00038 -0.00091 -0.00044
Cl24 -0.00381 -0.01267 -0.00915
Cl25 -0.00015 -0.00756 0.00961
Cl26 -0.00039 0.00046 0.00024
Cl27 -0.00048 0.00024 -0.00001
Cl28 -0.00951 -0.00004 -0.00600
Cl29 0.00060 0.00055 0.00003
Cl30 0.00065 0.00092 -0.00026
Cl31 -0.00118 0.00059 -0.00136
Cl32 0.00000 -0.00145 0.00078
Cl33 -0.00055 -0.00027 0.00084
Cl34 0.00052 -0.00137 0.00286
Cl35 0.01532 0.11472 -0.01410
Cl36 -0.00086 0.00096 -0.00011
Cl37 -0.00116 0.00036 -0.00084
Cl38 -0.00016 -0.00057 0.00069
Cl39 -0.00118 -0.00070 0.00073
Cl40 0.00074 -0.00020 -0.00022
Cl41 0.00044 0.00012 -0.00041
Cl42 0.00037 -0.00021 0.00066

Cl35 moved by 0.00017 0.00091 0.01497; energy -100600.553089
Al1 -0.00148 0.00149 0.00115
Al2 -0.00010 0.00000 -0.00176
Al3 0.00088 0.00016 -0.00039
Al4 -0.00437 0.00012 -0.00010
Al5 -0.00026 0.00426 -0.00088
Al6 -0.00053 0.00220 -0.00048
Al7 0.00160 -0.00091 0.00938
Al8 -0.00020 -0.00706 0.01048
Al9 -0.00010 0.00077 0.00039
Al10 0.00153 0.00019 0.00191
Bi1 -0.00004 0.00128 -0.00289
Bi2 -0.00102 -0.00100 -0.00030
Bi3 -0.00002 0.00143 0.00033
Bi4 -0.00044 -0.00259 0.00206
Cl1 -0.00187 -0.00284 -0.00081
Cl2 0.00026 -0.00070 -0.00090
Cl3 0.00123 0.00020 -0.00007
Cl4 -0.00122 -0.00010 -0.00015
Cl5 0.00056 -0.00006 0.00020
Cl6 -0.00039 0.00299 0.00084
Cl7 -0.00018 0.00097 -0.00048
Cl8 -0.00017 -0.00079 0.00006
Cl9 -0.00060 -0.00003 0.00008
Cl10 0.00059 -0.00051 0.00162
Cl11 0.00030 0.00027 -0.00008
Cl12 -0.00106 0.00005 0.00047
Cl13 0.00032 -0.00018 -0.00078
Cl14 0.00057 -0.00088 -0.00017
Cl15 0.00330 -0.00251 -0.00437
Cl16 -0.00093 -0.00174 -0.00194
Cl17 -0.00087 -0.00037 0.00070
Cl18 0.00050 -0.00032 0.00110
Cl19 0.00046 0.00012 0.00065
Cl20 -0.01017 -0.00017 0.00839
Cl21 0.00007 0.00016 -0.00006
Cl22 -0.00049 0.00044 -0.00055
Cl23 0.00018 -0.00023 -0.00004
Cl24 0.00223 0.00911 0.00341
Cl25 -0.00034 -0.01131 0.00985
Cl26 -0.00042 0.00052 0.00004
Cl27 -0.00015 -0.00002 0.00010
Cl28 0.01277 0.00228 0.00548
Cl29 0.00055 0.00030 0.00009
Cl30 0.00088 0.00085 0.00008
Cl31 -0.00004 -0.00013 0.00017
Cl32 -0.00020 -0.00061 0.00031
Cl33 -0.00015 -0.00023 0.00044
Cl34 0.00030 -0.00228 0.00217
Cl35 -0.00212 0.00860 -0.04662
Cl36 0.00012 -0.00001 -0.00113
Cl37 0.00023 -0.00011 0.00137
Cl38 -0.00014 -0.00036 0.00077
Cl39 -0.00097 -0.00008 0.00041
Cl40 0.00069 -0.00014 -0.00013
Cl41 0.00034 -0.00023 -0.00017
Cl42 0.00057 -0.00027 0.00074

Cl35 moved by -0.00017 -0.00091 -0.01497; energy -100600.553091
Al1 0.00250 0.00054 -0.00057
Al2 0.00094 -0.00043 0.00024
Al3 0.00036 -0.00071 0.00069
Al4 0.00136 -0.00066 -0.00202
Al5 -0.00056 -0.00349 -0.00091
Al6 0.00016 -0.00283 0.00210
Al7 -0.00325 0.00046 -0.00942
Al8 -0.00094 0.00686 -0.00996
Al9 0.00101 0.00047 -0.00037
Al10 0.00161 0.00010 0.00299
Bi1 -0.00070 -0.00013 -0.00237
Bi2 -0.00026 -0.00163 0.00205
Bi3 0.00026 0.00116 -0.00058
Bi4 0.00078 -0.00251 0.00490
Cl1 0.00203 0.00216 -0.00070
Cl2 0.00017 0.00040 0.00074
Cl3 0.00053 0.00004 0.00015
Cl4 -0.00100 0.00016 0.00002
Cl5 -0.00040 -0.00068 0.00049
Cl6 0.00073 -0.00315 -0.00130
Cl7 -0.00020 0.00133 -0.00112
Cl8 -0.00054 -0.00062 -0.00044
Cl9 -0.00060 0.00021 -0.00018
Cl10 0.00000 0.00034 -0.00053
Cl11 0.00049 0.00048 -0.00030
Cl12 -0.00083 0.00021 0.00045
Cl13 0.00017 -0.00019 -0.00021
Cl14 0.00019 -0.00041 -0.00069
Cl15 -0.00231 0.00206 0.00382
Cl16 0.00131 0.00080 0.00139
Cl17 0.00051 0.00097 0.00046
Cl18 -0.00052 0.00029 0.00052
Cl19 0.00040 0.00023 -0.00007
Cl20 0.00894 0.00063 -0.00846
Cl21 -0.00013 0.00032 -0.00001
Cl22 -0.00045 0.00028 -0.00158
Cl23 0.00021 0.00000 0.00019
Cl24 -0.00238 -0.00860 -0.00390
Cl25 0.00100 0.01166 -0.01043
Cl26 -0.00036 0.00088 -0.00092
Cl27 -0.00010 -0.00010 -0.00003
Cl28 -0.01124 -0.00201 -0.00532
Cl29 0.00018 0.00030 -0.00012
Cl30 0.00066 0.00070 -0.00067
Cl31 -0.00112 -0.00020 -0.00063
Cl32 -0.00064 -0.00030 0.00063
Cl33 0.00043 0.00080 -0.00013
Cl34 -0.00030 0.00182 -0.00425
Cl35 0.00309 -0.00806 0.04637
Cl36 0.00010 0.00023 0.00082
Cl37 -0.00092 0.00009 -0.00060
Cl38 -0.00020 -0.00004 -0.00004
Cl39 -0.00071 0.00022 0.00042
Cl40 0.00066 -0.00005 0.00009
Cl41 0.00004 -0.00032 -0.00027
Cl42 -0.00014 -0.00009 -0.00043

Cl36 moved by 0.01500 0.00000 -0.00001; energy -100600.552498
Al1 -0.00104 0.00190 0.00100
Al2 0.00088 -0.00020 -0.00095
Al3 0.00148 -0.00021 0.00001
Al4 0.01470 -0.00450 -0.01602
Al5 -0.00053 0.00007 -0.00008
Al6 0.00062 0.00127 -0.00318
Al7 0.05769 -0.00248 -0.00246
Al8 -0.00650 -0.00037 0.00050
Al9 -0.00160 -0.00416 0.00031
Al10 0.00107 0.00007 0.00280
Bi1 -0.00193 0.00092 -0.00316
Bi2 -0.00016 -0.00179 -0.00187
Bi3 0.00037 -0.00004 0.00078
Bi4 -0.00081 -0.00261 0.00267
Cl1 0.00821 -0.01028 0.00492
Cl2 0.00126 0.00060 -0.00075
Cl3 0.00128 -0.00013 0.00007
Cl4 -0.00164 0.00001 -0.00019
Cl5 -0.00154 0.00396 0.00225
Cl6 0.00139 0.00048 -0.00007
Cl7 -0.00013 0.00097 -0.00049
Cl8 -0.00015 -0.00085 -0.00015
Cl9 -0.00092 -0.00006 0.00011
Cl10 0.00026 -0.00009 0.00050
Cl11 -0.00009 -0.00001 0.00033
Cl12 -0.00128 -0.00003 0.00019
Cl13 0.00042 0.00017 -0.00061
Cl14 -0.00160 -0.00232 0.00452
Cl15 0.01303 0.00901 -0.00160
Cl16 0.00251 -0.00089 -0.00036
Cl17 0.00018 0.00027 0.00050
Cl18 -0.00028 -0.00001 0.00070
Cl19 0.00030 0.00018 0.00039
Cl20 0.00568 0.00051 0.00970
Cl21 0.00044 0.00034 -0.00011
Cl22 -0.00022 0.00051 -0.00015
Cl23 0.00029 -0.00094 -0.00040
Cl24 0.00116 0.00031 -0.00007
Cl25 0.00065 0.00027 -0.00073
Cl26 -0.00011 0.00037 -0.00031
Cl27 0.01063 0.00545 0.00940
Cl28 0.01604 -0.00707 -0.02177
Cl29 -0.00011 0.00033 0.00003
Cl30 0.00086 0.00083 -0.00004
Cl31 0.00002 -0.00050 -0.00113
Cl32 0.00235 0.00341 -0.00073
Cl33 -0.00074 0.00016 0.00055
Cl34 0.00084 -0.00024 -0.00044
Cl35 0.00254 0.00064 -0.00008
Cl36 -0.12598 0.00668 0.01308
Cl37 -0.00140 0.00019 0.00055
Cl38 -0.00031 -0.00021 0.00048
Cl39 -0.00050 -0.00004 0.00030
Cl40 0.00138 0.00068 0.00057
Cl41 0.00056 -0.00007 -0.00027
Cl42 0.00047 -0.00048 0.00097

Cl36 moved by -0.01500 0.00000 0.00001; energy -100600.552526
Al1 0.00206 0.00012 -0.00043
Al2 -0.00003 -0.00022 -0.00058
Al3 -0.00023 -0.00033 0.00028
Al4 -0.01781 0.00401 0.01397
Al5 -0.00029 0.00071 -0.00168
Al6 -0.00098 -0.00190 0.00479
Al7 -0.05377 0.00198 0.00275
Al8 0.00525 0.00041 -0.00016
Al9 0.00246 0.00542 -0.00028
Al10 0.00206 0.00021 0.00208
Bi1 0.00118 0.00025 -0.00209
Bi2 -0.00112 -0.00084 0.00355
Bi3 -0.00014 0.00261 -0.00102
Bi4 0.00115 -0.00248 0.00429
Cl1 -0.00792 0.00938 -0.00632
Cl2 -0.00082 -0.00088 0.00056
Cl3 0.00049 0.00037 0.00001
Cl4 -0.00057 0.00005 0.00006
Cl5 0.00177 -0.00455 -0.00149
Cl6 -0.00107 -0.00057 -0.00039
Cl7 -0.00025 0.00132 -0.00111
Cl8 -0.00056 -0.00056 -0.00022
Cl9 -0.00028 0.00023 -0.00022
Cl10 0.00034 -0.00007 0.00061
Cl11 0.00088 0.00076 -0.00071
Cl12 -0.00061 0.00028 0.00074
Cl13 0.00009 -0.00052 -0.00040
Cl14 0.00239 0.00093 -0.00519
Cl15 -0.01199 -0.00906 0.00096
Cl16 -0.00217 -0.00001 -0.00020
Cl17 -0.00054 0.00033 0.00065
Cl18 0.00025 -0.00002 0.00092
Cl19 0.00056 0.00017 0.00021
Cl20 -0.00660 -0.00006 -0.00978
Cl21 -0.00050 0.00014 0.00005
Cl22 -0.00072 0.00021 -0.00195
Cl23 0.00011 0.00069 0.00053
Cl24 -0.00132 0.00007 -0.00044
Cl25 -0.00002 -0.00019 0.00040
Cl26 -0.00066 0.00103 -0.00058
Cl27 -0.01108 -0.00567 -0.00957
Cl28 -0.01408 0.00723 0.02156
Cl29 0.00082 0.00026 -0.00006
Cl30 0.00069 0.00072 -0.00054
Cl31 -0.00122 0.00017 0.00069
Cl32 -0.00327 -0.00443 0.00170
Cl33 0.00101 0.00042 -0.00023
Cl34 -0.00083 -0.00014 -0.00174
Cl35 -0.00139 -0.00035 0.00000
Cl36 0.12005 -0.00614 -0.01353
Cl37 0.00070 -0.00021 0.00023
Cl38 -0.00003 -0.00020 0.00025
Cl39 -0.00119 0.00017 0.00052
Cl40 -0.00002 -0.00088 -0.00060
Cl41 -0.00018 -0.00048 -0.00016
Cl42 -0.00005 0.00012 -0.00065

Cl36 moved by 0.00375 0.01452 0.00001; energy -100600.553005
Al1 0.00001 0.00099 0.00089
Al2 0.00035 -0.00042 -0.00098
Al3 0.00062 -0.00010 0.00005
Al4 0.00138 0.00958 0.00716
Al5 -0.00046 -0.00019 -0.00030
Al6 -0.00060 0.00214 0.00181
Al7 0.00754 0.00803 0.00155
Al8 -0.00537 0.00072 0.00076
Al9 -0.00331 -0.00072 0.00102
Al10 0.00190 0.00030 0.00229
Bi1 -0.00111 0.00013 -0.00309
Bi2 -0.00071 -0.00016 0.00194
Bi3 0.00002 -0.00019 0.00110
Bi4 -0.00018 -0.00215 0.00299
Cl1 -0.00652 0.00401 -0.00404
Cl2 0.00110 0.00094 -0.00092
Cl3 0.00092 0.00036 -0.00011
Cl4 -0.00123 -0.00006 -0.00012
Cl5 0.00312 0.01473 0.00929
Cl6 0.00047 0.00017 -0.00018
Cl7 -0.00017 0.00105 -0.00047
Cl8 -0.00035 -0.00066 -0.00010
Cl9 -0.00060 0.00005 -0.00008
Cl10 0.00031 0.00001 0.00061
Cl11 0.00054 0.00036 -0.00031
Cl12 -0.00110 0.00004 0.00029
Cl13 0.00069 0.00033 -0.00115
Cl14 -0.00055 0.00153 -0.01015
Cl15 0.01539 0.00772 -0.00195
Cl16 0.00045 -0.00035 -0.00055
Cl17 -0.00004 0.00052 0.00050
Cl18 -0.00008 0.00005 0.00091
Cl19 0.00043 0.00028 0.00030
Cl20 0.00367 -0.00157 0.00499
Cl21 0.00002 0.00006 0.00003
Cl22 -0.00086 0.00026 -0.00177
Cl23 -0.00058 0.00513 0.00263
Cl24 0.00082 0.00031 0.00002
Cl25 0.00064 0.00005 -0.00074
Cl26 -0.00033 0.00068 -0.00019
Cl27 0.00497 0.00095 0.00395
Cl28 -0.00214 -0.00360 0.00011
Cl29 0.00053 0.00042 0.00007
Cl30 0.00074 0.00080 -0.00016
Cl31 -0.00061 -0.00016 -0.00030
Cl32 0.00250 0.00241 -0.00103
Cl33 0.00017 0.00027 -0.00029
Cl34 0.00013 -0.00048 -0.00123
Cl35 0.00124 -0.00064 -0.00011
Cl36 -0.02442 -0.05297 -0.01799
Cl37 -0.00053 -0.00065 0.00138
Cl38 -0.00016 -0.00016 0.00045
Cl39 -0.00068 0.00032 0.00025
Cl40 0.00141 0.00028 0.00050
Cl41 0.00019 -0.00040 -0.00016
Cl42 0.00042 -0.00039 0.00064

Cl36 moved by -0.00375 -0.01452 -0.00001; energy -100600.553001
Al1 0.00100 0.00103 -0.00030
Al2 0.00049 -0.00001 -0.00054
Al3 0.00062 -0.00045 0.00024
Al4 -0.00445 -0.00997 -0.00943
Al5 -0.00037 0.00098 -0.00146
Al6 0.00024 -0.00276 -0.00016
Al7 -0.00959 -0.00847 -0.00152
Al8 0.00409 -0.00067 -0.00041
Al9 0.00424 0.00195 -0.00102
Al10 0.00124 -0.00001 0.00259
Bi1 0.00037 0.00103 -0.00217
Bi2 -0.00057 -0.00247 -0.00020
Bi3 0.00021 0.00274 -0.00134
Bi4 0.00052 -0.00294 0.00397
Cl1 0.00676 -0.00472 0.00256
Cl2 -0.00065 -0.00122 0.00073
Cl3 0.00084 -0.00011 0.00018
Cl4 -0.00098 0.00011 0.00000
Cl5 -0.00299 -0.01591 -0.00891
Cl6 -0.00015 -0.00026 -0.00027
Cl7 -0.00021 0.00125 -0.00113
Cl8 -0.00036 -0.00076 -0.00027
Cl9 -0.00060 0.00012 -0.00003
Cl10 0.00029 -0.00017 0.00049
Cl11 0.00026 0.00039 -0.00008
Cl12 -0.00078 0.00022 0.00063
Cl13 -0.00020 -0.00068 0.00016
Cl14 0.00130 -0.00286 0.00922
Cl15 -0.01418 -0.00779 0.00129
Cl16 -0.00004 -0.00059 0.00000
Cl17 -0.00032 0.00008 0.00066
Cl18 0.00006 -0.00008 0.00070
Cl19 0.00043 0.00007 0.00029
Cl20 -0.00464 0.00196 -0.00521
Cl21 -0.00008 0.00042 -0.00009
Cl22 -0.00009 0.00046 -0.00036
Cl23 0.00094 -0.00518 -0.00237
Cl24 -0.00098 0.00007 -0.00054
Cl25 0.00000 0.00003 0.00041
Cl26 -0.00044 0.00073 -0.00069
Cl27 -0.00527 -0.00107 -0.00392
Cl28 0.00371 0.00398 0.00030
Cl29 0.00019 0.00016 -0.00010
Cl30 0.00080 0.00075 -0.00043
Cl31 -0.00056 -0.00017 -0.00017
Cl32 -0.00345 -0.00339 0.00200
Cl33 0.00011 0.00031 0.00061
Cl34 -0.00012 0.00010 -0.00095
Cl35 -0.00009 0.00091 0.00003
Cl36 0.02467 0.05328 0.01786
Cl37 -0.00016 0.00063 -0.00060
Cl38 -0.00017 -0.00025 0.00028
Cl39 -0.00100 -0.00018 0.00058
Cl40 -0.00006 -0.00048 -0.00053
Cl41 0.00019 -0.00016 -0.00028
Cl42 0.00000 0.00003 -0.00032

Cl36 moved by 0.00017 0.00091 0.01497; energy -100600.552543
Al1 0.00143 0.00099 0.00027
Al2 0.00108 0.00063 -0.00200
Al3 0.00103 0.00144 -0.00104
Al4 -0.00506 0.01263 0.04812
Al5 -0.00045 -0.00001 -0.00031
Al6 -0.00115 0.00420 -0.00249
Al7 -0.01499 0.00278 0.01569
Al8 -0.00194 -0.00006 0.00163
Al9 -0.00234 -0.00143 0.00250
Al10 0.00065 -0.00008 0.00072
Bi1 -0.00061 0.00025 -0.00343
Bi2 -0.00100 -0.00150 -0.00638
Bi3 -0.00059 -0.00069 0.00156
Bi4 -0.00107 -0.00240 0.00048
Cl1 0.00459 -0.00539 -0.00079
Cl2 0.00051 0.00034 -0.00091
Cl3 0.00078 0.00024 -0.00001
Cl4 -0.00116 -0.00012 -0.00012
Cl5 0.00278 0.01054 0.00428
Cl6 0.00031 0.00031 -0.00042
Cl7 -0.00015 0.00085 -0.00009
Cl8 -0.00037 -0.00077 0.00044
Cl9 -0.00115 -0.00060 0.00044
Cl10 0.00029 -0.00009 0.00087
Cl11 0.00042 -0.00010 0.00011
Cl12 -0.00120 -0.00007 0.00060
Cl13 0.00076 0.00044 -0.00166
Cl14 0.00165 -0.01054 0.02003
Cl15 0.00243 0.00060 -0.00214
Cl16 0.00007 -0.00070 -0.00071
Cl17 0.00001 0.00032 0.00054
Cl18 -0.00024 -0.00001 0.00091
Cl19 0.00033 -0.00004 0.00092
Cl20 0.01232 -0.00042 0.01362
Cl21 0.00018 0.00011 0.00032
Cl22 0.00039 0.00068 0.00136
Cl23 -0.00051 0.00459 0.00146
Cl24 0.00014 0.00017 -0.00043
Cl25 0.00049 -0.00013 -0.00094
Cl26 -0.00052 0.00088 0.00096
Cl27 0.00763 0.00290 0.00444
Cl28 -0.02068 0.00553 0.01208
Cl29 -0.00012 -0.00010 0.00017
Cl30 0.00124 0.00092 0.00052
Cl31 -0.00103 0.00021 0.00094
Cl32 -0.00047 -0.00031 -0.00131
Cl33 -0.00013 -0.00168 0.00165
Cl34 0.00106 -0.00040 0.00001
Cl35 0.00099 -0.00005 -0.00102
Cl36 0.01229 -0.02431 -0.11674
Cl37 -0.00031 -0.00001 0.00196
Cl38 -0.00027 -0.00060 0.00119
Cl39 -0.00083 0.00034 0.00029
Cl40 0.00116 0.00029 0.00021
Cl41 0.00054 -0.00014 -0.00002
Cl42 0.00078 -0.00047 0.00167

Cl36 moved by -0.00017 -0.00091 -0.01497; energy -100600.552519
Al1 -0.00041 0.00103 0.00032
Al2 -0.00025 -0.00106 0.00048
Al3 0.00021 -0.00197 0.00134
Al4 0.00185 -0.01488 -0.05547
Al5 -0.00038 0.00080 -0.00148
Al6 0.00078 -0.00480 0.00415
Al7 0.01293 -0.00316 -0.01566
Al8 0.00077 0.00007 -0.00129
Al9 0.00325 0.00268 -0.00247
Al10 0.00250 0.00036 0.00418
Bi1 -0.00013 0.00091 -0.00184
Bi2 -0.00028 -0.00109 0.00817
Bi3 0.00083 0.00324 -0.00179
Bi4 0.00141 -0.00268 0.00647
Cl1 -0.00449 0.00476 -0.00079
Cl2 -0.00009 -0.00064 0.00074
Cl3 0.00097 0.00000 0.00008
Cl4 -0.00106 0.00018 -0.00001
Cl5 -0.00262 -0.01140 -0.00360
Cl6 0.00002 -0.00040 -0.00003
Cl7 -0.00023 0.00144 -0.00151
Cl8 -0.00034 -0.00065 -0.00081
Cl9 -0.00004 0.00077 -0.00056
Cl10 0.00031 -0.00008 0.00024
Cl11 0.00038 0.00085 -0.00050
Cl12 -0.00069 0.00033 0.00032
Cl13 -0.00026 -0.00080 0.00067
Cl14 -0.00092 0.00954 -0.02136
Cl15 -0.00176 -0.00098 0.00154
Cl16 0.00033 -0.00024 0.00016
Cl17 -0.00037 0.00027 0.00062
Cl18 0.00022 -0.00002 0.00072
Cl19 0.00053 0.00039 -0.00033
Cl20 -0.01300 0.00088 -0.01360
Cl21 -0.00023 0.00038 -0.00038
Cl22 -0.00135 0.00004 -0.00351
Cl23 0.00090 -0.00473 -0.00131
Cl24 -0.00032 0.00021 -0.00010
Cl25 0.00014 0.00021 0.00063
Cl26 -0.00026 0.00052 -0.00186
Cl27 -0.00802 -0.00306 -0.00444
Cl28 0.02284 -0.00531 -0.01196
Cl29 0.00085 0.00069 -0.00020
Cl30 0.00030 0.00063 -0.00111
Cl31 -0.00017 -0.00054 -0.00140
Cl32 -0.00035 -0.00058 0.00225
Cl33 0.00041 0.00220 -0.00128
Cl34 -0.00105 0.00001 -0.00220
Cl35 0.00015 0.00034 0.00094
Cl36 -0.01218 0.02612 0.12193
Cl37 -0.00038 -0.00001 -0.00118
Cl38 -0.00006 0.00019 -0.00045
Cl39 -0.00086 -0.00020 0.00054
Cl40 0.00019 -0.00048 -0.00024
Cl41 -0.00016 -0.00041 -0.00042
Cl42 -0.00036 0.00010 -0.00136

Cl37 moved by 0.01500 0.00000 -0.00001; energy -100600.553215
Al1 0.00036 0.00102 0.00039
Al2 0.00148 -0.00071 -0.00088
Al3 0.00087 -0.00021 0.00024
Al4 0.00868 -0.00218 -0.00500
Al5 -0.00031 0.00058 -0.00096
Al6 -0.00012 -0.00030 0.00058
Al7 -0.00010 -0.00131 -0.00340
Al8 -0.00121 -0.00042 0.00028
Al9 0.00059 -0.00235 0.00064
Al10 0.00133 0.00012 0.00235
Bi1 -0.00157 0.00081 -0.00298
Bi2 0.00506 -0.00562 0.00214
Bi3 0.00009 0.00084 0.00005
Bi4 -0.00035 -0.00241 0.00348
Cl1 0.00003 -0.00065 -0.00005
Cl2 0.00026 -0.00013 -0.00008
Cl3 0.00093 0.00010 0.00003
Cl4 -0.00122 0.00003 -0.00013
Cl5 -0.00176 0.00092 -0.00124
Cl6 0.00063 0.00029 -0.00013
Cl7 -0.00017 0.00106 -0.00066
Cl8 -0.00033 -0.00070 -0.00010
Cl9 -0.00123 -0.00187 0.00013
Cl10 0.00046 -0.00002 0.00060
Cl11 0.00034 0.00027 -0.00013
Cl12 -0.00106 0.00011 0.00043
Cl13 0.00022 -0.00018 -0.00054
Cl14 -0.00174 -0.00208 -0.00083
Cl15 0.00052 0.00039 -0.00016
Cl16 0.00038 -0.00045 -0.00038
Cl17 0.00005 0.00018 0.00060
Cl18 -0.00017 0.00001 0.00082
Cl19 0.00033 0.00024 0.00019
Cl20 -0.00054 0.00027 -0.00006
Cl21 -0.00003 0.00019 -0.00009
Cl22 -0.00010 0.00066 -0.00078
Cl23 0.00023 0.00005 0.00008
Cl24 0.00008 0.00025 -0.00022
Cl25 0.00033 0.00010 -0.00024
Cl26 -0.00036 0.00047 -0.00040
Cl27 0.00862 -0.00021 -0.00972
Cl28 0.00725 0.00374 0.01390
Cl29 -0.00214 0.00241 -0.00064
Cl30 -0.00083 0.00035 -0.00029
Cl31 -0.00053 -0.00016 -0.00020
Cl32 -0.00041 0.00002 0.00006
Cl33 0.00001 0.00023 0.00020
Cl34 0.00017 -0.00022 -0.00108
Cl35 0.00172 0.00069 0.00049
Cl36 -0.00096 0.00019 -0.00012
Cl37 -0.02891 0.00549 0.00320
Cl38 -0.00029 -0.00033 0.00044
Cl39 0.00039 -0.00168 0.00082
Cl40 0.00368 0.00255 -0.00050
Cl41 0.00078 -0.00013 0.00021
Cl42 0.00055 -0.00034 -0.00035

Cl37 moved by -0.01500 0.00000 0.00001; energy -100600.553226
Al1 0.00065 0.00100 0.00020
Al2 -0.00059 0.00027 -0.00065
Al3 0.00038 -0.00033 0.00007
Al4 -0.01159 0.00153 0.00265
Al5 -0.00052 0.00022 -0.00082
Al6 -0.00024 -0.00033 0.00105
Al7 -0.00189 0.00095 0.00332
Al8 -0.00004 0.00044 0.00006
Al9 0.00030 0.00359 -0.00061
Al10 0.00181 0.00016 0.00255
Bi1 0.00082 0.00036 -0.00227
Bi2 -0.00624 0.00259 -0.00034
Bi3 0.00015 0.00172 -0.00029
Bi4 0.00068 -0.00268 0.00348
Cl1 0.00013 -0.00005 -0.00143
Cl2 0.00018 -0.00017 -0.00010
Cl3 0.00083 0.00014 0.00004
Cl4 -0.00100 0.00002 0.00000
Cl5 0.00194 -0.00160 0.00185
Cl6 -0.00030 -0.00038 -0.00032
Cl7 -0.00021 0.00124 -0.00094
Cl8 -0.00038 -0.00072 -0.00028
Cl9 -0.00002 0.00195 -0.00022
Cl10 0.00015 -0.00014 0.00051
Cl11 0.00045 0.00048 -0.00026
Cl12 -0.00083 0.00015 0.00049
Cl13 0.00028 -0.00017 -0.00046
Cl14 0.00253 0.00070 -0.00005
Cl15 0.00031 -0.00067 -0.00045
Cl16 0.00003 -0.00048 -0.00017
Cl17 -0.00041 0.00041 0.00056
Cl18 0.00014 -0.00004 0.00080
Cl19 0.00053 0.00011 0.00040
Cl20 -0.00046 0.00017 -0.00017
Cl21 -0.00003 0.00029 0.00003
Cl22 -0.00084 0.00008 -0.00133
Cl23 0.00017 -0.00028 0.00007
Cl24 -0.00024 0.00013 -0.00030
Cl25 0.00031 -0.00001 -0.00008
Cl26 -0.00041 0.00093 -0.00049
Cl27 -0.00906 0.00013 0.01002
Cl28 -0.00542 -0.00336 -0.01340
Cl29 0.00287 -0.00175 0.00058
Cl30 0.00238 0.00123 -0.00031
Cl31 -0.00065 -0.00018 -0.00027
Cl32 -0.00043 -0.00092 0.00089
Cl33 0.00026 0.00034 0.00011
Cl34 -0.00015 -0.00016 -0.00110
Cl35 -0.00055 -0.00040 -0.00057
Cl36 0.00115 0.00002 -0.00020
Cl37 0.02810 -0.00492 -0.00265
Cl38 -0.00005 -0.00009 0.00029
Cl39 -0.00205 0.00176 0.00002
Cl40 -0.00241 -0.00284 0.00049
Cl41 -0.00040 -0.00042 -0.00066
Cl42 -0.00012 -0.00003 0.00065

Cl37 moved by 0.00375 0.01452 0.00001; energy -100600.552681
Al1 0.00052 0.00086 0.00103
Al2 -0.00587 -0.00178 -0.00058
Al3 0.00032 -0.00115 0.00102
Al4 -0.00157 0.02177 0.02474
Al5 -0.00134 -0.00168 -0.00153
Al6 -0.00049 -0.00059 0.00052
Al7 -0.00072 0.00021 0.00031
Al8 -0.00060 -0.00010 0.00023
Al9 -0.00348 -0.00049 0.00119
Al10 0.00301 0.00185 0.00411
Bi1 -0.00082 -0.00072 -0.00397
Bi2 -0.00414 0.05033 -0.01098
Bi3 -0.00013 0.00028 0.00143
Bi4 0.00074 -0.00202 0.00299
Cl1 0.00010 -0.00055 -0.00090
Cl2 0.00032 0.00029 -0.00008
Cl3 0.00094 0.00035 -0.00010
Cl4 -0.00114 0.00005 -0.00058
Cl5 0.00333 0.00625 -0.01239
Cl6 0.00039 0.00009 -0.00013
Cl7 -0.00036 0.00155 -0.00017
Cl8 -0.00050 -0.00064 -0.00080
Cl9 0.00596 0.01453 -0.00138
Cl10 0.00073 0.00038 0.00100
Cl11 0.00057 0.00071 -0.00034
Cl12 -0.00105 0.00013 -0.00025
Cl13 0.00070 0.00061 -0.00122
Cl14 -0.00160 0.01057 0.00682
Cl15 0.00047 -0.00044 -0.00038
Cl16 0.00013 -0.00045 -0.00041
Cl17 -0.00077 0.00123 0.00057
Cl18 0.00119 0.00025 0.00179
Cl19 0.00089 0.00097 -0.00055
Cl20 -0.00047 -0.00003 -0.00014
Cl21 -0.00041 -0.00042 -0.00032
Cl22 -0.00191 -0.00263 -0.00518
Cl23 0.00031 0.00027 -0.00002
Cl24 -0.00017 0.00020 -0.00046
Cl25 0.00038 0.00001 0.00017
Cl26 -0.00058 0.00060 -0.00005
Cl27 0.00193 -0.00196 -0.00156
Cl28 0.00367 -0.00049 0.00441
Cl29 0.00286 0.00065 -0.00004
Cl30 -0.00420 -0.00109 -0.00165
Cl31 -0.00083 -0.00034 -0.00059
Cl32 0.00013 -0.00002 -0.00045
Cl33 0.00028 0.00042 0.00006
Cl34 -0.00013 -0.00012 -0.00096
Cl35 0.00063 -0.00004 0.00001
Cl36 0.00003 -0.00056 -0.00012
Cl37 -0.00211 -0.10362 -0.00443
Cl38 0.00091 0.00172 0.00007
Cl39 -0.00173 0.00297 -0.00015
Cl40 0.00527 0.00294 -0.00040
Cl41 0.00040 -0.00119 0.00013
Cl42 -0.00001 0.00007 0.00063

Cl37 moved by -0.00375 -0.01452 -0.00001; energy -100600.552696
Al1 0.00049 0.00117 -0.00043
Al2 0.00665 0.00138 -0.00095
Al3 0.00092 0.00060 -0.00069
Al4 -0.00159 -0.02248 -0.02632
Al5 0.00052 0.00250 -0.00026
Al6 0.00012 -0.00004 0.00113
Al7 -0.00128 -0.00054 -0.00029
Al8 -0.00065 0.00015 0.00011
Al9 0.00437 0.00165 -0.00118
Al10 0.00015 -0.00157 0.00081
Bi1 0.00009 0.00185 -0.00130
Bi2 0.00245 -0.05032 0.01145
Bi3 0.00037 0.00227 -0.00165
Bi4 -0.00039 -0.00307 0.00397
Cl1 0.00006 -0.00013 -0.00060
Cl2 0.00012 -0.00059 -0.00009
Cl3 0.00082 -0.00011 0.00018
Cl4 -0.00109 0.00001 0.00044
Cl5 -0.00316 -0.00697 0.01323
Cl6 -0.00005 -0.00017 -0.00031
Cl7 -0.00002 0.00075 -0.00143
Cl8 -0.00021 -0.00078 0.00041
Cl9 -0.00707 -0.01414 0.00127
Cl10 -0.00013 -0.00055 0.00011
Cl11 0.00023 0.00004 -0.00005
Cl12 -0.00084 0.00013 0.00115
Cl13 -0.00020 -0.00096 0.00023
Cl14 0.00229 -0.01157 -0.00746
Cl15 0.00035 0.00014 -0.00023
Cl16 0.00028 -0.00049 -0.00015
Cl17 0.00041 -0.00064 0.00059
Cl18 -0.00120 -0.00028 -0.00016
Cl19 -0.00003 -0.00062 0.00113
Cl20 -0.00053 0.00047 -0.00010
Cl21 0.00035 0.00091 0.00025
Cl22 0.00095 0.00331 0.00299
Cl23 0.00009 -0.00050 0.00017
Cl24 0.00001 0.00018 -0.00007
Cl25 0.00026 0.00006 -0.00049
Cl26 -0.00020 0.00081 -0.00084
Cl27 -0.00207 0.00186 0.00152
Cl28 -0.00198 0.00074 -0.00427
Cl29 -0.00211 -0.00003 0.00000
Cl30 0.00568 0.00262 0.00107
Cl31 -0.00035 0.00001 0.00011
Cl32 -0.00096 -0.00087 0.00138
Cl33 0.00000 0.00015 0.00025
Cl34 0.00014 -0.00026 -0.00122
Cl35 0.00052 0.00031 -0.00010
Cl36 0.00017 0.00077 -0.00022
Cl37 0.00208 0.10088 0.00581
Cl38 -0.00123 -0.00215 0.00062
Cl39 0.00008 -0.00289 0.00099
Cl40 -0.00407 -0.00322 0.00041
Cl41 -0.00003 0.00064 -0.00057
Cl42 0.00043 -0.00043 -0.00032

Cl37 moved by 0.00017 0.00091 0.01497; energy -100600.552718
Al1 0.00044 0.00110 -0.00175
Al2 0.00543 0.00049 -0.00005
Al3 0.00053 0.00015 -0.00254
Al4 -0.00406 0.01239 0.04464
Al5 0.00023 0.00027 0.00103
Al6 -0.00032 -0.00040 -0.00276
Al7 -0.00083 -0.00171 -0.00629
Al8 -0.00116 -0.00131 0.00019
Al9 0.00527 0.00470 0.00052
Al10 0.00035 0.00045 -0.00060
Bi1 -0.00007 0.00112 0.00043
Bi2 0.00067 0.00015 0.01190
Bi3 0.00026 0.00225 -0.00307
Bi4 -0.00020 -0.00342 0.00367
Cl1 0.00006 -0.00077 0.00102
Cl2 0.00020 -0.00006 -0.00054
Cl3 0.00085 0.00006 0.00033
Cl4 -0.00091 0.00016 0.00092
Cl5 -0.00457 -0.01245 0.01619
Cl6 -0.00050 -0.00091 -0.00124
Cl7 -0.00013 0.00110 -0.00184
Cl8 -0.00015 -0.00094 0.00090
Cl9 -0.00582 -0.01213 0.00127
Cl10 -0.00022 -0.00041 -0.00026
Cl11 0.00024 0.00025 0.00040
Cl12 -0.00051 0.00036 0.00179
Cl13 -0.00056 -0.00092 0.00038
Cl14 -0.00102 0.01498 -0.00220
Cl15 0.00082 0.00078 -0.00002
Cl16 0.00026 -0.00026 0.00021
Cl17 -0.00003 0.00036 0.00029
Cl18 -0.00090 -0.00031 -0.00063
Cl19 0.00009 -0.00001 0.00148
Cl20 -0.00041 0.00010 0.00126
Cl21 0.00031 0.00049 0.00036
Cl22 -0.00002 0.00096 -0.00127
Cl23 -0.00004 -0.00049 0.00036
Cl24 0.00016 0.00046 0.00044
Cl25 0.00033 0.00062 -0.00096
Cl26 -0.00049 0.00112 -0.00126
Cl27 -0.01119 0.00007 0.00785
Cl28 0.01239 0.00452 0.01636
Cl29 -0.00147 -0.00026 0.00012
Cl30 0.00418 0.00165 0.00111
Cl31 -0.00048 -0.00034 0.00086
Cl32 -0.00107 -0.00124 0.00191
Cl33 0.00002 0.00016 0.00061
Cl34 -0.00007 0.00002 -0.00028
Cl35 0.00180 0.00109 0.00088
Cl36 0.00026 0.00104 0.00136
Cl37 0.00271 -0.01329 -0.09638
Cl38 -0.00092 -0.00026 0.00157
Cl39 -0.00068 -0.00059 0.00030
Cl40 -0.00034 -0.00131 -0.00192
Cl41 0.00167 -0.00001 0.00073
Cl42 -0.00039 0.00036 0.00222

Cl37 moved by -0.00017 -0.00091 -0.01497; energy -100600.552736
Al1 0.00057 0.00093 0.00234
Al2 -0.00457 -0.00091 -0.00148
Al3 0.00072 -0.00069 0.00282
Al4 0.00060 -0.01119 -0.04147
Al5 -0.00105 0.00051 -0.00279
Al6 -0.00004 -0.00022 0.00439
Al7 -0.00116 0.00136 0.00619
Al8 -0.00010 0.00132 0.00015
Al9 -0.00435 -0.00345 -0.00048
Al10 0.00279 -0.00017 0.00549
Bi1 -0.00068 0.00004 -0.00569
Bi2 -0.00197 -0.00276 -0.01021
Bi3 -0.00001 0.00031 0.00282
Bi4 0.00054 -0.00167 0.00326
Cl1 0.00010 0.00007 -0.00250
Cl2 0.00023 -0.00023 0.00036
Cl3 0.00091 0.00018 -0.00025
Cl4 -0.00132 -0.00010 -0.00104
Cl5 0.00466 0.01140 -0.01513
Cl6 0.00083 0.00081 0.00078
Cl7 -0.00025 0.00119 0.00025
Cl8 -0.00056 -0.00047 -0.00127
Cl9 0.00460 0.01226 -0.00140
Cl10 0.00082 0.00025 0.00137
Cl11 0.00055 0.00049 -0.00079
Cl12 -0.00138 -0.00010 -0.00087
Cl13 0.00105 0.00055 -0.00138
Cl14 0.00177 -0.01617 0.00137
Cl15 0.00002 -0.00105 -0.00058
Cl16 0.00016 -0.00068 -0.00076
Cl17 -0.00033 0.00024 0.00086
Cl18 0.00087 0.00028 0.00224
Cl19 0.00076 0.00035 -0.00089
Cl20 -0.00058 0.00033 -0.00149
Cl21 -0.00036 0.00000 -0.00042
Cl22 -0.00092 -0.00017 -0.00082
Cl23 0.00044 0.00026 -0.00021
Cl24 -0.00033 -0.00009 -0.00096
Cl25 0.00030 -0.00053 0.00064
Cl26 -0.00029 0.00028 0.00037
Cl27 0.01074 -0.00017 -0.00770
Cl28 -0.01034 -0.00413 -0.01585
Cl29 0.00218 0.00086 -0.00016
Cl30 -0.00262 -0.00008 -0.00169
Cl31 -0.00069 0.00000 -0.00133
Cl32 0.00024 0.00035 -0.00097
Cl33 0.00025 0.00041 -0.00029
Cl34 0.00009 -0.00040 -0.00191
Cl35 -0.00062 -0.00079 -0.00095
Cl36 -0.00006 -0.00083 -0.00167
Cl37 -0.00303 0.01160 0.09126
Cl38 0.00059 -0.00017 -0.00085
Cl39 -0.00101 0.00074 0.00052
Cl40 0.00172 0.00113 0.00187
Cl41 -0.00132 -0.00054 -0.00119
Cl42 0.00085 -0.00073 -0.00195

Cl38 moved by 0.01500 0.00000 -0.00001; energy -100600.553092
Al1 0.00007 0.00099 0.00034
Al2 0.00873 0.00272 -0.00120
Al3 0.00908 0.00103 0.00388
Al4 -0.00138 -0.00026 -0.00060
Al5 -0.00029 -0.00051 -0.00357
Al6 -0.00010 -0.00283 0.00123
Al7 -0.00085 -0.00047 0.00015
Al8 -0.00065 -0.00004 -0.00016
Al9 0.00036 0.00108 -0.00039
Al10 0.00118 0.00011 0.00249
Bi1 -0.00107 0.00034 -0.00275
Bi2 -0.00034 -0.00482 0.00139
Bi3 0.00007 0.00006 -0.00364
Bi4 -0.00036 -0.00243 0.00330
Cl1 0.00008 0.00006 -0.00104
Cl2 0.00021 -0.00011 0.00000
Cl3 0.00145 0.00018 -0.00011
Cl4 -0.00178 0.00004 -0.00019
Cl5 0.00001 -0.00038 0.00029
Cl6 0.00041 -0.00004 -0.00010
Cl7 -0.00029 0.00110 -0.00077
Cl8 -0.00031 -0.00072 -0.00024
Cl9 0.00759 0.01161 -0.00342
Cl10 0.00740 -0.00882 0.00629
Cl11 0.00650 0.00068 -0.00968
Cl12 0.00990 0.00290 0.01368
Cl13 -0.00006 -0.00028 0.00117
Cl14 0.00037 -0.00050 -0.00053
Cl15 0.00031 -0.00015 -0.00027
Cl16 0.00035 -0.00045 -0.00020
Cl17 0.00036 0.00054 0.00083
Cl18 -0.00104 -0.00001 0.00121
Cl19 -0.00393 -0.00013 -0.00004
Cl20 -0.00053 0.00027 -0.00013
Cl21 0.00010 0.00026 -0.00001
Cl22 -0.00025 0.00036 -0.00073
Cl23 0.00050 0.00028 -0.00004
Cl24 -0.00002 0.00022 -0.00027
Cl25 0.00032 -0.00004 0.00038
Cl26 -0.00040 0.00075 -0.00039
Cl27 -0.00008 -0.00007 0.00005
Cl28 0.00072 0.00018 -0.00002
Cl29 -0.00029 0.00014 0.00001
Cl30 0.00125 0.00078 -0.00023
Cl31 -0.00049 -0.00013 -0.00028
Cl32 -0.00042 -0.00069 0.00061
Cl33 -0.00087 0.00050 0.00014
Cl34 0.00051 0.00002 -0.00103
Cl35 0.00057 0.00013 -0.00001
Cl36 -0.00004 0.00014 -0.00026
Cl37 -0.00047 0.00113 -0.00044
Cl38 -0.04550 -0.00605 -0.00509
Cl39 0.00001 0.00045 0.00146
Cl40 0.00124 -0.00034 -0.00048
Cl41 0.00046 -0.00049 -0.00016
Cl42 0.00163 0.00164 -0.00041

Cl38 moved by -0.01500 0.00000 0.00001; energy -100600.553097
Al1 0.00095 0.00104 0.00024
Al2 -0.00784 -0.00282 -0.00029
Al3 -0.00776 -0.00141 -0.00337
Al4 -0.00163 -0.00026 -0.00153
Al5 -0.00054 0.00130 0.00180
Al6 -0.00026 0.00220 0.00038
Al7 -0.00115 0.00011 -0.00023
Al8 -0.00061 0.00006 0.00049
Al9 0.00055 0.00015 0.00040
Al10 0.00197 0.00017 0.00242
Bi1 0.00032 0.00082 -0.00250
Bi2 -0.00096 0.00219 0.00039
Bi3 0.00015 0.00251 0.00341
Bi4 0.00070 -0.00266 0.00366
Cl1 0.00008 -0.00076 -0.00044
Cl2 0.00022 -0.00018 -0.00018
Cl3 0.00031 0.00006 0.00018
Cl4 -0.00044 0.00001 0.00008
Cl5 0.00014 -0.00036 0.00040
Cl6 -0.00009 -0.00005 -0.00035
Cl7 -0.00009 0.00120 -0.00084
Cl8 -0.00040 -0.00069 -0.00013
Cl9 -0.00892 -0.01167 0.00339
Cl10 -0.00669 0.00846 -0.00510
Cl11 -0.00562 0.00004 0.00911
Cl12 -0.01199 -0.00271 -0.01306
Cl13 0.00056 -0.00008 -0.00218
Cl14 0.00040 -0.00080 -0.00034
Cl15 0.00052 -0.00013 -0.00033
Cl16 0.00006 -0.00049 -0.00035
Cl17 -0.00072 0.00005 0.00033
Cl18 0.00101 -0.00002 0.00038
Cl19 0.00478 0.00069 0.00075
Cl20 -0.00047 0.00016 -0.00009
Cl21 -0.00016 0.00023 -0.00005
Cl22 -0.00070 0.00036 -0.00141
Cl23 -0.00010 -0.00051 0.00019
Cl24 -0.00015 0.00016 -0.00024
Cl25 0.00032 0.00012 -0.00070
Cl26 -0.00038 0.00065 -0.00050
Cl27 -0.00019 -0.00006 0.00003
Cl28 0.00102 0.00013 0.00027
Cl29 0.00102 0.00046 -0.00006
Cl30 0.00029 0.00077 -0.00036
Cl31 -0.00069 -0.00021 -0.00019
Cl32 -0.00041 -0.00021 0.00034
Cl33 0.00114 0.00006 0.00019
Cl34 -0.00050 -0.00040 -0.00115
Cl35 0.00059 0.00015 -0.00007
Cl36 0.00024 0.00007 -0.00004
Cl37 -0.00023 -0.00115 0.00121
Cl38 0.04520 0.00538 0.00575
Cl39 -0.00168 -0.00031 -0.00060
Cl40 0.00009 0.00015 0.00047
Cl41 -0.00009 -0.00005 -0.00028
Cl42 -0.00117 -0.00196 0.00070

Cl38 moved by 0.00375 0.01452 0.00001; energy -100600.552538
Al1 0.00079 0.00098 0.00033
Al2 0.00310 0.04867 -0.00612
Al3 0.00450 0.02314 0.02178
Al4 -0.00148 -0.00073 -0.00062
Al5 0.00051 0.00196 0.00136
Al6 -0.00375 -0.00146 0.00256
Al7 -0.00128 -0.00100 0.00069
Al8 -0.00068 -0.00034 0.00056
Al9 0.00024 0.00053 -0.00028
Al10 0.00126 -0.00166 0.00187
Bi1 -0.00012 0.00181 -0.00284
Bi2 -0.00172 -0.00712 0.00193
Bi3 -0.00013 0.00195 0.00015
Bi4 -0.00117 -0.00322 0.00275
Cl1 0.00047 0.00003 -0.00140
Cl2 0.00005 -0.00027 -0.00038
Cl3 0.00094 -0.00016 0.00005
Cl4 -0.00100 -0.00086 0.00031
Cl5 0.00015 -0.00031 0.00022
Cl6 0.00005 -0.00005 -0.00016
Cl7 -0.00019 0.00080 -0.00054
Cl8 -0.00033 -0.00067 0.00005
Cl9 0.01159 0.01263 -0.00455
Cl10 -0.00637 0.00452 -0.00394
Cl11 0.00260 -0.00176 -0.00259
Cl12 0.00181 -0.00164 0.00344
Cl13 0.00032 -0.00040 -0.00057
Cl14 0.00038 0.00003 -0.00078
Cl15 0.00052 0.00015 -0.00047
Cl16 0.00003 -0.00044 -0.00035
Cl17 -0.00060 -0.00041 0.00030
Cl18 -0.00072 0.00103 -0.00365
Cl19 -0.00035 0.02565 0.02008
Cl20 -0.00021 0.00091 -0.00066
Cl21 -0.00020 0.00101 -0.00005
Cl22 0.00008 0.00063 -0.00047
Cl23 0.00027 -0.00028 0.00009
Cl24 -0.00024 0.00025 -0.00019
Cl25 0.00026 0.00024 -0.00076
Cl26 -0.00040 0.00064 0.00001
Cl27 -0.00006 0.00015 -0.00003
Cl28 0.00088 0.00024 -0.00007
Cl29 0.00079 0.00175 -0.00061
Cl30 0.00115 0.00128 0.00032
Cl31 -0.00058 0.00024 -0.00031
Cl32 -0.00040 -0.00065 0.00033
Cl33 0.00170 0.00474 -0.00867
Cl34 0.00037 -0.00016 -0.00109
Cl35 0.00073 0.00047 -0.00021
Cl36 0.00006 0.00016 -0.00056
Cl37 -0.00050 0.00226 0.00003
Cl38 -0.01709 -0.11795 -0.01601
Cl39 -0.00052 -0.00085 0.00092
Cl40 0.00049 -0.00006 0.00034
Cl41 0.00004 0.00123 -0.00060
Cl42 0.00392 0.00233 -0.00093

Cl38 moved by -0.00375 -0.01452 -0.00001; energy -100600.552521
Al1 0.00022 0.00103 0.00026
Al2 -0.00219 -0.05368 0.00617
Al3 -0.00319 -0.02355 -0.02185
Al4 -0.00153 0.00021 -0.00151
Al5 -0.00132 -0.00114 -0.00313
Al6 0.00340 0.00089 -0.00092
Al7 -0.00073 0.00066 -0.00077
Al8 -0.00058 0.00036 -0.00022
Al9 0.00067 0.00072 0.00027
Al10 0.00188 0.00192 0.00305
Bi1 -0.00063 -0.00065 -0.00241
Bi2 0.00043 0.00449 -0.00016
Bi3 0.00036 0.00059 -0.00047
Bi4 0.00150 -0.00185 0.00422
Cl1 -0.00031 -0.00073 -0.00007
Cl2 0.00038 -0.00002 0.00020
Cl3 0.00082 0.00040 0.00002
Cl4 -0.00123 0.00092 -0.00043
Cl5 0.00001 -0.00043 0.00047
Cl6 0.00028 -0.00004 -0.00029
Cl7 -0.00019 0.00148 -0.00106
Cl8 -0.00038 -0.00074 -0.00043
Cl9 -0.01308 -0.01269 0.00455
Cl10 0.00702 -0.00469 0.00506
Cl11 -0.00190 0.00247 0.00232
Cl12 -0.00357 0.00196 -0.00241
Cl13 0.00017 0.00004 -0.00039
Cl14 0.00039 -0.00133 -0.00009
Cl15 0.00031 -0.00043 -0.00014
Cl16 0.00038 -0.00050 -0.00020
Cl17 0.00023 0.00101 0.00086
Cl18 0.00070 -0.00104 0.00526
Cl19 0.00127 -0.02594 -0.02006
Cl20 -0.00079 -0.00048 0.00043
Cl21 0.00015 -0.00052 -0.00002
Cl22 -0.00103 0.00010 -0.00167
Cl23 0.00013 0.00006 0.00005
Cl24 0.00008 0.00013 -0.00033
Cl25 0.00037 -0.00015 0.00044
Cl26 -0.00038 0.00076 -0.00091
Cl27 -0.00021 -0.00028 0.00011
Cl28 0.00086 0.00007 0.00033
Cl29 -0.00006 -0.00114 0.00057
Cl30 0.00039 0.00027 -0.00090
Cl31 -0.00059 -0.00057 -0.00017
Cl32 -0.00044 -0.00026 0.00063
Cl33 -0.00144 -0.00417 0.00889
Cl34 -0.00036 -0.00023 -0.00110
Cl35 0.00043 -0.00019 0.00013
Cl36 0.00014 0.00005 0.00026
Cl37 -0.00020 -0.00225 0.00077
Cl38 0.01670 0.12260 0.01592
Cl39 -0.00115 0.00098 -0.00009
Cl40 0.00086 -0.00014 -0.00037
Cl41 0.00033 -0.00176 0.00015
Cl42 -0.00336 -0.00260 0.00118

Cl38 moved by 0.00017 0.00091 0.01497; energy -100600.552693
Al1 0.00025 0.00027 -0.00006
Al2 0.00131 0.00970 0.01365
Al3 0.00181 0.00896 0.03606
Al4 -0.00165 -0.00029 -0.00294
Al5 -0.00512 0.00102 -0.00411
Al6 0.00281 0.00370 0.00051
Al7 -0.00081 0.00092 -0.00185
Al8 -0.00097 0.00068 -0.00223
Al9 0.00042 0.00088 -0.00291
Al10 0.00186 0.00025 0.00407
Bi1 -0.00146 -0.00050 -0.00191
Bi2 -0.00041 0.00152 0.00188
Bi3 -0.00128 -0.00007 -0.00615
Bi4 0.00068 -0.00263 0.00623
Cl1 -0.00025 -0.00102 0.00042
Cl2 0.00068 -0.00046 0.00137
Cl3 0.00127 0.00069 0.00012
Cl4 -0.00041 0.00062 0.00145
Cl5 -0.00004 -0.00041 0.00065
Cl6 0.00017 0.00006 0.00038
Cl7 -0.00015 0.00166 -0.00193
Cl8 -0.00034 -0.00036 -0.00065
Cl9 -0.00550 -0.00614 -0.00020
Cl10 0.00578 -0.00528 0.00139
Cl11 -0.00934 -0.00020 0.00995
Cl12 0.01337 0.00285 0.01296
Cl13 -0.00007 -0.00039 0.00227
Cl14 0.00039 -0.00089 -0.00027
Cl15 0.00028 -0.00051 0.00010
Cl16 0.00047 -0.00029 0.00042
Cl17 0.00039 0.00051 0.00078
Cl18 0.00240 -0.00750 0.01342
Cl19 0.00041 0.02226 0.00476
Cl20 -0.00085 -0.00034 0.00038
Cl21 -0.00018 0.00043 -0.00028
Cl22 -0.00062 0.00018 -0.00218
Cl23 0.00055 0.00041 0.00002
Cl24 -0.00002 0.00029 0.00037
Cl25 0.00078 -0.00070 0.00101
Cl26 -0.00033 0.00106 -0.00151
Cl27 -0.00020 -0.00006 0.00045
Cl28 0.00099 0.00015 0.00086
Cl29 0.00034 -0.00040 -0.00098
Cl30 0.00058 0.00039 -0.00114
Cl31 -0.00060 -0.00016 -0.00038
Cl32 -0.00048 -0.00080 0.00157
Cl33 -0.00128 -0.00585 0.00807
Cl34 -0.00066 -0.00101 -0.00191
Cl35 0.00047 -0.00014 0.00037
Cl36 0.00021 0.00016 0.00064
Cl37 -0.00028 -0.00016 0.00159
Cl38 -0.00633 -0.02197 -0.09722
Cl39 0.00169 0.00056 0.00189
Cl40 0.00004 0.00022 0.00204
Cl41 0.00010 -0.00056 -0.00035
Cl42 -0.00087 -0.00133 -0.00092

Cl38 moved by -0.00017 -0.00091 -0.01497; energy -100600.552658
Al1 0.00076 0.00177 0.00065
Al2 -0.00049 -0.01036 -0.01508
Al3 -0.00088 -0.01060 -0.04055
Al4 -0.00136 -0.00024 0.00085
Al5 0.00426 -0.00021 0.00239
Al6 -0.00319 -0.00435 0.00110
Al7 -0.00119 -0.00128 0.00177
Al8 -0.00029 -0.00065 0.00257
Al9 0.00049 0.00036 0.00292
Al10 0.00129 0.00003 0.00082
Bi1 0.00071 0.00167 -0.00333
Bi2 -0.00087 -0.00420 -0.00011
Bi3 0.00151 0.00264 0.00592
Bi4 -0.00034 -0.00247 0.00073
Cl1 0.00041 0.00033 -0.00191
Cl2 -0.00024 0.00017 -0.00155
Cl3 0.00049 -0.00045 -0.00005
Cl4 -0.00181 -0.00058 -0.00157
Cl5 0.00020 -0.00033 0.00003
Cl6 0.00015 -0.00015 -0.00083
Cl7 -0.00023 0.00064 0.00033
Cl8 -0.00037 -0.00106 0.00028
Cl9 0.00439 0.00642 0.00004
Cl10 -0.00523 0.00515 -0.00038
Cl11 0.01037 0.00092 -0.01053
Cl12 -0.01552 -0.00263 -0.01219
Cl13 0.00056 0.00003 -0.00326
Cl14 0.00037 -0.00040 -0.00061
Cl15 0.00055 0.00022 -0.00071
Cl16 -0.00005 -0.00065 -0.00097
Cl17 -0.00076 0.00007 0.00037
Cl18 -0.00240 0.00726 -0.01151
Cl19 0.00046 -0.02217 -0.00410
Cl20 -0.00014 0.00078 -0.00061
Cl21 0.00012 0.00006 0.00022
Cl22 -0.00033 0.00054 0.00006
Cl23 -0.00016 -0.00064 0.00013
Cl24 -0.00014 0.00009 -0.00088
Cl25 -0.00014 0.00078 -0.00134
Cl26 -0.00044 0.00034 0.00061
Cl27 -0.00006 -0.00007 -0.00038
Cl28 0.00075 0.00016 -0.00061
Cl29 0.00039 0.00100 0.00094
Cl30 0.00097 0.00117 0.00056
Cl31 -0.00058 -0.00018 -0.00009
Cl32 -0.00036 -0.00010 -0.00062
Cl33 0.00156 0.00657 -0.00794
Cl34 0.00068 0.00064 -0.00026
Cl35 0.00069 0.00042 -0.00045
Cl36 -0.00001 0.00005 -0.00095
Cl37 -0.00042 0.00017 -0.00083
Cl38 0.00631 0.02313 0.10280
Cl39 -0.00331 -0.00043 -0.00101
Cl40 0.00127 -0.00040 -0.00203
Cl41 0.00028 0.00002 -0.00009
Cl42 0.00130 0.00097 0.00125

Cl39 moved by 0.01500 0.00000 -0.00001; energy -100600.552576
Al1 0.00117 0.00105 0.00051
Al2 -0.00194 -0.00186 -0.00576
Al3 0.00039 -0.00013 -0.00143
Al4 -0.00309 -0.00019 -0.00115
Al5 0.01201 -0.01784 0.00168
Al6 0.00036 -0.00031 0.00093
Al7 -0.00095 -0.00071 0.00052
Al8 -0.00005 -0.00331 0.00103
Al9 -0.00245 -0.00164 -0.00846
Al10 0.00132 -0.00040 0.00258
Bi1 0.06198 -0.00642 -0.00835
Bi2 -0.00195 -0.00144 0.00068
Bi3 -0.00006 0.00159 -0.00145
Bi4 0.00120 -0.00537 0.00569
Cl1 0.00003 -0.00029 -0.00080
Cl2 -0.00114 0.00486 -0.00420
Cl3 0.00066 -0.00011 0.00003
Cl4 -0.00089 -0.00003 0.00006
Cl5 0.00598 -0.00126 -0.00053
Cl6 -0.00005 0.00117 0.00252
Cl7 -0.00183 0.00172 -0.00694
Cl8 -0.00035 -0.00069 -0.00028
Cl9 0.00083 0.00007 0.00059
Cl10 -0.00086 0.00297 0.00335
Cl11 0.00011 0.00021 -0.00007
Cl12 -0.00012 0.00015 0.00099
Cl13 0.00038 -0.00079 0.00103
Cl14 0.00069 -0.00052 -0.00058
Cl15 0.00063 0.00043 -0.00050
Cl16 -0.00049 -0.00017 -0.00038
Cl17 0.00336 -0.00914 0.00186
Cl18 0.01598 0.01460 0.00312
Cl19 0.00062 0.00026 0.00072
Cl20 -0.00054 0.00033 -0.00022
Cl21 0.00008 0.00126 -0.00023
Cl22 -0.00024 0.00047 -0.00096
Cl23 0.00011 -0.00032 0.00011
Cl24 -0.00059 0.00051 -0.00108
Cl25 -0.00043 0.00074 -0.00015
Cl26 -0.00181 0.00278 -0.00150
Cl27 0.00104 0.00084 0.00052
Cl28 0.00113 0.00017 -0.00011
Cl29 0.00100 0.00125 0.00034
Cl30 0.00109 0.00083 -0.00028
Cl31 -0.00064 -0.00004 -0.00038
Cl32 0.00011 -0.00058 0.00082
Cl33 0.00014 0.00015 0.00029
Cl34 -0.00046 -0.00023 -0.00161
Cl35 0.00040 0.00054 -0.00019
Cl36 0.00045 0.00019 -0.00014
Cl37 0.00086 -0.00123 0.00060
Cl38 0.00067 -0.00011 0.00283
Cl39 -0.11431 0.01075 0.00769
Cl40 0.02069 0.00514 0.00699
Cl41 0.00021 0.00013 -0.00040
Cl42 -0.00039 -0.00009 0.00009

Cl39 moved by -0.01500 0.00000 0.00001; energy -100600.552623
Al1 -0.00013 0.00098 0.00008
Al2 0.00268 0.00144 0.00425
Al3 0.00085 -0.00041 0.00174
Al4 0.00006 -0.00036 -0.00096
Al5 -0.01301 0.01847 -0.00344
Al6 -0.00073 -0.00032 0.00069
Al7 -0.00106 0.00034 -0.00060
Al8 -0.00120 0.00324 -0.00066
Al9 0.00339 0.00285 0.00835
Al10 0.00183 0.00067 0.00232
Bi1 -0.05845 0.00774 0.00256
Bi2 0.00067 -0.00120 0.00110
Bi3 0.00031 0.00098 0.00118
Bi4 -0.00084 0.00025 0.00128
Cl1 0.00012 -0.00041 -0.00068
Cl2 0.00161 -0.00499 0.00388
Cl3 0.00109 0.00035 0.00004
Cl4 -0.00133 0.00009 -0.00018
Cl5 -0.00590 0.00060 0.00134
Cl6 0.00037 -0.00124 -0.00294
Cl7 0.00142 0.00057 0.00525
Cl8 -0.00036 -0.00073 -0.00010
Cl9 -0.00202 0.00010 -0.00070
Cl10 0.00153 -0.00299 -0.00212
Cl11 0.00068 0.00053 -0.00032
Cl12 -0.00176 0.00010 -0.00007
Cl13 0.00011 0.00041 -0.00200
Cl14 0.00008 -0.00078 -0.00030
Cl15 0.00022 -0.00069 -0.00011
Cl16 0.00089 -0.00077 -0.00017
Cl17 -0.00371 0.00955 -0.00067
Cl18 -0.01627 -0.01500 -0.00150
Cl19 0.00025 0.00009 -0.00012
Cl20 -0.00046 0.00011 -0.00001
Cl21 -0.00013 -0.00076 0.00017
Cl22 -0.00071 0.00025 -0.00117
Cl23 0.00028 0.00009 0.00004
Cl24 0.00042 -0.00012 0.00054
Cl25 0.00107 -0.00064 -0.00017
Cl26 0.00103 -0.00137 0.00061
Cl27 -0.00130 -0.00095 -0.00045
Cl28 0.00062 0.00014 0.00036
Cl29 -0.00025 -0.00065 -0.00038
Cl30 0.00045 0.00072 -0.00030
Cl31 -0.00053 -0.00029 -0.00009
Cl32 -0.00095 -0.00033 0.00015
Cl33 0.00014 0.00043 0.00003
Cl34 0.00047 -0.00015 -0.00057
Cl35 0.00077 -0.00024 0.00011
Cl36 -0.00024 0.00003 -0.00016
Cl37 -0.00157 0.00127 0.00015
Cl38 -0.00102 -0.00032 -0.00214
Cl39 0.10843 -0.01052 -0.00642
Cl40 -0.01890 -0.00524 -0.00689
Cl41 0.00017 -0.00068 -0.00005
Cl42 0.00081 -0.00028 0.00023

Cl39 moved by 0.00375 0.01452 0.00001; energy -100600.552736
Al1 0.00150 0.00112 0.00096
Al2 -0.00422 -0.00007 -0.00505
Al3 0.00049 0.00066 -0.00035
Al4 -0.00131 -0.00186 -0.00140
Al5 0.00080 0.03829 -0.00574
Al6 0.00040 -0.00003 0.00121
Al7 -0.00140 -0.00158 -0.00091
Al8 -0.00054 -0.00495 0.00165
Al9 -0.00098 0.00004 -0.00424
Al10 0.00144 -0.00087 0.00234
Bi1 0.00091 0.00857 -0.00406
Bi2 -0.00149 -0.00385 0.00106
Bi3 0.00016 0.00227 -0.00081
Bi4 -0.00035 -0.00466 0.00734
Cl1 0.00004 -0.00028 -0.00063
Cl2 0.00127 0.01030 -0.01230
Cl3 0.00054 -0.00025 0.00000
Cl4 -0.00097 -0.00013 -0.00004
Cl5 0.00027 -0.00018 0.00122
Cl6 0.00148 0.00036 0.00038
Cl7 -0.00090 0.00134 -0.00454
Cl8 -0.00037 -0.00059 -0.00023
Cl9 0.00058 0.00075 0.00058
Cl10 0.00341 0.01260 0.01179
Cl11 0.00014 -0.00005 -0.00009
Cl12 -0.00051 -0.00002 0.00057
Cl13 0.00036 -0.00108 0.00034
Cl14 0.00032 0.00051 -0.00056
Cl15 0.00110 0.00118 -0.00049
Cl16 -0.00042 -0.00027 -0.00070
Cl17 -0.01549 0.00493 0.00009
Cl18 0.01615 0.01144 0.00253
Cl19 0.00093 -0.00026 0.00099
Cl20 -0.00052 0.00056 -0.00039
Cl21 0.00019 0.00146 -0.00027
Cl22 -0.00042 0.00052 -0.00094
Cl23 -0.00002 -0.00042 0.00006
Cl24 -0.00065 0.00073 -0.00154
Cl25 -0.00001 0.00162 -0.00087
Cl26 0.00318 0.00207 -0.00280
Cl27 0.00040 0.00080 0.00021
Cl28 0.00057 0.00197 0.00161
Cl29 0.00137 0.00146 0.00014
Cl30 0.00087 0.00097 0.00002
Cl31 -0.00070 0.00012 -0.00053
Cl32 -0.00020 -0.00078 0.00129
Cl33 0.00004 0.00006 0.00022
Cl34 -0.00038 -0.00039 -0.00194
Cl35 0.00083 0.00093 -0.00027
Cl36 0.00008 0.00040 0.00010
Cl37 -0.00173 0.00305 -0.00039
Cl38 0.00042 -0.00118 0.00153
Cl39 -0.01821 -0.09041 0.01126
Cl40 0.01100 0.00294 0.00339
Cl41 0.00056 0.00039 -0.00043
Cl42 0.00001 -0.00027 -0.00031

Cl39 moved by -0.00375 -0.01452 -0.00001; energy -100600.552714
Al1 -0.00049 0.00091 -0.00037
Al2 0.00508 -0.00039 0.00354
Al3 0.00075 -0.00121 0.00064
Al4 -0.00167 0.00137 -0.00070
Al5 -0.00175 -0.04259 0.00490
Al6 -0.00076 -0.00059 0.00041
Al7 -0.00060 0.00123 0.00082
Al8 -0.00071 0.00498 -0.00131
Al9 0.00188 0.00122 0.00431
Al10 0.00170 0.00116 0.00257
Bi1 -0.00162 -0.00737 -0.00118
Bi2 0.00021 0.00123 0.00070
Bi3 0.00008 0.00028 0.00057
Bi4 0.00069 -0.00039 -0.00034
Cl1 0.00012 -0.00042 -0.00086
Cl2 -0.00084 -0.01066 0.01233
Cl3 0.00122 0.00049 0.00008
Cl4 -0.00125 0.00019 -0.00008
Cl5 -0.00010 -0.00058 -0.00056
Cl6 -0.00111 -0.00046 -0.00085
Cl7 0.00052 0.00095 0.00297
Cl8 -0.00034 -0.00083 -0.00015
Cl9 -0.00178 -0.00058 -0.00069
Cl10 -0.00284 -0.01305 -0.01097
Cl11 0.00066 0.00079 -0.00029
Cl12 -0.00138 0.00028 0.00035
Cl13 0.00013 0.00073 -0.00134
Cl14 0.00044 -0.00182 -0.00031
Cl15 -0.00027 -0.00146 -0.00011
Cl16 0.00083 -0.00067 0.00015
Cl17 0.01525 -0.00440 0.00110
Cl18 -0.01660 -0.01173 -0.00091
Cl19 -0.00007 0.00062 -0.00040
Cl20 -0.00048 -0.00013 0.00016
Cl21 -0.00024 -0.00098 0.00021
Cl22 -0.00053 0.00021 -0.00119
Cl23 0.00042 0.00020 0.00009
Cl24 0.00049 -0.00036 0.00103
Cl25 0.00065 -0.00153 0.00055
Cl26 -0.00379 -0.00057 0.00183
Cl27 -0.00067 -0.00093 -0.00015
Cl28 0.00116 -0.00159 -0.00131
Cl29 -0.00065 -0.00087 -0.00018
Cl30 0.00067 0.00058 -0.00060
Cl31 -0.00047 -0.00046 0.00006
Cl32 -0.00063 -0.00012 -0.00035
Cl33 0.00023 0.00051 0.00010
Cl34 0.00039 0.00001 -0.00025
Cl35 0.00034 -0.00065 0.00019
Cl36 0.00011 -0.00019 -0.00041
Cl37 0.00098 -0.00304 0.00115
Cl38 -0.00075 0.00079 -0.00079
Cl39 0.01687 0.09607 -0.01130
Cl40 -0.00975 -0.00315 -0.00347
Cl41 -0.00018 -0.00094 -0.00001
Cl42 0.00041 -0.00009 0.00063

Cl39 moved by 0.00017 0.00091 0.01497; energy -100600.553215
Al1 -0.00024 0.00108 -0.00049
Al2 -0.00190 0.00008 -0.00018
Al3 0.00063 -0.00018 -0.00077
Al4 -0.00151 -0.00011 -0.00060
Al5 -0.00030 -0.00135 0.00914
Al6 -0.00025 -0.00015 0.00017
Al7 -0.00088 0.00041 -0.00016
Al8 -0.00114 0.00438 0.00008
Al9 0.00036 0.00111 0.00143
Al10 0.00175 0.00026 0.00197
Bi1 -0.00314 0.00106 0.00356
Bi2 -0.00088 -0.00125 0.00121
Bi3 -0.00015 0.00112 -0.00051
Bi4 0.00027 -0.00185 0.00265
Cl1 0.00009 -0.00043 -0.00071
Cl2 -0.00123 -0.01433 0.01166
Cl3 0.00114 0.00022 0.00012
Cl4 -0.00103 0.00009 0.00023
Cl5 -0.00273 0.00052 0.00176
Cl6 0.00187 -0.00097 -0.00254
Cl7 -0.00214 0.00059 -0.00116
Cl8 -0.00029 -0.00074 0.00015
Cl9 -0.00068 0.00007 -0.00018
Cl10 0.00258 0.01013 0.00626
Cl11 0.00040 0.00031 -0.00012
Cl12 -0.00089 0.00021 0.00084
Cl13 0.00026 -0.00011 -0.00059
Cl14 0.00040 -0.00069 -0.00067
Cl15 -0.00018 -0.00104 -0.00010
Cl16 0.00074 -0.00069 -0.00010
Cl17 0.00225 -0.00115 -0.00173
Cl18 0.00006 -0.00027 -0.00152
Cl19 0.00059 0.00010 0.00065
Cl20 -0.00051 0.00011 0.00016
Cl21 -0.00016 0.00010 0.00009
Cl22 -0.00048 0.00034 -0.00102
Cl23 0.00026 -0.00008 0.00015
Cl24 0.00048 -0.00022 0.00102
Cl25 0.00042 -0.00048 -0.00112
Cl26 -0.00111 0.00054 -0.00019
Cl27 -0.00012 -0.00006 -0.00012
Cl28 0.00073 0.00071 0.00019
Cl29 0.00077 0.00043 -0.00013
Cl30 0.00077 0.00071 -0.00029
Cl31 -0.00052 -0.00028 0.00009
Cl32 -0.00044 -0.00044 0.00069
Cl33 0.00012 0.00024 0.00028
Cl34 0.00010 -0.00012 -0.00085
Cl35 0.00054 -0.00012 -0.00004
Cl36 -0.00001 -0.00002 -0.00026
Cl37 -0.00005 -0.00050 0.00026
Cl38 0.00087 -0.00002 0.00182
Cl39 0.00591 0.00403 -0.03003
Cl40 -0.00182 -0.00081 -0.00062
Cl41 0.00010 -0.00039 -0.00014
Cl42 0.00032 -0.00012 0.00033

Cl39 moved by -0.00017 -0.00091 -0.01497; energy -100600.553204
Al1 0.00125 0.00095 0.00108
Al2 0.00272 -0.00052 -0.00136
Al3 0.00062 -0.00037 0.00107
Al4 -0.00148 -0.00041 -0.00152
Al5 -0.00058 0.00236 -0.01100
Al6 -0.00011 -0.00047 0.00145
Al7 -0.00112 -0.00075 0.00007
Al8 -0.00013 -0.00434 0.00028
Al9 0.00055 0.00015 -0.00136
Al10 0.00139 0.00002 0.00294
Bi1 0.00196 0.00021 -0.00875
Bi2 -0.00040 -0.00140 0.00055
Bi3 0.00039 0.00144 0.00027
Bi4 0.00007 -0.00325 0.00432
Cl1 0.00006 -0.00027 -0.00078
Cl2 0.00162 0.01371 -0.01157
Cl3 0.00062 0.00002 -0.00005
Cl4 -0.00119 -0.00003 -0.00036
Cl5 0.00280 -0.00123 -0.00105
Cl6 -0.00149 0.00089 0.00209
Cl7 0.00185 0.00171 -0.00046
Cl8 -0.00042 -0.00067 -0.00053
Cl9 -0.00051 0.00011 0.00008
Cl10 -0.00199 -0.01049 -0.00522
Cl11 0.00040 0.00043 -0.00026
Cl12 -0.00100 0.00005 0.00007
Cl13 0.00024 -0.00025 -0.00041
Cl14 0.00037 -0.00060 -0.00020
Cl15 0.00101 0.00075 -0.00050
Cl16 -0.00032 -0.00024 -0.00045
Cl17 -0.00269 0.00178 0.00287
Cl18 0.00000 0.00029 0.00314
Cl19 0.00027 0.00025 -0.00005
Cl20 -0.00049 0.00033 -0.00039
Cl21 0.00011 0.00038 -0.00016
Cl22 -0.00047 0.00038 -0.00111
Cl23 0.00014 -0.00015 0.00000
Cl24 -0.00064 0.00059 -0.00153
Cl25 0.00022 0.00058 0.00079
Cl26 0.00037 0.00085 -0.00071
Cl27 -0.00015 -0.00008 0.00019
Cl28 0.00101 -0.00039 0.00007
Cl29 -0.00005 0.00016 0.00009
Cl30 0.00077 0.00084 -0.00030
Cl31 -0.00065 -0.00006 -0.00056
Cl32 -0.00039 -0.00046 0.00027
Cl33 0.00015 0.00034 0.00004
Cl34 -0.00009 -0.00026 -0.00133
Cl35 0.00062 0.00041 -0.00004
Cl36 0.00021 0.00023 -0.00005
Cl37 -0.00066 0.00049 0.00051
Cl38 -0.00125 -0.00040 -0.00114
Cl39 -0.00694 -0.00382 0.03073
Cl40 0.00306 0.00059 0.00054
Cl41 0.00028 -0.00016 -0.00030
Cl42 0.00010 -0.00024 -0.00001

Cl40 moved by 0.01500 0.00000 -0.00001; energy -100600.552718
Al1 0.00114 0.00093 0.00017
Al2 -0.00145 0.00022 -0.00077
Al3 0.00022 -0.00024 0.00010
Al4 -0.00399 -0.00476 -0.00065
Al5 -0.00424 -0.00740 0.00023
Al6 -0.00077 -0.00036 0.00013
Al7 -0.00214 -0.00037 -0.00023
Al8 -0.00066 -0.00080 0.00073
Al9 0.01429 -0.00402 -0.01863
Al10 0.00235 -0.00021 0.00233
Bi1 0.04584 0.00361 -0.00510
Bi2 -0.00025 -0.00276 0.00197
Bi3 0.00084 0.00080 -0.00258
Bi4 0.00150 -0.00135 0.00021
Cl1 0.00035 -0.00034 -0.00038
Cl2 0.00050 0.00085 -0.00112
Cl3 0.00037 0.00017 -0.00003
Cl4 -0.00107 0.00011 0.00023
Cl5 0.01334 0.00592 0.01195
Cl6 0.00473 -0.00211 -0.00878
Cl7 -0.00250 0.00088 0.00339
Cl8 -0.00050 -0.00065 -0.00007
Cl9 -0.00030 0.00012 0.00005
Cl10 0.00152 0.00057 0.00116
Cl11 0.00072 0.00041 -0.00022
Cl12 -0.00063 0.00039 0.00129
Cl13 -0.00207 -0.00132 0.00304
Cl14 0.00052 -0.00015 -0.00063
Cl15 0.00085 0.00005 -0.00040
Cl16 -0.00009 -0.00038 -0.00042
Cl17 -0.00069 0.00561 -0.00067
Cl18 0.00505 -0.00097 0.00120
Cl19 0.00061 0.00002 0.00045
Cl20 -0.00036 0.00017 0.00015
Cl21 -0.00049 -0.00034 0.00018
Cl22 -0.00068 0.00029 -0.00129
Cl23 -0.00021 -0.00039 0.00027
Cl24 -0.00019 0.00024 -0.00043
Cl25 0.00084 0.00033 -0.00037
Cl26 -0.00011 -0.00373 0.00289
Cl27 -0.00157 0.00382 0.00171
Cl28 0.00195 0.00059 0.00009
Cl29 0.00081 0.00038 -0.00004
Cl30 0.00032 0.00083 -0.00034
Cl31 -0.00074 -0.00007 -0.00020
Cl32 -0.00125 -0.00053 0.00076
Cl33 0.00037 0.00032 0.00021
Cl34 0.00044 0.00003 -0.00022
Cl35 0.00076 0.00004 -0.00002
Cl36 0.00079 0.00069 0.00029
Cl37 0.00274 0.00409 -0.00094
Cl38 0.00041 -0.00055 -0.00026
Cl39 0.01872 0.00563 -0.00256
Cl40 -0.09573 -0.00414 0.01190
Cl41 -0.00056 -0.00011 -0.00029
Cl42 0.00036 -0.00012 0.00056

Cl40 moved by -0.01500 0.00000 0.00001; energy -100600.552680
Al1 -0.00015 0.00109 0.00042
Al2 0.00231 -0.00064 -0.00072
Al3 0.00104 -0.00031 0.00023
Al4 0.00109 0.00423 -0.00148
Al5 0.00342 0.00832 -0.00203
Al6 0.00041 -0.00026 0.00150
Al7 0.00014 0.00001 0.00015
Al8 -0.00059 0.00085 -0.00041
Al9 -0.01318 0.00528 0.01876
Al10 0.00079 0.00049 0.00259
Bi1 -0.05003 -0.00297 -0.00041
Bi2 -0.00100 0.00012 -0.00021
Bi3 -0.00061 0.00177 0.00244
Bi4 -0.00117 -0.00374 0.00677
Cl1 -0.00019 -0.00035 -0.00111
Cl2 -0.00007 -0.00116 0.00097
Cl3 0.00140 0.00008 0.00010
Cl4 -0.00116 -0.00006 -0.00037
Cl5 -0.01301 -0.00655 -0.01099
Cl6 -0.00446 0.00207 0.00852
Cl7 0.00216 0.00142 -0.00504
Cl8 -0.00020 -0.00076 -0.00032
Cl9 -0.00090 0.00006 -0.00015
Cl10 -0.00093 -0.00075 -0.00007
Cl11 0.00008 0.00033 -0.00017
Cl12 -0.00128 -0.00014 -0.00040
Cl13 0.00257 0.00106 -0.00428
Cl14 0.00023 -0.00117 -0.00022
Cl15 -0.00003 -0.00034 -0.00021
Cl16 0.00052 -0.00056 -0.00013
Cl17 0.00035 -0.00510 0.00185
Cl18 -0.00502 0.00083 0.00042
Cl19 0.00024 0.00033 0.00013
Cl20 -0.00064 0.00027 -0.00038
Cl21 0.00044 0.00083 -0.00025
Cl22 -0.00027 0.00043 -0.00085
Cl23 0.00062 0.00017 -0.00012
Cl24 0.00003 0.00013 -0.00009
Cl25 -0.00020 -0.00026 0.00007
Cl26 -0.00068 0.00521 -0.00382
Cl27 0.00121 -0.00412 -0.00173
Cl28 -0.00022 -0.00028 0.00017
Cl29 -0.00010 0.00021 0.00000
Cl30 0.00122 0.00072 -0.00025
Cl31 -0.00043 -0.00027 -0.00027
Cl32 0.00042 -0.00037 0.00017
Cl33 -0.00010 0.00025 0.00011
Cl34 -0.00042 -0.00041 -0.00197
Cl35 0.00041 0.00025 -0.00006
Cl36 -0.00061 -0.00047 -0.00060
Cl37 -0.00335 -0.00398 0.00169
Cl38 -0.00074 0.00013 0.00095
Cl39 -0.02085 -0.00559 0.00346
Cl40 0.10050 0.00436 -0.01197
Cl41 0.00095 -0.00044 -0.00015
Cl42 0.00006 -0.00024 -0.00025

Cl40 moved by 0.00375 0.01452 0.00001; energy -100600.553108
Al1 0.00045 0.00070 -0.00028
Al2 0.00001 -0.00038 -0.00099
Al3 0.00090 -0.00007 -0.00020
Al4 -0.00635 -0.00213 -0.00011
Al5 -0.00108 -0.00356 0.00018
Al6 -0.00033 -0.00011 0.00004
Al7 -0.00176 -0.00052 -0.00033
Al8 -0.00032 -0.00080 0.00041
Al9 0.00368 0.01053 0.00335
Al10 0.00192 0.00011 0.00237
Bi1 0.01425 0.00619 -0.00115
Bi2 -0.00082 -0.00334 0.00262
Bi3 -0.00007 0.00271 0.00092
Bi4 0.00042 -0.00156 0.00229
Cl1 0.00020 -0.00039 -0.00025
Cl2 0.00030 0.00045 -0.00071
Cl3 0.00104 0.00031 0.00018
Cl4 -0.00113 -0.00001 -0.00005
Cl5 0.00756 0.00098 0.00628
Cl6 -0.00398 -0.00220 -0.00003
Cl7 -0.00092 0.00112 0.00055
Cl8 -0.00040 -0.00062 -0.00010
Cl9 -0.00076 0.00301 0.00141
Cl10 0.00067 0.00028 0.00094
Cl11 0.00041 0.00024 -0.00010
Cl12 -0.00136 -0.00004 0.00005
Cl13 -0.00032 0.00176 -0.01079
Cl14 0.00090 0.00012 -0.00127
Cl15 0.00062 0.00016 -0.00035
Cl16 -0.00001 -0.00021 0.00006
Cl17 -0.00084 0.00065 0.00054
Cl18 -0.00065 0.00198 0.00069
Cl19 0.00041 0.00020 0.00042
Cl20 -0.00040 0.00020 0.00024
Cl21 -0.00023 -0.00011 0.00011
Cl22 -0.00057 0.00033 -0.00129
Cl23 0.00027 -0.00012 0.00005
Cl24 -0.00019 0.00032 -0.00017
Cl25 0.00036 0.00054 -0.00049
Cl26 -0.00248 -0.00260 0.00085
Cl27 0.00340 0.01675 0.01020
Cl28 0.00137 0.00036 0.00005
Cl29 0.00061 0.00065 -0.00009
Cl30 0.00062 0.00071 -0.00043
Cl31 -0.00061 -0.00008 -0.00008
Cl32 -0.00090 -0.00127 0.00145
Cl33 0.00009 0.00012 0.00029
Cl34 0.00021 -0.00013 -0.00071
Cl35 0.00054 0.00024 -0.00009
Cl36 0.00104 0.00044 0.00031
Cl37 0.00309 0.00346 -0.00132
Cl38 -0.00026 -0.00019 0.00051
Cl39 0.00913 0.00321 -0.00118
Cl40 -0.02804 -0.03793 -0.01477
Cl41 0.00000 -0.00027 -0.00037
Cl42 0.00031 -0.00021 0.00034

Cl40 moved by -0.00375 -0.01452 -0.00001; energy -100600.553108
Al1 0.00056 0.00132 0.00087
Al2 0.00082 -0.00005 -0.00054
Al3 0.00035 -0.00047 0.00051
Al4 0.00333 0.00163 -0.00199
Al5 0.00026 0.00434 -0.00195
Al6 -0.00003 -0.00051 0.00159
Al7 -0.00025 0.00017 0.00025
Al8 -0.00093 0.00082 -0.00007
Al9 -0.00276 -0.00934 -0.00312
Al10 0.00123 0.00017 0.00254
Bi1 -0.01514 -0.00494 -0.00422
Bi2 -0.00045 0.00072 -0.00086
Bi3 0.00032 -0.00014 -0.00112
Bi4 -0.00008 -0.00353 0.00469
Cl1 -0.00004 -0.00031 -0.00124
Cl2 0.00014 -0.00074 0.00053
Cl3 0.00072 -0.00006 -0.00011
Cl4 -0.00110 0.00006 -0.00008
Cl5 -0.00738 -0.00177 -0.00555
Cl6 0.00441 0.00210 -0.00046
Cl7 0.00053 0.00117 -0.00214
Cl8 -0.00031 -0.00080 -0.00027
Cl9 -0.00042 -0.00293 -0.00159
Cl10 -0.00007 -0.00044 0.00017
Cl11 0.00038 0.00050 -0.00029
Cl12 -0.00053 0.00029 0.00086
Cl13 0.00083 -0.00208 0.00985
Cl14 -0.00013 -0.00142 0.00040
Cl15 0.00021 -0.00044 -0.00026
Cl16 0.00042 -0.00072 -0.00061
Cl17 0.00047 0.00000 0.00060
Cl18 0.00067 -0.00203 0.00094
Cl19 0.00045 0.00015 0.00016
Cl20 -0.00060 0.00023 -0.00047
Cl21 0.00018 0.00060 -0.00018
Cl22 -0.00038 0.00039 -0.00084
Cl23 0.00013 -0.00011 0.00010
Cl24 0.00002 0.00005 -0.00035
Cl25 0.00027 -0.00046 0.00017
Cl26 0.00170 0.00405 -0.00177
Cl27 -0.00364 -0.01644 -0.00982
Cl28 0.00037 -0.00005 0.00020
Cl29 0.00012 -0.00006 0.00006
Cl30 0.00092 0.00084 -0.00015
Cl31 -0.00056 -0.00026 -0.00040
Cl32 0.00006 0.00037 -0.00051
Cl33 0.00018 0.00046 0.00002
Cl34 -0.00020 -0.00025 -0.00148
Cl35 0.00062 0.00005 0.00001
Cl36 -0.00083 -0.00023 -0.00062
Cl37 -0.00365 -0.00338 0.00206
Cl38 -0.00008 -0.00022 0.00021
Cl39 -0.01082 -0.00309 0.00201
Cl40 0.02923 0.03719 0.01434
Cl41 0.00038 -0.00028 -0.00007
Cl42 0.00011 -0.00015 -0.00002

Cl40 moved by 0.00017 0.00091 0.01497; energy -100600.552688
Al1 0.00139 0.00185 -0.00084
Al2 0.00133 -0.00096 -0.00155
Al3 -0.00036 -0.00033 -0.00247
Al4 -0.00474 -0.00306 0.00194
Al5 -0.00091 -0.00246 0.00085
Al6 -0.00051 -0.00023 -0.00105
Al7 -0.00141 -0.00054 -0.00038
Al8 -0.00058 -0.00082 0.00102
Al9 -0.00252 0.01374 0.05203
Al10 0.00180 0.00138 0.00112
Bi1 -0.01322 0.00106 0.00857
Bi2 -0.00107 -0.00338 0.00261
Bi3 0.00050 0.00018 -0.00758
Bi4 -0.00135 -0.00124 -0.00027
Cl1 0.00019 -0.00017 0.00009
Cl2 0.00031 0.00022 -0.00109
Cl3 0.00036 -0.00033 0.00016
Cl4 -0.00064 0.00028 0.00102
Cl5 0.01191 0.00434 0.00769
Cl6 -0.01536 0.00073 0.00457
Cl7 0.00098 0.00047 -0.00156
Cl8 -0.00046 -0.00092 0.00053
Cl9 -0.00101 0.00359 0.00099
Cl10 0.00050 0.00018 0.00073
Cl11 0.00044 0.00031 0.00031
Cl12 0.00027 0.00075 0.00268
Cl13 -0.00004 -0.01050 0.02171
Cl14 0.00087 0.00011 -0.00166
Cl15 0.00066 0.00002 -0.00036
Cl16 -0.00014 -0.00044 -0.00021
Cl17 0.00019 0.00270 0.00017
Cl18 0.00005 0.00042 0.00044
Cl19 0.00043 0.00018 0.00115
Cl20 -0.00043 0.00022 0.00050
Cl21 -0.00021 -0.00042 0.00026
Cl22 -0.00056 0.00027 -0.00090
Cl23 -0.00054 -0.00093 0.00065
Cl24 -0.00017 0.00024 -0.00009
Cl25 0.00044 0.00062 -0.00099
Cl26 0.00078 -0.00061 0.00067
Cl27 0.00251 0.01184 0.00410
Cl28 0.00123 0.00049 -0.00035
Cl29 0.00036 0.00058 -0.00001
Cl30 0.00077 0.00068 -0.00015
Cl31 -0.00070 -0.00052 0.00057
Cl32 -0.00079 -0.00036 0.00186
Cl33 0.00026 0.00026 0.00053
Cl34 0.00030 0.00012 -0.00003
Cl35 0.00056 0.00037 -0.00017
Cl36 0.00074 0.00050 0.00006
Cl37 -0.00066 -0.00011 -0.00158
Cl38 -0.00063 0.00028 0.00237
Cl39 0.00671 0.00201 -0.00045
Cl40 0.01107 -0.02128 -0.09964
Cl41 0.00041 -0.00131 0.00058
Cl42 0.00070 -0.00010 0.00085

Cl40 moved by -0.00017 -0.00091 -0.01497; energy -100600.552718
Al1 -0.00037 0.00017 0.00144
Al2 -0.00052 0.00053 0.00000
Al3 0.00160 -0.00021 0.00277
Al4 0.00174 0.00254 -0.00405
Al5 0.00008 0.00318 -0.00261
Al6 0.00014 -0.00040 0.00267
Al7 -0.00059 0.00019 0.00031
Al8 -0.00067 0.00083 -0.00066
Al9 0.00339 -0.01076 -0.04664
Al10 0.00135 -0.00112 0.00378
Bi1 0.01268 0.00012 -0.01397
Bi2 -0.00021 0.00077 -0.00087
Bi3 -0.00025 0.00235 0.00730
Bi4 0.00173 -0.00388 0.00721
Cl1 -0.00004 -0.00052 -0.00158
Cl2 0.00013 -0.00050 0.00090
Cl3 0.00140 0.00057 -0.00009
Cl4 -0.00158 -0.00022 -0.00115
Cl5 -0.01152 -0.00502 -0.00689
Cl6 0.01544 -0.00076 -0.00489
Cl7 -0.00145 0.00182 -0.00002
Cl8 -0.00025 -0.00049 -0.00090
Cl9 -0.00018 -0.00349 -0.00110
Cl10 0.00011 -0.00034 0.00039
Cl11 0.00035 0.00043 -0.00069
Cl12 -0.00215 -0.00049 -0.00175
Cl13 0.00053 0.00982 -0.02223
Cl14 -0.00011 -0.00141 0.00079
Cl15 0.00017 -0.00030 -0.00025
Cl16 0.00055 -0.00050 -0.00035
Cl17 -0.00056 -0.00206 0.00097
Cl18 -0.00007 -0.00042 0.00119
Cl19 0.00043 0.00017 -0.00056
Cl20 -0.00057 0.00022 -0.00073
Cl21 0.00015 0.00091 -0.00032
Cl22 -0.00039 0.00045 -0.00123
Cl23 0.00093 0.00070 -0.00049
Cl24 0.00000 0.00014 -0.00043
Cl25 0.00020 -0.00053 0.00066
Cl26 -0.00158 0.00197 -0.00152
Cl27 -0.00277 -0.01184 -0.00403
Cl28 0.00051 -0.00018 0.00060
Cl29 0.00037 0.00002 -0.00002
Cl30 0.00077 0.00088 -0.00043
Cl31 -0.00048 0.00019 -0.00105
Cl32 -0.00005 -0.00053 -0.00092
Cl33 0.00002 0.00032 -0.00022
Cl34 -0.00028 -0.00050 -0.00215
Cl35 0.00061 -0.00008 0.00009
Cl36 -0.00054 -0.00029 -0.00038
Cl37 -0.00006 0.00007 0.00236
Cl38 0.00033 -0.00070 -0.00168
Cl39 -0.00822 -0.00183 0.00124
Cl40 -0.00995 0.01948 0.09374
Cl41 -0.00004 0.00079 -0.00105
Cl42 -0.00028 -0.00026 -0.00053

Cl41 moved by 0.01500 0.00000 -0.00001; energy -100600.552693
Al1 0.00113 -0.00052 0.00089
Al2 -0.00028 -0.00005 -0.00080
Al3 -0.00111 0.00000 0.00036
Al4 -0.00159 0.00009 -0.00246
Al5 -0.00076 0.00004 -0.00089
Al6 -0.00372 -0.00287 -0.00652
Al7 -0.00135 -0.00007 -0.00120
Al8 -0.00029 0.00016 0.00014
Al9 0.00112 0.00060 -0.00030
Al10 0.01723 -0.02030 0.00937
Bi1 0.00111 -0.00162 -0.00002
Bi2 -0.00497 -0.00398 -0.00472
Bi3 0.00055 0.00055 0.00066
Bi4 0.04958 -0.00094 0.00403
Cl1 0.00059 -0.00040 -0.00047
Cl2 0.00022 -0.00008 -0.00015
Cl3 0.00065 0.00044 -0.00006
Cl4 -0.00089 0.00007 -0.00006
Cl5 0.00009 -0.00050 0.00051
Cl6 -0.00045 -0.00016 -0.00082
Cl7 -0.00273 0.00521 -0.00327
Cl8 -0.00112 -0.00043 -0.00030
Cl9 -0.00008 0.00080 -0.00002
Cl10 0.00045 -0.00005 0.00058
Cl11 0.00161 0.00112 0.00013
Cl12 -0.00090 -0.00014 -0.00014
Cl13 0.00022 -0.00011 -0.00062
Cl14 0.00040 -0.00074 0.00102
Cl15 0.00048 -0.00032 -0.00013
Cl16 -0.00015 -0.00032 -0.00063
Cl17 0.00010 0.00120 0.00040
Cl18 0.00026 0.00001 0.00089
Cl19 0.00072 0.00018 0.00018
Cl20 -0.00025 -0.00022 0.00122
Cl21 0.00595 -0.00781 0.00219
Cl22 0.01434 0.01623 -0.00333
Cl23 0.00011 0.00025 -0.00004
Cl24 -0.00056 0.00039 -0.00028
Cl25 0.00036 0.00004 -0.00015
Cl26 -0.00125 0.00121 -0.00623
Cl27 -0.00032 -0.00027 0.00017
Cl28 0.00132 0.00015 0.00051
Cl29 0.00159 0.00033 -0.00004
Cl30 -0.00107 0.00311 0.00110
Cl31 -0.00216 0.00086 -0.00108
Cl32 -0.00052 -0.00027 0.00041
Cl33 0.00580 -0.00019 -0.00106
Cl34 -0.00074 0.00114 0.00321
Cl35 0.00050 -0.00009 0.00012
Cl36 0.00047 0.00001 0.00019
Cl37 0.00025 0.00007 0.00189
Cl38 0.00011 -0.00043 0.00029
Cl39 -0.00082 0.00044 0.00030
Cl40 -0.00008 -0.00009 0.00022
Cl41 -0.09843 0.00823 -0.00152
Cl42 0.01931 0.00000 0.00634

Cl41 moved by -0.01500 0.00000 0.00001; energy -100600.552670
Al1 -0.00012 0.00264 -0.00034
Al2 0.00112 -0.00036 -0.00073
Al3 0.00238 -0.00051 -0.00005
Al4 -0.00140 -0.00063 0.00034
Al5 -0.00007 0.00076 -0.00088
Al6 0.00334 0.00227 0.00825
Al7 -0.00065 -0.00030 0.00114
Al8 -0.00098 -0.00015 0.00019
Al9 -0.00021 0.00063 0.00030
Al10 -0.01386 0.02079 -0.00451
Bi1 -0.00186 0.00280 -0.00526
Bi2 0.00379 0.00131 0.00648
Bi3 -0.00029 0.00203 -0.00090
Bi4 -0.05280 -0.00484 0.00300
Cl1 -0.00043 -0.00030 -0.00103
Cl2 0.00022 -0.00021 -0.00003
Cl3 0.00111 -0.00021 0.00013
Cl4 -0.00134 -0.00002 -0.00007
Cl5 0.00006 -0.00023 0.00018
Cl6 0.00078 0.00006 0.00037
Cl7 0.00239 -0.00297 0.00169
Cl8 0.00041 -0.00101 -0.00007
Cl9 -0.00112 -0.00063 -0.00009
Cl10 0.00016 -0.00012 0.00053
Cl11 -0.00082 -0.00040 -0.00052
Cl12 -0.00100 0.00041 0.00106
Cl13 0.00028 -0.00025 -0.00037
Cl14 0.00036 -0.00055 -0.00189
Cl15 0.00035 0.00005 -0.00048
Cl16 0.00058 -0.00063 0.00010
Cl17 -0.00046 -0.00062 0.00075
Cl18 -0.00027 -0.00004 0.00073
Cl19 0.00013 0.00017 0.00041
Cl20 -0.00074 0.00067 -0.00147
Cl21 -0.00612 0.00851 -0.00231
Cl22 -0.01514 -0.01517 0.00108
Cl23 0.00027 -0.00049 0.00019
Cl24 0.00041 -0.00003 -0.00024
Cl25 0.00028 0.00004 -0.00017
Cl26 0.00048 0.00020 0.00543
Cl27 0.00005 0.00015 -0.00010
Cl28 0.00042 0.00017 -0.00026
Cl29 -0.00088 0.00025 0.00001
Cl30 0.00254 -0.00174 -0.00181
Cl31 0.00101 -0.00135 0.00078
Cl32 -0.00032 -0.00063 0.00054
Cl33 -0.00545 0.00069 0.00127
Cl34 0.00078 -0.00153 -0.00546
Cl35 0.00067 0.00038 -0.00020
Cl36 -0.00027 0.00020 -0.00051
Cl37 -0.00093 -0.00007 -0.00109
Cl38 -0.00044 0.00000 0.00045
Cl39 -0.00086 -0.00031 0.00053
Cl40 0.00143 -0.00010 -0.00025
Cl41 0.10236 -0.00847 0.00127
Cl42 -0.01931 -0.00035 -0.00614

Cl41 moved by 0.00375 0.01452 0.00001; energy -100600.552728
Al1 0.00067 -0.00289 0.00200
Al2 0.00009 -0.00217 -0.00047
Al3 0.00114 -0.00204 0.00013
Al4 -0.00156 0.00095 -0.00158
Al5 -0.00035 -0.00054 -0.00107
Al6 -0.00137 -0.00134 -0.00436
Al7 -0.00111 0.00047 -0.00075
Al8 0.00021 0.00020 0.00059
Al9 0.00101 0.00128 0.00072
Al10 0.00019 0.04184 -0.00781
Bi1 -0.00123 -0.00255 0.00032
Bi2 -0.00727 -0.00111 -0.00498
Bi3 -0.00077 -0.00077 -0.00164
Bi4 0.00532 0.00698 0.00152
Cl1 0.00026 -0.00069 -0.00012
Cl2 0.00013 0.00013 -0.00027
Cl3 0.00117 0.00098 -0.00028
Cl4 -0.00106 0.00031 0.00031
Cl5 -0.00005 -0.00064 0.00040
Cl6 -0.00009 -0.00019 -0.00087
Cl7 -0.00066 0.00175 -0.00169
Cl8 -0.00086 0.00063 -0.00112
Cl9 0.00007 0.00092 -0.00006
Cl10 0.00011 0.00022 0.00063
Cl11 0.00094 0.00134 -0.00009
Cl12 -0.00162 0.00459 0.00318
Cl13 0.00013 0.00008 -0.00036
Cl14 0.00044 -0.00115 0.00120
Cl15 0.00034 -0.00035 -0.00020
Cl16 -0.00033 -0.00002 -0.00130
Cl17 0.00002 0.00179 0.00053
Cl18 0.00005 0.00024 0.00094
Cl19 0.00041 0.00130 0.00005
Cl20 -0.00037 -0.00062 0.00086
Cl21 -0.01282 0.00053 -0.00070
Cl22 0.01770 0.01523 -0.00342
Cl23 0.00080 0.00099 -0.00012
Cl24 -0.00069 0.00038 -0.00066
Cl25 0.00030 0.00015 -0.00011
Cl26 -0.00079 0.00110 -0.00496
Cl27 -0.00036 -0.00055 0.00010
Cl28 0.00112 -0.00003 0.00022
Cl29 0.00196 0.00085 -0.00002
Cl30 0.00261 0.01799 0.01100
Cl31 -0.00175 0.00619 -0.01032
Cl32 -0.00050 -0.00030 0.00041
Cl33 0.00054 0.00087 0.00139
Cl34 -0.00009 0.00063 0.00105
Cl35 0.00030 -0.00024 0.00007
Cl36 0.00039 -0.00009 0.00007
Cl37 -0.00006 -0.00095 0.00107
Cl38 -0.00030 0.00129 -0.00003
Cl39 -0.00045 0.00073 0.00023
Cl40 0.00065 -0.00013 -0.00097
Cl41 -0.01658 -0.09370 0.01688
Cl42 0.01406 0.00012 0.00444

Cl41 moved by -0.00375 -0.01452 -0.00001; energy -100600.552759
Al1 0.00034 0.00495 -0.00141
Al2 0.00075 0.00173 -0.00105
Al3 0.00009 0.00147 0.00016
Al4 -0.00144 -0.00146 -0.00052
Al5 -0.00047 0.00133 -0.00071
Al6 0.00102 0.00071 0.00596
Al7 -0.00089 -0.00081 0.00067
Al8 -0.00146 -0.00018 -0.00026
Al9 -0.00010 -0.00005 -0.00071
Al10 0.00242 -0.03696 0.01117
Bi1 0.00049 0.00369 -0.00559
Bi2 0.00598 -0.00148 0.00673
Bi3 0.00102 0.00333 0.00141
Bi4 -0.00519 -0.01213 0.00546
Cl1 -0.00010 0.00000 -0.00136
Cl2 0.00031 -0.00042 0.00010
Cl3 0.00059 -0.00074 0.00035
Cl4 -0.00116 -0.00025 -0.00044
Cl5 0.00021 -0.00010 0.00028
Cl6 0.00042 0.00010 0.00042
Cl7 0.00022 0.00058 0.00008
Cl8 0.00016 -0.00205 0.00074
Cl9 -0.00127 -0.00075 -0.00005
Cl10 0.00049 -0.00039 0.00047
Cl11 -0.00015 -0.00059 -0.00029
Cl12 -0.00024 -0.00449 -0.00235
Cl13 0.00037 -0.00044 -0.00064
Cl14 0.00033 -0.00016 -0.00207
Cl15 0.00049 0.00007 -0.00040
Cl16 0.00074 -0.00091 0.00075
Cl17 -0.00038 -0.00119 0.00063
Cl18 -0.00007 -0.00026 0.00067
Cl19 0.00045 -0.00095 0.00054
Cl20 -0.00063 0.00106 -0.00109
Cl21 0.01275 -0.00002 0.00061
Cl22 -0.01819 -0.01416 0.00114
Cl23 -0.00041 -0.00122 0.00027
Cl24 0.00052 0.00000 0.00014
Cl25 0.00033 -0.00006 -0.00021
Cl26 0.00002 0.00031 0.00407
Cl27 0.00010 0.00042 -0.00003
Cl28 0.00062 0.00034 0.00003
Cl29 -0.00123 -0.00026 -0.00001
Cl30 -0.00111 -0.01602 -0.01129
Cl31 0.00056 -0.00658 0.00979
Cl32 -0.00033 -0.00059 0.00054
Cl33 -0.00029 -0.00028 -0.00105
Cl34 0.00009 -0.00101 -0.00321
Cl35 0.00087 0.00052 -0.00015
Cl36 -0.00019 0.00030 -0.00038
Cl37 -0.00064 0.00092 -0.00031
Cl38 -0.00002 -0.00170 0.00076
Cl39 -0.00124 -0.00059 0.00059
Cl40 0.00071 -0.00007 0.00095
Cl41 0.01741 0.08800 -0.01581
Cl42 -0.01366 -0.00050 -0.00412

Cl41 moved by 0.00017 0.00091 0.01497; energy -100600.553204
Al1 0.00028 0.00575 -0.00026
Al2 0.00044 0.00000 -0.00051
Al3 0.00037 0.00002 0.00081
Al4 -0.00154 -0.00046 -0.00199
Al5 -0.00025 0.00056 -0.00140
Al6 0.00010 -0.00023 0.00117
Al7 -0.00111 -0.00034 -0.00031
Al8 -0.00142 0.00005 -0.00070
Al9 0.00046 0.00057 -0.00096
Al10 0.00407 -0.00879 0.01546
Bi1 0.00010 0.00103 -0.00324
Bi2 -0.00324 -0.00183 0.00155
Bi3 0.00044 0.00202 -0.00005
Bi4 0.00455 -0.00358 0.00914
Cl1 -0.00001 -0.00029 -0.00066
Cl2 0.00026 -0.00030 0.00025
Cl3 0.00078 -0.00020 0.00007
Cl4 -0.00116 -0.00005 -0.00021
Cl5 0.00007 -0.00039 0.00049
Cl6 0.00019 0.00005 -0.00002
Cl7 -0.00055 0.00185 -0.00074
Cl8 -0.00037 -0.00149 -0.00100
Cl9 -0.00043 0.00013 -0.00012
Cl10 0.00020 -0.00012 0.00057
Cl11 0.00041 0.00046 -0.00031
Cl12 -0.00121 0.00146 0.00044
Cl13 0.00024 -0.00028 -0.00027
Cl14 0.00041 -0.00064 -0.00044
Cl15 0.00048 -0.00012 -0.00021
Cl16 0.00081 -0.00089 0.00110
Cl17 -0.00034 0.00028 0.00075
Cl18 0.00002 -0.00003 0.00096
Cl19 0.00043 0.00002 0.00003
Cl20 -0.00049 0.00032 -0.00018
Cl21 0.00282 -0.00065 -0.00167
Cl22 -0.00377 -0.00240 -0.00312
Cl23 -0.00054 -0.00097 0.00015
Cl24 0.00056 -0.00007 0.00002
Cl25 0.00039 -0.00003 0.00020
Cl26 -0.00210 -0.00006 -0.00201
Cl27 -0.00013 -0.00009 0.00009
Cl28 0.00096 0.00026 0.00049
Cl29 0.00090 0.00042 -0.00013
Cl30 0.00160 0.01163 0.00312
Cl31 0.00057 -0.01281 0.01265
Cl32 -0.00043 -0.00058 0.00072
Cl33 -0.00215 0.00121 0.00174
Cl34 0.00005 -0.00105 -0.00366
Cl35 0.00081 0.00025 0.00001
Cl36 0.00006 0.00017 0.00005
Cl37 0.00011 0.00018 0.00137
Cl38 -0.00012 -0.00052 0.00023
Cl39 -0.00099 -0.00006 0.00050
Cl40 0.00061 -0.00024 0.00076
Cl41 -0.00208 0.01103 -0.03114
Cl42 -0.00013 -0.00016 0.00040

Cl41 moved by -0.00017 -0.00091 -0.01497; energy -100600.553211
Al1 0.00074 -0.00376 0.00084
Al2 0.00039 -0.00041 -0.00100
Al3 0.00086 -0.00057 -0.00050
Al4 -0.00146 -0.00006 -0.00013
Al5 -0.00057 0.00023 -0.00037
Al6 -0.00046 -0.00042 0.00039
Al7 -0.00089 -0.00001 0.00022
Al8 0.00018 -0.00003 0.00104
Al9 0.00046 0.00067 0.00096
Al10 -0.00088 0.00915 -0.01039
Bi1 -0.00083 0.00014 -0.00202
Bi2 0.00197 -0.00081 0.00023
Bi3 -0.00020 0.00053 -0.00020
Bi4 -0.00381 -0.00153 -0.00212
Cl1 0.00017 -0.00040 -0.00082
Cl2 0.00018 0.00001 -0.00043
Cl3 0.00098 0.00044 0.00000
Cl4 -0.00106 0.00011 0.00008
Cl5 0.00009 -0.00035 0.00019
Cl6 0.00014 -0.00014 -0.00044
Cl7 0.00015 0.00047 -0.00088
Cl8 -0.00034 0.00007 0.00064
Cl9 -0.00077 0.00004 0.00001
Cl10 0.00040 -0.00005 0.00054
Cl11 0.00039 0.00029 -0.00007
Cl12 -0.00067 -0.00122 0.00048
Cl13 0.00025 -0.00008 -0.00072
Cl14 0.00036 -0.00066 -0.00044
Cl15 0.00035 -0.00017 -0.00040
Cl16 -0.00041 -0.00004 -0.00167
Cl17 -0.00003 0.00032 0.00040
Cl18 -0.00004 0.00000 0.00066
Cl19 0.00043 0.00033 0.00055
Cl20 -0.00051 0.00011 -0.00004
Cl21 -0.00281 0.00112 0.00163
Cl22 0.00276 0.00307 0.00101
Cl23 0.00094 0.00075 0.00000
Cl24 -0.00073 0.00045 -0.00054
Cl25 0.00025 0.00011 -0.00052
Cl26 0.00127 0.00146 0.00113
Cl27 -0.00014 -0.00003 -0.00002
Cl28 0.00078 0.00005 -0.00024
Cl29 -0.00018 0.00017 0.00009
Cl30 -0.00008 -0.00994 -0.00373
Cl31 -0.00179 0.01279 -0.01348
Cl32 -0.00041 -0.00031 0.00023
Cl33 0.00251 -0.00065 -0.00146
Cl34 -0.00007 0.00067 0.00150
Cl35 0.00035 0.00004 -0.00009
Cl36 0.00014 0.00005 -0.00036
Cl37 -0.00079 -0.00019 -0.00058
Cl38 -0.00021 0.00010 0.00049
Cl39 -0.00069 0.00020 0.00033
Cl40 0.00074 0.00004 -0.00077
Cl41 0.00195 -0.01193 0.03079
Cl42 0.00067 -0.00020 -0.00004

Cl42 moved by 0.01500 0.00000 -0.00001; energy -100600.552629
Al1 0.00061 0.00001 0.00100
Al2 0.00071 -0.00170 0.00015
Al3 -0.00185 -0.00527 0.00105
Al4 -0.00170 -0.00026 -0.00129
Al5 0.00035 0.00034 -0.00104
Al6 0.01283 -0.00647 -0.01608
Al7 -0.00067 -0.00079 -0.00292
Al8 0.00009 0.00012 -0.00008
Al9 -0.00012 0.00052 -0.00073
Al10 -0.00040 -0.00806 0.00518
Bi1 0.00044 0.00124 -0.00598
Bi2 -0.00368 -0.00066 0.00081
Bi3 -0.00148 0.00133 -0.00031
Bi4 0.06004 -0.00952 0.00270
Cl1 -0.00067 -0.00007 -0.00025
Cl2 0.00007 -0.00012 0.00004
Cl3 0.00107 0.00015 0.00001
Cl4 -0.00030 0.00071 0.00041
Cl5 0.00032 -0.00027 0.00037
Cl6 0.00055 0.00026 0.00061
Cl7 -0.00155 -0.00362 0.00252
Cl8 0.00008 -0.00030 -0.00056
Cl9 0.00010 0.00038 -0.00022
Cl10 -0.00027 -0.00006 0.00041
Cl11 -0.00078 0.00382 0.00117
Cl12 0.00060 0.00055 0.00018
Cl13 0.00033 -0.00029 -0.00024
Cl14 0.00045 -0.00081 -0.00025
Cl15 0.00001 -0.00060 0.00030
Cl16 0.00004 -0.00040 -0.00042
Cl17 -0.00067 -0.00012 0.00080
Cl18 -0.00020 0.00000 0.00058
Cl19 0.00059 0.00072 0.00022
Cl20 -0.00220 -0.00083 0.00480
Cl21 0.00008 0.00307 -0.00058
Cl22 0.00394 0.00122 -0.00120
Cl23 0.00055 0.00007 -0.00004
Cl24 -0.00046 0.00022 -0.00039
Cl25 0.00016 0.00004 0.00001
Cl26 -0.00229 0.00078 0.00236
Cl27 0.00025 -0.00001 0.00007
Cl28 0.00080 0.00020 0.00045
Cl29 0.00088 0.00002 -0.00011
Cl30 0.00195 0.00177 0.00055
Cl31 -0.00051 0.00083 -0.00140
Cl32 -0.00015 -0.00044 0.00072
Cl33 0.01606 0.00876 0.01232
Cl34 0.00383 -0.00342 -0.00926
Cl35 -0.00010 0.00015 0.00033
Cl36 0.00037 0.00026 0.00042
Cl37 -0.00001 -0.00033 -0.00021
Cl38 0.00122 0.00316 -0.00094
Cl39 -0.00144 0.00001 0.00053
Cl40 0.00082 -0.00003 0.00047
Cl41 0.01971 0.00915 -0.00142
Cl42 -0.10837 0.00455 0.00443

Cl42 moved by -0.01500 0.00000 0.00001; energy -100600.552643
Al1 0.00041 0.00200 -0.00040
Al2 0.00011 0.00128 -0.00166
Al3 0.00300 0.00473 -0.00073
Al4 -0.00131 -0.00026 -0.00086
Al5 -0.00117 0.00046 -0.00074
Al6 -0.01336 0.00578 0.01752
Al7 -0.00132 0.00042 0.00274
Al8 -0.00132 -0.00009 0.00041
Al9 0.00103 0.00072 0.00073
Al10 0.00358 0.00822 -0.00023
Bi1 -0.00117 -0.00008 0.00070
Bi2 0.00237 -0.00200 0.00090
Bi3 0.00172 0.00123 0.00008
Bi4 -0.05556 0.00420 0.00470
Cl1 0.00083 -0.00062 -0.00121
Cl2 0.00037 -0.00017 -0.00021
Cl3 0.00069 0.00010 0.00006
Cl4 -0.00191 -0.00065 -0.00054
Cl5 -0.00015 -0.00047 0.00032
Cl6 -0.00022 -0.00035 -0.00105
Cl7 0.00114 0.00583 -0.00409
Cl8 -0.00079 -0.00110 0.00018
Cl9 -0.00129 -0.00020 0.00012
Cl10 0.00087 -0.00011 0.00070
Cl11 0.00164 -0.00291 -0.00148
Cl12 -0.00248 -0.00030 0.00073
Cl13 0.00016 -0.00007 -0.00075
Cl14 0.00032 -0.00050 -0.00060
Cl15 0.00081 0.00030 -0.00088
Cl16 0.00036 -0.00053 -0.00013
Cl17 0.00031 0.00071 0.00036
Cl18 0.00018 -0.00003 0.00104
Cl19 0.00028 -0.00037 0.00035
Cl20 0.00122 0.00120 -0.00479
Cl21 -0.00013 -0.00254 0.00051
Cl22 -0.00491 -0.00042 -0.00094
Cl23 -0.00015 -0.00030 0.00019
Cl24 0.00029 0.00015 -0.00013
Cl25 0.00047 0.00004 -0.00032
Cl26 0.00149 0.00063 -0.00323
Cl27 -0.00051 -0.00011 0.00000
Cl28 0.00095 0.00011 -0.00018
Cl29 -0.00015 0.00058 0.00007
Cl30 -0.00040 -0.00021 -0.00112
Cl31 -0.00067 -0.00115 0.00091
Cl32 -0.00069 -0.00046 0.00023
Cl33 -0.01604 -0.00835 -0.01233
Cl34 -0.00379 0.00298 0.00691
Cl35 0.00125 0.00013 -0.00040
Cl36 -0.00015 -0.00004 -0.00070
Cl37 -0.00069 0.00031 0.00101
Cl38 -0.00158 -0.00364 0.00168
Cl39 -0.00025 0.00012 0.00030
Cl40 0.00053 -0.00016 -0.00050
Cl41 -0.01890 -0.00951 0.00095
Cl42 0.10466 -0.00455 -0.00419

Cl42 moved by 0.00375 0.01452 0.00001; energy -100600.553151
Al1 0.00062 0.00025 0.00060
Al2 0.00047 -0.00165 0.00035
Al3 -0.00343 -0.00218 0.00159
Al4 -0.00157 -0.00011 -0.00154
Al5 -0.00018 0.00044 -0.00093
Al6 0.00194 0.01086 0.00656
Al7 -0.00125 0.00114 0.00075
Al8 -0.00081 -0.00011 -0.00021
Al9 0.00037 0.00081 -0.00072
Al10 0.00049 -0.00178 0.00360
Bi1 -0.00038 0.00147 -0.00340
Bi2 -0.00081 -0.00206 0.00055
Bi3 -0.00070 0.00077 -0.00063
Bi4 0.00855 0.00194 0.00535
Cl1 -0.00015 -0.00123 0.00000
Cl2 0.00021 -0.00008 0.00006
Cl3 0.00096 0.00043 -0.00001
Cl4 -0.00024 0.00035 0.00038
Cl5 0.00006 -0.00052 0.00048
Cl6 0.00030 -0.00001 0.00006
Cl7 -0.00230 -0.00113 -0.00009
Cl8 -0.00018 -0.00002 -0.00069
Cl9 -0.00030 0.00058 -0.00024
Cl10 0.00016 -0.00010 0.00039
Cl11 0.00347 0.01431 0.00746
Cl12 -0.00040 0.00038 0.00037
Cl13 0.00026 -0.00023 -0.00015
Cl14 0.00039 -0.00063 -0.00026
Cl15 0.00059 0.00021 -0.00056
Cl16 0.00018 -0.00036 -0.00020
Cl17 -0.00037 0.00004 0.00070
Cl18 -0.00003 0.00013 0.00077
Cl19 0.00076 0.00072 -0.00035
Cl20 -0.00118 0.00095 -0.00930
Cl21 0.00295 -0.00050 0.00016
Cl22 -0.00070 0.00130 -0.00136
Cl23 0.00031 0.00015 0.00004
Cl24 -0.00013 0.00029 -0.00007
Cl25 0.00029 0.00010 -0.00008
Cl26 0.00016 0.00033 0.00031
Cl27 -0.00018 -0.00019 0.00017
Cl28 0.00093 0.00010 0.00038
Cl29 0.00045 0.00155 0.00023
Cl30 0.00112 0.00108 0.00004
Cl31 -0.00052 0.00008 -0.00082
Cl32 -0.00039 -0.00040 0.00091
Cl33 0.00914 0.00239 0.00651
Cl34 -0.00424 -0.00171 -0.00048
Cl35 0.00074 0.00009 -0.00004
Cl36 -0.00012 0.00001 -0.00028
Cl37 -0.00042 0.00020 0.00075
Cl38 0.00188 0.00261 -0.00120
Cl39 -0.00090 -0.00006 0.00051
Cl40 0.00077 -0.00013 0.00019
Cl41 0.00515 0.00230 -0.00051
Cl42 -0.02179 -0.03317 -0.01607

Cl42 moved by -0.00375 -0.01452 -0.00001; energy -100600.553152
Al1 0.00039 0.00178 0.00000
Al2 0.00036 0.00121 -0.00186
Al3 0.00469 0.00160 -0.00130
Al4 -0.00143 -0.00041 -0.00058
Al5 -0.00065 0.00035 -0.00085
Al6 -0.00232 -0.01145 -0.00527
Al7 -0.00075 -0.00150 -0.00086
Al8 -0.00043 0.00013 0.00055
Al9 0.00054 0.00043 0.00072
Al10 0.00263 0.00212 0.00129
Bi1 -0.00036 -0.00030 -0.00186
Bi2 -0.00045 -0.00058 0.00122
Bi3 0.00095 0.00178 0.00037
Bi4 -0.00844 -0.00705 0.00169
Cl1 0.00031 0.00054 -0.00147
Cl2 0.00023 -0.00021 -0.00023
Cl3 0.00080 -0.00018 0.00009
Cl4 -0.00199 -0.00029 -0.00051
Cl5 0.00010 -0.00022 0.00021
Cl6 0.00003 -0.00008 -0.00051
Cl7 0.00195 0.00340 -0.00150
Cl8 -0.00053 -0.00139 0.00031
Cl9 -0.00090 -0.00041 0.00013
Cl10 0.00044 -0.00006 0.00071
Cl11 -0.00271 -0.01396 -0.00809
Cl12 -0.00149 -0.00012 0.00056
Cl13 0.00023 -0.00013 -0.00084
Cl14 0.00038 -0.00067 -0.00061
Cl15 0.00024 -0.00050 -0.00004
Cl16 0.00023 -0.00058 -0.00036
Cl17 0.00001 0.00055 0.00046
Cl18 0.00001 -0.00016 0.00085
Cl19 0.00010 -0.00036 0.00093
Cl20 0.00017 -0.00055 0.00904
Cl21 -0.00288 0.00100 -0.00022
Cl22 -0.00027 -0.00059 -0.00078
Cl23 0.00009 -0.00037 0.00011
Cl24 -0.00003 0.00009 -0.00045
Cl25 0.00034 -0.00002 -0.00024
Cl26 -0.00089 0.00106 -0.00120
Cl27 -0.00009 0.00007 -0.00009
Cl28 0.00082 0.00021 -0.00012
Cl29 0.00027 -0.00092 -0.00024
Cl30 0.00042 0.00047 -0.00063
Cl31 -0.00066 -0.00042 0.00035
Cl32 -0.00045 -0.00049 0.00004
Cl33 -0.00893 -0.00179 -0.00626
Cl34 0.00417 0.00137 -0.00166
Cl35 0.00042 0.00019 -0.00004
Cl36 0.00032 0.00021 -0.00003
Cl37 -0.00028 -0.00022 0.00003
Cl38 -0.00231 -0.00312 0.00197
Cl39 -0.00078 0.00020 0.00032
Cl40 0.00058 -0.00007 -0.00022
Cl41 -0.00485 -0.00290 0.00007
Cl42 0.02266 0.03326 0.01690

Cl42 moved by 0.00017 0.00091 0.01497; energy -100600.552771
Al1 0.00068 0.00023 0.00099
Al2 0.00017 -0.00144 0.00034
Al3 -0.00219 -0.00319 0.00336
Al4 -0.00191 -0.00051 -0.00398
Al5 -0.00004 0.00123 -0.00196
Al6 -0.00262 0.00985 0.03958
Al7 -0.00082 -0.00169 -0.00633
Al8 0.00046 0.00093 -0.00112
Al9 0.00008 0.00070 -0.00191
Al10 0.00126 -0.00246 0.00458
Bi1 -0.00123 0.00262 -0.00576
Bi2 0.00066 -0.00310 -0.00029
Bi3 -0.00012 0.00047 -0.00076
Bi4 -0.01038 -0.00094 0.01460
Cl1 -0.00019 0.00001 0.00077
Cl2 0.00003 -0.00043 0.00063
Cl3 0.00089 0.00047 -0.00006
Cl4 -0.00052 0.00042 0.00014
Cl5 0.00012 -0.00047 0.00081
Cl6 0.00052 0.00018 0.00077
Cl7 0.00041 -0.00034 0.00031
Cl8 -0.00031 -0.00015 -0.00100
Cl9 -0.00049 0.00044 -0.00017
Cl10 0.00025 -0.00001 0.00053
Cl11 0.00280 0.01022 0.00278
Cl12 -0.00042 0.00061 -0.00002
Cl13 0.00027 -0.00029 0.00008
Cl14 0.00041 -0.00068 0.00038
Cl15 -0.00028 -0.00130 0.00120
Cl16 0.00010 -0.00038 -0.00006
Cl17 -0.00058 -0.00044 0.00088
Cl18 0.00005 0.00020 0.00120
Cl19 0.00080 0.00077 -0.00091
Cl20 0.00045 -0.00772 0.02142
Cl21 0.00034 0.00137 -0.00031
Cl22 -0.00032 0.00095 -0.00139
Cl23 0.00043 0.00010 -0.00004
Cl24 -0.00047 0.00018 -0.00022
Cl25 0.00013 -0.00017 0.00059
Cl26 0.00327 -0.00064 0.00065
Cl27 -0.00011 -0.00014 0.00057
Cl28 0.00114 0.00029 0.00116
Cl29 0.00014 0.00202 0.00005
Cl30 0.00069 0.00108 -0.00035
Cl31 -0.00057 0.00005 -0.00124
Cl32 -0.00043 -0.00021 0.00145
Cl33 0.01285 0.00578 0.00667
Cl34 -0.01518 0.00301 0.00357
Cl35 -0.00017 -0.00018 0.00057
Cl36 0.00089 0.00038 0.00132
Cl37 -0.00087 0.00063 0.00248
Cl38 -0.00059 -0.00097 -0.00075
Cl39 -0.00091 -0.00041 0.00062
Cl40 0.00109 -0.00002 0.00067
Cl41 0.00655 0.00261 -0.00025
Cl42 0.00376 -0.01955 -0.08685

Cl42 moved by -0.00017 -0.00091 -0.01497; energy -100600.552740
Al1 0.00033 0.00181 -0.00042
Al2 0.00066 0.00100 -0.00185
Al3 0.00344 0.00264 -0.00306
Al4 -0.00110 -0.00002 0.00187
Al5 -0.00079 -0.00043 0.00020
Al6 0.00213 -0.01223 -0.04264
Al7 -0.00118 0.00137 0.00628
Al8 -0.00173 -0.00092 0.00145
Al9 0.00083 0.00054 0.00192
Al10 0.00190 0.00282 0.00030
Bi1 0.00047 -0.00142 0.00053
Bi2 -0.00190 0.00046 0.00208
Bi3 0.00036 0.00210 0.00050
Bi4 0.01049 -0.00413 -0.00754
Cl1 0.00035 -0.00071 -0.00224
Cl2 0.00041 0.00014 -0.00080
Cl3 0.00087 -0.00023 0.00013
Cl4 -0.00170 -0.00036 -0.00026
Cl5 0.00004 -0.00027 -0.00013
Cl6 -0.00019 -0.00028 -0.00122
Cl7 -0.00076 0.00268 -0.00195
Cl8 -0.00040 -0.00128 0.00064
Cl9 -0.00071 -0.00026 0.00006
Cl10 0.00035 -0.00016 0.00057
Cl11 -0.00202 -0.00958 -0.00316
Cl12 -0.00146 -0.00035 0.00094
Cl13 0.00022 -0.00007 -0.00107
Cl14 0.00035 -0.00061 -0.00126
Cl15 0.00111 0.00103 -0.00182
Cl16 0.00031 -0.00055 -0.00049
Cl17 0.00022 0.00103 0.00027
Cl18 -0.00007 -0.00023 0.00041
Cl19 0.00006 -0.00042 0.00150
Cl20 -0.00148 0.00846 -0.02219
Cl21 -0.00040 -0.00089 0.00025
Cl22 -0.00065 -0.00025 -0.00075
Cl23 -0.00004 -0.00033 0.00019
Cl24 0.00031 0.00020 -0.00030
Cl25 0.00051 0.00025 -0.00092
Cl26 -0.00389 0.00203 -0.00145
Cl27 -0.00016 0.00001 -0.00049
Cl28 0.00060 0.00002 -0.00091
Cl29 0.00058 -0.00140 -0.00008
Cl30 0.00084 0.00046 -0.00025
Cl31 -0.00060 -0.00040 0.00079
Cl32 -0.00041 -0.00069 -0.00050
Cl33 -0.01280 -0.00527 -0.00644
Cl34 0.01544 -0.00348 -0.00590
Cl35 0.00134 0.00047 -0.00065
Cl36 -0.00070 -0.00017 -0.00163
Cl37 0.00014 -0.00063 -0.00167
Cl38 0.00026 0.00058 0.00147
Cl39 -0.00077 0.00054 0.00021
Cl40 0.00027 -0.00018 -0.00071
Cl41 -0.00635 -0.00324 -0.00018
Cl42 -0.00293 0.02079 0.09237
```

The force constants are Φ(iα, jβ) = −ΔF(jβ)/Δu(iα), with the forces at rest taken off. In the first cell the force on Al1 changes by -0.13677 eV/Å along its shift, so its spring that way is 0.13677/0.015 = 9.118 eV/Å² from this one sense. The two senses are averaged, and symmetry supplies the other atoms.

An exact Φ is symmetric, and each row sums to zero over the atoms, since moving the whole crystal costs nothing. The raw one is asymmetric by 0.00025 eV/Å² in root mean square and 0.006 at most, and its sums miss zero by up to 0.00089. Both faults were taken out. That repair, weighted by the masses and applied to a mode's eigenvector, measures the mode's noise, which is taken as no less than the root-mean-square asymmetry divided by the mode's mean mass, weighted by the squared displacements. For the lowest mode its size is 9.85e-06 eV/Å²/amu, which is worth 521.47 × √9.85e-06 = 1.6 cm⁻¹. A mode whose frequency is under its own noise can't be told from zero.

Each site's own block of Φ gives the springs that hold it when all other atoms stand still, and the frequencies at which it would rattle alone:

| Site | Atoms | Principal springs (eV/Å²) | Lone frequencies (cm⁻¹) |
| --- | --- | --- | --- |
| Al1 | 1 | 8.89 10.34 10.83 | 299 323 330 |
| Al2 | 1 | 8.90 9.98 10.95 | 300 317 332 |
| Al3 | 1 | 8.54 10.32 10.77 | 293 322 329 |
| Al4 | 1 | 9.47 10.29 10.50 | 309 322 325 |
| Al5 | 1 | 9.20 10.15 10.64 | 305 320 327 |
| Al6 | 1 | 9.38 9.77 10.78 | 307 314 330 |
| Al7 | 1 | 9.20 10.32 11.38 | 305 323 339 |
| Al8 | 1 | 9.38 10.25 10.87 | 307 321 331 |
| Al9 | 1 | 9.36 9.83 10.74 | 307 315 329 |
| Al10 | 1 | 9.00 9.84 10.75 | 301 315 329 |
| Bi1 | 1 | 7.72 9.39 10.11 | 100 111 115 |
| Bi2 | 1 | 7.69 9.70 10.16 | 100 112 115 |
| Bi3 | 1 | 7.58 9.41 9.70 | 99 111 112 |
| Bi4 | 1 | 7.76 9.65 9.94 | 100 112 114 |
| Cl1 | 1 | 3.01 6.93 9.11 | 152 230 264 |
| Cl2 | 1 | 2.81 7.65 9.09 | 147 242 264 |
| Cl3 | 1 | 1.97 5.79 7.83 | 123 211 245 |
| Cl4 | 1 | 1.94 6.16 7.46 | 122 217 239 |
| Cl5 | 1 | 3.31 7.55 9.29 | 159 241 267 |
| Cl6 | 1 | 1.91 6.30 7.73 | 121 220 244 |
| Cl7 | 1 | 0.85 4.20 5.93 | 81 179 213 |
| Cl8 | 1 | 2.94 7.14 8.69 | 150 234 258 |
| Cl9 | 1 | 2.14 6.01 7.52 | 128 215 240 |
| Cl10 | 1 | 3.04 6.98 9.55 | 153 231 271 |
| Cl11 | 1 | 2.77 7.36 9.27 | 146 238 267 |
| Cl12 | 1 | 1.88 5.92 7.59 | 120 213 241 |
| Cl13 | 1 | 2.02 6.40 7.62 | 124 222 242 |
| Cl14 | 1 | 1.88 6.30 7.31 | 120 220 237 |
| Cl15 | 1 | 2.76 7.17 9.00 | 146 235 263 |
| Cl16 | 1 | 2.94 7.25 9.53 | 150 236 270 |
| Cl17 | 1 | 1.91 6.06 7.41 | 121 216 238 |
| Cl18 | 1 | 2.79 7.66 9.40 | 146 242 269 |
| Cl19 | 1 | 2.56 7.83 9.02 | 140 245 263 |
| Cl20 | 1 | 2.72 7.61 9.24 | 145 242 266 |
| Cl21 | 1 | 2.21 6.08 7.73 | 130 216 243 |
| Cl22 | 1 | 1.95 5.84 7.50 | 122 212 240 |
| Cl23 | 1 | 2.02 5.96 7.83 | 124 214 245 |
| Cl24 | 1 | 3.03 6.95 9.11 | 153 231 264 |
| Cl25 | 1 | 2.99 6.58 8.91 | 151 225 261 |
| Cl26 | 1 | 0.76 4.54 6.26 | 76 187 219 |
| Cl27 | 1 | 3.00 7.17 9.16 | 152 234 265 |
| Cl28 | 1 | 2.79 7.62 9.27 | 146 242 267 |
| Cl29 | 1 | 1.97 6.11 7.59 | 123 217 241 |
| Cl30 | 1 | 1.67 6.29 7.74 | 113 220 244 |
| Cl31 | 1 | 3.16 7.16 8.75 | 156 234 259 |
| Cl32 | 1 | 2.25 6.10 7.37 | 131 216 238 |
| Cl33 | 1 | 2.84 7.23 9.33 | 148 236 268 |
| Cl34 | 1 | 1.87 5.96 7.07 | 120 214 233 |
| Cl35 | 1 | 2.96 7.20 9.42 | 151 235 269 |
| Cl36 | 1 | 3.30 7.31 9.25 | 159 237 266 |
| Cl37 | 1 | 1.87 6.09 7.31 | 120 216 237 |
| Cl38 | 1 | 2.97 6.13 8.72 | 151 217 259 |
| Cl39 | 1 | 1.92 6.35 7.83 | 121 221 245 |
| Cl40 | 1 | 2.11 5.98 7.35 | 127 214 237 |
| Cl41 | 1 | 1.85 6.13 7.25 | 119 217 236 |
| Cl42 | 1 | 1.99 6.15 7.24 | 123 217 236 |

#### The modes

Dividing Φ by the square roots of the two masses gives the dynamical matrix, whose eigenvalues are the squared frequencies. Three are the crystal's rigid translations, which leaves 165 optical modes. The matrix was first split by the point group's representations, so that each mode has a label however close two frequencies lie. By symmetry the optical modes are 165A, allowed in both Raman and infrared spectra.

For the highest mode the eigenvalue is 0.6783 eV/Å²/amu, and 521.47 × √0.6783 = 429.5 cm⁻¹. These are transverse frequencies, without the field of a long polar wave. The number of atoms that take part is the inverse of the sum of the squares of their shares of the kinetic energy.

| Mode | cm⁻¹ | THz | Symmetry | Allowed in | Atoms taking part | Kinetic energy and motion |
| --- | --- | --- | --- | --- | --- | --- |
| 1 | 25.5 | 0.76 | A | Raman and infrared | 3.8 | Bi 65%, Cl 34% |
| 2 | 27.0 | 0.81 | A | Raman and infrared | 4.7 | Bi 61%, Cl 36% |
| 3 | 32.4 | 0.97 | A | Raman and infrared | 6.1 | Bi 63%, Cl 34% |
| 4 | 35.2 | 1.06 | A | Raman and infrared | 8.0 | Bi 49%, Cl 46% |
| 5 | 39.1 | 1.17 | A | Raman and infrared | 17.9 | Cl 56%, Bi 35% |
| 6 | 41.3 | 1.24 | A | Raman and infrared | 12.2 | Bi 48%, Cl 46% |
| 7 | 43.0 | 1.29 | A | Raman and infrared | 19.8 | Cl 56%, Bi 36% |
| 8 | 46.2 | 1.38 | A | Raman and infrared | 16.0 | Cl 52%, Bi 41% |
| 9 | 48.6 | 1.46 | A | Raman and infrared | 16.2 | Cl 50%, Bi 43% |
| 10 | 52.9 | 1.59 | A | Raman and infrared | 26.1 | Cl 64%, Bi 25% |
| 11 | 55.3 | 1.66 | A | Raman and infrared | 39.6 | Cl 75% |
| 12 | 59.5 | 1.79 | A | Raman and infrared | 34.0 | Cl 82% |
| 13 | 62.1 | 1.86 | A | Raman and infrared | 35.3 | Cl 77% |
| 14 | 63.2 | 1.89 | A | Raman and infrared | 15.2 | Cl 74%, Bi 18% |
| 15 | 68.3 | 2.05 | A | Raman and infrared | 15.6 | Cl 72%, Bi 22% |
| 16 | 68.8 | 2.06 | A | Raman and infrared | 16.5 | Cl 56%, Bi 37% |
| 17 | 71.6 | 2.15 | A | Raman and infrared | 23.2 | Cl 68%, Bi 26% |
| 18 | 73.5 | 2.20 | A | Raman and infrared | 17.0 | Cl 63%, Bi 31% |
| 19 | 76.2 | 2.28 | A | Raman and infrared | 5.0 | Cl 86% |
| 20 | 77.1 | 2.31 | A | Raman and infrared | 3.3 | Cl 86% |
| 21 | 78.3 | 2.35 | A | Raman and infrared | 13.0 | Cl 52%, Bi 42% |
| 22 | 80.6 | 2.42 | A | Raman and infrared | 28.3 | Cl 85% |
| 23 | 85.0 | 2.55 | A | Raman and infrared | 22.3 | Cl 77%, Bi 17% |
| 24 | 87.0 | 2.61 | A | Raman and infrared | 30.2 | Cl 81% |
| 25 | 89.8 | 2.69 | A | Raman and infrared | 31.8 | Cl 80% |
| 26 | 92.8 | 2.78 | A | Raman and infrared | 24.0 | Cl 84% |
| 27 | 96.5 | 2.89 | A | Raman and infrared | 20.7 | Cl 81% |
| 28 | 97.3 | 2.92 | A | Raman and infrared | 18.4 | Cl 92% |
| 29 | 99.9 | 3.00 | A | Raman and infrared | 24.0 | Cl 89% |
| 30 | 100.8 | 3.02 | A | Raman and infrared | 26.4 | Cl 90% |
| 31 | 102.1 | 3.06 | A | Raman and infrared | 20.6 | Cl 88% |
| 32 | 103.4 | 3.10 | A | Raman and infrared | 17.3 | Cl 86% |
| 33 | 104.4 | 3.13 | A | Raman and infrared | 30.8 | Cl 84% |
| 34 | 106.5 | 3.19 | A | Raman and infrared | 22.9 | Cl 91% |
| 35 | 108.7 | 3.26 | A | Raman and infrared | 12.5 | Cl 94% |
| 36 | 110.7 | 3.32 | A | Raman and infrared | 26.3 | Cl 84% |
| 37 | 111.7 | 3.35 | A | Raman and infrared | 17.2 | Cl 86% |
| 38 | 112.9 | 3.39 | A | Raman and infrared | 11.7 | Cl 88% |
| 39 | 115.1 | 3.45 | A | Raman and infrared | 29.4 | Cl 89% |
| 40 | 116.2 | 3.48 | A | Raman and infrared | 29.8 | Cl 84% |
| 41 | 117.9 | 3.54 | A | Raman and infrared | 31.0 | Cl 79% |
| 42 | 119.4 | 3.58 | A | Raman and infrared | 30.4 | Cl 80%, Al 16% |
| 43 | 120.3 | 3.61 | A | Raman and infrared | 16.0 | Cl 84% |
| 44 | 123.3 | 3.70 | A | Raman and infrared | 23.5 | Cl 86% |
| 45 | 125.0 | 3.75 | A | Raman and infrared | 28.1 | Cl 77% |
| 46 | 126.6 | 3.79 | A | Raman and infrared | 26.2 | Cl 87% |
| 47 | 127.7 | 3.83 | A | Raman and infrared | 24.4 | Cl 86% |
| 48 | 130.5 | 3.91 | A | Raman and infrared | 25.3 | Cl 80% |
| 49 | 131.3 | 3.94 | A | Raman and infrared | 25.2 | Cl 84% |
| 50 | 133.8 | 4.01 | A | Raman and infrared | 28.1 | Cl 83% |
| 51 | 136.2 | 4.08 | A | Raman and infrared | 22.1 | Cl 91% |
| 52 | 138.1 | 4.14 | A | Raman and infrared | 28.8 | Cl 83% |
| 53 | 138.4 | 4.15 | A | Raman and infrared | 24.8 | Cl 91% |
| 54 | 142.5 | 4.27 | A | Raman and infrared | 13.0 | Cl 95% |
| 55 | 144.7 | 4.34 | A | Raman and infrared | 35.2 | Cl 83% |
| 56 | 146.3 | 4.39 | A | Raman and infrared | 27.8 | Cl 89% |
| 57 | 147.2 | 4.41 | A | Raman and infrared | 25.0 | Cl 88% |
| 58 | 147.8 | 4.43 | A | Raman and infrared | 21.7 | Cl 87% |
| 59 | 150.0 | 4.50 | A | Raman and infrared | 22.6 | Cl 91% |
| 60 | 153.9 | 4.61 | A | Raman and infrared | 29.2 | Cl 83% |
| 61 | 156.5 | 4.69 | A | Raman and infrared | 10.7 | Cl 90% |
| 62 | 158.6 | 4.75 | A | Raman and infrared | 21.1 | Cl 89% |
| 63 | 161.7 | 4.85 | A | Raman and infrared | 27.4 | Cl 93% |
| 64 | 164.7 | 4.94 | A | Raman and infrared | 30.2 | Cl 86% |
| 65 | 167.0 | 5.01 | A | Raman and infrared | 25.6 | Cl 89% |
| 66 | 170.7 | 5.12 | A | Raman and infrared | 31.3 | Cl 84% |
| 67 | 171.6 | 5.14 | A | Raman and infrared | 32.9 | Cl 86% |
| 68 | 173.5 | 5.20 | A | Raman and infrared | 28.8 | Cl 90% |
| 69 | 174.8 | 5.24 | A | Raman and infrared | 32.6 | Cl 86% |
| 70 | 177.4 | 5.32 | A | Raman and infrared | 35.0 | Cl 87% |
| 71 | 178.5 | 5.35 | A | Raman and infrared | 30.4 | Cl 85% |
| 72 | 180.0 | 5.40 | A | Raman and infrared | 20.4 | Cl 87% |
| 73 | 181.7 | 5.45 | A | Raman and infrared | 25.8 | Cl 88% |
| 74 | 183.9 | 5.51 | A | Raman and infrared | 30.4 | Cl 85% |
| 75 | 185.8 | 5.57 | A | Raman and infrared | 29.0 | Cl 88% |
| 76 | 186.8 | 5.60 | A | Raman and infrared | 30.3 | Cl 90% |
| 77 | 189.5 | 5.68 | A | Raman and infrared | 22.2 | Cl 96% |
| 78 | 190.6 | 5.71 | A | Raman and infrared | 21.8 | Cl 93% |
| 79 | 191.3 | 5.74 | A | Raman and infrared | 31.1 | Cl 84% |
| 80 | 194.2 | 5.82 | A | Raman and infrared | 25.9 | Cl 91% |
| 81 | 195.4 | 5.86 | A | Raman and infrared | 24.5 | Cl 94% |
| 82 | 196.6 | 5.90 | A | Raman and infrared | 21.3 | Cl 94% |
| 83 | 197.0 | 5.91 | A | Raman and infrared | 27.9 | Cl 93% |
| 84 | 198.6 | 5.95 | A | Raman and infrared | 29.3 | Cl 90% |
| 85 | 202.8 | 6.08 | A | Raman and infrared | 28.7 | Cl 86% |
| 86 | 203.1 | 6.09 | A | Raman and infrared | 33.8 | Cl 89% |
| 87 | 204.1 | 6.12 | A | Raman and infrared | 30.0 | Cl 86% |
| 88 | 205.7 | 6.17 | A | Raman and infrared | 31.9 | Cl 85% |
| 89 | 209.0 | 6.26 | A | Raman and infrared | 33.4 | Cl 85% |
| 90 | 210.5 | 6.31 | A | Raman and infrared | 33.0 | Cl 90% |
| 91 | 212.9 | 6.38 | A | Raman and infrared | 29.7 | Cl 89% |
| 92 | 215.2 | 6.45 | A | Raman and infrared | 32.1 | Cl 85% |
| 93 | 217.7 | 6.53 | A | Raman and infrared | 28.8 | Cl 86% |
| 94 | 219.5 | 6.58 | A | Raman and infrared | 31.8 | Cl 82% |
| 95 | 220.0 | 6.59 | A | Raman and infrared | 30.6 | Cl 85% |
| 96 | 221.3 | 6.63 | A | Raman and infrared | 29.5 | Cl 87% |
| 97 | 224.6 | 6.73 | A | Raman and infrared | 14.1 | Cl 89% |
| 98 | 225.6 | 6.76 | A | Raman and infrared | 25.6 | Cl 91% |
| 99 | 226.3 | 6.79 | A | Raman and infrared | 16.8 | Cl 88% |
| 100 | 229.3 | 6.87 | A | Raman and infrared | 21.2 | Cl 83%, Al 16% |
| 101 | 231.3 | 6.93 | A | Raman and infrared | 29.5 | Cl 89% |
| 102 | 234.4 | 7.03 | A | Raman and infrared | 5.2 | Cl 91% |
| 103 | 236.9 | 7.10 | A | Raman and infrared | 35.3 | Cl 92% |
| 104 | 237.3 | 7.11 | A | Raman and infrared | 27.7 | Cl 92% |
| 105 | 240.5 | 7.21 | A | Raman and infrared | 30.5 | Cl 91% |
| 106 | 241.6 | 7.24 | A | Raman and infrared | 24.9 | Cl 91% |
| 107 | 243.5 | 7.30 | A | Raman and infrared | 25.2 | Cl 96% |
| 108 | 245.0 | 7.34 | A | Raman and infrared | 23.2 | Cl 95% |
| 109 | 247.3 | 7.41 | A | Raman and infrared | 22.7 | Cl 91% |
| 110 | 247.9 | 7.43 | A | Raman and infrared | 30.2 | Cl 92% |
| 111 | 250.2 | 7.50 | A | Raman and infrared | 21.3 | Cl 94% |
| 112 | 250.5 | 7.51 | A | Raman and infrared | 23.8 | Cl 92% |
| 113 | 253.1 | 7.59 | A | Raman and infrared | 26.4 | Cl 94% |
| 114 | 254.5 | 7.63 | A | Raman and infrared | 19.1 | Cl 97% |
| 115 | 256.5 | 7.69 | A | Raman and infrared | 20.4 | Cl 95% |
| 116 | 259.6 | 7.78 | A | Raman and infrared | 21.6 | Cl 94% |
| 117 | 261.1 | 7.83 | A | Raman and infrared | 18.4 | Cl 94% |
| 118 | 263.5 | 7.90 | A | Raman and infrared | 27.2 | Cl 90% |
| 119 | 265.8 | 7.97 | A | Raman and infrared | 27.6 | Cl 88% |
| 120 | 270.4 | 8.11 | A | Raman and infrared | 28.9 | Cl 88% |
| 121 | 271.1 | 8.13 | A | Raman and infrared | 8.8 | Cl 99% |
| 122 | 272.9 | 8.18 | A | Raman and infrared | 19.3 | Cl 97% |
| 123 | 275.9 | 8.27 | A | Raman and infrared | 25.6 | Cl 93% |
| 124 | 276.6 | 8.29 | A | Raman and infrared | 16.8 | Cl 98% |
| 125 | 278.5 | 8.35 | A | Raman and infrared | 20.3 | Cl 94% |
| 126 | 292.0 | 8.75 | A | Raman and infrared | 11.6 | Cl 90%; stretches Al–Cl |
| 127 | 292.3 | 8.76 | A | Raman and infrared | 11.7 | Cl 92% |
| 128 | 295.0 | 8.84 | A | Raman and infrared | 22.4 | Cl 69%, Al 30%; stretches Al–Cl |
| 129 | 295.1 | 8.85 | A | Raman and infrared | 29.1 | Cl 90%; stretches Al–Cl |
| 130 | 296.3 | 8.88 | A | Raman and infrared | 19.1 | Cl 92% |
| 131 | 297.6 | 8.92 | A | Raman and infrared | 15.6 | Cl 92%; stretches Al–Cl |
| 132 | 298.6 | 8.95 | A | Raman and infrared | 16.1 | Cl 79%, Al 21%; stretches Al–Cl |
| 133 | 299.5 | 8.98 | A | Raman and infrared | 21.9 | Cl 88%; stretches Al–Cl |
| 134 | 299.9 | 8.99 | A | Raman and infrared | 19.5 | Cl 93% |
| 135 | 302.7 | 9.07 | A | Raman and infrared | 17.8 | Cl 83%, Al 17%; stretches Al–Cl |
| 136 | 304.5 | 9.13 | A | Raman and infrared | 16.2 | Cl 81%, Al 18%; stretches Al–Cl |
| 137 | 305.8 | 9.17 | A | Raman and infrared | 16.0 | Cl 76%, Al 23%; stretches Al–Cl |
| 138 | 308.9 | 9.26 | A | Raman and infrared | 16.7 | Cl 68%, Al 32%; stretches Al–Cl |
| 139 | 309.6 | 9.28 | A | Raman and infrared | 18.6 | Cl 54%, Al 45%; stretches Al–Cl |
| 140 | 313.4 | 9.39 | A | Raman and infrared | 17.3 | Cl 52%, Al 47%; stretches Al–Cl |
| 141 | 318.9 | 9.56 | A | Raman and infrared | 21.6 | Cl 51%, Al 48%; stretches Al–Cl |
| 142 | 326.8 | 9.80 | A | Raman and infrared | 19.8 | Al 53%, Cl 46%; stretches Al–Cl |
| 143 | 332.9 | 9.98 | A | Raman and infrared | 11.2 | Al 58%, Cl 41%; stretches Al–Cl |
| 144 | 336.2 | 10.08 | A | Raman and infrared | 17.2 | Al 54%, Cl 45%; stretches Al–Cl |
| 145 | 339.3 | 10.17 | A | Raman and infrared | 17.8 | Al 60%, Cl 39%; stretches Al–Cl |
| 146 | 345.0 | 10.34 | A | Raman and infrared | 16.7 | Al 63%, Cl 36%; stretches Al–Cl |
| 147 | 346.5 | 10.39 | A | Raman and infrared | 3.3 | Al 67%, Cl 31%; stretches Al–Cl |
| 148 | 351.4 | 10.54 | A | Raman and infrared | 9.3 | Al 63%, Cl 36%; stretches Al–Cl |
| 149 | 358.2 | 10.74 | A | Raman and infrared | 5.8 | Al 69%, Cl 30%; stretches Al–Cl |
| 150 | 361.3 | 10.83 | A | Raman and infrared | 14.2 | Al 67%, Cl 31%; stretches Al–Cl |
| 151 | 364.3 | 10.92 | A | Raman and infrared | 11.6 | Al 68%, Cl 31%; stretches Al–Cl |
| 152 | 373.8 | 11.21 | A | Raman and infrared | 11.7 | Al 69%, Cl 30%; stretches Al–Cl |
| 153 | 377.7 | 11.32 | A | Raman and infrared | 9.0 | Al 68%, Cl 31%; stretches Al–Cl |
| 154 | 381.6 | 11.44 | A | Raman and infrared | 6.4 | Al 72%, Cl 28%; stretches Al–Cl |
| 155 | 388.4 | 11.65 | A | Raman and infrared | 10.4 | Al 72%, Cl 28%; stretches Al–Cl |
| 156 | 391.9 | 11.75 | A | Raman and infrared | 14.3 | Al 73%, Cl 27%; stretches Al–Cl |
| 157 | 397.0 | 11.90 | A | Raman and infrared | 9.1 | Al 74%, Cl 25%; stretches Al–Cl |
| 158 | 399.5 | 11.98 | A | Raman and infrared | 13.1 | Al 74%, Cl 26%; stretches Al–Cl |
| 159 | 402.1 | 12.06 | A | Raman and infrared | 13.3 | Al 76%, Cl 24%; stretches Al–Cl |
| 160 | 404.1 | 12.12 | A | Raman and infrared | 10.6 | Al 75%, Cl 25%; stretches Al–Cl |
| 161 | 406.1 | 12.18 | A | Raman and infrared | 11.8 | Al 76%, Cl 24%; stretches Al–Cl |
| 162 | 416.6 | 12.49 | A | Raman and infrared | 8.1 | Al 77%, Cl 23%; stretches Al–Cl |
| 163 | 419.8 | 12.59 | A | Raman and infrared | 6.7 | Al 77%, Cl 23%; stretches Al–Cl |
| 164 | 424.3 | 12.72 | A | Raman and infrared | 9.9 | Al 77%, Cl 23%; stretches Al–Cl |
| 165 | 429.5 | 12.88 | A | Raman and infrared | 9.2 | Al 77%, Cl 23%; stretches Al–Cl |

The eigenvectors of the lowest and highest modes follow, weighted by mass and of unit length, with one partner of any degenerate set:

| Atom | 25 cm⁻¹ (A) | 27 cm⁻¹ (A) | 32 cm⁻¹ (A) | 424 cm⁻¹ (A) | 429 cm⁻¹ (A) |
| --- | --- | --- | --- | --- | --- |
| Al1 | -0.025 0.005 0.009 | -0.030 0.020 -0.036 | 0.031 -0.060 -0.027 | -0.016 -0.117 -0.100 | 0.000 0.020 0.000 |
| Al2 | -0.004 0.016 0.021 | 0.027 -0.035 0.002 | -0.004 0.017 0.006 | 0.107 -0.053 -0.195 | 0.132 -0.062 -0.200 |
| Al3 | -0.015 0.018 0.019 | -0.009 0.017 0.032 | 0.043 0.000 0.000 | -0.113 -0.135 0.078 | 0.209 -0.212 0.061 |
| Al4 | -0.018 0.019 0.002 | -0.022 -0.062 -0.028 | -0.063 -0.036 0.011 | -0.268 0.054 -0.138 | 0.261 -0.023 -0.149 |
| Al5 | -0.021 0.002 0.033 | -0.007 0.010 0.008 | -0.029 0.038 0.015 | 0.152 -0.099 -0.221 | 0.129 -0.070 -0.212 |
| Al6 | 0.036 -0.043 -0.024 | -0.009 0.028 0.017 | 0.046 -0.015 -0.016 | 0.100 0.252 -0.054 | 0.124 -0.345 0.038 |
| Al7 | -0.016 -0.009 0.000 | -0.031 -0.005 -0.016 | -0.001 -0.040 -0.029 | 0.266 0.049 0.383 | 0.226 -0.173 -0.390 |
| Al8 | -0.023 -0.011 0.018 | -0.029 -0.006 -0.013 | 0.003 -0.022 -0.019 | 0.117 -0.349 0.091 | 0.061 -0.262 0.026 |
| Al9 | -0.035 0.035 -0.001 | -0.036 -0.030 0.043 | -0.052 -0.061 0.026 | -0.108 0.156 -0.031 | -0.044 -0.111 0.005 |
| Al10 | 0.035 0.023 0.021 | 0.044 0.062 -0.030 | 0.045 0.018 0.010 | -0.007 -0.084 -0.003 | -0.023 0.026 0.029 |
| Bi1 | -0.069 -0.042 -0.030 | -0.145 0.120 0.064 | -0.391 0.419 0.032 | 0.011 -0.005 0.005 | 0.001 -0.006 0.001 |
| Bi2 | -0.008 0.110 0.061 | 0.364 -0.461 -0.307 | -0.031 0.134 0.127 | -0.001 -0.010 -0.002 | 0.007 -0.020 0.007 |
| Bi3 | -0.255 0.238 0.110 | -0.182 0.099 0.211 | 0.234 -0.398 -0.002 | 0.003 0.009 0.022 | 0.000 -0.006 -0.016 |
| Bi4 | 0.475 -0.420 -0.297 | 0.095 0.185 0.036 | 0.169 0.051 -0.133 | 0.002 0.004 -0.014 | 0.005 -0.004 -0.004 |
| Cl1 | -0.044 -0.021 -0.030 | -0.038 0.008 0.022 | 0.030 -0.041 -0.021 | -0.019 -0.022 -0.014 | -0.019 0.039 0.036 |
| Cl2 | -0.035 -0.009 0.036 | -0.044 -0.003 0.003 | -0.023 -0.007 0.025 | -0.025 0.158 0.058 | -0.021 0.107 0.060 |
| Cl3 | -0.079 -0.004 -0.020 | -0.054 0.018 -0.055 | 0.083 -0.069 -0.033 | -0.012 0.028 -0.004 | 0.004 -0.010 -0.001 |
| Cl4 | -0.102 0.032 0.026 | -0.062 0.039 0.040 | 0.098 -0.033 -0.002 | 0.004 0.002 -0.020 | -0.022 0.009 -0.017 |
| Cl5 | -0.039 0.023 0.005 | -0.042 -0.047 0.059 | -0.059 -0.052 -0.018 | 0.069 -0.038 0.015 | -0.007 -0.007 0.010 |
| Cl6 | -0.040 0.058 -0.036 | -0.041 0.000 0.039 | -0.061 -0.047 0.076 | 0.013 -0.020 -0.012 | 0.027 0.004 -0.002 |
| Cl7 | -0.051 -0.139 0.019 | 0.038 0.074 0.019 | 0.020 0.050 0.030 | 0.000 -0.007 0.002 | 0.004 0.004 -0.001 |
| Cl8 | -0.063 0.012 0.005 | 0.015 0.061 -0.054 | 0.065 -0.008 -0.046 | -0.002 0.052 0.022 | 0.002 -0.013 -0.009 |
| Cl9 | 0.001 0.041 0.030 | 0.027 -0.166 -0.014 | 0.001 0.034 -0.019 | -0.017 0.020 0.009 | -0.027 0.028 0.008 |
| Cl10 | -0.012 0.006 0.034 | 0.038 0.028 0.010 | -0.007 0.046 0.022 | -0.059 0.022 0.075 | -0.064 0.022 0.074 |
| Cl11 | -0.017 -0.047 -0.040 | -0.010 0.035 0.026 | 0.055 -0.007 0.013 | 0.055 -0.075 0.011 | -0.091 0.126 -0.021 |
| Cl12 | -0.018 0.080 0.056 | -0.001 0.025 0.086 | 0.048 0.007 -0.032 | 0.028 -0.001 -0.026 | -0.051 0.020 0.019 |
| Cl13 | -0.069 0.054 0.061 | -0.054 -0.007 0.105 | -0.019 -0.082 -0.021 | 0.013 -0.036 -0.020 | -0.002 0.021 0.013 |
| Cl14 | -0.008 0.028 0.028 | -0.017 -0.099 -0.150 | -0.090 -0.022 0.063 | 0.017 -0.020 0.013 | -0.014 0.004 0.014 |
| Cl15 | -0.023 -0.009 0.023 | -0.034 -0.014 -0.045 | -0.002 -0.041 -0.030 | -0.042 0.041 -0.024 | -0.040 0.038 0.017 |
| Cl16 | -0.024 -0.016 0.023 | -0.034 -0.007 -0.022 | 0.006 -0.046 -0.030 | -0.038 0.044 0.056 | -0.007 0.015 0.006 |
| Cl17 | -0.024 0.004 0.055 | -0.005 0.058 0.035 | -0.027 0.150 0.022 | -0.040 0.023 0.007 | -0.025 0.017 0.009 |
| Cl18 | -0.017 0.014 0.029 | -0.011 -0.050 -0.003 | -0.037 -0.009 0.015 | -0.063 0.028 0.089 | -0.060 0.026 0.083 |
| Cl19 | -0.028 0.020 0.020 | 0.036 0.003 -0.001 | 0.033 0.007 0.010 | -0.006 0.085 0.036 | -0.028 0.088 0.049 |
| Cl20 | 0.038 -0.041 0.006 | -0.032 0.021 -0.018 | 0.034 -0.026 -0.037 | -0.010 -0.129 -0.120 | -0.030 0.158 0.129 |
| Cl21 | 0.038 -0.128 0.022 | 0.059 0.085 0.050 | 0.048 0.031 -0.003 | 0.007 0.001 0.001 | 0.006 -0.003 -0.002 |
| Cl22 | 0.044 0.134 0.009 | 0.036 0.039 -0.158 | 0.050 0.028 0.043 | -0.003 0.004 0.006 | 0.009 -0.003 -0.012 |
| Cl23 | -0.026 0.085 0.012 | -0.037 0.030 -0.062 | 0.037 -0.150 -0.045 | 0.008 0.007 0.003 | 0.009 -0.004 0.000 |
| Cl24 | -0.028 -0.040 0.027 | -0.036 0.004 -0.016 | 0.032 -0.054 -0.015 | -0.001 0.019 -0.010 | -0.013 0.012 -0.004 |
| Cl25 | -0.025 0.000 0.018 | 0.013 0.003 -0.012 | 0.024 0.028 -0.026 | -0.013 0.035 -0.004 | -0.007 0.031 0.020 |
| Cl26 | 0.019 -0.058 -0.178 | 0.048 0.072 0.003 | -0.034 0.151 -0.079 | -0.005 0.004 0.014 | 0.000 0.001 -0.004 |
| Cl27 | -0.021 0.033 -0.021 | -0.026 -0.057 -0.020 | -0.073 -0.056 0.073 | 0.104 -0.077 0.026 | -0.058 0.054 -0.002 |
| Cl28 | -0.021 0.008 -0.005 | -0.022 -0.054 -0.009 | -0.055 -0.033 -0.035 | 0.081 -0.043 -0.137 | -0.123 0.048 0.146 |
| Cl29 | -0.008 0.019 0.012 | 0.138 -0.044 -0.011 | -0.007 0.024 0.010 | -0.010 0.001 0.012 | -0.018 0.002 0.012 |
| Cl30 | 0.001 0.074 0.002 | 0.171 0.123 -0.047 | 0.012 0.089 -0.005 | 0.002 0.006 0.000 | 0.004 -0.006 -0.013 |
| Cl31 | 0.055 0.009 0.026 | -0.037 0.030 -0.017 | 0.029 -0.050 0.022 | 0.000 0.033 0.012 | 0.001 -0.012 -0.010 |
| Cl32 | -0.041 0.072 -0.009 | -0.046 0.018 0.038 | -0.020 -0.134 0.046 | 0.006 -0.017 -0.003 | 0.005 0.012 0.004 |
| Cl33 | 0.043 0.023 0.049 | -0.008 0.029 0.055 | 0.053 -0.011 -0.010 | -0.051 0.026 -0.007 | -0.059 0.092 -0.021 |
| Cl34 | 0.043 -0.121 -0.130 | -0.013 0.039 0.014 | 0.045 -0.011 -0.039 | -0.018 -0.012 0.015 | -0.023 0.023 0.014 |
| Cl35 | -0.019 -0.016 -0.008 | -0.034 -0.003 -0.011 | 0.000 -0.033 -0.065 | -0.124 0.125 -0.040 | -0.080 0.108 0.001 |
| Cl36 | -0.016 0.013 0.013 | -0.033 0.013 -0.050 | -0.009 -0.083 0.018 | -0.070 0.013 0.033 | -0.083 0.031 0.082 |
| Cl37 | -0.017 0.030 0.003 | -0.020 -0.171 0.009 | -0.123 0.014 0.002 | 0.016 0.008 0.039 | -0.023 0.029 0.014 |
| Cl38 | 0.028 0.018 0.019 | -0.012 -0.024 0.045 | 0.014 0.018 -0.002 | -0.001 0.007 -0.002 | -0.014 0.017 0.006 |
| Cl39 | -0.018 0.007 0.040 | -0.063 0.012 0.018 | -0.148 0.055 0.024 | -0.034 0.005 0.020 | -0.018 -0.005 0.017 |
| Cl40 | -0.023 -0.002 0.014 | -0.051 -0.114 0.063 | -0.133 -0.038 0.022 | 0.007 -0.011 -0.003 | 0.007 0.007 0.009 |
| Cl41 | 0.179 0.059 0.077 | 0.040 0.080 0.023 | 0.069 0.043 0.066 | -0.003 0.013 -0.001 | 0.005 -0.007 -0.001 |
| Cl42 | 0.194 -0.077 -0.031 | 0.024 0.056 0.019 | 0.070 0.008 -0.028 | -0.003 -0.014 0.012 | -0.025 0.021 -0.013 |

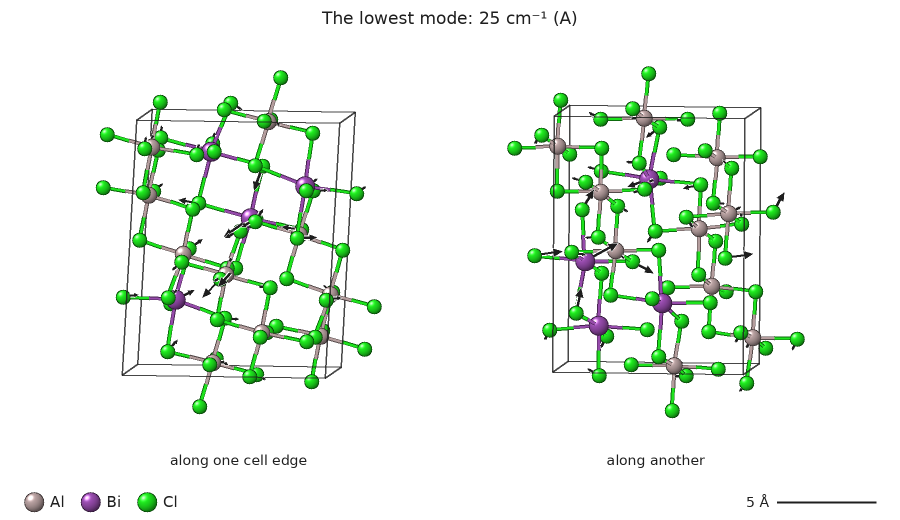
The lowest mode of ordering F1-28 (P1), at 25 cm⁻¹ (A). Its kinetic energy and motion: Bi 65%, Cl 34%. The arrows give the atoms' displacements, much enlarged and seen along two edges of the cell. Those under 15% of the largest are left out.

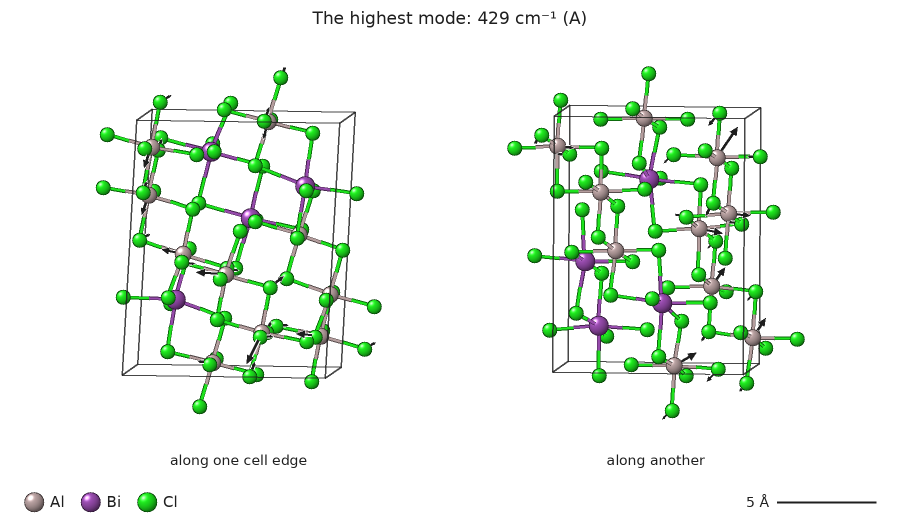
The highest mode of ordering F1-28 (P1), at 429 cm⁻¹ (A). Its kinetic energy and motion: Al 77%, Cl 23%; stretches Al–Cl. The arrows give the atoms' displacements, much enlarged and seen along two edges of the cell. Those under 15% of the largest are left out.

#### Convergence and error bars

To test the settings, a mode was frozen in, by 0.03 Å for the atom that moves most, in both senses. The table has its normal coordinate Q in Å √amu, and the returned forces projected on it, in eV/(Å √amu). The frequency is 521.47 times the root of (F₋ − F₊)/2Q.

| Mode | k-mesh | Cutoff (eV) | Q | F₊ | F₋ | cm⁻¹ |
| --- | --- | --- | --- | --- | --- | --- |
| 173 cm⁻¹ (A) | 3×2×2 | 500 | 0.63994 | -0.070792 | 0.070859 | 173.48 |
| 173 cm⁻¹ (A) | 4×4×3 | 500 | 0.63994 | -0.070790 | 0.070860 | 173.48 |
| 173 cm⁻¹ (A) | 3×2×2 | 650 | 0.63994 | -0.070821 | 0.070865 | 173.50 |
| 429 cm⁻¹ (A) | 3×2×2 | 500 | 0.32287 | -0.218909 | 0.219241 | 429.55 |
| 429 cm⁻¹ (A) | 4×4×3 | 500 | 0.32287 | -0.218909 | 0.219241 | 429.55 |
| 429 cm⁻¹ (A) | 3×2×2 | 650 | 0.32287 | -0.218951 | 0.219289 | 429.59 |

So the mode at 173 cm⁻¹ (A) moves by 0.00 for the finer mesh, 0.02 for the higher cutoff, 0.00 for freezing the mode in place of single atoms and 0.03 for the noise in the force constants, which add in quadrature to ±0.1 cm⁻¹.

So the mode at 429 cm⁻¹ (A) moves by 0.00 for the finer mesh, 0.04 for the higher cutoff, 0.08 for freezing the mode in place of single atoms and 0.03 for the noise in the force constants, which add in quadrature to ±0.1 cm⁻¹.

The error bars are numerical, and rounded up. They leave out the functional's own error, which is usually the larger, and all effects of temperature.

#### Against the learned potential

The search for structures calculated the same modes in its learned interatomic potential, which is neither PET-MAD nor PET-OMat, and returned the frequencies in the last column.

| Place | DFT (cm⁻¹) | Potential (cm⁻¹) |
| --- | --- | --- |
| 1 | 25 | 25 |
| 2 | 27 | 27 |
| 3 | 32 | 32 |
| 4 | 35 | 34 |
| 5 | 39 | 38 |
| 6 | 41 | 41 |
| 7 | 43 | 42 |
| 8 | 46 | 45 |
| 9 | 49 | 48 |
| 10 | 53 | 51 |
| 11 | 55 | 54 |
| 12 | 60 | 58 |
| 13 | 62 | 61 |
| 14 | 63 | 62 |
| 15 | 68 | 67 |
| 16 | 69 | 69 |
| 17 | 72 | 71 |
| 18 | 73 | 73 |
| 19 | 76 | 75 |
| 20 | 77 | 76 |
| 21 | 78 | 78 |
| 22 | 81 | 80 |
| 23 | 85 | 84 |
| 24 | 87 | 87 |
| 25 | 90 | 88 |
| 26 | 93 | 90 |
| 27 | 96 | 94 |
| 28 | 97 | 97 |
| 29 | 100 | 98 |
| 30 | 101 | 100 |
| 31 | 102 | 101 |
| 32 | 103 | 102 |
| 33 | 104 | 103 |
| 34 | 106 | 106 |
| 35 | 109 | 108 |
| 36 | 111 | 109 |
| 37 | 112 | 111 |
| 38 | 113 | 112 |
| 39 | 115 | 112 |
| 40 | 116 | 115 |
| 41 | 118 | 117 |
| 42 | 119 | 118 |
| 43 | 120 | 120 |
| 44 | 123 | 122 |
| 45 | 125 | 123 |
| 46 | 127 | 126 |
| 47 | 128 | 127 |
| 48 | 130 | 129 |
| 49 | 131 | 131 |
| 50 | 134 | 133 |
| 51 | 136 | 134 |
| 52 | 138 | 137 |
| 53 | 138 | 138 |
| 54 | 143 | 142 |
| 55 | 145 | 145 |
| 56 | 146 | 146 |
| 57 | 147 | 147 |
| 58 | 148 | 148 |
| 59 | 150 | 149 |
| 60 | 154 | 153 |
| 61 | 157 | 155 |
| 62 | 159 | 157 |
| 63 | 162 | 161 |
| 64 | 165 | 165 |
| 65 | 167 | 166 |
| 66 | 171 | 169 |
| 67 | 172 | 170 |
| 68 | 173 | 173 |
| 69 | 175 | 175 |
| 70 | 177 | 178 |
| 71 | 179 | 179 |
| 72 | 180 | 181 |
| 73 | 182 | 182 |
| 74 | 184 | 185 |
| 75 | 186 | 187 |
| 76 | 187 | 188 |
| 77 | 189 | 191 |
| 78 | 191 | 193 |
| 79 | 191 | 194 |
| 80 | 194 | 195 |
| 81 | 195 | 198 |
| 82 | 197 | 198 |
| 83 | 197 | 200 |
| 84 | 199 | 201 |
| 85 | 203 | 205 |
| 86 | 203 | 205 |
| 87 | 204 | 206 |
| 88 | 206 | 207 |
| 89 | 209 | 212 |
| 90 | 211 | 213 |
| 91 | 213 | 215 |
| 92 | 215 | 218 |
| 93 | 218 | 220 |
| 94 | 219 | 221 |
| 95 | 220 | 222 |
| 96 | 221 | 224 |
| 97 | 225 | 226 |
| 98 | 226 | 228 |
| 99 | 226 | 229 |
| 100 | 229 | 233 |
| 101 | 231 | 234 |
| 102 | 234 | 238 |
| 103 | 237 | 240 |
| 104 | 237 | 242 |
| 105 | 240 | 244 |
| 106 | 242 | 246 |
| 107 | 243 | 248 |
| 108 | 245 | 249 |
| 109 | 247 | 251 |
| 110 | 248 | 252 |
| 111 | 250 | 254 |
| 112 | 251 | 255 |
| 113 | 253 | 258 |
| 114 | 255 | 259 |
| 115 | 256 | 261 |
| 116 | 260 | 264 |
| 117 | 261 | 266 |
| 118 | 263 | 267 |
| 119 | 266 | 270 |
| 120 | 270 | 274 |
| 121 | 271 | 275 |
| 122 | 273 | 277 |
| 123 | 276 | 280 |
| 124 | 277 | 281 |
| 125 | 279 | 283 |
| 126 | 292 | 298 |
| 127 | 292 | 299 |
| 128 | 295 | 302 |
| 129 | 295 | 302 |
| 130 | 296 | 303 |
| 131 | 298 | 304 |
| 132 | 299 | 306 |
| 133 | 299 | 307 |
| 134 | 300 | 308 |
| 135 | 303 | 311 |
| 136 | 305 | 312 |
| 137 | 306 | 313 |
| 138 | 309 | 317 |
| 139 | 310 | 319 |
| 140 | 313 | 323 |
| 141 | 319 | 329 |
| 142 | 327 | 337 |
| 143 | 333 | 343 |
| 144 | 336 | 346 |
| 145 | 339 | 349 |
| 146 | 345 | 354 |
| 147 | 346 | 356 |
| 148 | 351 | 362 |
| 149 | 358 | 368 |
| 150 | 361 | 371 |
| 151 | 364 | 375 |
| 152 | 374 | 385 |
| 153 | 378 | 388 |
| 154 | 382 | 391 |
| 155 | 388 | 400 |
| 156 | 392 | 403 |
| 157 | 397 | 408 |
| 158 | 399 | 410 |
| 159 | 402 | 413 |
| 160 | 404 | 416 |
| 161 | 406 | 418 |
| 162 | 417 | 429 |
| 163 | 420 | 431 |
| 164 | 424 | 436 |
| 165 | 429 | 441 |

Paired in order of frequency, the learned potential's 165 optical modes differ from DFT's by 5 cm⁻¹ in root mean square, and by 12 at most. Above 100 cm⁻¹ the potential is 1.3% higher at the median. Its lowest is 25 cm⁻¹ and its highest 441. Each method is on its own relaxed cell.

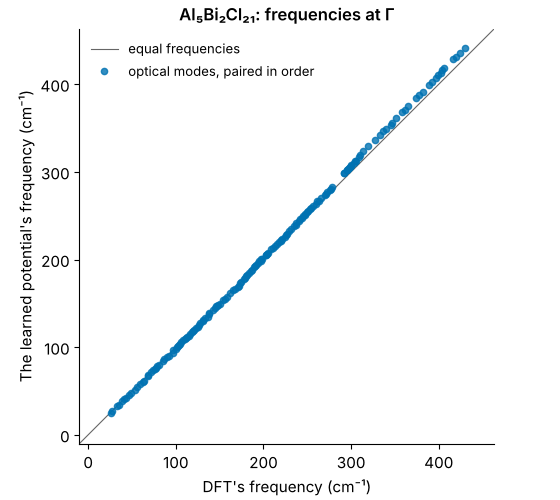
The optical frequencies at Γ of ordering F1-28 (P1), in the learned potential against DFT, paired in order of frequency and not by symmetry. An imaginary frequency is drawn as negative.

```
Our DFT code, r²SCAN+rVV10, a relaxation of the cell and the atoms: 56 atoms (P1 at rest), 3×3×2 k-points, 500 eV, 23 s on one NVIDIA GB200 GPU
Our DFT code, r²SCAN+rVV10, the forces and stress at rest: 56 atoms (P1 at rest), 3×3×2 k-points, 500 eV, 5 s on one NVIDIA GB200 GPU
Our DFT code, r²SCAN+rVV10, the forces of a displaced cell: 56 atoms (P1 at rest), 3×3×2 k-points, 500 eV, 5 s (median of 336 runs) on one NVIDIA GB200 GPU
Our DFT code, r²SCAN+rVV10, the forces of a frozen mode: 56 atoms (P1 at rest), 3×3×2 k-points, 500 eV, 5 s (median of 4 runs) on one NVIDIA GB200 GPU
Our DFT code, r²SCAN+rVV10, the forces of a frozen mode: 56 atoms (P1 at rest), 4×4×3 k-points, 500 eV, 9 s (median of 4 runs) on one NVIDIA GB200 GPU
Our DFT code, r²SCAN+rVV10, the forces of a frozen mode: 56 atoms (P1 at rest), 3×3×2 k-points, 650 eV, 6 s (median of 4 runs) on one NVIDIA GB200 GPU
Our DFT code, r²SCAN+rVV10, a relaxation of the cell and the atoms: 56 atoms (P1 at rest), 3×3×2 k-points, 500 eV, 22 s on one NVIDIA GB200 GPU
Our DFT code, r²SCAN+rVV10, the forces and stress at rest: 56 atoms (P1 at rest), 3×3×2 k-points, 500 eV, 5 s on one NVIDIA GB200 GPU
Our DFT code, r²SCAN+rVV10, the forces of a displaced cell: 56 atoms (P1 at rest), 3×3×2 k-points, 500 eV, 5 s (median of 336 runs) on one NVIDIA GB200 GPU
Our DFT code, r²SCAN+rVV10, the forces of a frozen mode: 56 atoms (P1 at rest), 3×3×2 k-points, 500 eV, 5 s (median of 4 runs) on one NVIDIA GB200 GPU
Our DFT code, r²SCAN+rVV10, the forces of a frozen mode: 56 atoms (P1 at rest), 4×4×3 k-points, 500 eV, 8 s (median of 4 runs) on one NVIDIA GB200 GPU
Our DFT code, r²SCAN+rVV10, the forces of a frozen mode: 56 atoms (P1 at rest), 3×3×2 k-points, 650 eV, 6 s (median of 4 runs) on one NVIDIA GB200 GPU
Our DFT code, r²SCAN+rVV10, a relaxation of the cell and the atoms: 56 atoms (P1 at rest), 3×2×2 k-points, 500 eV, 22 s on one NVIDIA GB200 GPU
Our DFT code, r²SCAN+rVV10, the forces and stress at rest: 56 atoms (P1 at rest), 3×2×2 k-points, 500 eV, 5 s on one NVIDIA GB200 GPU
Our DFT code, r²SCAN+rVV10, the forces of a displaced cell: 56 atoms (P1 at rest), 3×2×2 k-points, 500 eV, 5 s (median of 336 runs) on one NVIDIA GB200 GPU
Our DFT code, r²SCAN+rVV10, the forces of a frozen mode: 56 atoms (P1 at rest), 3×2×2 k-points, 500 eV, 5 s (median of 4 runs) on one NVIDIA GB200 GPU
Our DFT code, r²SCAN+rVV10, the forces of a frozen mode: 56 atoms (P1 at rest), 4×4×3 k-points, 500 eV, 8 s (median of 4 runs) on one NVIDIA GB200 GPU
Our DFT code, r²SCAN+rVV10, the forces of a frozen mode: 56 atoms (P1 at rest), 3×2×2 k-points, 650 eV, 6 s (median of 4 runs) on one NVIDIA GB200 GPU
```

### Limits

Only Γ was calculated, so these modes say nothing of distortions that enlarge the cell. They are harmonic, at 0 K.

## Permittivity and Born charges: polymorph F1 of Al5Bi2Cl21

Polymorph F1 of Al5Bi2Cl21 has several orderings, and each that is calculated stands for those nearest to it. At 300 K, ordering F1-1 (P1) stands for 50%, ordering F1-3 (P1) stands for 39% and ordering F1-28 (P1) stands for 11% of the polymorph.

### Ordering F1-1 (P1)

#### The electrons' response

A steady field polarises the electrons while the nuclei stay where they are. Density-functional perturbation theory gives that response, local fields included, here in r²SCAN in our DFT code, starting from a mesh of 2×2×2 k-points. The cell is the one that was relaxed for the vibrations, in r²SCAN+rVV10, and the axes are its Cartesian ones. The gap in this run is 4.06 eV.

It printed the following, with the sites numbered from 0 in the order Al1, Al2, Al3, Al4, Al5, Al6, Al7, Al8, Al9, Al10, Cl1, Cl2, Cl3, Cl4, Cl5, Cl6, Cl7, Cl8, Cl9, Cl10, Cl11, Cl12, Cl13, Cl14, Cl15, Cl16, Cl17, Cl18, Cl19, Cl20, Cl21, Cl22, Cl23, Cl24, Cl25, Cl26, Cl27, Cl28, Cl29, Cl30, Cl31, Cl32, Cl33, Cl34, Cl35, Cl36, Cl37, Cl38, Cl39, Cl40, Cl41, Cl42, Bi1, Bi2, Bi3, Bi4.

```
  ε∞ (high-frequency dielectric tensor):
        3.263816     0.204688     0.132972
        0.204688     3.156949    -0.175139
        0.132972    -0.175139     3.338579
  Born effective charges Z* (e; rows j = field, columns β = displacement):
    site 0:
         3.00863    0.68548    0.49141
         0.56716    2.65244   -0.29575
         0.32400   -0.42262    3.06635
    site 1:
         2.92906    0.46378    0.31553
         0.48356    2.71779   -0.33264
         0.26274   -0.39332    3.16419
    site 2:
         2.92874    0.68518    0.23032
         0.66766    2.72778   -0.35087
         0.19110   -0.31820    3.24517
    site 3:
         2.95442    0.50223    0.27313
         0.46215    2.74298   -0.41006
         0.33653   -0.37856    3.15965
    site 4:
         2.91449    0.32132    0.34853
         0.49648    2.69074   -0.49286
         0.22696   -0.56502    3.11382
    site 5:
         2.92510    0.52609    0.48585
         0.48314    2.70763   -0.35190
         0.52978   -0.38471    3.16279
    site 6:
         2.90024    0.53558    0.45970
         0.57745    2.79885   -0.24628
         0.45692   -0.29999    3.14229
    site 7:
         2.90404    0.40731    0.48309
         0.55090    2.67825   -0.37205
         0.44082   -0.58321    3.07400
    site 8:
         2.94288    0.40682    0.20993
         0.47182    2.56374   -0.52088
         0.29303   -0.47896    3.23413
    site 9:
         2.89221    0.38892    0.27809
         0.46311    2.65613   -0.59632
         0.28913   -0.48630    3.14489
    site 10:
        -0.40788   -0.01045    0.01705
         0.20099   -1.51412    0.70691
        -0.13441    0.46286   -1.38894
    site 11:
        -0.39297   -0.11197    0.15757
        -0.01218   -1.48754    0.75793
        -0.01328    0.45659   -1.46282
    site 12:
        -1.79983   -0.53647    0.29501
        -0.36079   -1.11519    0.23269
         0.05695    0.12681   -0.45962
    site 13:
        -1.75993   -0.19680   -0.53741
        -0.19690   -0.53643   -0.38997
        -0.26640   -0.22036   -1.16013
    site 14:
        -1.19240   -0.32522   -0.02743
        -0.35846   -1.23803    0.27950
         0.04709    0.20469   -0.62471
    site 15:
        -1.22040   -0.06425   -0.28466
        -0.05998   -0.53601   -0.13971
        -0.28100   -0.07207   -1.20033
    site 16:
        -0.51244   -0.04736   -0.02713
        -0.05863   -1.07016    0.27876
        -0.02571    0.28205   -1.38013
    site 17:
        -0.54883   -0.04016   -0.05159
        -0.10999   -1.01726    0.28256
        -0.11023    0.31407   -1.44584
    site 18:
        -1.21278   -0.38741    0.09382
        -0.58914   -1.63103    0.40077
         0.24911    0.47299   -0.54780
    site 19:
        -1.28582   -0.20830   -0.29515
        -0.12759   -0.54742   -0.15162
        -0.33727   -0.09701   -1.30454
    site 20:
        -1.27793   -0.35112   -0.06593
        -0.37081   -1.20808    0.27536
         0.03391    0.17741   -0.59739
    site 21:
        -1.18944   -0.16644   -0.42087
        -0.12942   -0.49890   -0.29616
        -0.57355   -0.43185   -1.65735
    site 22:
        -0.44763    0.06833   -0.27204
        -0.01765   -1.06455    0.17058
        -0.25332    0.44276   -1.86751
    site 23:
        -0.41559    0.04245   -0.09946
        -0.05203   -0.97700    0.18534
         0.08715    0.49147   -1.99722
    site 24:
        -1.99114   -0.30483    0.26735
        -0.31805   -1.83819    0.23931
         0.17297    0.27886   -0.38289
    site 25:
        -1.86924    0.01259   -0.70814
        -0.14807   -0.42022   -0.23541
        -0.30751   -0.05639   -1.10936
    site 26:
        -1.25382   -0.25150    0.03398
        -0.28301   -1.16382    0.21601
         0.05761    0.19655   -0.59987
    site 27:
        -1.20235   -0.16384   -0.28755
        -0.11450   -0.53570   -0.14623
        -0.30090   -0.11114   -1.22971
    site 28:
        -0.51792   -0.05833   -0.01614
        -0.10923   -1.04269    0.27436
        -0.03670    0.26166   -1.44130
    site 29:
        -0.40339    0.04500   -0.22453
        -0.00822   -1.01270    0.15368
        -0.20880    0.39363   -1.95988
    site 30:
        -1.29914   -0.33702   -0.04004
        -0.31525   -1.13958    0.22936
        -0.00595    0.20242   -0.58485
    site 31:
        -1.14690   -0.12542   -0.35491
        -0.08418   -0.46076   -0.21505
        -0.61665   -0.42843   -1.76821
    site 32:
        -1.35330   -0.29031    0.06174
        -0.47787   -1.60868    0.44625
         0.26819    0.46703   -0.61424
    site 33:
        -1.32140   -0.09385   -0.38880
        -0.05186   -0.39439   -0.12302
        -0.57991   -0.03804   -1.79064
    site 34:
        -0.38695    0.00238   -0.06766
        -0.03240   -0.95024    0.24231
         0.04162    0.36747   -2.00063
    site 35:
        -0.51211   -0.06475   -0.03330
        -0.07263   -1.06039    0.27664
        -0.03289    0.28507   -1.37603
    site 36:
        -1.30338   -0.29645   -0.08446
        -0.37203   -1.21529    0.23659
         0.06891    0.20898   -0.59774
    site 37:
        -1.16038   -0.14332   -0.38380
        -0.08416   -0.48696   -0.28606
        -0.56993   -0.40250   -1.67235
    site 38:
        -1.76778   -0.60372    0.21801
        -0.41152   -1.14974    0.23998
         0.02731    0.13670   -0.44436
    site 39:
        -1.77819   -0.21671   -0.56336
        -0.19311   -0.45239   -0.22868
        -0.31894   -0.19187   -1.18783
    site 40:
        -0.55342   -0.03921   -0.03938
        -0.16198   -1.07577    0.29949
        -0.08023    0.35167   -1.42109
    site 41:
        -0.42251    0.01219    0.00877
         0.26457   -1.51391    0.67947
        -0.15008    0.52351   -1.40975
    site 42:
        -1.17681   -0.32331   -0.00773
        -0.33522   -1.21233    0.24996
         0.05606    0.17404   -0.59758
    site 43:
        -1.22483   -0.12637   -0.25659
        -0.08111   -0.53164   -0.09989
        -0.31170   -0.11247   -1.19897
    site 44:
        -1.79052   -0.60064    0.30005
        -0.64899   -1.76743    0.27798
         0.17826    0.36842   -0.33950
    site 45:
        -1.84268   -0.32794   -0.58143
        -0.37374   -0.47596   -0.31909
        -0.30494   -0.06295   -1.15174
    site 46:
        -0.42236   -0.13383    0.06942
        -0.15471   -1.57469    0.64207
         0.00248    0.56067   -1.52461
    site 47:
        -0.55337   -0.05915   -0.00457
        -0.16258   -1.11113    0.31731
        -0.04627    0.31225   -1.47771
    site 48:
        -1.21813   -0.32847    0.01851
        -0.33753   -1.17412    0.31822
         0.06273    0.22084   -0.63047
    site 49:
        -1.20313   -0.09502   -0.30773
        -0.09224   -0.50682   -0.12126
        -0.29775   -0.00731   -1.27490
    site 50:
        -1.21277   -0.32249    0.00735
        -0.29823   -1.14687    0.22773
         0.00231    0.15517   -0.57099
    site 51:
        -1.22515   -0.11333   -0.26276
        -0.07942   -0.53329   -0.11879
        -0.31109   -0.08299   -1.29461
    site 52:
         4.03320    0.89865    0.26556
         0.91355    3.76993   -0.63301
         0.19376   -0.66467    4.43197
    site 53:
         4.17124    0.52055    0.38878
         0.34942    3.81018   -0.56080
         0.62416   -0.53785    4.26714
    site 54:
         4.12595    0.81036    0.42992
         0.76896    3.80698   -0.43319
         0.59332   -0.31583    4.19070
    site 55:
         4.14671    0.53056    0.48608
         0.52450    3.67402   -0.66956
         0.30052   -0.75202    4.34904
  Z* charge neutrality: 8.155e-2 e pre-enforcement
  solved inside a basis spanned on kpoints, on 4×4×4 k-points, taken by the longest dipole's decay: ε∞ is read to err by 1.4e-2, Z* by 1.0e-1 e
```

From the change between its meshes, our DFT code puts the error of ε∞ at 0.014 and that of the charges at 0.1 e.

The principal values of the electronic permittivity ε∞ are 2.891, 3.422 and 3.447, with a mean of 3.253. Their square roots, 1.700, 1.850 and 1.857, are the refractive indices well below the gap and above the vibrations.

#### Born charges

A Born charge Z*(αβ) is the dipole along α that appears for each Å that the atom moves along β, which is also the force along β in a field along α. The charges have to sum to zero over the cell. Our DFT code's raw ones missed that by 0.082 e, which it took off itself. The printed tensors come to the following in e, for one atom of each site:

| Site | Atoms | Mean | Principal values of the symmetric part |
| --- | --- | --- | --- |
| Al1 | 1 | 2.909 | 1.93 3.27 3.53 |
| Al2 | 1 | 2.937 | 2.13 3.31 3.37 |
| Al3 | 1 | 2.967 | 2.02 3.35 3.53 |
| Al4 | 1 | 2.952 | 2.12 3.34 3.40 |
| Al5 | 1 | 2.906 | 2.05 3.20 3.47 |
| Al6 | 1 | 2.932 | 1.98 3.24 3.57 |
| Al7 | 1 | 2.947 | 2.05 3.26 3.54 |
| Al8 | 1 | 2.885 | 1.92 3.27 3.47 |
| Al9 | 1 | 2.914 | 2.02 3.22 3.50 |
| Al10 | 1 | 2.898 | 2.01 3.19 3.49 |
| Cl1 | 1 | -1.104 | -2.05 -0.86 -0.40 |
| Cl2 | 1 | -1.114 | -2.09 -0.87 -0.39 |
| Cl3 | 1 | -1.125 | -2.06 -0.91 -0.41 |
| Cl4 | 1 | -1.152 | -2.03 -1.02 -0.41 |
| Cl5 | 1 | -1.018 | -1.59 -0.94 -0.52 |
| Cl6 | 1 | -0.986 | -1.51 -0.93 -0.52 |
| Cl7 | 1 | -0.988 | -1.55 -0.91 -0.50 |
| Cl8 | 1 | -1.004 | -1.60 -0.90 -0.52 |
| Cl9 | 1 | -1.131 | -2.09 -0.91 -0.39 |
| Cl10 | 1 | -1.046 | -1.65 -0.98 -0.51 |
| Cl11 | 1 | -1.028 | -1.63 -0.96 -0.50 |
| Cl12 | 1 | -1.115 | -2.07 -0.88 -0.39 |
| Cl13 | 1 | -1.127 | -2.01 -0.97 -0.40 |
| Cl14 | 1 | -1.130 | -2.10 -0.88 -0.42 |
| Cl15 | 1 | -1.404 | -2.29 -1.60 -0.32 |
| Cl16 | 1 | -1.133 | -2.13 -0.88 -0.39 |
| Cl17 | 1 | -1.006 | -1.51 -0.98 -0.53 |
| Cl18 | 1 | -0.989 | -1.55 -0.92 -0.50 |
| Cl19 | 1 | -1.001 | -1.58 -0.93 -0.50 |
| Cl20 | 1 | -1.125 | -2.06 -0.94 -0.37 |
| Cl21 | 1 | -1.008 | -1.57 -0.97 -0.49 |
| Cl22 | 1 | -1.125 | -2.10 -0.89 -0.39 |
| Cl23 | 1 | -1.192 | -2.04 -1.10 -0.44 |
| Cl24 | 1 | -1.169 | -2.10 -1.02 -0.39 |
| Cl25 | 1 | -1.113 | -2.08 -0.87 -0.39 |
| Cl26 | 1 | -0.983 | -1.54 -0.91 -0.50 |
| Cl27 | 1 | -1.039 | -1.62 -0.99 -0.51 |
| Cl28 | 1 | -1.107 | -2.04 -0.89 -0.39 |
| Cl29 | 1 | -1.121 | -2.08 -0.89 -0.40 |
| Cl30 | 1 | -1.139 | -2.06 -0.97 -0.39 |
| Cl31 | 1 | -1.017 | -1.62 -0.92 -0.52 |
| Cl32 | 1 | -1.115 | -2.08 -0.86 -0.41 |
| Cl33 | 1 | -0.996 | -1.56 -0.91 -0.52 |
| Cl34 | 1 | -0.985 | -1.52 -0.93 -0.51 |
| Cl35 | 1 | -1.299 | -2.48 -1.16 -0.26 |
| Cl36 | 1 | -1.157 | -2.15 -0.94 -0.38 |
| Cl37 | 1 | -1.174 | -2.16 -0.96 -0.40 |
| Cl38 | 1 | -1.047 | -1.66 -0.96 -0.52 |
| Cl39 | 1 | -1.008 | -1.58 -0.94 -0.51 |
| Cl40 | 1 | -0.995 | -1.56 -0.94 -0.49 |
| Cl41 | 1 | -0.977 | -1.51 -0.92 -0.50 |
| Cl42 | 1 | -1.018 | -1.57 -0.97 -0.51 |
| Bi1 | 1 | 4.078 | 2.74 4.50 4.99 |
| Bi2 | 1 | 4.083 | 3.06 4.43 4.75 |
| Bi3 | 1 | 4.041 | 2.87 4.42 4.83 |
| Bi4 | 1 | 4.057 | 2.88 4.48 4.81 |

The mean Born charges are +2.92 on Al (nominally +3), -1.08 on Cl (nominally -1) and +4.06 on Bi (nominally +3). A Born charge differs from the ion's own charge because electrons shift along the bonds as their lengths change. The nominal charges are only those assumed for the formula, and needn't be the ions' own.

#### The lattice's part

In a slow field the ions move too, along the modes that were calculated for the vibrations at Γ. A mode with the mass-weighted eigenvector e has the dipole p(α) = Σ Z*(αβ) e(β)/√m, summed over the atoms, and adds 4π(e²/4πε₀) p(α) p(β)/(V ω²) to the permittivity, where e²/4πε₀ = 14.400 eV Å.

For the mode that adds most, at 180 cm⁻¹ (A), |p|² is 0.41417 e²/amu, ω² is 0.11950 eV/Å²/amu and V is 1385.11 Å³. So it adds 4π × 14.400 × 0.41417/(1385.11 × 0.11950) = 0.453 to the trace, or 0.151 to the mean. All the real modes that carry a dipole follow.

| cm⁻¹ | Symmetry | Dipole p (e/√amu) | Δε xx | yy | zz | yz | xz | xy | Mean |
| --- | --- | --- | --- | --- | --- | --- | --- | --- | --- |
| 26.4 | A | 0.0019 0.0195 -0.0047 | 0.000 | 0.019 | 0.001 | -0.005 | 0.000 | 0.002 | 0.007 |
| 28.7 | A | 0.0169 -0.0021 0.0162 | 0.012 | 0.000 | 0.011 | -0.001 | 0.012 | -0.002 | 0.008 |
| 32.8 | A | -0.0001 -0.0055 0.0105 | 0.000 | 0.001 | 0.004 | -0.002 | 0.000 | 0.000 | 0.002 |
| 36.9 | A | 0.0245 -0.0205 -0.0056 | 0.016 | 0.011 | 0.001 | 0.003 | -0.004 | -0.013 | 0.009 |
| 39.8 | A | 0.0655 -0.0531 -0.0176 | 0.096 | 0.063 | 0.007 | 0.021 | -0.026 | -0.078 | 0.055 |
| 41.4 | A | 0.0195 0.0390 0.0079 | 0.008 | 0.031 | 0.001 | 0.006 | 0.003 | 0.016 | 0.014 |
| 45.0 | A | -0.0039 0.0068 -0.0061 | 0.000 | 0.001 | 0.001 | -0.001 | 0.000 | 0.000 | 0.001 |
| 47.3 | A | -0.0168 -0.0181 0.0127 | 0.004 | 0.005 | 0.003 | -0.004 | -0.003 | 0.005 | 0.004 |
| 48.1 | A | 0.0197 -0.0085 0.0106 | 0.006 | 0.001 | 0.002 | -0.001 | 0.003 | -0.003 | 0.003 |
| 51.1 | A | -0.0042 0.0056 0.0002 | 0.000 | 0.000 | 0.000 | 0.000 | 0.000 | 0.000 | 0.000 |
| 51.7 | A | -0.0034 0.0101 -0.0056 | 0.000 | 0.001 | 0.000 | -0.001 | 0.000 | 0.000 | 0.001 |
| 59.9 | A | 0.0352 -0.0449 0.0311 | 0.012 | 0.020 | 0.010 | -0.014 | 0.011 | -0.016 | 0.014 |
| 63.0 | A | -0.0378 0.0283 -0.0311 | 0.013 | 0.007 | 0.009 | -0.008 | 0.011 | -0.010 | 0.010 |
| 65.7 | A | 0.0510 0.0789 0.0300 | 0.021 | 0.051 | 0.007 | 0.019 | 0.013 | 0.033 | 0.027 |
| 68.8 | A | 0.0648 -0.0023 -0.0017 | 0.032 | 0.000 | 0.000 | 0.000 | -0.001 | -0.001 | 0.011 |
| 70.6 | A | -0.0134 -0.0347 0.0246 | 0.001 | 0.009 | 0.004 | -0.006 | -0.002 | 0.003 | 0.005 |
| 71.2 | A | -0.0054 0.0010 0.0312 | 0.000 | 0.000 | 0.007 | 0.000 | -0.001 | 0.000 | 0.002 |
| 73.4 | A | -0.0576 0.0333 -0.0327 | 0.022 | 0.007 | 0.007 | -0.007 | 0.012 | -0.013 | 0.012 |
| 75.2 | A | -0.0493 -0.0162 -0.0079 | 0.015 | 0.002 | 0.000 | 0.001 | 0.002 | 0.005 | 0.006 |
| 78.7 | A | -0.1340 -0.1535 0.1381 | 0.103 | 0.135 | 0.109 | -0.121 | -0.106 | 0.118 | 0.116 |
| 80.8 | A | 0.0237 -0.0108 0.0950 | 0.003 | 0.001 | 0.049 | -0.006 | 0.012 | -0.001 | 0.018 |
| 83.2 | A | -0.2042 -0.1173 -0.0551 | 0.214 | 0.071 | 0.016 | 0.033 | 0.058 | 0.123 | 0.100 |
| 83.7 | A | -0.0224 -0.0051 0.0090 | 0.003 | 0.000 | 0.000 | 0.000 | -0.001 | 0.001 | 0.001 |
| 86.9 | A | 0.0331 -0.0425 0.1145 | 0.005 | 0.008 | 0.062 | -0.023 | 0.018 | -0.007 | 0.025 |
| 87.7 | A | -0.1045 0.0519 -0.1732 | 0.051 | 0.012 | 0.139 | -0.042 | 0.084 | -0.025 | 0.067 |
| 93.3 | A | 0.0886 0.0646 0.1126 | 0.032 | 0.017 | 0.052 | 0.030 | 0.041 | 0.023 | 0.034 |
| 95.6 | A | 0.0619 0.0084 0.0711 | 0.015 | 0.000 | 0.020 | 0.002 | 0.017 | 0.002 | 0.012 |
| 97.3 | A | 0.0699 -0.0316 0.1509 | 0.018 | 0.004 | 0.086 | -0.018 | 0.040 | -0.008 | 0.036 |
| 101.0 | A | -0.0917 -0.0214 -0.0730 | 0.029 | 0.002 | 0.019 | 0.005 | 0.023 | 0.007 | 0.016 |
| 102.2 | A | 0.0760 0.1073 -0.0342 | 0.020 | 0.039 | 0.004 | -0.013 | -0.009 | 0.028 | 0.021 |
| 102.6 | A | -0.0297 0.0919 -0.1529 | 0.003 | 0.029 | 0.079 | -0.047 | 0.015 | -0.009 | 0.037 |
| 104.1 | A | -0.0521 -0.0887 0.1078 | 0.009 | 0.026 | 0.038 | -0.031 | -0.018 | 0.015 | 0.024 |
| 105.9 | A | -0.0726 -0.0622 -0.0667 | 0.017 | 0.012 | 0.014 | 0.013 | 0.015 | 0.014 | 0.014 |
| 106.2 | A | -0.1660 -0.0454 -0.1801 | 0.087 | 0.006 | 0.102 | 0.026 | 0.094 | 0.024 | 0.065 |
| 107.1 | A | -0.0510 -0.1032 0.0634 | 0.008 | 0.033 | 0.012 | -0.020 | -0.010 | 0.016 | 0.018 |
| 108.2 | A | 0.0787 0.0613 0.0191 | 0.019 | 0.011 | 0.001 | 0.004 | 0.005 | 0.015 | 0.010 |
| 110.8 | A | -0.0649 -0.1084 0.0297 | 0.012 | 0.034 | 0.003 | -0.009 | -0.006 | 0.020 | 0.016 |
| 113.1 | A | 0.0092 -0.0425 0.0948 | 0.000 | 0.005 | 0.025 | -0.011 | 0.002 | -0.001 | 0.010 |
| 114.7 | A | 0.0764 0.0344 0.1604 | 0.016 | 0.003 | 0.069 | 0.015 | 0.033 | 0.007 | 0.029 |
| 118.0 | A | 0.1711 0.1705 -0.1217 | 0.075 | 0.074 | 0.038 | -0.053 | -0.053 | 0.074 | 0.062 |
| 119.0 | A | 0.0197 -0.0313 -0.0192 | 0.001 | 0.002 | 0.001 | 0.002 | -0.001 | -0.002 | 0.001 |
| 120.1 | A | -0.1011 -0.0336 -0.0628 | 0.025 | 0.003 | 0.010 | 0.005 | 0.016 | 0.008 | 0.013 |
| 122.6 | A | 0.0025 -0.0210 0.1129 | 0.000 | 0.001 | 0.030 | -0.006 | 0.001 | 0.000 | 0.010 |
| 123.0 | A | -0.1354 -0.0231 -0.1114 | 0.043 | 0.001 | 0.029 | 0.006 | 0.035 | 0.007 | 0.025 |
| 126.7 | A | 0.0386 0.0231 0.1779 | 0.003 | 0.001 | 0.070 | 0.009 | 0.015 | 0.002 | 0.025 |
| 128.0 | A | 0.0663 -0.0194 0.0701 | 0.010 | 0.001 | 0.011 | -0.003 | 0.010 | -0.003 | 0.007 |
| 129.2 | A | -0.0263 -0.0746 0.0707 | 0.001 | 0.012 | 0.011 | -0.011 | -0.004 | 0.004 | 0.008 |
| 131.1 | A | -0.0254 -0.0700 0.0665 | 0.001 | 0.010 | 0.009 | -0.010 | -0.003 | 0.004 | 0.007 |
| 132.4 | A | 0.1202 0.0295 0.0460 | 0.029 | 0.002 | 0.004 | 0.003 | 0.011 | 0.007 | 0.012 |
| 133.5 | A | 0.0120 -0.0080 0.0654 | 0.000 | 0.000 | 0.009 | -0.001 | 0.002 | 0.000 | 0.003 |
| 137.0 | A | 0.1539 0.0941 0.0377 | 0.045 | 0.017 | 0.003 | 0.007 | 0.011 | 0.027 | 0.021 |
| 138.1 | A | 0.0311 0.1354 -0.1470 | 0.002 | 0.034 | 0.040 | -0.037 | -0.009 | 0.008 | 0.025 |
| 139.1 | A | -0.0249 0.0314 -0.0828 | 0.001 | 0.002 | 0.013 | -0.005 | 0.004 | -0.001 | 0.005 |
| 143.5 | A | 0.1179 0.0949 -0.0501 | 0.024 | 0.016 | 0.004 | -0.008 | -0.010 | 0.019 | 0.015 |
| 145.5 | A | 0.3060 0.3754 -0.1644 | 0.157 | 0.237 | 0.045 | -0.104 | -0.084 | 0.193 | 0.146 |
| 146.6 | A | 0.1907 0.1024 0.0442 | 0.060 | 0.017 | 0.003 | 0.007 | 0.014 | 0.032 | 0.027 |
| 147.3 | A | -0.0069 -0.1672 0.2603 | 0.000 | 0.046 | 0.111 | -0.071 | -0.003 | 0.002 | 0.052 |
| 150.6 | A | -0.1756 -0.1124 -0.0049 | 0.048 | 0.020 | 0.000 | 0.001 | 0.001 | 0.031 | 0.023 |
| 152.8 | A | 0.0165 0.1900 -0.2856 | 0.000 | 0.055 | 0.124 | -0.083 | -0.007 | 0.005 | 0.060 |
| 154.1 | A | -0.1960 -0.2873 0.1689 | 0.058 | 0.124 | 0.043 | -0.073 | -0.050 | 0.084 | 0.075 |
| 156.5 | A | 0.2108 0.0141 0.2368 | 0.064 | 0.000 | 0.081 | 0.005 | 0.072 | 0.004 | 0.049 |
| 159.5 | A | 0.1394 -0.0096 0.1925 | 0.027 | 0.000 | 0.052 | -0.003 | 0.037 | -0.002 | 0.026 |
| 160.7 | A | -0.1994 -0.0653 -0.1617 | 0.055 | 0.006 | 0.036 | 0.015 | 0.044 | 0.018 | 0.032 |
| 163.1 | A | -0.0710 0.0057 -0.0911 | 0.007 | 0.000 | 0.011 | -0.001 | 0.009 | -0.001 | 0.006 |
| 167.6 | A | 0.3232 0.3919 -0.2119 | 0.132 | 0.194 | 0.057 | -0.105 | -0.087 | 0.160 | 0.128 |
| 169.8 | A | 0.1034 0.0915 -0.1224 | 0.013 | 0.010 | 0.018 | -0.014 | -0.016 | 0.012 | 0.014 |
| 172.0 | A | 0.4119 0.2106 0.2755 | 0.204 | 0.053 | 0.091 | 0.070 | 0.136 | 0.104 | 0.116 |
| 175.4 | A | 0.2292 0.2811 -0.1318 | 0.061 | 0.091 | 0.020 | -0.043 | -0.035 | 0.074 | 0.057 |
| 176.1 | A | -0.2436 -0.1920 -0.0141 | 0.068 | 0.042 | 0.000 | 0.003 | 0.004 | 0.054 | 0.037 |
| 177.7 | A | -0.0401 0.1546 -0.1539 | 0.002 | 0.027 | 0.027 | -0.027 | 0.007 | -0.007 | 0.018 |
| 178.5 | A | 0.0252 0.0247 0.0679 | 0.001 | 0.001 | 0.005 | 0.002 | 0.002 | 0.001 | 0.002 |
| 180.3 | A | 0.2656 -0.0945 0.5785 | 0.077 | 0.010 | 0.366 | -0.060 | 0.168 | -0.027 | 0.151 |
| 183.0 | A | -0.0488 0.1432 -0.0805 | 0.003 | 0.022 | 0.007 | -0.012 | 0.004 | -0.007 | 0.010 |
| 185.0 | A | -0.0068 -0.0161 0.1323 | 0.000 | 0.000 | 0.018 | -0.002 | -0.001 | 0.000 | 0.006 |
| 185.8 | A | 0.0707 0.1556 -0.0209 | 0.005 | 0.025 | 0.000 | -0.003 | -0.002 | 0.011 | 0.010 |
| 189.1 | A | 0.0209 0.1249 -0.1299 | 0.000 | 0.015 | 0.017 | -0.016 | -0.003 | 0.003 | 0.011 |
| 191.2 | A | -0.1101 -0.0606 0.0144 | 0.012 | 0.004 | 0.000 | -0.001 | -0.002 | 0.006 | 0.005 |
| 191.9 | A | -0.2380 -0.0384 0.0366 | 0.055 | 0.001 | 0.001 | -0.001 | -0.008 | 0.009 | 0.019 |
| 193.6 | A | -0.0616 0.0224 0.0789 | 0.004 | 0.000 | 0.006 | 0.002 | -0.005 | -0.001 | 0.003 |
| 195.1 | A | -0.0667 0.1188 -0.1375 | 0.004 | 0.013 | 0.018 | -0.015 | 0.009 | -0.007 | 0.012 |
| 196.4 | A | -0.0852 0.1191 -0.2998 | 0.007 | 0.013 | 0.083 | -0.033 | 0.024 | -0.009 | 0.034 |
| 198.6 | A | -0.2483 -0.0929 -0.0439 | 0.056 | 0.008 | 0.002 | 0.004 | 0.010 | 0.021 | 0.022 |
| 199.3 | A | 0.0805 -0.0953 -0.0234 | 0.006 | 0.008 | 0.000 | 0.002 | -0.002 | -0.007 | 0.005 |
| 201.5 | A | -0.0154 0.0632 0.0731 | 0.000 | 0.003 | 0.005 | 0.004 | -0.001 | -0.001 | 0.003 |
| 202.1 | A | -0.0018 0.1066 -0.0709 | 0.000 | 0.010 | 0.004 | -0.007 | 0.000 | 0.000 | 0.005 |
| 203.3 | A | 0.0448 0.0120 -0.0155 | 0.002 | 0.000 | 0.000 | 0.000 | -0.001 | 0.000 | 0.001 |
| 205.5 | A | -0.0259 0.0620 -0.0651 | 0.001 | 0.003 | 0.004 | -0.003 | 0.001 | -0.001 | 0.002 |
| 206.3 | A | -0.1821 -0.1565 -0.0797 | 0.028 | 0.020 | 0.005 | 0.010 | 0.012 | 0.024 | 0.018 |
| 207.3 | A | 0.0402 0.1605 -0.1576 | 0.001 | 0.021 | 0.021 | -0.021 | -0.005 | 0.005 | 0.014 |
| 208.5 | A | -0.3250 0.0343 -0.2435 | 0.086 | 0.001 | 0.048 | -0.007 | 0.065 | -0.009 | 0.045 |
| 210.5 | A | 0.2050 0.0402 -0.0716 | 0.034 | 0.001 | 0.004 | -0.002 | -0.012 | 0.007 | 0.013 |
| 212.6 | A | -0.1640 0.0978 -0.3847 | 0.021 | 0.008 | 0.116 | -0.030 | 0.050 | -0.013 | 0.048 |
| 215.0 | A | -0.0088 -0.0640 0.1255 | 0.000 | 0.003 | 0.012 | -0.006 | -0.001 | 0.000 | 0.005 |
| 216.8 | A | -0.0227 0.1043 -0.1694 | 0.000 | 0.008 | 0.022 | -0.013 | 0.003 | -0.002 | 0.010 |
| 220.3 | A | -0.1217 -0.2723 0.0916 | 0.011 | 0.054 | 0.006 | -0.018 | -0.008 | 0.024 | 0.024 |
| 222.5 | A | 0.0587 -0.0255 0.2695 | 0.002 | 0.000 | 0.052 | -0.005 | 0.011 | -0.001 | 0.018 |
| 223.7 | A | -0.1595 0.1751 -0.3568 | 0.018 | 0.022 | 0.090 | -0.044 | 0.040 | -0.020 | 0.043 |
| 226.2 | A | -0.1246 -0.2287 0.0484 | 0.011 | 0.036 | 0.002 | -0.008 | -0.004 | 0.020 | 0.016 |
| 228.1 | A | -0.1252 -0.1425 0.0558 | 0.011 | 0.014 | 0.002 | -0.005 | -0.005 | 0.012 | 0.009 |
| 230.4 | A | -0.3958 -0.0179 -0.3253 | 0.105 | 0.000 | 0.071 | 0.004 | 0.086 | 0.005 | 0.059 |
| 232.0 | A | 0.1779 -0.1278 0.1917 | 0.021 | 0.011 | 0.024 | -0.016 | 0.023 | -0.015 | 0.019 |
| 234.4 | A | 0.1104 0.0296 0.1592 | 0.008 | 0.001 | 0.016 | 0.003 | 0.011 | 0.002 | 0.008 |
| 236.6 | A | -0.1324 -0.2099 0.3152 | 0.011 | 0.028 | 0.063 | -0.042 | -0.026 | 0.018 | 0.034 |
| 238.6 | A | -0.2888 -0.2438 0.1120 | 0.052 | 0.037 | 0.008 | -0.017 | -0.020 | 0.044 | 0.032 |
| 242.0 | A | -0.2216 -0.2194 0.0328 | 0.030 | 0.029 | 0.001 | -0.004 | -0.004 | 0.029 | 0.020 |
| 242.3 | A | -0.0427 0.1563 -0.2806 | 0.001 | 0.015 | 0.048 | -0.027 | 0.007 | -0.004 | 0.021 |
| 243.2 | A | 0.2696 0.2864 0.0161 | 0.044 | 0.049 | 0.000 | 0.003 | 0.003 | 0.046 | 0.031 |
| 244.7 | A | 0.1238 -0.1787 0.4844 | 0.009 | 0.019 | 0.139 | -0.051 | 0.036 | -0.013 | 0.056 |
| 246.2 | A | -0.1351 -0.1092 -0.1538 | 0.011 | 0.007 | 0.014 | 0.010 | 0.012 | 0.009 | 0.011 |
| 247.5 | A | -0.2418 -0.0429 -0.0707 | 0.034 | 0.001 | 0.003 | 0.002 | 0.010 | 0.006 | 0.013 |
| 249.6 | A | -0.0477 -0.0096 -0.1099 | 0.001 | 0.000 | 0.007 | 0.001 | 0.003 | 0.000 | 0.003 |
| 251.4 | A | 0.1228 0.0788 0.0658 | 0.008 | 0.003 | 0.002 | 0.003 | 0.005 | 0.005 | 0.005 |
| 252.8 | A | -0.0921 -0.0196 -0.1578 | 0.005 | 0.000 | 0.014 | 0.002 | 0.008 | 0.001 | 0.006 |
| 254.7 | A | -0.1492 -0.0395 -0.2489 | 0.012 | 0.001 | 0.034 | 0.005 | 0.020 | 0.003 | 0.016 |
| 256.8 | A | -0.0767 -0.1751 0.2245 | 0.003 | 0.017 | 0.027 | -0.021 | -0.009 | 0.007 | 0.016 |
| 258.4 | A | -0.0345 -0.0012 -0.1600 | 0.001 | 0.000 | 0.014 | 0.000 | 0.003 | 0.000 | 0.005 |
| 259.5 | A | -0.1199 0.0218 0.1602 | 0.008 | 0.000 | 0.014 | 0.002 | -0.010 | -0.001 | 0.007 |
| 263.1 | A | 0.0844 0.0020 0.0052 | 0.004 | 0.000 | 0.000 | 0.000 | 0.000 | 0.000 | 0.001 |
| 267.1 | A | 0.0349 -0.0667 -0.0343 | 0.001 | 0.002 | 0.001 | 0.001 | -0.001 | -0.001 | 0.001 |
| 268.9 | A | -0.1670 0.0087 -0.1078 | 0.014 | 0.000 | 0.006 | 0.000 | 0.009 | -0.001 | 0.006 |
| 270.4 | A | 0.0044 0.0588 0.0038 | 0.000 | 0.002 | 0.000 | 0.000 | 0.000 | 0.000 | 0.001 |
| 272.7 | A | 0.1056 0.0429 -0.0072 | 0.005 | 0.001 | 0.000 | 0.000 | 0.000 | 0.002 | 0.002 |
| 276.2 | A | 0.0321 0.0981 0.0544 | 0.000 | 0.004 | 0.001 | 0.002 | 0.001 | 0.001 | 0.002 |
| 276.3 | A | -0.0024 -0.0443 0.0022 | 0.000 | 0.001 | 0.000 | 0.000 | 0.000 | 0.000 | 0.000 |
| 278.6 | A | 0.0176 -0.1289 -0.1262 | 0.000 | 0.008 | 0.007 | 0.007 | -0.001 | -0.001 | 0.005 |
| 293.0 | A | -0.1847 -0.0729 -0.1605 | 0.014 | 0.002 | 0.011 | 0.005 | 0.012 | 0.006 | 0.009 |
| 293.2 | A | -0.1553 -0.2208 0.2057 | 0.010 | 0.020 | 0.017 | -0.019 | -0.013 | 0.014 | 0.016 |
| 294.1 | A | 0.0121 0.0086 -0.0075 | 0.000 | 0.000 | 0.000 | 0.000 | 0.000 | 0.000 | 0.000 |
| 295.7 | A | 0.0257 0.0986 -0.0922 | 0.000 | 0.004 | 0.003 | -0.004 | -0.001 | 0.001 | 0.003 |
| 296.4 | A | 0.1232 0.0727 0.0851 | 0.006 | 0.002 | 0.003 | 0.003 | 0.004 | 0.004 | 0.004 |
| 298.3 | A | -0.1090 -0.0928 -0.1225 | 0.005 | 0.003 | 0.006 | 0.005 | 0.005 | 0.004 | 0.005 |
| 298.8 | A | 0.1596 0.0602 0.1470 | 0.010 | 0.001 | 0.009 | 0.004 | 0.009 | 0.004 | 0.007 |
| 299.3 | A | -0.1962 -0.1083 -0.0774 | 0.015 | 0.005 | 0.002 | 0.003 | 0.006 | 0.008 | 0.007 |
| 301.1 | A | -0.0447 -0.0035 -0.0740 | 0.001 | 0.000 | 0.002 | 0.000 | 0.001 | 0.000 | 0.001 |
| 302.8 | A | -0.0043 -0.0509 0.0438 | 0.000 | 0.001 | 0.001 | -0.001 | 0.000 | 0.000 | 0.001 |
| 304.8 | A | -0.0261 0.0298 -0.0335 | 0.000 | 0.000 | 0.000 | 0.000 | 0.000 | 0.000 | 0.000 |
| 311.9 | A | -0.1031 0.0563 -0.3579 | 0.004 | 0.001 | 0.047 | -0.007 | 0.013 | -0.002 | 0.017 |
| 314.0 | A | 0.4495 0.5340 -0.2910 | 0.073 | 0.103 | 0.031 | -0.056 | -0.047 | 0.086 | 0.069 |
| 317.1 | A | -0.6236 -0.3060 -0.5401 | 0.137 | 0.033 | 0.103 | 0.058 | 0.119 | 0.067 | 0.091 |
| 321.4 | A | -0.6025 -0.5764 0.1621 | 0.125 | 0.114 | 0.009 | -0.032 | -0.034 | 0.119 | 0.083 |
| 324.0 | A | -0.2403 -0.1255 -0.1829 | 0.020 | 0.005 | 0.011 | 0.008 | 0.015 | 0.010 | 0.012 |
| 329.3 | A | 0.3527 0.4171 -0.1575 | 0.041 | 0.057 | 0.008 | -0.022 | -0.018 | 0.048 | 0.035 |
| 330.4 | A | -0.6606 -0.4029 -0.2152 | 0.142 | 0.053 | 0.015 | 0.028 | 0.046 | 0.087 | 0.070 |
| 333.9 | A | 0.2714 0.1668 -0.0474 | 0.023 | 0.009 | 0.001 | -0.003 | -0.004 | 0.014 | 0.011 |
| 338.9 | A | -0.4822 -0.0579 -0.8260 | 0.072 | 0.001 | 0.211 | 0.015 | 0.123 | 0.009 | 0.095 |
| 341.7 | A | -0.4118 -0.4473 0.7011 | 0.052 | 0.061 | 0.150 | -0.095 | -0.088 | 0.056 | 0.087 |
| 344.1 | A | 0.1613 -0.4532 0.9600 | 0.008 | 0.062 | 0.276 | -0.131 | 0.046 | -0.022 | 0.115 |
| 349.2 | A | 0.0035 -0.3220 0.1009 | 0.000 | 0.030 | 0.003 | -0.009 | 0.000 | 0.000 | 0.011 |
| 354.8 | A | 0.0782 -0.3451 0.3511 | 0.002 | 0.034 | 0.035 | -0.034 | 0.008 | -0.008 | 0.023 |
| 358.1 | A | 0.5203 0.0590 0.0605 | 0.075 | 0.001 | 0.001 | 0.001 | 0.009 | 0.008 | 0.026 |
| 369.7 | A | -0.3045 0.2738 -0.0051 | 0.024 | 0.019 | 0.000 | 0.000 | 0.000 | -0.022 | 0.015 |
| 373.2 | A | 0.2125 -0.2405 0.1502 | 0.012 | 0.015 | 0.006 | -0.009 | 0.008 | -0.013 | 0.011 |
| 385.2 | A | -0.1203 -0.3020 -0.1226 | 0.003 | 0.022 | 0.004 | 0.009 | 0.004 | 0.009 | 0.010 |
| 388.6 | A | -0.0497 -0.1611 0.2805 | 0.001 | 0.006 | 0.019 | -0.011 | -0.003 | 0.002 | 0.008 |
| 391.5 | A | -0.0040 0.3577 0.2561 | 0.000 | 0.030 | 0.015 | 0.021 | 0.000 | 0.000 | 0.015 |
| 394.0 | A | 0.0291 -0.0111 0.0844 | 0.000 | 0.000 | 0.002 | 0.000 | 0.001 | 0.000 | 0.001 |
| 396.1 | A | -0.0898 0.1557 0.1976 | 0.002 | 0.005 | 0.009 | 0.007 | -0.004 | -0.003 | 0.005 |
| 397.8 | A | 0.4242 -0.3935 -0.0690 | 0.040 | 0.035 | 0.001 | 0.006 | -0.007 | -0.037 | 0.025 |
| 399.9 | A | -0.2288 -0.0198 -0.0071 | 0.012 | 0.000 | 0.000 | 0.000 | 0.000 | 0.001 | 0.004 |
| 406.6 | A | -0.0578 0.0062 -0.0537 | 0.001 | 0.000 | 0.001 | 0.000 | 0.001 | 0.000 | 0.000 |
| 407.4 | A | 0.0089 -0.0200 0.0456 | 0.000 | 0.000 | 0.000 | 0.000 | 0.000 | 0.000 | 0.000 |
| 411.3 | A | -0.1429 0.0390 0.0123 | 0.004 | 0.000 | 0.000 | 0.000 | 0.000 | -0.001 | 0.002 |
| 422.6 | A | 0.0128 -0.1377 -0.1142 | 0.000 | 0.004 | 0.003 | 0.003 | 0.000 | 0.000 | 0.002 |
| 425.1 | A | -0.3407 0.3932 0.1191 | 0.023 | 0.030 | 0.003 | 0.009 | -0.008 | -0.026 | 0.019 |
| 430.8 | A | 0.5594 -0.7125 -0.4540 | 0.060 | 0.097 | 0.039 | 0.062 | -0.049 | -0.076 | 0.066 |

With ε∞, the static permittivity is:

```
 7.261   1.941   1.199
 1.941   6.365  -1.522
 1.199  -1.522   7.798
```

Its principal values are 3.87, 8.75 and 8.81, with a mean of 7.14, of which the lattice gives 54%. It is the value at fixed cell shape, harmonic and at 0 K.

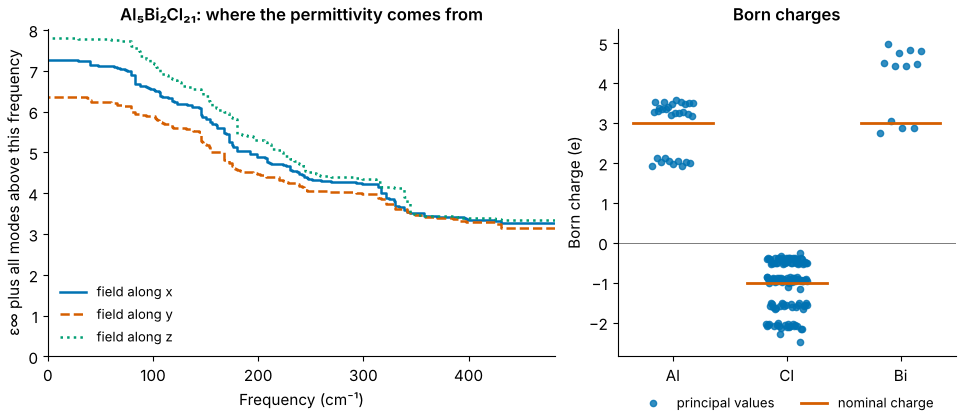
Left: the diagonal entries of the permittivity of ordering F1-1 (P1), as ε∞ plus what each real polar mode adds, summed from the highest mode down, so that they reach the static values at zero frequency. Right: the three principal values of the Born charge of each site, by element.

#### Longitudinal modes

A long longitudinal wave of polarisation carries its own field, which stiffens it. For a wave along the unit vector q, the dynamical matrix gains 4π(e²/4πε₀) (q·p)(q·p)′/(V q·ε∞·q) between any two polar modes. The table has the polar modes' frequencies in cm⁻¹, in order, without that field and for waves along each axis. A row needn't be one mode throughout, since the field mixes them.

| No field | q along x | q along y | q along z |
| --- | --- | --- | --- |
| 26.4 | 26.4 | 26.4 | 26.4 |
| 28.7 | 28.8 | 28.7 | 28.7 |
| 32.8 | 32.8 | 32.8 | 32.8 |
| 36.9 | 36.9 | 36.9 | 36.9 |
| 39.8 | 40.1 | 40.0 | 39.8 |
| 41.4 | 41.4 | 41.5 | 41.4 |
| 45.0 | 45.0 | 45.0 | 45.0 |
| 47.3 | 47.3 | 47.3 | 47.3 |
| 48.1 | 48.1 | 48.1 | 48.1 |
| 51.1 | 51.1 | 51.1 | 51.1 |
| 51.7 | 51.7 | 51.8 | 51.7 |
| 59.9 | 59.9 | 60.0 | 59.9 |
| 63.0 | 63.0 | 63.0 | 63.0 |
| 65.7 | 65.7 | 65.9 | 65.7 |
| 68.8 | 69.0 | 68.8 | 68.8 |
| 70.6 | 70.6 | 70.6 | 70.6 |
| 71.2 | 71.2 | 71.2 | 71.3 |
| 73.4 | 73.5 | 73.5 | 73.5 |
| 75.2 | 75.2 | 75.2 | 75.2 |
| 78.7 | 79.1 | 79.4 | 79.1 |
| 80.8 | 80.9 | 80.8 | 81.1 |
| 83.2 | 83.7 | 83.7 | 83.2 |
| 83.7 | 84.3 | 83.7 | 83.7 |
| 86.9 | 86.9 | 86.9 | 87.0 |
| 87.7 | 88.0 | 87.8 | 88.5 |
| 93.3 | 93.5 | 93.4 | 93.6 |
| 95.6 | 95.7 | 95.6 | 95.7 |
| 97.3 | 97.4 | 97.3 | 97.8 |
| 101.0 | 101.2 | 101.0 | 101.1 |
| 102.2 | 102.3 | 102.3 | 102.2 |
| 102.6 | 102.6 | 102.8 | 103.0 |
| 104.1 | 104.2 | 104.3 | 104.3 |
| 105.9 | 106.0 | 106.0 | 106.0 |
| 106.2 | 106.8 | 106.3 | 106.8 |
| 107.1 | 107.2 | 107.3 | 107.4 |
| 108.2 | 108.4 | 108.3 | 108.2 |
| 110.8 | 110.9 | 111.1 | 110.9 |
| 113.1 | 113.1 | 113.2 | 113.3 |
| 114.7 | 114.8 | 114.7 | 115.2 |
| 118.0 | 118.5 | 118.6 | 118.3 |
| 119.0 | 119.0 | 119.1 | 119.0 |
| 120.1 | 120.3 | 120.1 | 120.2 |
| 122.6 | 122.6 | 122.6 | 122.7 |
| 123.0 | 123.4 | 123.0 | 123.3 |
| 126.7 | 126.8 | 126.7 | 127.2 |
| 128.0 | 128.1 | 128.0 | 128.1 |
| 129.2 | 129.2 | 129.2 | 129.3 |
| 131.1 | 131.1 | 131.2 | 131.2 |
| 132.4 | 132.6 | 132.4 | 132.4 |
| 133.5 | 133.5 | 133.5 | 133.5 |
| 137.0 | 137.3 | 137.1 | 137.0 |
| 138.1 | 138.1 | 138.3 | 138.3 |
| 139.1 | 139.1 | 139.1 | 139.2 |
| 143.5 | 143.6 | 143.6 | 143.5 |
| 145.5 | 146.1 | 146.4 | 145.7 |
| 146.6 | 147.3 | 146.9 | 146.6 |
| 147.3 | 147.6 | 148.5 | 148.2 |
| 150.6 | 151.1 | 150.8 | 150.6 |
| 152.8 | 152.8 | 153.1 | 153.4 |
| 154.1 | 154.6 | 156.3 | 154.6 |
| 156.5 | 157.1 | 156.5 | 157.3 |
| 159.5 | 159.7 | 159.5 | 159.9 |
| 160.7 | 161.4 | 160.8 | 161.3 |
| 163.1 | 163.2 | 163.1 | 163.2 |
| 167.6 | 168.6 | 169.4 | 168.1 |
| 169.8 | 170.0 | 170.2 | 170.0 |
| 172.0 | 173.8 | 172.8 | 172.9 |
| 175.4 | 175.8 | 175.9 | 175.6 |
| 176.1 | 177.7 | 177.3 | 176.1 |
| 177.7 | 178.2 | 178.5 | 177.9 |
| 178.5 | 178.6 | 179.5 | 178.6 |
| 180.3 | 182.6 | 180.9 | 182.9 |
| 183.0 | 183.4 | 183.7 | 184.4 |
| 185.0 | 185.1 | 185.1 | 185.8 |
| 185.8 | 186.0 | 186.7 | 186.5 |
| 189.1 | 189.2 | 189.7 | 189.6 |
| 191.2 | 191.3 | 191.3 | 191.2 |
| 191.9 | 193.0 | 192.0 | 191.9 |
| 193.6 | 193.7 | 193.6 | 193.6 |
| 195.1 | 195.2 | 195.4 | 195.3 |
| 196.4 | 196.6 | 196.8 | 198.1 |
| 198.6 | 199.2 | 198.8 | 198.7 |
| 199.3 | 200.0 | 199.6 | 199.4 |
| 201.5 | 201.5 | 201.6 | 201.6 |
| 202.1 | 202.1 | 202.3 | 202.1 |
| 203.3 | 203.3 | 203.3 | 203.3 |
| 205.5 | 205.6 | 205.6 | 205.6 |
| 206.3 | 206.6 | 206.6 | 206.3 |
| 207.3 | 207.3 | 208.0 | 207.5 |
| 208.5 | 209.6 | 208.5 | 209.1 |
| 210.5 | 211.6 | 210.6 | 210.6 |
| 212.6 | 213.8 | 212.8 | 214.2 |
| 215.0 | 215.1 | 215.1 | 215.4 |
| 216.8 | 216.8 | 217.0 | 217.4 |
| 220.3 | 220.5 | 221.3 | 220.3 |
| 222.5 | 222.6 | 222.6 | 222.9 |
| 223.7 | 224.1 | 224.2 | 225.7 |
| 226.2 | 226.3 | 227.0 | 226.3 |
| 228.1 | 228.3 | 228.7 | 228.2 |
| 230.4 | 231.6 | 230.4 | 231.3 |
| 232.0 | 233.2 | 232.3 | 232.8 |
| 234.4 | 234.7 | 234.4 | 234.7 |
| 236.6 | 236.8 | 237.0 | 237.9 |
| 238.6 | 239.7 | 239.4 | 238.9 |
| 242.0 | 242.3 | 242.2 | 242.0 |
| 242.3 | 242.5 | 242.6 | 242.8 |
| 243.2 | 244.3 | 244.3 | 243.2 |
| 244.7 | 245.3 | 245.9 | 246.0 |
| 246.2 | 246.5 | 247.4 | 247.4 |
| 247.5 | 249.4 | 248.5 | 249.1 |
| 249.6 | 249.9 | 249.6 | 250.5 |
| 251.4 | 251.9 | 251.7 | 251.5 |
| 252.8 | 253.1 | 252.8 | 253.2 |
| 254.7 | 255.5 | 254.8 | 255.7 |
| 256.8 | 257.0 | 257.6 | 257.8 |
| 258.4 | 258.4 | 258.4 | 259.0 |
| 259.5 | 259.9 | 259.5 | 262.7 |
| 263.1 | 263.3 | 263.1 | 263.1 |
| 267.1 | 267.1 | 267.2 | 267.1 |
| 268.9 | 269.4 | 268.9 | 269.3 |
| 270.4 | 270.4 | 270.5 | 270.4 |
| 272.7 | 272.9 | 272.7 | 272.7 |
| 276.2 | 276.2 | 276.3 | 276.2 |
| 276.3 | 276.3 | 276.4 | 276.3 |
| 278.6 | 278.6 | 278.9 | 278.9 |
| 293.0 | 293.1 | 293.0 | 293.1 |
| 293.2 | 293.6 | 293.8 | 293.8 |
| 294.1 | 294.1 | 294.1 | 294.1 |
| 295.7 | 295.7 | 295.8 | 295.7 |
| 296.4 | 296.5 | 296.5 | 296.5 |
| 298.3 | 298.3 | 298.3 | 298.4 |
| 298.8 | 298.9 | 298.8 | 299.0 |
| 299.3 | 299.8 | 299.5 | 299.4 |
| 301.1 | 301.1 | 301.1 | 301.1 |
| 302.8 | 302.8 | 302.8 | 302.8 |
| 304.8 | 304.8 | 304.8 | 304.8 |
| 311.9 | 311.9 | 311.9 | 312.5 |
| 314.0 | 314.7 | 315.4 | 314.5 |
| 317.1 | 318.9 | 317.9 | 319.6 |
| 321.4 | 323.5 | 323.7 | 321.8 |
| 324.0 | 325.4 | 324.9 | 324.4 |
| 329.3 | 329.6 | 329.8 | 329.4 |
| 330.4 | 333.3 | 333.2 | 330.6 |
| 333.9 | 336.3 | 335.3 | 333.9 |
| 338.9 | 340.7 | 339.0 | 340.1 |
| 341.7 | 343.9 | 342.8 | 342.7 |
| 344.1 | 349.2 | 347.5 | 349.1 |
| 349.2 | 351.6 | 352.2 | 354.0 |
| 354.8 | 354.9 | 358.0 | 358.1 |
| 358.1 | 366.1 | 360.8 | 369.7 |
| 369.7 | 372.1 | 371.0 | 372.5 |
| 373.2 | 379.1 | 375.1 | 380.8 |
| 385.2 | 385.8 | 386.4 | 385.7 |
| 388.6 | 388.7 | 389.0 | 390.1 |
| 391.5 | 391.5 | 393.4 | 393.8 |
| 394.0 | 394.0 | 394.0 | 395.0 |
| 396.1 | 396.1 | 396.3 | 397.7 |
| 397.8 | 399.3 | 399.9 | 399.9 |
| 399.9 | 404.6 | 402.8 | 404.0 |
| 406.6 | 406.9 | 406.6 | 406.9 |
| 407.4 | 407.4 | 407.4 | 407.8 |
| 411.3 | 412.0 | 411.4 | 411.3 |
| 422.6 | 422.6 | 422.8 | 422.9 |
| 425.1 | 426.3 | 426.2 | 425.3 |
| 430.8 | 442.3 | 446.3 | 438.8 |

The Lyddane–Sachs–Teller relation checks the bookkeeping: the product of the squared frequencies with the field, over that without it, has to equal ε(0)/ε∞ along q. Along x the product is 2.225, and 7.261/3.264 = 2.225. Along y the product is 2.016, and 6.365/3.157 = 2.016. Along z the product is 2.336, and 7.798/3.339 = 2.336.

Over all directions the highest polar vibration reaches 453 cm⁻¹, against 431 without the field.

#### Error bars

The mean of ε∞ is 3.25 ± 0.02. Worked out again, it changes by 0.014 with ε∞ raised by the program's estimate of its error.

The mean static permittivity is 7.14 ± 0.18. Worked out again, it changes by 0.002 with every frequency raised by 0.01%, as the tests moved the first frozen mode, with its noise added in quadrature; by 0.177 with the Born charges raised by the program's estimate of their error; by 0.014 with ε∞ raised by the program's estimate of its error. In quadrature those give 0.178.

The error bars are numerical, and rounded up. They leave out the functional's own error, which is usually the larger, and all effects of temperature.

### Ordering F1-3 (P1)

#### The electrons' response

A steady field polarises the electrons while the nuclei stay where they are. Density-functional perturbation theory gives that response, local fields included, here in r²SCAN in our DFT code, starting from a mesh of 2×2×2 k-points. The cell is the one that was relaxed for the vibrations, in r²SCAN+rVV10, and the axes are its Cartesian ones. The gap in this run is 4.10 eV.

It printed the following, with the sites numbered from 0 in the order Al1, Al2, Al3, Al4, Al5, Al6, Al7, Al8, Al9, Al10, Cl1, Cl2, Cl3, Cl4, Cl5, Cl6, Cl7, Cl8, Cl9, Cl10, Cl11, Cl12, Cl13, Cl14, Cl15, Cl16, Cl17, Cl18, Cl19, Cl20, Cl21, Cl22, Cl23, Cl24, Cl25, Cl26, Cl27, Cl28, Cl29, Cl30, Cl31, Cl32, Cl33, Cl34, Cl35, Cl36, Cl37, Cl38, Cl39, Cl40, Cl41, Cl42, Bi1, Bi2, Bi3, Bi4.

```
  ε∞ (high-frequency dielectric tensor):
        3.263424     0.207799     0.133981
        0.207799     3.154502    -0.171827
        0.133981    -0.171827     3.337345
  Born effective charges Z* (e; rows j = field, columns β = displacement):
    site 0:
         2.88883    0.42412    0.45504
         0.60164    2.64950   -0.34221
         0.40149   -0.54362    3.15754
    site 1:
         2.90757    0.53083    0.49582
         0.54426    2.78993   -0.27156
         0.47674   -0.34897    3.06240
    site 2:
         2.92611    0.48299    0.34919
         0.45389    2.54107   -0.48110
         0.55358   -0.46027    3.18878
    site 3:
         2.90778    0.39671    0.31545
         0.54875    2.65684   -0.54272
         0.25775   -0.51303    3.13589
    site 4:
         2.99253    0.68116    0.46685
         0.55697    2.66569   -0.32001
         0.29906   -0.40398    2.99209
    site 5:
         2.96000    0.49571    0.27838
         0.49843    2.72611   -0.38761
         0.28786   -0.39514    3.16560
    site 6:
         2.91445    0.67499    0.26801
         0.66215    2.72644   -0.35924
         0.11881   -0.32939    3.19008
    site 7:
         2.92289    0.47495    0.30023
         0.42889    2.73655   -0.36200
         0.32017   -0.37198    3.15164
    site 8:
         2.91342    0.34027    0.30191
         0.44318    2.68778   -0.53548
         0.25249   -0.53609    3.12449
    site 9:
         2.94486    0.46155    0.33465
         0.49191    2.74284   -0.38579
         0.29356   -0.38078    3.18074
    site 10:
        -0.53951   -0.05260   -0.02554
        -0.15179   -1.09978    0.31366
        -0.00417    0.31937   -1.33978
    site 11:
        -0.40397    0.00948    0.00418
         0.20417   -1.50011    0.66532
        -0.13471    0.54310   -1.42499
    site 12:
        -1.19118   -0.32213   -0.01746
        -0.38867   -1.22587    0.28808
         0.07302    0.21403   -0.63089
    site 13:
        -1.20647   -0.11544   -0.26557
        -0.06220   -0.51923   -0.10546
        -0.30507   -0.10335   -1.20064
    site 14:
        -1.80707   -0.64601    0.20751
        -0.61836   -1.76767    0.18741
         0.14291    0.34866   -0.31407
    site 15:
        -1.83535   -0.21005   -0.62601
        -0.31343   -0.45768   -0.33165
        -0.31605   -0.14738   -1.09392
    site 16:
        -0.54793   -0.07142   -0.01733
        -0.16887   -1.12216    0.31761
        -0.04875    0.32318   -1.44377
    site 17:
        -0.41981   -0.09436    0.07601
        -0.10061   -1.53650    0.65607
        -0.00627    0.54452   -1.56191
    site 18:
        -1.22493   -0.33668    0.02452
        -0.33151   -1.15442    0.33662
         0.03301    0.20618   -0.62806
    site 19:
        -1.23572   -0.09016   -0.27466
        -0.07160   -0.53299   -0.10802
        -0.29415   -0.04251   -1.29399
    site 20:
        -1.20692   -0.31497    0.00944
        -0.28922   -1.16882    0.20727
         0.03048    0.16586   -0.57148
    site 21:
        -1.19814   -0.12678   -0.29264
        -0.10557   -0.51363   -0.13643
        -0.32227   -0.05325   -1.26674
    site 22:
        -0.42348   -0.01904    0.02555
         0.22048   -1.53193    0.74040
        -0.12214    0.44636   -1.39165
    site 23:
        -0.42192   -0.15642    0.16111
        -0.10623   -1.49784    0.73795
        -0.07865    0.46567   -1.54260
    site 24:
        -1.77993   -0.52146    0.37976
        -0.35863   -1.11053    0.25650
         0.08437    0.13351   -0.47009
    site 25:
        -1.77890   -0.26369   -0.50964
        -0.23505   -0.54984   -0.38506
        -0.24995   -0.13023   -1.22159
    site 26:
        -1.18182   -0.32839   -0.01638
        -0.31844   -1.20468    0.24066
         0.03766    0.16398   -0.58704
    site 27:
        -1.24425   -0.08064   -0.26995
        -0.08496   -0.54832   -0.13682
        -0.29017   -0.09025   -1.19376
    site 28:
        -0.51676   -0.05074   -0.02925
        -0.05945   -1.05209    0.27927
        -0.03200    0.27808   -1.38315
    site 29:
        -0.53528   -0.05654   -0.01631
        -0.10690   -1.03211    0.28803
        -0.07501    0.29654   -1.41801
    site 30:
        -1.79541   -0.60695    0.19176
        -0.42223   -1.14960    0.22627
         0.03114    0.13065   -0.43014
    site 31:
        -1.82537   -0.24905   -0.53002
        -0.21933   -0.46107   -0.25077
        -0.37564   -0.17717   -1.22262
    site 32:
        -1.27987   -0.33034   -0.08308
        -0.41229   -1.19011    0.27788
         0.06808    0.21646   -0.60276
    site 33:
        -1.16615   -0.15781   -0.38696
        -0.09200   -0.51758   -0.29311
        -0.56850   -0.45567   -1.63397
    site 34:
        -0.42126    0.09118   -0.22997
         0.00566   -1.03442    0.17435
        -0.18290    0.46496   -1.92077
    site 35:
        -0.52972   -0.05463   -0.02145
        -0.09888   -1.05663    0.28421
        -0.02495    0.28339   -1.38300
    site 36:
        -1.93080   -0.30859    0.19063
        -0.28547   -1.94253    0.17332
         0.14514    0.25819   -0.36858
    site 37:
        -1.90705   -0.01821   -0.66365
        -0.17720   -0.41440   -0.22565
        -0.32966   -0.05005   -1.08945
    site 38:
        -1.29832   -0.32546   -0.00735
        -0.32453   -1.11545    0.25100
         0.03818    0.21160   -0.60708
    site 39:
        -1.15130   -0.15763   -0.35310
        -0.08873   -0.44321   -0.22307
        -0.67739   -0.40476   -1.76731
    site 40:
        -0.39216    0.04135   -0.12647
        -0.06399   -0.94696    0.16322
         0.04289    0.44920   -2.08482
    site 41:
        -0.41656    0.00665   -0.22475
        -0.03550   -1.05208    0.17124
        -0.22068    0.37109   -1.92140
    site 42:
        -1.24693   -0.26256    0.01436
        -0.26588   -1.18983    0.19494
         0.02031    0.19297   -0.57895
    site 43:
        -1.21120   -0.13842   -0.30692
        -0.11297   -0.54230   -0.14052
        -0.25901   -0.11507   -1.23834
    site 44:
        -1.35156   -0.29080    0.08169
        -0.47533   -1.53349    0.50167
         0.25124    0.48698   -0.65120
    site 45:
        -1.27979   -0.10280   -0.39697
        -0.05177   -0.38818   -0.11576
        -0.58509   -0.04139   -1.80343
    site 46:
        -0.39694    0.01721   -0.09233
        -0.02993   -0.93999    0.22395
         0.05307    0.34545   -2.01389
    site 47:
        -0.50500   -0.05529   -0.03391
        -0.06101   -1.07424    0.27346
        -0.03615    0.28730   -1.37020
    site 48:
        -1.30299   -0.33553   -0.07115
        -0.34506   -1.22453    0.24179
         0.04323    0.17656   -0.59963
    site 49:
        -1.17922   -0.14368   -0.40510
        -0.12280   -0.46257   -0.27853
        -0.58327   -0.37285   -1.69670
    site 50:
        -1.20506   -0.38679    0.07858
        -0.60210   -1.63545    0.37130
         0.24477    0.46716   -0.53133
    site 51:
        -1.27996   -0.19206   -0.30487
        -0.12140   -0.53941   -0.13203
        -0.28332   -0.10954   -1.27031
    site 52:
         4.15499    0.62726    0.18906
         0.43708    3.78921   -0.56404
         0.49911   -0.52324    4.35110
    site 53:
         4.10949    0.67260    0.60249
         0.63730    3.83557   -0.45228
         0.67183   -0.33861    4.14418
    site 54:
         4.10753    0.90171    0.30905
         0.90714    3.74043   -0.58810
         0.35551   -0.61400    4.49075
    site 55:
         4.12150    0.64340    0.48761
         0.63797    3.69227   -0.58842
         0.27848   -0.73843    4.42872
  Z* charge neutrality: 8.086e-2 e pre-enforcement
  solved inside a basis spanned on kpoints, on 4×4×4 k-points, taken by the longest dipole's decay: ε∞ is read to err by 1.4e-2, Z* by 1.0e-1 e
```

From the change between its meshes, our DFT code puts the error of ε∞ at 0.014 and that of the charges at 0.1 e.

The principal values of the electronic permittivity ε∞ are 2.888, 3.424 and 3.443, with a mean of 3.252. Their square roots, 1.700, 1.850 and 1.856, are the refractive indices well below the gap and above the vibrations.

#### Born charges

A Born charge Z*(αβ) is the dipole along α that appears for each Å that the atom moves along β, which is also the force along β in a field along α. The charges have to sum to zero over the cell. Our DFT code's raw ones missed that by 0.081 e, which it took off itself. The printed tensors come to the following in e, for one atom of each site:

| Site | Atoms | Mean | Principal values of the symmetric part |
| --- | --- | --- | --- |
| Al1 | 1 | 2.899 | 1.93 3.28 3.48 |
| Al2 | 1 | 2.920 | 2.01 3.24 3.51 |
| Al3 | 1 | 2.885 | 1.90 3.21 3.54 |
| Al4 | 1 | 2.900 | 1.99 3.24 3.48 |
| Al5 | 1 | 2.883 | 1.93 3.23 3.49 |
| Al6 | 1 | 2.951 | 2.11 3.34 3.40 |
| Al7 | 1 | 2.944 | 2.02 3.29 3.52 |
| Al8 | 1 | 2.937 | 2.14 3.29 3.38 |
| Al9 | 1 | 2.909 | 2.06 3.18 3.49 |
| Al10 | 1 | 2.956 | 2.12 3.33 3.41 |
| Cl1 | 1 | -0.993 | -1.56 -0.90 -0.51 |
| Cl2 | 1 | -1.110 | -2.08 -0.86 -0.39 |
| Cl3 | 1 | -1.016 | -1.61 -0.92 -0.52 |
| Cl4 | 1 | -0.975 | -1.51 -0.92 -0.50 |
| Cl5 | 1 | -1.296 | -2.47 -1.16 -0.26 |
| Cl6 | 1 | -1.129 | -2.13 -0.88 -0.37 |
| Cl7 | 1 | -1.038 | -1.64 -0.96 -0.51 |
| Cl8 | 1 | -1.173 | -2.15 -0.95 -0.41 |
| Cl9 | 1 | -1.002 | -1.57 -0.94 -0.50 |
| Cl10 | 1 | -1.021 | -1.56 -0.98 -0.52 |
| Cl11 | 1 | -0.982 | -1.51 -0.92 -0.51 |
| Cl12 | 1 | -0.993 | -1.56 -0.92 -0.49 |
| Cl13 | 1 | -1.116 | -2.07 -0.87 -0.41 |
| Cl14 | 1 | -1.154 | -2.13 -0.93 -0.40 |
| Cl15 | 1 | -1.120 | -2.05 -0.90 -0.41 |
| Cl16 | 1 | -1.183 | -2.05 -1.05 -0.45 |
| Cl17 | 1 | -0.991 | -1.54 -0.92 -0.51 |
| Cl18 | 1 | -0.995 | -1.52 -0.94 -0.53 |
| Cl19 | 1 | -0.984 | -1.54 -0.90 -0.51 |
| Cl20 | 1 | -0.995 | -1.58 -0.90 -0.51 |
| Cl21 | 1 | -1.125 | -2.10 -0.89 -0.39 |
| Cl22 | 1 | -1.170 | -2.12 -0.99 -0.39 |
| Cl23 | 1 | -1.024 | -1.63 -0.95 -0.48 |
| Cl24 | 1 | -1.106 | -2.03 -0.88 -0.40 |
| Cl25 | 1 | -1.125 | -2.05 -0.93 -0.39 |
| Cl26 | 1 | -0.990 | -1.55 -0.91 -0.51 |
| Cl27 | 1 | -1.414 | -2.27 -1.64 -0.33 |
| Cl28 | 1 | -1.137 | -2.15 -0.87 -0.39 |
| Cl29 | 1 | -1.007 | -1.57 -0.95 -0.50 |
| Cl30 | 1 | -1.121 | -2.13 -0.86 -0.37 |
| Cl31 | 1 | -1.141 | -2.16 -0.87 -0.39 |
| Cl32 | 1 | -1.130 | -2.03 -0.98 -0.38 |
| Cl33 | 1 | -1.005 | -1.51 -0.99 -0.52 |
| Cl34 | 1 | -0.997 | -1.54 -0.94 -0.51 |
| Cl35 | 1 | -1.179 | -2.02 -1.09 -0.43 |
| Cl36 | 1 | -1.157 | -2.10 -0.99 -0.38 |
| Cl37 | 1 | -1.117 | -2.08 -0.87 -0.40 |
| Cl38 | 1 | -0.983 | -1.54 -0.92 -0.49 |
| Cl39 | 1 | -1.042 | -1.62 -0.99 -0.52 |
| Cl40 | 1 | -1.113 | -2.07 -0.89 -0.38 |
| Cl41 | 1 | -1.124 | -2.08 -0.90 -0.39 |
| Cl42 | 1 | -1.030 | -1.61 -0.98 -0.50 |
| Bi1 | 1 | 4.098 | 3.08 4.53 4.68 |
| Bi2 | 1 | 4.030 | 2.89 4.38 4.82 |
| Bi3 | 1 | 4.113 | 2.74 4.68 4.92 |
| Bi4 | 1 | 4.081 | 2.86 4.56 4.82 |

The mean Born charges are +2.92 on Al (nominally +3), -1.08 on Cl (nominally -1) and +4.08 on Bi (nominally +3). A Born charge differs from the ion's own charge because electrons shift along the bonds as their lengths change. The nominal charges are only those assumed for the formula, and needn't be the ions' own.

#### The lattice's part

In a slow field the ions move too, along the modes that were calculated for the vibrations at Γ. A mode with the mass-weighted eigenvector e has the dipole p(α) = Σ Z*(αβ) e(β)/√m, summed over the atoms, and adds 4π(e²/4πε₀) p(α) p(β)/(V ω²) to the permittivity, where e²/4πε₀ = 14.400 eV Å.

For the mode that adds most, at 170 cm⁻¹ (A), |p|² is 0.50839 e²/amu, ω² is 0.10627 eV/Å²/amu and V is 1385.94 Å³. So it adds 4π × 14.400 × 0.50839/(1385.94 × 0.10627) = 0.625 to the trace, or 0.208 to the mean. All the real modes that carry a dipole follow.

| cm⁻¹ | Symmetry | Dipole p (e/√amu) | Δε xx | yy | zz | yz | xz | xy | Mean |
| --- | --- | --- | --- | --- | --- | --- | --- | --- | --- |
| 25.3 | A | 0.0136 -0.0156 -0.0066 | 0.010 | 0.013 | 0.002 | 0.006 | -0.005 | -0.012 | 0.009 |
| 30.8 | A | -0.0353 0.0287 -0.0076 | 0.047 | 0.031 | 0.002 | -0.008 | 0.010 | -0.038 | 0.027 |
| 32.6 | A | -0.0221 0.0178 0.0129 | 0.016 | 0.011 | 0.006 | 0.008 | -0.009 | -0.013 | 0.011 |
| 35.0 | A | 0.0006 0.0084 -0.0075 | 0.000 | 0.002 | 0.002 | -0.002 | 0.000 | 0.000 | 0.001 |
| 38.9 | A | -0.0393 0.0566 0.0125 | 0.036 | 0.075 | 0.004 | 0.017 | -0.012 | -0.052 | 0.038 |
| 39.5 | A | 0.0334 0.0078 -0.0011 | 0.025 | 0.001 | 0.000 | 0.000 | -0.001 | 0.006 | 0.009 |
| 43.8 | A | -0.0067 -0.0163 0.0087 | 0.001 | 0.005 | 0.001 | -0.003 | -0.001 | 0.002 | 0.002 |
| 44.5 | A | -0.0213 0.0087 -0.0091 | 0.008 | 0.001 | 0.002 | -0.001 | 0.004 | -0.003 | 0.004 |
| 49.2 | A | -0.0316 0.0122 -0.0192 | 0.015 | 0.002 | 0.005 | -0.003 | 0.009 | -0.006 | 0.007 |
| 52.3 | A | -0.0055 -0.0010 0.0181 | 0.000 | 0.000 | 0.004 | 0.000 | -0.001 | 0.000 | 0.002 |
| 53.4 | A | 0.0191 0.0131 0.0042 | 0.005 | 0.002 | 0.000 | 0.001 | 0.001 | 0.003 | 0.002 |
| 61.4 | A | 0.0018 0.0322 -0.0101 | 0.000 | 0.010 | 0.001 | -0.003 | 0.000 | 0.001 | 0.004 |
| 63.5 | A | -0.0677 0.0217 -0.0464 | 0.040 | 0.004 | 0.019 | -0.009 | 0.028 | -0.013 | 0.021 |
| 66.0 | A | 0.0530 0.0881 -0.0010 | 0.023 | 0.063 | 0.000 | -0.001 | 0.000 | 0.038 | 0.029 |
| 66.4 | A | -0.0504 0.0220 -0.0214 | 0.020 | 0.004 | 0.004 | -0.004 | 0.009 | -0.009 | 0.009 |
| 68.2 | A | 0.0184 -0.0219 -0.0101 | 0.003 | 0.004 | 0.001 | 0.002 | -0.001 | -0.003 | 0.002 |
| 70.5 | A | -0.0273 -0.0112 0.0116 | 0.005 | 0.001 | 0.001 | -0.001 | -0.002 | 0.002 | 0.002 |
| 72.9 | A | 0.0740 -0.0275 0.0286 | 0.037 | 0.005 | 0.005 | -0.005 | 0.014 | -0.014 | 0.016 |
| 76.7 | A | -0.0821 -0.0716 -0.0567 | 0.041 | 0.031 | 0.019 | 0.024 | 0.028 | 0.035 | 0.030 |
| 78.7 | A | 0.1530 0.1480 -0.0280 | 0.134 | 0.125 | 0.004 | -0.024 | -0.025 | 0.130 | 0.088 |
| 81.1 | A | 0.0483 0.0736 -0.0716 | 0.013 | 0.029 | 0.028 | -0.028 | -0.019 | 0.019 | 0.023 |
| 83.0 | A | 0.0655 -0.0182 0.1740 | 0.022 | 0.002 | 0.156 | -0.016 | 0.059 | -0.006 | 0.060 |
| 84.1 | A | -0.1002 -0.1021 0.0613 | 0.050 | 0.052 | 0.019 | -0.031 | -0.031 | 0.051 | 0.041 |
| 87.4 | A | 0.0191 -0.0843 0.1379 | 0.002 | 0.033 | 0.088 | -0.054 | 0.012 | -0.007 | 0.041 |
| 89.0 | A | -0.0777 0.0856 -0.2140 | 0.027 | 0.033 | 0.205 | -0.082 | 0.075 | -0.030 | 0.088 |
| 91.4 | A | 0.0533 0.0413 0.0841 | 0.012 | 0.007 | 0.030 | 0.015 | 0.019 | 0.009 | 0.016 |
| 94.3 | A | 0.0346 0.0697 -0.1185 | 0.005 | 0.019 | 0.056 | -0.033 | -0.016 | 0.010 | 0.027 |
| 95.9 | A | 0.0619 -0.0132 0.0659 | 0.015 | 0.001 | 0.017 | -0.003 | 0.016 | -0.003 | 0.011 |
| 97.3 | A | 0.0415 -0.0016 0.0272 | 0.006 | 0.000 | 0.003 | 0.000 | 0.004 | 0.000 | 0.003 |
| 100.5 | A | 0.0696 0.1164 -0.1203 | 0.017 | 0.048 | 0.051 | -0.049 | -0.029 | 0.028 | 0.038 |
| 101.0 | A | 0.0382 -0.0249 -0.0049 | 0.005 | 0.002 | 0.000 | 0.000 | -0.001 | -0.003 | 0.002 |
| 103.2 | A | -0.0036 0.0463 -0.0464 | 0.000 | 0.007 | 0.007 | -0.007 | 0.001 | -0.001 | 0.005 |
| 105.5 | A | 0.0764 0.0003 -0.0025 | 0.019 | 0.000 | 0.000 | 0.000 | -0.001 | 0.000 | 0.006 |
| 106.2 | A | 0.0316 0.0335 0.0005 | 0.003 | 0.004 | 0.000 | 0.000 | 0.000 | 0.003 | 0.002 |
| 106.9 | A | 0.1322 0.0518 0.1592 | 0.054 | 0.008 | 0.079 | 0.026 | 0.065 | 0.021 | 0.047 |
| 108.7 | A | 0.0275 0.1204 -0.1657 | 0.002 | 0.044 | 0.082 | -0.060 | -0.014 | 0.010 | 0.043 |
| 110.3 | A | 0.1495 0.0988 0.0416 | 0.065 | 0.029 | 0.005 | 0.012 | 0.018 | 0.043 | 0.033 |
| 114.0 | A | 0.2267 0.1811 0.0004 | 0.141 | 0.090 | 0.000 | 0.000 | 0.000 | 0.112 | 0.077 |
| 115.0 | A | -0.0958 -0.1136 0.2034 | 0.025 | 0.035 | 0.111 | -0.062 | -0.052 | 0.029 | 0.057 |
| 116.0 | A | -0.0631 0.0065 -0.0088 | 0.011 | 0.000 | 0.000 | 0.000 | 0.001 | -0.001 | 0.004 |
| 119.0 | A | -0.0660 -0.0736 -0.0343 | 0.011 | 0.014 | 0.003 | 0.006 | 0.006 | 0.012 | 0.009 |
| 122.1 | A | 0.0077 0.0510 -0.0879 | 0.000 | 0.006 | 0.018 | -0.011 | -0.002 | 0.001 | 0.008 |
| 123.2 | A | 0.0367 0.0720 -0.1202 | 0.003 | 0.012 | 0.034 | -0.020 | -0.010 | 0.006 | 0.016 |
| 124.8 | A | -0.0799 -0.0508 -0.1408 | 0.015 | 0.006 | 0.045 | 0.016 | 0.026 | 0.009 | 0.022 |
| 127.3 | A | 0.0143 0.0271 0.0313 | 0.000 | 0.002 | 0.002 | 0.002 | 0.001 | 0.001 | 0.001 |
| 128.2 | A | -0.0971 -0.0763 -0.0472 | 0.020 | 0.013 | 0.005 | 0.008 | 0.010 | 0.016 | 0.013 |
| 129.8 | A | 0.0212 -0.0255 0.0514 | 0.001 | 0.001 | 0.006 | -0.003 | 0.002 | -0.001 | 0.003 |
| 130.9 | A | -0.1748 0.0318 -0.2870 | 0.063 | 0.002 | 0.171 | -0.019 | 0.104 | -0.011 | 0.079 |
| 133.1 | A | 0.1147 0.1439 -0.0642 | 0.026 | 0.041 | 0.008 | -0.019 | -0.015 | 0.033 | 0.025 |
| 134.6 | A | 0.0288 0.0147 0.0258 | 0.002 | 0.000 | 0.001 | 0.001 | 0.001 | 0.001 | 0.001 |
| 135.1 | A | 0.0463 -0.0242 0.1038 | 0.004 | 0.001 | 0.021 | -0.005 | 0.009 | -0.002 | 0.009 |
| 138.7 | A | -0.0211 -0.0036 -0.0347 | 0.001 | 0.000 | 0.002 | 0.000 | 0.001 | 0.000 | 0.001 |
| 140.6 | A | -0.1322 -0.0344 0.0539 | 0.031 | 0.002 | 0.005 | -0.003 | -0.013 | 0.008 | 0.013 |
| 142.9 | A | -0.1033 -0.1198 -0.0265 | 0.019 | 0.025 | 0.001 | 0.006 | 0.005 | 0.022 | 0.015 |
| 144.0 | A | 0.1637 0.1761 -0.0696 | 0.046 | 0.053 | 0.008 | -0.021 | -0.020 | 0.049 | 0.036 |
| 145.0 | A | -0.2670 -0.2465 0.0625 | 0.120 | 0.103 | 0.007 | -0.026 | -0.028 | 0.111 | 0.077 |
| 147.7 | A | 0.0123 -0.0138 -0.0023 | 0.000 | 0.000 | 0.000 | 0.000 | 0.000 | 0.000 | 0.000 |
| 150.8 | A | 0.0836 -0.0393 0.1402 | 0.011 | 0.002 | 0.031 | -0.009 | 0.018 | -0.005 | 0.015 |
| 152.3 | A | 0.4308 0.3174 0.0409 | 0.284 | 0.154 | 0.003 | 0.020 | 0.027 | 0.209 | 0.147 |
| 153.8 | A | -0.0331 0.1809 -0.3436 | 0.002 | 0.049 | 0.177 | -0.093 | 0.017 | -0.009 | 0.076 |
| 156.8 | A | -0.1137 0.0143 -0.1353 | 0.019 | 0.000 | 0.026 | -0.003 | 0.022 | -0.002 | 0.015 |
| 157.9 | A | 0.0454 0.1422 -0.1559 | 0.003 | 0.029 | 0.035 | -0.032 | -0.010 | 0.009 | 0.022 |
| 159.6 | A | -0.2055 0.0094 -0.2865 | 0.059 | 0.000 | 0.114 | -0.004 | 0.082 | -0.003 | 0.058 |
| 164.3 | A | -0.1679 -0.1225 -0.0624 | 0.037 | 0.020 | 0.005 | 0.010 | 0.014 | 0.027 | 0.021 |
| 166.0 | A | -0.3341 -0.0688 -0.2965 | 0.144 | 0.006 | 0.113 | 0.026 | 0.128 | 0.030 | 0.088 |
| 170.0 | A | 0.4748 0.5075 -0.1591 | 0.277 | 0.316 | 0.031 | -0.099 | -0.093 | 0.296 | 0.208 |
| 171.7 | A | 0.0649 0.2260 -0.3475 | 0.005 | 0.061 | 0.145 | -0.095 | -0.027 | 0.018 | 0.071 |
| 175.7 | A | -0.0297 0.1076 -0.2309 | 0.001 | 0.013 | 0.061 | -0.029 | 0.008 | -0.004 | 0.025 |
| 177.4 | A | -0.2254 -0.0772 -0.2101 | 0.057 | 0.007 | 0.050 | 0.018 | 0.053 | 0.020 | 0.038 |
| 178.4 | A | -0.0231 -0.0009 -0.0450 | 0.001 | 0.000 | 0.002 | 0.000 | 0.001 | 0.000 | 0.001 |
| 179.9 | A | -0.0383 0.1722 -0.2588 | 0.002 | 0.033 | 0.073 | -0.049 | 0.011 | -0.007 | 0.036 |
| 181.4 | A | -0.0015 -0.1230 0.3266 | 0.000 | 0.016 | 0.115 | -0.043 | -0.001 | 0.000 | 0.044 |
| 183.5 | A | -0.0734 0.1663 -0.0691 | 0.006 | 0.029 | 0.005 | -0.012 | 0.005 | -0.013 | 0.013 |
| 184.6 | A | -0.1432 -0.1082 -0.1161 | 0.021 | 0.012 | 0.014 | 0.013 | 0.017 | 0.016 | 0.016 |
| 186.8 | A | -0.1041 -0.0161 -0.1311 | 0.011 | 0.000 | 0.017 | 0.002 | 0.014 | 0.002 | 0.010 |
| 190.0 | A | 0.1672 -0.0561 0.1697 | 0.028 | 0.003 | 0.028 | -0.009 | 0.028 | -0.009 | 0.020 |
| 191.3 | A | 0.0916 0.1195 0.0097 | 0.008 | 0.014 | 0.000 | 0.001 | 0.001 | 0.011 | 0.007 |
| 192.4 | A | -0.0993 0.0000 0.0714 | 0.009 | 0.000 | 0.005 | 0.000 | -0.007 | 0.000 | 0.005 |
| 192.9 | A | -0.0574 -0.0557 -0.0639 | 0.003 | 0.003 | 0.004 | 0.003 | 0.003 | 0.003 | 0.003 |
| 194.6 | A | 0.1717 -0.0525 0.1265 | 0.028 | 0.003 | 0.015 | -0.006 | 0.020 | -0.008 | 0.015 |
| 195.9 | A | -0.0659 0.0390 -0.0929 | 0.004 | 0.001 | 0.008 | -0.003 | 0.006 | -0.002 | 0.004 |
| 196.8 | A | 0.0264 -0.0333 -0.0682 | 0.001 | 0.001 | 0.004 | 0.002 | -0.002 | -0.001 | 0.002 |
| 198.2 | A | -0.0883 -0.0163 -0.1464 | 0.007 | 0.000 | 0.019 | 0.002 | 0.012 | 0.001 | 0.009 |
| 200.6 | A | -0.0138 0.0574 -0.0899 | 0.000 | 0.003 | 0.007 | -0.005 | 0.001 | -0.001 | 0.003 |
| 201.0 | A | 0.0056 0.1913 -0.0680 | 0.000 | 0.032 | 0.004 | -0.011 | 0.000 | 0.001 | 0.012 |
| 202.4 | A | 0.0512 -0.0143 -0.0088 | 0.002 | 0.000 | 0.000 | 0.000 | 0.000 | -0.001 | 0.001 |
| 204.4 | A | -0.1319 0.1238 -0.1031 | 0.015 | 0.013 | 0.009 | -0.011 | 0.012 | -0.014 | 0.012 |
| 206.2 | A | -0.0829 -0.0826 -0.0173 | 0.006 | 0.006 | 0.000 | 0.001 | 0.001 | 0.006 | 0.004 |
| 207.8 | A | -0.0150 0.1287 -0.2859 | 0.000 | 0.014 | 0.067 | -0.030 | 0.004 | -0.002 | 0.027 |
| 210.4 | A | 0.3867 0.0078 0.3476 | 0.120 | 0.000 | 0.097 | 0.002 | 0.108 | 0.002 | 0.072 |
| 211.0 | A | -0.0317 0.1768 -0.0259 | 0.001 | 0.025 | 0.001 | -0.004 | 0.001 | -0.004 | 0.009 |
| 213.4 | A | -0.1946 -0.1126 -0.1253 | 0.030 | 0.010 | 0.012 | 0.011 | 0.019 | 0.017 | 0.017 |
| 215.5 | A | 0.0303 0.0130 -0.0363 | 0.001 | 0.000 | 0.001 | 0.000 | -0.001 | 0.000 | 0.001 |
| 216.9 | A | -0.0981 0.1435 -0.1787 | 0.007 | 0.016 | 0.024 | -0.019 | 0.013 | -0.011 | 0.016 |
| 218.5 | A | 0.0688 -0.2391 0.5500 | 0.004 | 0.042 | 0.225 | -0.098 | 0.028 | -0.012 | 0.090 |
| 220.3 | A | 0.2544 0.0464 0.1194 | 0.047 | 0.002 | 0.010 | 0.004 | 0.022 | 0.009 | 0.020 |
| 222.9 | A | 0.1319 0.1105 0.0180 | 0.012 | 0.009 | 0.000 | 0.001 | 0.002 | 0.010 | 0.007 |
| 224.3 | A | -0.0441 -0.2299 0.1326 | 0.001 | 0.037 | 0.012 | -0.022 | -0.004 | 0.007 | 0.017 |
| 228.4 | A | -0.0687 -0.0673 -0.0183 | 0.003 | 0.003 | 0.000 | 0.001 | 0.001 | 0.003 | 0.002 |
| 232.0 | A | 0.1358 -0.1327 0.1556 | 0.012 | 0.012 | 0.016 | -0.014 | 0.014 | -0.012 | 0.013 |
| 233.2 | A | -0.1570 -0.0458 -0.0146 | 0.016 | 0.001 | 0.000 | 0.000 | 0.001 | 0.005 | 0.006 |
| 233.9 | A | -0.2234 -0.2704 0.1650 | 0.032 | 0.047 | 0.018 | -0.029 | -0.024 | 0.039 | 0.032 |
| 236.7 | A | 0.4730 0.2848 0.1245 | 0.142 | 0.051 | 0.010 | 0.022 | 0.037 | 0.085 | 0.068 |
| 239.1 | A | -0.0744 -0.1018 0.0605 | 0.003 | 0.006 | 0.002 | -0.004 | -0.003 | 0.005 | 0.004 |
| 239.9 | A | 0.2415 0.2810 -0.1488 | 0.036 | 0.049 | 0.014 | -0.026 | -0.022 | 0.042 | 0.033 |
| 243.1 | A | -0.0467 0.0887 -0.1305 | 0.001 | 0.005 | 0.010 | -0.007 | 0.004 | -0.002 | 0.005 |
| 243.8 | A | -0.0210 -0.1359 0.4612 | 0.000 | 0.011 | 0.127 | -0.037 | -0.006 | 0.002 | 0.046 |
| 244.1 | A | 0.2263 0.0616 0.2936 | 0.031 | 0.002 | 0.051 | 0.011 | 0.040 | 0.008 | 0.028 |
| 245.8 | A | 0.0824 0.2212 -0.3124 | 0.004 | 0.029 | 0.057 | -0.041 | -0.015 | 0.011 | 0.030 |
| 248.5 | A | -0.2395 0.0534 -0.2847 | 0.033 | 0.002 | 0.047 | -0.009 | 0.039 | -0.007 | 0.027 |
| 249.7 | A | 0.2175 -0.1025 0.2778 | 0.027 | 0.006 | 0.044 | -0.016 | 0.034 | -0.013 | 0.026 |
| 252.0 | A | 0.0460 0.0791 -0.0520 | 0.001 | 0.003 | 0.002 | -0.002 | -0.001 | 0.002 | 0.002 |
| 253.8 | A | 0.0924 0.1987 -0.0085 | 0.005 | 0.022 | 0.000 | -0.001 | 0.000 | 0.010 | 0.009 |
| 254.6 | A | -0.0864 -0.0828 -0.2441 | 0.004 | 0.004 | 0.033 | 0.011 | 0.012 | 0.004 | 0.014 |
| 257.4 | A | 0.0172 0.0225 -0.2077 | 0.000 | 0.000 | 0.023 | -0.003 | -0.002 | 0.000 | 0.008 |
| 260.8 | A | -0.1502 -0.0478 0.0301 | 0.012 | 0.001 | 0.000 | -0.001 | -0.002 | 0.004 | 0.004 |
| 261.3 | A | 0.1050 -0.0352 -0.0573 | 0.006 | 0.001 | 0.002 | 0.001 | -0.003 | -0.002 | 0.003 |
| 261.9 | A | -0.0896 -0.0691 0.0009 | 0.004 | 0.002 | 0.000 | 0.000 | 0.000 | 0.003 | 0.002 |
| 265.3 | A | -0.0406 0.0384 -0.1483 | 0.001 | 0.001 | 0.011 | -0.003 | 0.003 | -0.001 | 0.004 |
| 269.5 | A | 0.0111 -0.0832 -0.1314 | 0.000 | 0.003 | 0.008 | 0.005 | -0.001 | 0.000 | 0.004 |
| 271.0 | A | -0.0582 -0.0896 -0.1158 | 0.002 | 0.004 | 0.006 | 0.005 | 0.003 | 0.003 | 0.004 |
| 272.9 | A | -0.0696 0.0483 0.0622 | 0.002 | 0.001 | 0.002 | 0.001 | -0.002 | -0.002 | 0.002 |
| 275.4 | A | -0.0253 -0.0256 0.0192 | 0.000 | 0.000 | 0.000 | 0.000 | 0.000 | 0.000 | 0.000 |
| 276.4 | A | -0.0123 -0.0205 0.0068 | 0.000 | 0.000 | 0.000 | 0.000 | 0.000 | 0.000 | 0.000 |
| 277.3 | A | -0.0016 -0.0047 0.0077 | 0.000 | 0.000 | 0.000 | 0.000 | 0.000 | 0.000 | 0.000 |
| 289.7 | A | -0.1272 -0.0738 -0.0387 | 0.007 | 0.002 | 0.001 | 0.001 | 0.002 | 0.004 | 0.003 |
| 291.8 | A | 0.2249 0.2984 -0.2148 | 0.021 | 0.037 | 0.019 | -0.027 | -0.020 | 0.028 | 0.026 |
| 293.3 | A | -0.0232 0.0846 -0.2203 | 0.000 | 0.003 | 0.020 | -0.008 | 0.002 | -0.001 | 0.008 |
| 295.5 | A | 0.1456 0.1363 -0.0780 | 0.009 | 0.008 | 0.002 | -0.004 | -0.005 | 0.008 | 0.006 |
| 296.4 | A | -0.0667 -0.0239 -0.0995 | 0.002 | 0.000 | 0.004 | 0.001 | 0.003 | 0.001 | 0.002 |
| 297.1 | A | -0.0751 0.0178 -0.1204 | 0.002 | 0.000 | 0.006 | -0.001 | 0.004 | -0.001 | 0.003 |
| 298.4 | A | 0.3470 0.1553 0.2490 | 0.048 | 0.010 | 0.025 | 0.015 | 0.034 | 0.021 | 0.027 |
| 299.3 | A | -0.0101 0.0352 -0.0576 | 0.000 | 0.000 | 0.001 | -0.001 | 0.000 | 0.000 | 0.001 |
| 302.4 | A | 0.0733 0.0782 -0.0013 | 0.002 | 0.002 | 0.000 | 0.000 | 0.000 | 0.002 | 0.001 |
| 302.9 | A | -0.0127 -0.0049 -0.0092 | 0.000 | 0.000 | 0.000 | 0.000 | 0.000 | 0.000 | 0.000 |
| 305.0 | A | 0.1141 0.0299 0.0714 | 0.005 | 0.000 | 0.002 | 0.001 | 0.003 | 0.001 | 0.002 |
| 311.1 | A | -0.1305 0.1561 -0.2101 | 0.006 | 0.009 | 0.016 | -0.012 | 0.010 | -0.007 | 0.010 |
| 312.8 | A | 0.7067 0.5565 0.1552 | 0.181 | 0.112 | 0.009 | 0.031 | 0.040 | 0.143 | 0.101 |
| 314.5 | A | 0.1068 0.2561 -0.3623 | 0.004 | 0.024 | 0.047 | -0.033 | -0.014 | 0.010 | 0.025 |
| 319.0 | A | 0.0994 0.3879 -0.3641 | 0.003 | 0.052 | 0.046 | -0.049 | -0.013 | 0.013 | 0.034 |
| 326.7 | A | 0.4271 -0.0482 0.8063 | 0.061 | 0.001 | 0.216 | -0.013 | 0.115 | -0.007 | 0.093 |
| 329.1 | A | 0.0718 0.0935 -0.3421 | 0.002 | 0.003 | 0.038 | -0.010 | -0.008 | 0.002 | 0.014 |
| 330.9 | A | -0.8718 -0.4389 -0.3883 | 0.246 | 0.062 | 0.049 | 0.055 | 0.110 | 0.124 | 0.119 |
| 335.0 | A | -0.1428 -0.5338 0.6134 | 0.006 | 0.090 | 0.119 | -0.104 | -0.028 | 0.024 | 0.072 |
| 337.8 | A | -0.6557 -0.6121 0.1794 | 0.134 | 0.117 | 0.010 | -0.034 | -0.037 | 0.125 | 0.087 |
| 341.1 | A | -0.0807 0.0174 -0.9692 | 0.002 | 0.000 | 0.287 | -0.005 | 0.024 | 0.000 | 0.096 |
| 343.8 | A | -0.0533 0.0209 0.1897 | 0.001 | 0.000 | 0.011 | 0.001 | -0.003 | 0.000 | 0.004 |
| 348.4 | A | -0.2733 -0.3717 0.3446 | 0.022 | 0.040 | 0.035 | -0.037 | -0.028 | 0.030 | 0.032 |
| 357.5 | A | 0.0480 0.0582 -0.0121 | 0.001 | 0.001 | 0.000 | 0.000 | 0.000 | 0.001 | 0.001 |
| 361.8 | A | 0.0278 0.5010 -0.2316 | 0.000 | 0.068 | 0.015 | -0.031 | -0.002 | 0.004 | 0.028 |
| 372.4 | A | 0.6727 -0.1953 0.1441 | 0.116 | 0.010 | 0.005 | -0.007 | 0.025 | -0.034 | 0.044 |
| 373.5 | A | -0.1376 -0.1346 0.0442 | 0.005 | 0.005 | 0.000 | -0.002 | -0.002 | 0.005 | 0.003 |
| 380.7 | A | 0.1420 -0.1558 0.1890 | 0.005 | 0.006 | 0.009 | -0.007 | 0.007 | -0.005 | 0.007 |
| 384.7 | A | 0.0062 -0.1093 0.2924 | 0.000 | 0.003 | 0.021 | -0.008 | 0.000 | 0.000 | 0.008 |
| 391.9 | A | 0.1528 -0.0368 -0.0387 | 0.005 | 0.000 | 0.000 | 0.000 | -0.001 | -0.001 | 0.002 |
| 394.1 | A | -0.1788 0.3490 -0.0482 | 0.007 | 0.028 | 0.001 | -0.004 | 0.002 | -0.014 | 0.012 |
| 395.3 | A | -0.2235 0.2591 -0.0135 | 0.011 | 0.015 | 0.000 | -0.001 | 0.001 | -0.013 | 0.009 |
| 397.6 | A | 0.0497 0.2739 0.1780 | 0.001 | 0.017 | 0.007 | 0.011 | 0.002 | 0.003 | 0.008 |
| 401.9 | A | -0.2730 0.2267 0.1246 | 0.016 | 0.011 | 0.003 | 0.006 | -0.007 | -0.014 | 0.010 |
| 406.0 | A | 0.1337 -0.0336 -0.0448 | 0.004 | 0.000 | 0.000 | 0.000 | -0.001 | -0.001 | 0.002 |
| 407.4 | A | -0.0475 -0.0546 -0.0303 | 0.000 | 0.001 | 0.000 | 0.000 | 0.000 | 0.001 | 0.000 |
| 411.9 | A | -0.0212 -0.0075 -0.1364 | 0.000 | 0.000 | 0.004 | 0.000 | 0.001 | 0.000 | 0.001 |
| 421.7 | A | -0.1506 0.2782 0.1445 | 0.005 | 0.015 | 0.004 | 0.008 | -0.004 | -0.008 | 0.008 |
| 426.9 | A | -0.0581 0.0435 -0.0490 | 0.001 | 0.000 | 0.000 | 0.000 | 0.001 | 0.000 | 0.000 |
| 431.3 | A | 0.6319 -0.7948 -0.4573 | 0.076 | 0.121 | 0.040 | 0.069 | -0.055 | -0.096 | 0.079 |

With ε∞, the static permittivity is:

```
 7.255   1.921   1.180
 1.921   6.394  -1.538
 1.180  -1.538   7.826
```

Its principal values are 3.90, 8.75 and 8.82, with a mean of 7.16, of which the lattice gives 55%. It is the value at fixed cell shape, harmonic and at 0 K.

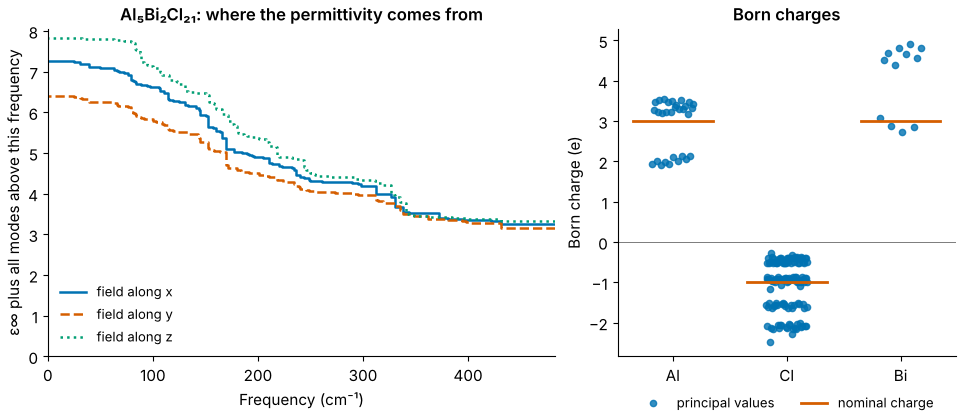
Left: the diagonal entries of the permittivity of ordering F1-3 (P1), as ε∞ plus what each real polar mode adds, summed from the highest mode down, so that they reach the static values at zero frequency. Right: the three principal values of the Born charge of each site, by element.

#### Longitudinal modes

A long longitudinal wave of polarisation carries its own field, which stiffens it. For a wave along the unit vector q, the dynamical matrix gains 4π(e²/4πε₀) (q·p)(q·p)′/(V q·ε∞·q) between any two polar modes. The table has the polar modes' frequencies in cm⁻¹, in order, without that field and for waves along each axis. A row needn't be one mode throughout, since the field mixes them.

| No field | q along x | q along y | q along z |
| --- | --- | --- | --- |
| 25.3 | 25.3 | 25.3 | 25.3 |
| 30.8 | 30.9 | 30.9 | 30.9 |
| 32.6 | 32.7 | 32.7 | 32.7 |
| 35.0 | 35.0 | 35.0 | 35.0 |
| 38.9 | 39.0 | 39.1 | 38.9 |
| 39.5 | 39.5 | 39.5 | 39.5 |
| 43.8 | 43.8 | 43.8 | 43.8 |
| 44.5 | 44.5 | 44.5 | 44.5 |
| 49.2 | 49.3 | 49.2 | 49.2 |
| 52.3 | 52.3 | 52.3 | 52.3 |
| 53.4 | 53.4 | 53.4 | 53.4 |
| 61.4 | 61.4 | 61.4 | 61.4 |
| 63.5 | 63.6 | 63.5 | 63.5 |
| 66.0 | 66.1 | 66.3 | 66.0 |
| 66.4 | 66.5 | 66.5 | 66.4 |
| 68.2 | 68.2 | 68.2 | 68.2 |
| 70.5 | 70.5 | 70.5 | 70.5 |
| 72.9 | 73.0 | 72.9 | 72.9 |
| 76.7 | 76.9 | 76.9 | 76.8 |
| 78.7 | 79.4 | 79.4 | 78.7 |
| 81.1 | 81.2 | 81.4 | 81.2 |
| 83.0 | 83.1 | 83.0 | 83.5 |
| 84.1 | 84.5 | 84.5 | 84.2 |
| 87.4 | 87.4 | 87.6 | 87.6 |
| 89.0 | 89.2 | 89.3 | 90.1 |
| 91.4 | 91.5 | 91.5 | 91.7 |
| 94.3 | 94.3 | 94.5 | 94.7 |
| 95.9 | 95.9 | 95.9 | 96.0 |
| 97.3 | 97.3 | 97.3 | 97.3 |
| 100.5 | 100.6 | 100.9 | 100.9 |
| 101.0 | 101.1 | 101.1 | 101.0 |
| 103.2 | 103.2 | 103.2 | 103.2 |
| 105.5 | 105.6 | 105.5 | 105.5 |
| 106.2 | 106.2 | 106.2 | 106.2 |
| 106.9 | 107.2 | 107.0 | 107.3 |
| 108.7 | 108.7 | 109.0 | 109.4 |
| 110.3 | 110.7 | 110.6 | 110.4 |
| 114.0 | 114.6 | 114.5 | 114.0 |
| 115.0 | 115.5 | 115.6 | 115.8 |
| 116.0 | 116.2 | 116.0 | 116.0 |
| 119.0 | 119.1 | 119.2 | 119.1 |
| 122.1 | 122.1 | 122.2 | 122.2 |
| 123.2 | 123.3 | 123.4 | 123.5 |
| 124.8 | 124.9 | 124.9 | 125.2 |
| 127.3 | 127.3 | 127.4 | 127.4 |
| 128.2 | 128.4 | 128.4 | 128.3 |
| 129.8 | 129.8 | 129.8 | 129.8 |
| 130.9 | 131.4 | 131.0 | 132.3 |
| 133.1 | 133.4 | 133.5 | 133.3 |
| 134.6 | 134.6 | 134.6 | 134.6 |
| 135.1 | 135.2 | 135.1 | 135.4 |
| 138.7 | 138.7 | 138.7 | 138.7 |
| 140.6 | 140.8 | 140.6 | 140.6 |
| 142.9 | 143.0 | 143.0 | 142.9 |
| 144.0 | 144.2 | 144.2 | 144.0 |
| 145.0 | 146.0 | 146.2 | 145.1 |
| 147.7 | 147.7 | 147.7 | 147.7 |
| 150.8 | 150.8 | 150.8 | 150.9 |
| 152.3 | 153.8 | 153.3 | 152.3 |
| 153.8 | 154.8 | 155.1 | 155.0 |
| 156.8 | 157.0 | 156.8 | 157.0 |
| 157.9 | 157.9 | 158.4 | 158.1 |
| 159.6 | 160.3 | 159.7 | 160.9 |
| 164.3 | 164.5 | 164.4 | 164.3 |
| 166.0 | 167.1 | 166.1 | 167.0 |
| 170.0 | 171.7 | 171.4 | 170.2 |
| 171.7 | 174.7 | 174.9 | 173.2 |
| 175.7 | 175.7 | 176.5 | 176.3 |
| 177.4 | 178.3 | 177.7 | 178.0 |
| 178.4 | 179.4 | 178.4 | 178.4 |
| 179.9 | 180.1 | 180.6 | 180.4 |
| 181.4 | 181.4 | 182.0 | 183.3 |
| 183.5 | 183.6 | 184.2 | 184.0 |
| 184.6 | 185.1 | 185.7 | 185.3 |
| 186.8 | 187.1 | 186.8 | 187.4 |
| 190.0 | 190.5 | 190.1 | 190.6 |
| 191.3 | 191.5 | 191.7 | 191.3 |
| 192.4 | 192.6 | 192.4 | 192.5 |
| 192.9 | 193.0 | 193.0 | 193.0 |
| 194.6 | 195.2 | 194.7 | 194.9 |
| 195.9 | 196.1 | 195.9 | 196.0 |
| 196.8 | 196.8 | 196.8 | 196.9 |
| 198.2 | 198.4 | 198.2 | 198.6 |
| 200.6 | 200.6 | 200.6 | 200.7 |
| 201.0 | 201.0 | 201.7 | 201.1 |
| 202.4 | 202.4 | 202.4 | 202.4 |
| 204.4 | 204.6 | 204.7 | 204.5 |
| 206.2 | 206.3 | 206.3 | 206.2 |
| 207.8 | 207.8 | 208.1 | 208.4 |
| 210.4 | 211.0 | 210.4 | 211.0 |
| 211.0 | 212.1 | 211.5 | 211.8 |
| 213.4 | 214.5 | 213.6 | 213.6 |
| 215.5 | 215.5 | 215.5 | 215.5 |
| 216.9 | 217.1 | 217.1 | 217.0 |
| 218.5 | 218.6 | 219.5 | 220.2 |
| 220.3 | 221.4 | 220.4 | 222.9 |
| 222.9 | 223.4 | 223.1 | 223.2 |
| 224.3 | 224.3 | 225.3 | 225.3 |
| 228.4 | 228.5 | 228.5 | 228.4 |
| 232.0 | 232.1 | 232.2 | 232.3 |
| 233.2 | 233.4 | 233.3 | 233.2 |
| 233.9 | 234.3 | 234.7 | 234.3 |
| 236.7 | 238.7 | 237.8 | 236.8 |
| 239.1 | 239.2 | 239.2 | 239.1 |
| 239.9 | 241.8 | 241.7 | 240.0 |
| 243.1 | 243.2 | 243.2 | 243.1 |
| 243.8 | 243.8 | 244.0 | 244.0 |
| 244.1 | 245.2 | 244.4 | 245.2 |
| 245.8 | 246.1 | 247.4 | 247.4 |
| 248.5 | 249.1 | 248.6 | 249.2 |
| 249.7 | 251.7 | 250.1 | 251.9 |
| 252.0 | 252.4 | 252.1 | 253.0 |
| 253.8 | 254.1 | 254.4 | 253.8 |
| 254.6 | 255.1 | 255.4 | 256.3 |
| 257.4 | 257.4 | 257.4 | 260.2 |
| 260.8 | 261.0 | 260.8 | 260.8 |
| 261.3 | 261.6 | 261.3 | 261.6 |
| 261.9 | 262.4 | 262.0 | 261.9 |
| 265.3 | 265.4 | 265.4 | 266.0 |
| 269.5 | 269.5 | 269.7 | 269.9 |
| 271.0 | 271.1 | 271.2 | 271.4 |
| 272.9 | 273.0 | 273.0 | 273.0 |
| 275.4 | 275.4 | 275.4 | 275.4 |
| 276.4 | 276.4 | 276.4 | 276.4 |
| 277.3 | 277.3 | 277.3 | 277.3 |
| 289.7 | 289.8 | 289.7 | 289.7 |
| 291.8 | 292.2 | 292.6 | 292.1 |
| 293.3 | 293.3 | 293.5 | 293.9 |
| 295.5 | 295.7 | 295.7 | 295.6 |
| 296.4 | 296.4 | 296.4 | 296.5 |
| 297.1 | 297.2 | 297.1 | 297.3 |
| 298.4 | 299.3 | 298.7 | 299.1 |
| 299.3 | 299.6 | 299.3 | 299.5 |
| 302.4 | 302.5 | 302.5 | 302.4 |
| 302.9 | 302.9 | 302.9 | 302.9 |
| 305.0 | 305.1 | 305.0 | 305.1 |
| 311.1 | 311.2 | 311.2 | 311.4 |
| 312.8 | 314.4 | 314.0 | 312.9 |
| 314.5 | 316.8 | 316.0 | 315.2 |
| 319.0 | 319.2 | 321.2 | 319.7 |
| 326.7 | 327.4 | 326.7 | 328.4 |
| 329.1 | 329.1 | 329.1 | 330.0 |
| 330.9 | 334.7 | 332.0 | 332.2 |
| 335.0 | 335.5 | 336.2 | 336.9 |
| 337.8 | 341.0 | 341.1 | 338.1 |
| 341.1 | 343.8 | 343.8 | 343.7 |
| 343.8 | 347.1 | 345.0 | 347.8 |
| 348.4 | 356.4 | 353.1 | 357.5 |
| 357.5 | 357.8 | 357.5 | 360.9 |
| 361.8 | 361.8 | 368.1 | 371.5 |
| 372.4 | 373.4 | 373.0 | 373.4 |
| 373.5 | 380.1 | 375.0 | 377.4 |
| 380.7 | 384.7 | 381.4 | 382.2 |
| 384.7 | 385.6 | 385.0 | 391.6 |
| 391.9 | 392.4 | 391.9 | 392.8 |
| 394.1 | 394.5 | 394.8 | 394.4 |
| 395.3 | 397.3 | 396.4 | 395.3 |
| 397.6 | 398.0 | 399.8 | 399.8 |
| 401.9 | 404.4 | 404.1 | 403.5 |
| 406.0 | 407.1 | 406.0 | 406.1 |
| 407.4 | 407.9 | 407.6 | 407.5 |
| 411.9 | 411.9 | 411.9 | 412.7 |
| 421.7 | 422.0 | 422.5 | 422.2 |
| 426.9 | 426.9 | 426.9 | 426.9 |
| 431.3 | 443.3 | 447.6 | 438.8 |

The Lyddane–Sachs–Teller relation checks the bookkeeping: the product of the squared frequencies with the field, over that without it, has to equal ε(0)/ε∞ along q. Along x the product is 2.223, and 7.255/3.263 = 2.223. Along y the product is 2.027, and 6.394/3.155 = 2.027. Along z the product is 2.345, and 7.826/3.337 = 2.345.

Over all directions the highest polar vibration reaches 454 cm⁻¹, against 431 without the field.

#### Error bars

The mean of ε∞ is 3.25 ± 0.02. Worked out again, it changes by 0.014 with ε∞ raised by the program's estimate of its error.

The mean static permittivity is 7.16 ± 0.18. Worked out again, it changes by 0.003 with every frequency raised by 0.02%, as the tests moved the first frozen mode, with its noise added in quadrature; by 0.176 with the Born charges raised by the program's estimate of their error; by 0.014 with ε∞ raised by the program's estimate of its error. In quadrature those give 0.176.

The error bars are numerical, and rounded up. They leave out the functional's own error, which is usually the larger, and all effects of temperature.

### Ordering F1-28 (P1)

#### The electrons' response

A steady field polarises the electrons while the nuclei stay where they are. Density-functional perturbation theory gives that response, local fields included, here in r²SCAN in our DFT code, starting from a mesh of 2×2×2 k-points. The cell is the one that was relaxed for the vibrations, in r²SCAN+rVV10, and the axes are its Cartesian ones. The gap in this run is 4.15 eV.

It printed the following, with the sites numbered from 0 in the order Al1, Al2, Al3, Al4, Al5, Al6, Al7, Al8, Al9, Al10, Bi1, Bi2, Bi3, Bi4, Cl1, Cl2, Cl3, Cl4, Cl5, Cl6, Cl7, Cl8, Cl9, Cl10, Cl11, Cl12, Cl13, Cl14, Cl15, Cl16, Cl17, Cl18, Cl19, Cl20, Cl21, Cl22, Cl23, Cl24, Cl25, Cl26, Cl27, Cl28, Cl29, Cl30, Cl31, Cl32, Cl33, Cl34, Cl35, Cl36, Cl37, Cl38, Cl39, Cl40, Cl41, Cl42.

```
  ε∞ (high-frequency dielectric tensor):
        3.254104     0.232844     0.139647
        0.232844     3.149647    -0.152107
        0.139647    -0.152107     3.314664
  Born effective charges Z* (e; rows j = field, columns β = displacement):
    site 0:
         2.94194    0.71093    0.19417
         0.66192    2.73859   -0.43816
         0.26592   -0.19686    3.15964
    site 1:
         2.96349    0.63211    0.33776
         0.64103    2.72701   -0.28157
         0.17208   -0.34899    3.07906
    site 2:
         3.01355    0.58511    0.41114
         0.39882    2.71577   -0.41912
         0.53259   -0.34528    3.06965
    site 3:
         2.92653    0.41412    0.25146
         0.52685    2.61477   -0.49264
         0.20614   -0.54873    3.19237
    site 4:
         2.94644    0.65525    0.31966
         0.70656    2.71822   -0.28843
         0.03057   -0.35382    3.05555
    site 5:
         2.99221    0.57415    0.40896
         0.41759    2.70465   -0.34041
         0.50018   -0.35885    3.07417
    site 6:
         2.91601    0.44816    0.31773
         0.44076    2.71549   -0.34805
         0.30665   -0.38574    3.22206
    site 7:
         2.95752    0.51208    0.29543
         0.49270    2.75186   -0.40563
         0.28263   -0.31648    3.12374
    site 8:
         2.92458    0.49006    0.41382
         0.54062    2.57536   -0.41450
         0.48207   -0.54459    3.14632
    site 9:
         2.87410    0.79163    0.37679
         0.64080    2.78053   -0.36465
         0.40721   -0.18535    3.00927
    site 10:
         4.08848    0.84228    0.36378
         0.79306    3.67532   -0.42550
         0.54997   -0.36865    4.29516
    site 11:
         4.16444    0.58759    0.64903
         0.56751    3.68822   -0.54547
         0.58553   -0.62428    4.27724
    site 12:
         4.07351    0.91690    0.59239
         0.95101    3.89101   -0.24255
         0.44501   -0.36108    4.21986
    site 13:
         4.01750    0.77417    0.33636
         0.79145    3.84327   -0.57136
         0.36077   -0.55615    4.25318
    site 14:
        -0.52323   -0.03704   -0.06786
        -0.08671   -1.02844    0.26508
        -0.12704    0.30596   -1.45166
    site 15:
        -0.52697   -0.08316   -0.00186
        -0.09382   -1.05444    0.29938
         0.02256    0.26220   -1.35770
    site 16:
        -1.72220   -0.64868   -0.10997
        -0.39400   -1.19474    0.18743
        -0.15719    0.08257   -0.48202
    site 17:
        -1.80641   -0.11708   -0.54477
        -0.16178   -0.45104   -0.21111
        -0.45653   -0.19313   -1.15901
    site 18:
        -1.29851   -0.32164   -0.03492
        -0.38535   -1.15337    0.30335
         0.09039    0.25064   -0.63268
    site 19:
        -1.15952   -0.17692   -0.35091
        -0.07724   -0.48366   -0.24124
        -0.65582   -0.45225   -1.72769
    site 20:
        -0.26451   -0.05937   -0.04937
         0.02481   -1.57003    0.44515
        -0.01533    0.47926   -2.14678
    site 21:
        -0.56493   -0.06840   -0.02590
        -0.14951   -1.13006    0.34141
        -0.07417    0.27689   -1.38909
    site 22:
        -1.22195   -0.35904    0.05046
        -0.51191   -1.72757    0.16872
         0.18403    0.35468   -0.46775
    site 23:
        -1.31547   -0.18351   -0.34010
        -0.16126   -0.52508   -0.18995
        -0.25011   -0.04363   -1.17433
    site 24:
        -1.29809   -0.38130    0.02618
        -0.30436   -1.12199    0.26447
         0.00257    0.17231   -0.58685
    site 25:
        -1.26989   -0.08835   -0.32879
        -0.03395   -0.50461   -0.22960
        -0.61908   -0.37380   -1.65465
    site 26:
        -0.41688    0.01815   -0.07747
        -0.04827   -0.93836    0.17961
         0.15527    0.38123   -1.96776
    site 27:
        -0.38539    0.00273   -0.12529
        -0.02447   -1.01467    0.20644
        -0.01191    0.38148   -1.94976
    site 28:
        -1.22158   -0.28492    0.02698
        -0.27968   -1.17220    0.21192
         0.04498    0.17097   -0.57845
    site 29:
        -1.21674   -0.16389   -0.29061
        -0.13845   -0.55695   -0.15724
        -0.28187   -0.17666   -1.18631
    site 30:
        -1.21008   -0.32880    0.05313
        -0.60163   -1.64693    0.31451
         0.26591    0.46622   -0.51504
    site 31:
        -1.27960   -0.16875   -0.33942
        -0.12821   -0.53162   -0.17869
        -0.24365   -0.05734   -1.19343
    site 32:
        -0.53254   -0.04341   -0.03228
        -0.06361   -1.07349    0.29905
        -0.06339    0.30115   -1.32301
    site 33:
        -0.51136   -0.02680   -0.07171
        -0.05798   -1.03977    0.26982
        -0.07019    0.29219   -1.37890
    site 34:
        -1.22316   -0.43372    0.01945
        -0.56759   -1.77949    0.35185
         0.20239    0.50389   -0.51545
    site 35:
        -1.28154   -0.21241   -0.35491
        -0.12031   -0.43211   -0.15553
        -0.61935   -0.21793   -1.73637
    site 36:
        -1.18402   -0.43688    0.02453
        -0.57880   -1.73276    0.07668
         0.19397    0.34516   -0.43652
    site 37:
        -1.29723   -0.22487   -0.24765
        -0.15760   -0.54437   -0.11863
        -0.30136   -0.16045   -1.21625
    site 38:
        -0.52941   -0.10318   -0.02862
        -0.18571   -1.11499    0.30918
         0.01895    0.28481   -1.35464
    site 39:
        -0.27825    0.02455    0.00022
         0.13436   -1.43641    0.50299
         0.05469    0.51938   -2.06711
    site 40:
        -1.21435   -0.32596    0.01056
        -0.36155   -1.16614    0.32187
         0.06586    0.23070   -0.62792
    site 41:
        -1.20564   -0.10455   -0.26392
        -0.06075   -0.53105   -0.12033
        -0.27900   -0.09883   -1.23681
    site 42:
        -1.86139   -0.55496    0.06808
        -0.33460   -1.18926    0.15261
        -0.04072    0.10308   -0.41539
    site 43:
        -1.79257   -0.08608   -0.64183
        -0.15183   -0.47529   -0.31728
        -0.35657   -0.16394   -1.08377
    site 44:
        -0.56068   -0.08592    0.00518
        -0.14085   -1.11490    0.36994
        -0.13027    0.25175   -1.44836
    site 45:
        -0.44666   -0.18556    0.12020
        -0.24105   -1.52342    0.67159
         0.00723    0.42662   -1.53470
    site 46:
        -1.31252   -0.38674    0.00867
        -0.30051   -1.10224    0.27592
         0.00272    0.18128   -0.58124
    site 47:
        -1.24370   -0.07159   -0.28528
        -0.01589   -0.50861   -0.25163
        -0.56768   -0.40862   -1.72650
    site 48:
        -1.19830   -0.31519    0.01839
        -0.29036   -1.15577    0.22871
         0.05062    0.17624   -0.57492
    site 49:
        -1.21928   -0.11430   -0.29123
        -0.10167   -0.54125   -0.17862
        -0.31508   -0.05366   -1.28553
    site 50:
        -0.39741   -0.06056    0.07746
         0.05585   -1.47817    0.72191
        -0.02217    0.45534   -1.43912
    site 51:
        -0.54595   -0.06661   -0.06603
        -0.15214   -1.08582    0.30192
        -0.13271    0.31855   -1.40312
    site 52:
        -1.82865   -0.53199    0.17460
        -0.43286   -1.13587    0.19530
         0.05269    0.15722   -0.42578
    site 53:
        -1.79979   -0.35803   -0.51831
        -0.28501   -0.50198   -0.30360
        -0.34276   -0.13128   -1.20118
    site 54:
        -1.78531   -0.67707    0.03401
        -0.41885   -1.19776    0.24291
        -0.05884    0.08099   -0.42893
    site 55:
        -1.84862   -0.10271   -0.49755
        -0.18558   -0.47338   -0.24823
        -0.34937   -0.18638   -1.11482
  Z* charge neutrality: 8.769e-2 e pre-enforcement
  solved inside a basis spanned on kpoints, on 4×4×4 k-points, taken by the longest dipole's decay: ε∞ is read to err by 1.4e-2, Z* by 1.0e-1 e
```

From the change between its meshes, our DFT code puts the error of ε∞ at 0.014 and that of the charges at 0.1 e.

The principal values of the electronic permittivity ε∞ are 2.868, 3.405 and 3.445, with a mean of 3.239. Their square roots, 1.694, 1.845 and 1.856, are the refractive indices well below the gap and above the vibrations.

#### Born charges

A Born charge Z*(αβ) is the dipole along α that appears for each Å that the atom moves along β, which is also the force along β in a field along α. The charges have to sum to zero over the cell. Our DFT code's raw ones missed that by 0.088 e, which it took off itself. The printed tensors come to the following in e, for one atom of each site:

| Site | Atoms | Mean | Principal values of the symmetric part |
| --- | --- | --- | --- |
| Al1 | 1 | 2.947 | 2.01 3.29 3.54 |
| Al2 | 1 | 2.923 | 2.04 3.24 3.49 |
| Al3 | 1 | 2.933 | 2.02 3.26 3.52 |
| Al4 | 1 | 2.911 | 2.01 3.22 3.50 |
| Al5 | 1 | 2.907 | 2.02 3.17 3.54 |
| Al6 | 1 | 2.924 | 2.03 3.23 3.50 |
| Al7 | 1 | 2.951 | 2.14 3.27 3.44 |
| Al8 | 1 | 2.944 | 2.13 3.34 3.37 |
| Al9 | 1 | 2.882 | 1.87 3.27 3.51 |
| Al10 | 1 | 2.888 | 1.91 3.19 3.57 |
| Bi1 | 1 | 4.020 | 2.80 4.48 4.77 |
| Bi2 | 1 | 4.043 | 2.82 4.46 4.84 |
| Bi3 | 1 | 4.061 | 2.81 4.40 4.98 |
| Bi4 | 1 | 4.038 | 2.84 4.50 4.77 |
| Cl1 | 1 | -1.001 | -1.60 -0.91 -0.49 |
| Cl2 | 1 | -0.980 | -1.53 -0.90 -0.51 |
| Cl3 | 1 | -1.133 | -2.04 -0.95 -0.41 |
| Cl4 | 1 | -1.139 | -2.11 -0.91 -0.40 |
| Cl5 | 1 | -1.028 | -1.63 -0.96 -0.49 |
| Cl6 | 1 | -1.124 | -2.10 -0.87 -0.39 |
| Cl7 | 1 | -1.327 | -2.40 -1.31 -0.26 |
| Cl8 | 1 | -1.028 | -1.60 -0.96 -0.53 |
| Cl9 | 1 | -1.139 | -2.03 -0.97 -0.41 |
| Cl10 | 1 | -1.005 | -1.59 -0.94 -0.48 |
| Cl11 | 1 | -1.002 | -1.59 -0.93 -0.49 |
| Cl12 | 1 | -1.143 | -2.03 -0.98 -0.43 |
| Cl13 | 1 | -1.108 | -2.04 -0.87 -0.42 |
| Cl14 | 1 | -1.117 | -2.04 -0.93 -0.38 |
| Cl15 | 1 | -0.991 | -1.51 -0.95 -0.52 |
| Cl16 | 1 | -0.987 | -1.54 -0.92 -0.50 |
| Cl17 | 1 | -1.124 | -2.05 -0.92 -0.39 |
| Cl18 | 1 | -1.002 | -1.57 -0.94 -0.50 |
| Cl19 | 1 | -0.976 | -1.52 -0.89 -0.52 |
| Cl20 | 1 | -0.977 | -1.54 -0.89 -0.50 |
| Cl21 | 1 | -1.173 | -2.18 -0.95 -0.38 |
| Cl22 | 1 | -1.150 | -2.08 -0.97 -0.39 |
| Cl23 | 1 | -1.118 | -2.07 -0.88 -0.40 |
| Cl24 | 1 | -1.019 | -1.59 -0.98 -0.49 |
| Cl25 | 1 | -1.000 | -1.56 -0.95 -0.49 |
| Cl26 | 1 | -1.261 | -2.35 -1.16 -0.27 |
| Cl27 | 1 | -1.003 | -1.59 -0.93 -0.49 |
| Cl28 | 1 | -0.991 | -1.51 -0.95 -0.51 |
| Cl29 | 1 | -1.155 | -2.09 -0.99 -0.39 |
| Cl30 | 1 | -1.117 | -2.08 -0.88 -0.39 |
| Cl31 | 1 | -1.041 | -1.63 -0.97 -0.52 |
| Cl32 | 1 | -1.168 | -2.10 -1.00 -0.40 |
| Cl33 | 1 | -0.999 | -1.59 -0.93 -0.48 |
| Cl34 | 1 | -1.160 | -2.04 -1.02 -0.42 |
| Cl35 | 1 | -0.976 | -1.51 -0.91 -0.51 |
| Cl36 | 1 | -1.015 | -1.58 -0.95 -0.52 |
| Cl37 | 1 | -1.105 | -2.05 -0.87 -0.40 |
| Cl38 | 1 | -1.012 | -1.59 -0.95 -0.49 |
| Cl39 | 1 | -1.130 | -2.10 -0.91 -0.38 |
| Cl40 | 1 | -1.168 | -2.12 -0.98 -0.41 |
| Cl41 | 1 | -1.137 | -2.12 -0.91 -0.38 |
| Cl42 | 1 | -1.146 | -2.07 -0.96 -0.41 |

The mean Born charges are +2.92 on Al (nominally +3), +4.04 on Bi (nominally +3) and -1.08 on Cl (nominally -1). A Born charge differs from the ion's own charge because electrons shift along the bonds as their lengths change. The nominal charges are only those assumed for the formula, and needn't be the ions' own.

#### The lattice's part

In a slow field the ions move too, along the modes that were calculated for the vibrations at Γ. A mode with the mass-weighted eigenvector e has the dipole p(α) = Σ Z*(αβ) e(β)/√m, summed over the atoms, and adds 4π(e²/4πε₀) p(α) p(β)/(V ω²) to the permittivity, where e²/4πε₀ = 14.400 eV Å.

For the mode that adds most, at 173 cm⁻¹ (A), |p|² is 0.38352 e²/amu, ω² is 0.11067 eV/Å²/amu and V is 1387.72 Å³. So it adds 4π × 14.400 × 0.38352/(1387.72 × 0.11067) = 0.452 to the trace, or 0.151 to the mean. All the real modes that carry a dipole follow.

| cm⁻¹ | Symmetry | Dipole p (e/√amu) | Δε xx | yy | zz | yz | xz | xy | Mean |
| --- | --- | --- | --- | --- | --- | --- | --- | --- | --- |
| 25.5 | A | -0.0123 -0.0124 -0.0114 | 0.008 | 0.008 | 0.007 | 0.008 | 0.008 | 0.008 | 0.008 |
| 27.0 | A | 0.0025 -0.0082 -0.0007 | 0.000 | 0.003 | 0.000 | 0.000 | 0.000 | -0.001 | 0.001 |
| 32.4 | A | -0.0088 0.0045 -0.0078 | 0.003 | 0.001 | 0.002 | -0.001 | 0.002 | -0.001 | 0.002 |
| 35.2 | A | -0.0077 0.0314 0.0184 | 0.002 | 0.028 | 0.010 | 0.017 | -0.004 | -0.007 | 0.013 |
| 39.1 | A | 0.0146 -0.0251 -0.0049 | 0.005 | 0.015 | 0.001 | 0.003 | -0.002 | -0.009 | 0.007 |
| 41.3 | A | 0.0208 -0.0476 -0.0230 | 0.009 | 0.047 | 0.011 | 0.023 | -0.010 | -0.021 | 0.022 |
| 43.0 | A | -0.0061 0.0178 -0.0253 | 0.001 | 0.006 | 0.012 | -0.009 | 0.003 | -0.002 | 0.006 |
| 46.2 | A | 0.0000 -0.0016 0.0122 | 0.000 | 0.000 | 0.002 | 0.000 | 0.000 | 0.000 | 0.001 |
| 48.6 | A | -0.0357 0.0144 0.0283 | 0.019 | 0.003 | 0.012 | 0.006 | -0.015 | -0.008 | 0.011 |
| 52.9 | A | 0.0173 -0.0124 0.0523 | 0.004 | 0.002 | 0.035 | -0.008 | 0.011 | -0.003 | 0.013 |
| 55.3 | A | -0.0104 -0.0210 -0.0259 | 0.001 | 0.005 | 0.008 | 0.006 | 0.003 | 0.003 | 0.005 |
| 59.5 | A | 0.0235 0.0573 -0.0120 | 0.006 | 0.033 | 0.001 | -0.007 | -0.003 | 0.013 | 0.013 |
| 62.1 | A | -0.0018 -0.0030 -0.0154 | 0.000 | 0.000 | 0.002 | 0.000 | 0.000 | 0.000 | 0.001 |
| 63.2 | A | 0.0299 0.0613 -0.0139 | 0.008 | 0.033 | 0.002 | -0.008 | -0.004 | 0.016 | 0.014 |
| 68.3 | A | 0.0205 0.0093 0.0168 | 0.003 | 0.001 | 0.002 | 0.001 | 0.003 | 0.001 | 0.002 |
| 68.8 | A | 0.0011 -0.0078 0.0361 | 0.000 | 0.000 | 0.010 | -0.002 | 0.000 | 0.000 | 0.003 |
| 71.6 | A | 0.1065 0.0530 0.0096 | 0.078 | 0.019 | 0.001 | 0.004 | 0.007 | 0.039 | 0.033 |
| 73.5 | A | -0.0179 0.0499 -0.1220 | 0.002 | 0.016 | 0.098 | -0.040 | 0.014 | -0.006 | 0.039 |
| 76.2 | A | -0.0074 0.0055 -0.0332 | 0.000 | 0.000 | 0.007 | -0.001 | 0.002 | 0.000 | 0.002 |
| 77.1 | A | -0.0652 -0.1027 0.0330 | 0.025 | 0.063 | 0.006 | -0.020 | -0.013 | 0.040 | 0.032 |
| 78.3 | A | -0.0549 -0.0175 -0.0223 | 0.017 | 0.002 | 0.003 | 0.002 | 0.007 | 0.006 | 0.007 |
| 80.6 | A | 0.0240 -0.0487 0.1478 | 0.003 | 0.013 | 0.119 | -0.039 | 0.019 | -0.006 | 0.045 |
| 85.0 | A | 0.1359 0.0875 0.0159 | 0.091 | 0.038 | 0.001 | 0.007 | 0.011 | 0.058 | 0.043 |
| 87.0 | A | 0.1522 0.0420 0.1282 | 0.108 | 0.008 | 0.077 | 0.025 | 0.091 | 0.030 | 0.065 |
| 89.8 | A | -0.0886 -0.0752 -0.0222 | 0.035 | 0.025 | 0.002 | 0.007 | 0.009 | 0.029 | 0.021 |
| 92.8 | A | -0.0167 0.0081 -0.0001 | 0.001 | 0.000 | 0.000 | 0.000 | 0.000 | -0.001 | 0.000 |
| 96.5 | A | 0.1051 -0.0411 0.1443 | 0.042 | 0.006 | 0.079 | -0.023 | 0.058 | -0.016 | 0.043 |
| 97.3 | A | 0.0456 0.0103 -0.0090 | 0.008 | 0.000 | 0.000 | 0.000 | -0.002 | 0.002 | 0.003 |
| 99.9 | A | -0.0497 0.0586 -0.1688 | 0.009 | 0.012 | 0.101 | -0.035 | 0.030 | -0.010 | 0.041 |
| 100.8 | A | -0.0323 -0.0327 -0.0100 | 0.004 | 0.004 | 0.000 | 0.001 | 0.001 | 0.004 | 0.003 |
| 102.1 | A | -0.1114 -0.0085 -0.1174 | 0.042 | 0.000 | 0.047 | 0.003 | 0.045 | 0.003 | 0.030 |
| 103.4 | A | -0.1722 -0.1752 0.1206 | 0.098 | 0.102 | 0.048 | -0.070 | -0.069 | 0.100 | 0.083 |
| 104.4 | A | -0.0056 0.0132 -0.0255 | 0.000 | 0.001 | 0.002 | -0.001 | 0.000 | 0.000 | 0.001 |
| 106.5 | A | -0.0493 -0.0895 0.0398 | 0.008 | 0.025 | 0.005 | -0.011 | -0.006 | 0.014 | 0.013 |
| 108.7 | A | -0.1064 -0.0288 -0.0657 | 0.034 | 0.002 | 0.013 | 0.006 | 0.021 | 0.009 | 0.016 |
| 110.7 | A | 0.0708 0.2050 -0.2009 | 0.015 | 0.122 | 0.117 | -0.119 | -0.041 | 0.042 | 0.084 |
| 111.7 | A | 0.0584 0.0506 0.0375 | 0.010 | 0.007 | 0.004 | 0.005 | 0.006 | 0.008 | 0.007 |
| 112.9 | A | 0.0836 -0.0125 0.0650 | 0.019 | 0.000 | 0.012 | -0.002 | 0.015 | -0.003 | 0.011 |
| 115.1 | A | 0.0269 -0.0482 0.0818 | 0.002 | 0.006 | 0.018 | -0.011 | 0.006 | -0.003 | 0.009 |
| 116.2 | A | 0.1576 0.1036 -0.0284 | 0.065 | 0.028 | 0.002 | -0.008 | -0.012 | 0.043 | 0.032 |
| 117.9 | A | 0.2797 0.2716 -0.0297 | 0.199 | 0.188 | 0.002 | -0.021 | -0.021 | 0.194 | 0.130 |
| 119.4 | A | -0.0425 -0.0614 0.0137 | 0.004 | 0.009 | 0.000 | -0.002 | -0.001 | 0.006 | 0.005 |
| 120.3 | A | 0.1835 0.1074 -0.0541 | 0.082 | 0.028 | 0.007 | -0.014 | -0.024 | 0.048 | 0.039 |
| 123.3 | A | -0.0335 -0.0516 -0.0188 | 0.003 | 0.006 | 0.001 | 0.002 | 0.001 | 0.004 | 0.003 |
| 125.0 | A | 0.2644 0.0597 0.3024 | 0.159 | 0.008 | 0.207 | 0.041 | 0.181 | 0.036 | 0.125 |
| 126.6 | A | -0.0379 0.0151 -0.1635 | 0.003 | 0.001 | 0.059 | -0.005 | 0.014 | -0.001 | 0.021 |
| 127.7 | A | -0.1249 -0.0640 0.0588 | 0.034 | 0.009 | 0.008 | -0.008 | -0.016 | 0.017 | 0.017 |
| 130.5 | A | 0.0216 0.0729 -0.0908 | 0.001 | 0.011 | 0.017 | -0.014 | -0.004 | 0.003 | 0.010 |
| 131.3 | A | -0.0506 -0.1015 0.1088 | 0.005 | 0.021 | 0.024 | -0.023 | -0.011 | 0.011 | 0.017 |
| 133.8 | A | -0.0974 -0.0707 -0.0955 | 0.019 | 0.010 | 0.018 | 0.013 | 0.018 | 0.014 | 0.016 |
| 136.2 | A | -0.0601 0.0320 -0.1138 | 0.007 | 0.002 | 0.025 | -0.007 | 0.013 | -0.004 | 0.011 |
| 138.1 | A | 0.0841 0.0416 0.1271 | 0.013 | 0.003 | 0.030 | 0.010 | 0.020 | 0.006 | 0.015 |
| 138.4 | A | -0.0736 0.1083 -0.2364 | 0.010 | 0.022 | 0.104 | -0.047 | 0.032 | -0.015 | 0.045 |
| 142.5 | A | -0.0853 -0.0592 -0.0176 | 0.013 | 0.006 | 0.001 | 0.002 | 0.003 | 0.009 | 0.006 |
| 144.7 | A | -0.0424 0.0322 -0.1023 | 0.003 | 0.002 | 0.018 | -0.006 | 0.007 | -0.002 | 0.008 |
| 146.3 | A | -0.0719 0.0068 -0.1279 | 0.009 | 0.000 | 0.027 | -0.001 | 0.015 | -0.001 | 0.012 |
| 147.2 | A | 0.0413 0.0596 -0.0465 | 0.003 | 0.006 | 0.004 | -0.005 | -0.003 | 0.004 | 0.004 |
| 147.8 | A | -0.1875 -0.1184 -0.0958 | 0.057 | 0.023 | 0.015 | 0.018 | 0.029 | 0.036 | 0.032 |
| 150.0 | A | -0.0656 -0.1593 0.1047 | 0.007 | 0.040 | 0.017 | -0.026 | -0.011 | 0.016 | 0.021 |
| 153.9 | A | 0.1301 0.2323 -0.2209 | 0.025 | 0.081 | 0.073 | -0.077 | -0.043 | 0.045 | 0.060 |
| 156.5 | A | 0.2011 0.0106 0.2420 | 0.059 | 0.000 | 0.085 | 0.004 | 0.070 | 0.003 | 0.048 |
| 158.6 | A | -0.0032 0.1530 -0.2139 | 0.000 | 0.033 | 0.065 | -0.046 | 0.001 | -0.001 | 0.033 |
| 161.7 | A | -0.0954 -0.0042 -0.0995 | 0.012 | 0.000 | 0.013 | 0.001 | 0.013 | 0.001 | 0.009 |
| 164.7 | A | 0.0457 0.1808 -0.1862 | 0.003 | 0.043 | 0.045 | -0.044 | -0.011 | 0.011 | 0.030 |
| 167.0 | A | 0.0454 0.1321 -0.1888 | 0.003 | 0.022 | 0.045 | -0.032 | -0.011 | 0.008 | 0.023 |
| 170.7 | A | 0.1171 0.1683 -0.1180 | 0.017 | 0.034 | 0.017 | -0.024 | -0.017 | 0.024 | 0.023 |
| 171.6 | A | 0.0754 -0.1989 0.3910 | 0.007 | 0.048 | 0.184 | -0.094 | 0.035 | -0.018 | 0.080 |
| 173.5 | A | -0.1832 0.1847 -0.5620 | 0.040 | 0.040 | 0.372 | -0.122 | 0.121 | -0.040 | 0.151 |
| 174.8 | A | -0.3954 -0.3532 0.1493 | 0.181 | 0.145 | 0.026 | -0.061 | -0.069 | 0.162 | 0.117 |
| 177.4 | A | -0.0560 -0.0882 0.1785 | 0.004 | 0.009 | 0.036 | -0.018 | -0.011 | 0.006 | 0.016 |
| 178.5 | A | 0.2352 0.3008 -0.1391 | 0.062 | 0.101 | 0.022 | -0.047 | -0.036 | 0.079 | 0.061 |
| 180.0 | A | 0.0029 -0.0464 -0.0193 | 0.000 | 0.002 | 0.000 | 0.001 | 0.000 | 0.000 | 0.001 |
| 181.7 | A | -0.2547 -0.1101 -0.2565 | 0.070 | 0.013 | 0.071 | 0.030 | 0.070 | 0.030 | 0.051 |
| 183.9 | A | -0.1039 -0.2350 0.0424 | 0.011 | 0.058 | 0.002 | -0.010 | -0.005 | 0.026 | 0.024 |
| 185.8 | A | 0.1590 0.0538 0.0068 | 0.026 | 0.003 | 0.000 | 0.000 | 0.001 | 0.009 | 0.010 |
| 186.8 | A | 0.1275 -0.0263 0.1973 | 0.017 | 0.001 | 0.040 | -0.005 | 0.026 | -0.003 | 0.019 |
| 189.5 | A | -0.0665 -0.0423 -0.0122 | 0.004 | 0.002 | 0.000 | 0.001 | 0.001 | 0.003 | 0.002 |
| 190.6 | A | -0.0233 -0.1041 0.0524 | 0.001 | 0.011 | 0.003 | -0.005 | -0.001 | 0.002 | 0.005 |
| 191.3 | A | -0.2905 -0.0977 -0.2486 | 0.082 | 0.009 | 0.060 | 0.024 | 0.070 | 0.027 | 0.050 |
| 194.2 | A | -0.0501 0.0123 0.0437 | 0.002 | 0.000 | 0.002 | 0.001 | -0.002 | -0.001 | 0.001 |
| 195.4 | A | 0.0084 0.0110 0.0673 | 0.000 | 0.000 | 0.004 | 0.001 | 0.001 | 0.000 | 0.001 |
| 196.6 | A | 0.1386 -0.0088 0.1943 | 0.018 | 0.000 | 0.035 | -0.002 | 0.025 | -0.001 | 0.017 |
| 197.0 | A | -0.0868 0.0394 -0.2355 | 0.007 | 0.001 | 0.051 | -0.008 | 0.019 | -0.003 | 0.020 |
| 198.6 | A | -0.0148 0.1334 -0.2375 | 0.000 | 0.016 | 0.051 | -0.028 | 0.003 | -0.002 | 0.022 |
| 202.8 | A | -0.0141 -0.0289 0.0391 | 0.000 | 0.001 | 0.001 | -0.001 | 0.000 | 0.000 | 0.001 |
| 203.1 | A | -0.0588 0.0246 -0.1796 | 0.003 | 0.001 | 0.028 | -0.004 | 0.009 | -0.001 | 0.010 |
| 204.1 | A | -0.0988 -0.0252 0.0639 | 0.008 | 0.001 | 0.003 | -0.001 | -0.005 | 0.002 | 0.004 |
| 205.7 | A | 0.0956 0.0624 0.0988 | 0.008 | 0.003 | 0.008 | 0.005 | 0.008 | 0.005 | 0.006 |
| 209.0 | A | 0.0706 0.1415 0.0737 | 0.004 | 0.016 | 0.004 | 0.008 | 0.004 | 0.008 | 0.008 |
| 210.5 | A | 0.0897 -0.0650 0.1244 | 0.006 | 0.003 | 0.012 | -0.006 | 0.009 | -0.005 | 0.007 |
| 212.9 | A | -0.2406 -0.0511 -0.2828 | 0.045 | 0.002 | 0.063 | 0.011 | 0.053 | 0.010 | 0.037 |
| 215.2 | A | 0.4125 0.1046 0.0902 | 0.130 | 0.008 | 0.006 | 0.007 | 0.028 | 0.033 | 0.048 |
| 217.7 | A | 0.1993 0.2269 -0.0211 | 0.030 | 0.039 | 0.000 | -0.004 | -0.003 | 0.034 | 0.023 |
| 219.5 | A | 0.2611 0.1783 0.2286 | 0.050 | 0.023 | 0.038 | 0.030 | 0.044 | 0.034 | 0.037 |
| 220.0 | A | -0.0650 -0.1130 0.2715 | 0.003 | 0.009 | 0.054 | -0.022 | -0.013 | 0.005 | 0.022 |
| 221.3 | A | 0.4089 0.3885 0.1219 | 0.121 | 0.109 | 0.011 | 0.034 | 0.036 | 0.115 | 0.080 |
| 224.6 | A | -0.0065 0.0304 0.0923 | 0.000 | 0.001 | 0.006 | 0.002 | 0.000 | 0.000 | 0.002 |
| 225.6 | A | 0.0229 0.2287 -0.2054 | 0.000 | 0.036 | 0.029 | -0.033 | -0.003 | 0.004 | 0.022 |
| 226.3 | A | -0.1414 -0.2472 0.0390 | 0.014 | 0.042 | 0.001 | -0.007 | -0.004 | 0.024 | 0.019 |
| 229.3 | A | 0.1799 0.1902 -0.1226 | 0.022 | 0.024 | 0.010 | -0.016 | -0.015 | 0.023 | 0.019 |
| 231.3 | A | 0.2483 0.2552 0.1429 | 0.041 | 0.043 | 0.014 | 0.024 | 0.024 | 0.042 | 0.033 |
| 234.4 | A | 0.1018 0.0077 -0.0571 | 0.007 | 0.000 | 0.002 | 0.000 | -0.004 | 0.001 | 0.003 |
| 236.9 | A | 0.1576 0.0271 0.2381 | 0.016 | 0.000 | 0.036 | 0.004 | 0.024 | 0.003 | 0.017 |
| 237.3 | A | 0.2301 0.0448 0.0318 | 0.033 | 0.001 | 0.001 | 0.001 | 0.005 | 0.006 | 0.012 |
| 240.5 | A | -0.0423 0.0363 -0.0412 | 0.001 | 0.001 | 0.001 | -0.001 | 0.001 | -0.001 | 0.001 |
| 241.6 | A | 0.0074 0.0313 -0.0009 | 0.000 | 0.001 | 0.000 | 0.000 | 0.000 | 0.000 | 0.000 |
| 243.5 | A | 0.1885 0.0451 0.1033 | 0.021 | 0.001 | 0.006 | 0.003 | 0.012 | 0.005 | 0.010 |
| 245.0 | A | -0.2531 -0.1494 -0.0569 | 0.038 | 0.013 | 0.002 | 0.005 | 0.009 | 0.022 | 0.018 |
| 247.3 | A | 0.3318 0.3706 0.0315 | 0.064 | 0.080 | 0.001 | 0.007 | 0.006 | 0.071 | 0.048 |
| 247.9 | A | -0.2660 -0.2297 0.2308 | 0.041 | 0.030 | 0.031 | -0.031 | -0.035 | 0.035 | 0.034 |
| 250.2 | A | -0.1689 -0.0607 -0.1490 | 0.016 | 0.002 | 0.013 | 0.005 | 0.014 | 0.006 | 0.010 |
| 250.5 | A | 0.0168 -0.0722 0.1371 | 0.000 | 0.003 | 0.011 | -0.006 | 0.001 | -0.001 | 0.005 |
| 253.1 | A | 0.0495 0.1076 -0.0302 | 0.001 | 0.006 | 0.001 | -0.002 | -0.001 | 0.003 | 0.003 |
| 254.5 | A | -0.1330 -0.0248 -0.0495 | 0.010 | 0.000 | 0.001 | 0.001 | 0.004 | 0.002 | 0.004 |
| 256.5 | A | -0.2643 0.0363 -0.1781 | 0.038 | 0.001 | 0.017 | -0.003 | 0.025 | -0.005 | 0.018 |
| 259.6 | A | 0.1077 -0.0555 0.1818 | 0.006 | 0.002 | 0.017 | -0.005 | 0.010 | -0.003 | 0.008 |
| 261.1 | A | -0.1726 0.0412 0.0817 | 0.015 | 0.001 | 0.003 | 0.002 | -0.007 | -0.004 | 0.007 |
| 263.5 | A | -0.1797 0.0480 0.0392 | 0.016 | 0.001 | 0.001 | 0.001 | -0.004 | -0.004 | 0.006 |
| 265.8 | A | -0.1224 -0.1269 0.0649 | 0.008 | 0.008 | 0.002 | -0.004 | -0.004 | 0.008 | 0.006 |
| 270.4 | A | -0.0170 -0.0750 -0.0945 | 0.000 | 0.003 | 0.004 | 0.003 | 0.001 | 0.001 | 0.002 |
| 271.1 | A | 0.0254 0.0818 -0.0198 | 0.000 | 0.003 | 0.000 | -0.001 | 0.000 | 0.001 | 0.001 |
| 272.9 | A | -0.0922 -0.0519 -0.0377 | 0.004 | 0.001 | 0.001 | 0.001 | 0.002 | 0.002 | 0.002 |
| 275.9 | A | 0.0828 0.0131 0.1815 | 0.003 | 0.000 | 0.015 | 0.001 | 0.007 | 0.001 | 0.006 |
| 276.6 | A | 0.0032 -0.0018 -0.0815 | 0.000 | 0.000 | 0.003 | 0.000 | 0.000 | 0.000 | 0.001 |
| 278.5 | A | -0.0341 0.0079 -0.0890 | 0.001 | 0.000 | 0.004 | 0.000 | 0.001 | 0.000 | 0.001 |
| 292.0 | A | -0.2516 0.0075 -0.2737 | 0.026 | 0.000 | 0.031 | -0.001 | 0.029 | -0.001 | 0.019 |
| 292.3 | A | 0.2170 0.2805 -0.2093 | 0.020 | 0.033 | 0.018 | -0.024 | -0.019 | 0.025 | 0.023 |
| 295.0 | A | 0.0226 0.4342 -0.6500 | 0.000 | 0.077 | 0.172 | -0.115 | -0.006 | 0.004 | 0.083 |
| 295.1 | A | 0.1541 -0.0450 0.2808 | 0.010 | 0.001 | 0.032 | -0.005 | 0.018 | -0.003 | 0.014 |
| 296.3 | A | -0.0804 -0.0747 -0.0436 | 0.003 | 0.002 | 0.001 | 0.001 | 0.001 | 0.002 | 0.002 |
| 297.6 | A | 0.0321 0.1109 -0.1713 | 0.000 | 0.005 | 0.012 | -0.008 | -0.002 | 0.001 | 0.006 |
| 298.6 | A | -0.2943 -0.3463 0.2426 | 0.034 | 0.048 | 0.023 | -0.033 | -0.028 | 0.041 | 0.035 |
| 299.5 | A | -0.1599 -0.2806 0.2421 | 0.010 | 0.031 | 0.023 | -0.027 | -0.015 | 0.018 | 0.021 |
| 299.9 | A | 0.0123 0.1113 -0.2323 | 0.000 | 0.005 | 0.021 | -0.010 | -0.001 | 0.001 | 0.009 |
| 302.7 | A | -0.2494 -0.2273 0.1083 | 0.024 | 0.020 | 0.005 | -0.010 | -0.010 | 0.022 | 0.016 |
| 304.5 | A | 0.2635 -0.0162 0.3066 | 0.027 | 0.000 | 0.036 | -0.002 | 0.031 | -0.002 | 0.021 |
| 305.8 | A | 0.2241 -0.2302 0.5854 | 0.019 | 0.020 | 0.130 | -0.051 | 0.050 | -0.020 | 0.056 |
| 308.9 | A | -0.1805 -0.2327 0.2441 | 0.012 | 0.020 | 0.022 | -0.021 | -0.016 | 0.016 | 0.018 |
| 309.6 | A | -0.3140 0.0239 -0.3289 | 0.036 | 0.000 | 0.040 | -0.003 | 0.038 | -0.003 | 0.026 |
| 313.4 | A | 0.2611 0.1023 0.3696 | 0.025 | 0.004 | 0.049 | 0.014 | 0.035 | 0.010 | 0.026 |
| 318.9 | A | -0.0559 0.1418 -0.4497 | 0.001 | 0.007 | 0.071 | -0.022 | 0.009 | -0.003 | 0.026 |
| 326.8 | A | -0.6512 -0.1568 -0.5477 | 0.141 | 0.008 | 0.100 | 0.029 | 0.118 | 0.034 | 0.083 |
| 332.9 | A | 0.1582 0.3362 -0.5095 | 0.008 | 0.036 | 0.083 | -0.055 | -0.026 | 0.017 | 0.042 |
| 336.2 | A | 0.1465 0.1118 -0.0268 | 0.007 | 0.004 | 0.000 | -0.001 | -0.001 | 0.005 | 0.004 |
| 339.3 | A | -0.4184 -0.7639 0.4132 | 0.054 | 0.180 | 0.053 | -0.097 | -0.053 | 0.098 | 0.095 |
| 345.0 | A | 0.5295 0.1110 0.5994 | 0.084 | 0.004 | 0.107 | 0.020 | 0.095 | 0.018 | 0.065 |
| 346.5 | A | -0.7522 -0.3785 0.2084 | 0.167 | 0.042 | 0.013 | -0.023 | -0.046 | 0.084 | 0.074 |
| 351.4 | A | -0.5281 -0.3182 -0.1037 | 0.080 | 0.029 | 0.003 | 0.009 | 0.016 | 0.048 | 0.037 |
| 358.2 | A | 0.0998 0.0786 0.2361 | 0.003 | 0.002 | 0.015 | 0.005 | 0.007 | 0.002 | 0.007 |
| 361.3 | A | -0.0827 0.2080 0.0576 | 0.002 | 0.012 | 0.001 | 0.003 | -0.001 | -0.005 | 0.005 |
| 364.3 | A | 0.0684 0.3121 0.4310 | 0.001 | 0.026 | 0.050 | 0.036 | 0.008 | 0.006 | 0.026 |
| 373.8 | A | -0.1574 -0.1850 0.4107 | 0.006 | 0.009 | 0.043 | -0.019 | -0.016 | 0.007 | 0.019 |
| 377.7 | A | -0.4861 0.2409 -0.1700 | 0.059 | 0.014 | 0.007 | -0.010 | 0.021 | -0.029 | 0.027 |
| 381.6 | A | 0.1298 -0.3411 0.1155 | 0.004 | 0.028 | 0.003 | -0.010 | 0.004 | -0.011 | 0.012 |
| 388.4 | A | 0.1843 0.1089 0.0386 | 0.008 | 0.003 | 0.000 | 0.001 | 0.002 | 0.005 | 0.004 |
| 391.9 | A | 0.0338 -0.1234 -0.0883 | 0.000 | 0.004 | 0.002 | 0.003 | -0.001 | -0.001 | 0.002 |
| 397.0 | A | -0.1849 0.3985 0.0583 | 0.008 | 0.036 | 0.001 | 0.005 | -0.002 | -0.017 | 0.015 |
| 399.5 | A | -0.1422 -0.0427 -0.1415 | 0.004 | 0.000 | 0.004 | 0.001 | 0.004 | 0.001 | 0.003 |
| 402.1 | A | -0.2802 0.0698 0.0572 | 0.017 | 0.001 | 0.001 | 0.001 | -0.004 | -0.004 | 0.006 |
| 404.1 | A | -0.0414 0.4314 0.1502 | 0.000 | 0.040 | 0.005 | 0.014 | -0.001 | -0.004 | 0.015 |
| 406.1 | A | -0.0738 0.1402 -0.1497 | 0.001 | 0.004 | 0.005 | -0.005 | 0.002 | -0.002 | 0.003 |
| 416.6 | A | -0.0512 0.0146 -0.0037 | 0.001 | 0.000 | 0.000 | 0.000 | 0.000 | 0.000 | 0.000 |
| 419.8 | A | -0.1989 0.4277 0.3577 | 0.008 | 0.037 | 0.026 | 0.031 | -0.014 | -0.017 | 0.024 |
| 424.3 | A | 0.1192 -0.1854 -0.1050 | 0.003 | 0.007 | 0.002 | 0.004 | -0.002 | -0.004 | 0.004 |
| 429.5 | A | 0.5835 -0.6419 -0.4380 | 0.065 | 0.079 | 0.037 | 0.054 | -0.049 | -0.072 | 0.061 |

With ε∞, the static permittivity is:

```
 7.122   2.103   1.231
 2.103   6.303  -1.410
 1.231  -1.410   7.787
```

Its principal values are 3.71, 8.64 and 8.87, with a mean of 7.07, of which the lattice gives 54%. It is the value at fixed cell shape, harmonic and at 0 K.

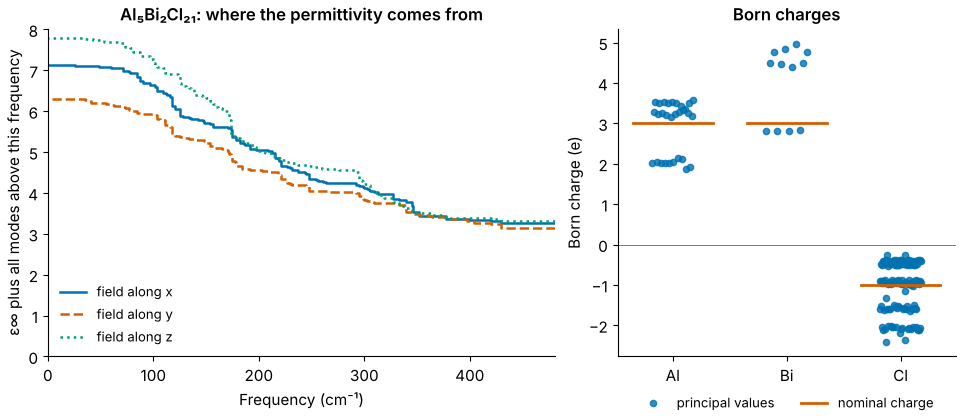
Left: the diagonal entries of the permittivity of ordering F1-28 (P1), as ε∞ plus what each real polar mode adds, summed from the highest mode down, so that they reach the static values at zero frequency. Right: the three principal values of the Born charge of each site, by element.

#### Longitudinal modes

A long longitudinal wave of polarisation carries its own field, which stiffens it. For a wave along the unit vector q, the dynamical matrix gains 4π(e²/4πε₀) (q·p)(q·p)′/(V q·ε∞·q) between any two polar modes. The table has the polar modes' frequencies in cm⁻¹, in order, without that field and for waves along each axis. A row needn't be one mode throughout, since the field mixes them.

| No field | q along x | q along y | q along z |
| --- | --- | --- | --- |
| 25.5 | 25.5 | 25.5 | 25.5 |
| 27.0 | 27.0 | 27.0 | 27.0 |
| 32.4 | 32.4 | 32.4 | 32.4 |
| 35.2 | 35.2 | 35.3 | 35.2 |
| 39.1 | 39.1 | 39.2 | 39.1 |
| 41.3 | 41.3 | 41.5 | 41.3 |
| 43.0 | 43.0 | 43.0 | 43.0 |
| 46.2 | 46.2 | 46.2 | 46.2 |
| 48.6 | 48.7 | 48.6 | 48.7 |
| 52.9 | 52.9 | 52.9 | 53.0 |
| 55.3 | 55.3 | 55.3 | 55.3 |
| 59.5 | 59.6 | 59.7 | 59.5 |
| 62.1 | 62.1 | 62.1 | 62.1 |
| 63.2 | 63.2 | 63.4 | 63.2 |
| 68.3 | 68.3 | 68.3 | 68.3 |
| 68.8 | 68.8 | 68.8 | 68.8 |
| 71.6 | 71.9 | 71.7 | 71.6 |
| 73.5 | 73.5 | 73.6 | 73.9 |
| 76.2 | 76.2 | 76.2 | 76.2 |
| 77.1 | 77.2 | 77.4 | 77.1 |
| 78.3 | 78.4 | 78.3 | 78.3 |
| 80.6 | 80.6 | 80.7 | 81.2 |
| 85.0 | 85.3 | 85.2 | 85.0 |
| 87.0 | 87.6 | 87.1 | 87.4 |
| 89.8 | 90.1 | 90.0 | 89.9 |
| 92.8 | 92.8 | 92.8 | 92.8 |
| 96.5 | 96.7 | 96.5 | 96.8 |
| 97.3 | 97.3 | 97.3 | 97.3 |
| 99.9 | 100.0 | 100.0 | 100.4 |
| 100.8 | 100.8 | 100.8 | 100.8 |
| 102.1 | 102.2 | 102.1 | 102.3 |
| 103.4 | 104.1 | 104.0 | 103.8 |
| 104.4 | 104.4 | 104.4 | 104.4 |
| 106.5 | 106.5 | 106.6 | 106.5 |
| 108.7 | 108.9 | 108.7 | 108.8 |
| 110.7 | 110.8 | 111.4 | 111.4 |
| 111.7 | 111.7 | 111.8 | 111.7 |
| 112.9 | 113.1 | 112.9 | 113.1 |
| 115.1 | 115.1 | 115.1 | 115.2 |
| 116.2 | 116.4 | 116.3 | 116.2 |
| 117.9 | 119.0 | 119.2 | 117.9 |
| 119.4 | 119.5 | 119.7 | 119.4 |
| 120.3 | 121.3 | 121.2 | 120.4 |
| 123.3 | 123.4 | 123.4 | 123.3 |
| 125.0 | 126.4 | 125.2 | 125.9 |
| 126.6 | 126.8 | 126.6 | 127.3 |
| 127.7 | 128.6 | 127.8 | 127.9 |
| 130.5 | 130.5 | 130.6 | 130.6 |
| 131.3 | 131.4 | 131.6 | 131.5 |
| 133.8 | 134.0 | 133.9 | 133.9 |
| 136.2 | 136.2 | 136.2 | 136.3 |
| 138.1 | 138.2 | 138.2 | 138.2 |
| 138.4 | 138.6 | 138.6 | 139.5 |
| 142.5 | 142.7 | 142.6 | 142.5 |
| 144.7 | 144.7 | 144.7 | 144.8 |
| 146.3 | 146.3 | 146.3 | 146.5 |
| 147.2 | 147.2 | 147.2 | 147.2 |
| 147.8 | 148.5 | 148.0 | 147.9 |
| 150.0 | 150.1 | 150.4 | 150.2 |
| 153.9 | 154.2 | 154.9 | 154.4 |
| 156.5 | 157.3 | 156.5 | 157.1 |
| 158.6 | 158.6 | 159.0 | 159.2 |
| 161.7 | 161.8 | 161.7 | 161.8 |
| 164.7 | 164.8 | 165.2 | 165.0 |
| 167.0 | 167.0 | 167.2 | 167.3 |
| 170.7 | 170.8 | 170.9 | 170.7 |
| 171.6 | 171.6 | 172.0 | 172.1 |
| 173.5 | 173.6 | 173.7 | 174.7 |
| 174.8 | 176.5 | 176.4 | 176.9 |
| 177.4 | 177.5 | 177.5 | 178.2 |
| 178.5 | 179.5 | 179.9 | 179.9 |
| 180.0 | 180.0 | 180.8 | 180.1 |
| 181.7 | 182.9 | 182.2 | 183.7 |
| 183.9 | 184.1 | 185.6 | 184.3 |
| 185.8 | 186.2 | 186.4 | 185.8 |
| 186.8 | 187.3 | 186.9 | 187.9 |
| 189.5 | 189.5 | 189.5 | 189.5 |
| 190.6 | 190.6 | 190.9 | 190.6 |
| 191.3 | 192.9 | 191.8 | 192.6 |
| 194.2 | 194.3 | 194.2 | 194.2 |
| 195.4 | 195.4 | 195.4 | 195.5 |
| 196.6 | 196.9 | 196.6 | 196.8 |
| 197.0 | 197.4 | 197.0 | 197.8 |
| 198.6 | 198.6 | 199.0 | 200.7 |
| 202.8 | 202.8 | 202.8 | 202.8 |
| 203.1 | 203.2 | 203.1 | 203.8 |
| 204.1 | 204.2 | 204.1 | 204.4 |
| 205.7 | 205.8 | 205.7 | 206.0 |
| 209.0 | 209.0 | 209.2 | 209.0 |
| 210.5 | 210.6 | 210.6 | 210.7 |
| 212.9 | 213.2 | 212.9 | 214.2 |
| 215.2 | 216.5 | 215.3 | 215.4 |
| 217.7 | 218.1 | 218.1 | 217.7 |
| 219.5 | 219.9 | 219.7 | 219.7 |
| 220.0 | 220.1 | 220.1 | 221.0 |
| 221.3 | 224.6 | 223.1 | 222.6 |
| 224.6 | 224.6 | 224.6 | 224.7 |
| 225.6 | 225.6 | 225.9 | 226.3 |
| 226.3 | 226.9 | 227.8 | 226.9 |
| 229.3 | 229.8 | 230.0 | 229.7 |
| 231.3 | 232.5 | 233.9 | 231.8 |
| 234.4 | 234.6 | 234.4 | 234.5 |
| 236.9 | 237.0 | 236.9 | 237.3 |
| 237.3 | 238.5 | 237.4 | 238.1 |
| 240.5 | 240.5 | 240.5 | 240.5 |
| 241.6 | 241.6 | 241.6 | 241.6 |
| 243.5 | 243.8 | 243.5 | 243.7 |
| 245.0 | 245.5 | 245.2 | 245.0 |
| 247.3 | 247.6 | 247.7 | 247.3 |
| 247.9 | 249.6 | 250.0 | 248.5 |
| 250.2 | 250.5 | 250.4 | 250.3 |
| 250.5 | 252.0 | 251.8 | 251.2 |
| 253.1 | 253.2 | 253.9 | 253.2 |
| 254.5 | 254.8 | 254.6 | 254.5 |
| 256.5 | 258.2 | 256.5 | 257.0 |
| 259.6 | 259.9 | 259.6 | 260.1 |
| 261.1 | 261.9 | 261.2 | 261.3 |
| 263.5 | 264.5 | 263.5 | 263.5 |
| 265.8 | 266.5 | 266.1 | 265.9 |
| 270.4 | 270.4 | 270.4 | 270.5 |
| 271.1 | 271.1 | 271.2 | 271.1 |
| 272.9 | 273.1 | 272.9 | 272.9 |
| 275.9 | 276.0 | 275.9 | 276.2 |
| 276.6 | 276.6 | 276.6 | 276.7 |
| 278.5 | 278.6 | 278.5 | 278.6 |
| 292.0 | 292.1 | 292.0 | 292.1 |
| 292.3 | 293.0 | 292.7 | 292.5 |
| 295.0 | 295.0 | 295.1 | 295.1 |
| 295.1 | 295.3 | 296.1 | 296.3 |
| 296.3 | 296.4 | 296.5 | 297.0 |
| 297.6 | 297.6 | 297.7 | 297.9 |
| 298.6 | 299.1 | 299.1 | 298.9 |
| 299.5 | 299.9 | 299.9 | 299.7 |
| 299.9 | 300.0 | 301.5 | 301.0 |
| 302.7 | 303.2 | 304.0 | 302.8 |
| 304.5 | 305.1 | 304.5 | 304.8 |
| 305.8 | 306.6 | 307.0 | 308.0 |
| 308.9 | 309.1 | 309.6 | 309.2 |
| 309.6 | 311.0 | 310.6 | 311.7 |
| 313.4 | 314.6 | 313.6 | 315.7 |
| 318.9 | 318.9 | 319.2 | 321.9 |
| 326.8 | 330.3 | 327.0 | 329.8 |
| 332.9 | 333.2 | 333.6 | 336.1 |
| 336.2 | 336.3 | 336.2 | 336.5 |
| 339.3 | 340.3 | 344.0 | 341.5 |
| 345.0 | 345.5 | 345.2 | 346.3 |
| 346.5 | 350.1 | 349.5 | 351.3 |
| 351.4 | 358.1 | 355.8 | 355.9 |
| 358.2 | 361.1 | 358.4 | 360.2 |
| 361.3 | 364.1 | 362.0 | 361.4 |
| 364.3 | 367.9 | 367.3 | 369.8 |
| 373.8 | 374.2 | 374.4 | 377.2 |
| 377.7 | 381.3 | 378.6 | 381.2 |
| 381.6 | 386.1 | 384.2 | 388.0 |
| 388.4 | 391.0 | 388.7 | 389.3 |
| 391.9 | 392.1 | 392.1 | 392.8 |
| 397.0 | 397.8 | 398.9 | 397.1 |
| 399.5 | 400.0 | 399.6 | 400.3 |
| 402.1 | 404.1 | 402.2 | 402.2 |
| 404.1 | 405.4 | 405.9 | 404.8 |
| 406.1 | 407.0 | 408.7 | 407.3 |
| 416.6 | 416.6 | 416.6 | 416.6 |
| 419.8 | 420.5 | 421.9 | 422.3 |
| 424.3 | 424.4 | 424.7 | 424.6 |
| 429.5 | 441.1 | 444.3 | 438.0 |

The Lyddane–Sachs–Teller relation checks the bookkeeping: the product of the squared frequencies with the field, over that without it, has to equal ε(0)/ε∞ along q. Along x the product is 2.189, and 7.122/3.254 = 2.189. Along y the product is 2.001, and 6.303/3.150 = 2.001. Along z the product is 2.349, and 7.787/3.315 = 2.349.

Over all directions the highest polar vibration reaches 452 cm⁻¹, against 429 without the field.

#### Error bars

The mean of ε∞ is 3.24 ± 0.02. Worked out again, it changes by 0.014 with ε∞ raised by the program's estimate of its error.

The mean static permittivity is 7.07 ± 0.19. Worked out again, it changes by 0.002 with every frequency raised by 0.01%, as the tests moved the first frozen mode, with its noise added in quadrature; by 0.180 with the Born charges raised by the program's estimate of their error; by 0.014 with ε∞ raised by the program's estimate of its error. In quadrature those give 0.181.

The error bars are numerical, and rounded up. They leave out the functional's own error, which is usually the larger, and all effects of temperature.

Weighted over these orderings, which stand for 100% of the polymorph, the mean of ε∞ is 3.25 ± 0.02, with a spread among them of 0.00, and that of the static permittivity is 7.1 ± 0.2, with a spread among them of 0.0.

```
Our DFT code, r²SCAN, ε∞ and the Born charges: 56 atoms (P1 at rest), 2×2×2 k-points, 500 eV, 118 s on one NVIDIA GB200 GPU
Our DFT code, r²SCAN, ε∞ and the Born charges: 56 atoms (P1 at rest), 2×2×2 k-points, 500 eV, 119 s on one NVIDIA GB200 GPU
Our DFT code, r²SCAN, ε∞ and the Born charges: 56 atoms (P1 at rest), 2×2×2 k-points, 500 eV, 126 s on one NVIDIA GB200 GPU
```

### Limits

The static value is harmonic, at 0 K and fixed cell shape, and leaves out any conduction by ions or electrons.

## Infrared spectrum and reflectivity: polymorph F1 of Al5Bi2Cl21

Polymorph F1 of Al5Bi2Cl21 has several orderings, and each that is calculated stands for those nearest to it. At 300 K, ordering F1-1 (P1) stands for 50%, ordering F1-3 (P1) stands for 39% and ordering F1-28 (P1) stands for 11% of the polymorph.

### Ordering F1-1 (P1)

#### The lines

A vibration absorbs infrared light if it moves charge. Its dipole p is the sum over the atoms of the Born charge times the mass-weighted eigenvector over the root of the mass. The modes are from r²SCAN+rVV10 and the Born charges from r²SCAN, both in our DFT code. A line's strength, averaged over directions, is 974.88 |p|² in km/mol of cells, with p in e/√amu. For the strongest, at 344 cm⁻¹ (A), that is 974.88 × 1.15314 = 1124.2 km/mol, or 562.1 for each of the cell's 2 formula units.

| cm⁻¹ | µm | Symmetry | Strength (km/mol per formula unit) | Share of all (%) | Share along x, y, z (%) | Kinetic energy and motion |
| --- | --- | --- | --- | --- | --- | --- |
| 26.4 | 378.9 | A | 0.198 | 0.0 | 1 94 6 | Bi 55%, Cl 41% |
| 28.7 | 348.1 | A | 0.269 | 0.0 | 52 1 47 | Bi 62%, Cl 35% |
| 32.8 | 305.0 | A | 0.0681 | 0.0 | 0 22 78 | Bi 66%, Cl 32% |
| 36.9 | 270.9 | A | 0.513 | 0.0 | 57 40 3 | Cl 49%, Bi 46% |
| 39.8 | 251.2 | A | 3.62 | 0.0 | 58 38 4 | Cl 50%, Bi 42% |
| 41.4 | 241.7 | A | 0.956 | 0.0 | 19 77 3 | Cl 56%, Bi 36% |
| 45.0 | 222.2 | A | 0.0480 | 0.0 | 16 47 37 | Cl 47%, Bi 45% |
| 47.3 | 211.3 | A | 0.376 | 0.0 | 36 43 21 | Cl 60%, Bi 31% |
| 48.1 | 207.9 | A | 0.279 | 0.0 | 68 13 20 | Cl 74%, Bi 17% |
| 51.1 | 195.8 | A | 0.0240 | 0.0 | 36 64 0 | Cl 52%, Bi 38% |
| 51.7 | 193.3 | A | 0.0706 | 0.0 | 8 71 21 | Bi 49%, Cl 44% |
| 59.9 | 167.0 | A | 2.05 | 0.0 | 29 48 23 | Cl 72%, Bi 18% |
| 63.0 | 158.8 | A | 1.56 | 0.0 | 45 25 30 | Cl 81%; bends Al₁₀Cl₄₀ groups |
| 65.7 | 152.3 | A | 4.74 | 0.1 | 27 64 9 | Cl 75%, Bi 19%; bends Al₁₀Cl₄₀ groups |
| 68.8 | 145.3 | A | 2.05 | 0.0 | 100 0 0 | Cl 83% |
| 70.6 | 141.6 | A | 0.971 | 0.0 | 9 61 30 | Cl 77%; bends Al₁₀Cl₄₀ groups |
| 71.2 | 140.4 | A | 0.490 | 0.0 | 3 0 97 | Cl 65%, Bi 29%; bends Al₁₀Cl₄₀ groups |
| 73.4 | 136.2 | A | 2.68 | 0.0 | 60 20 19 | Cl 62%, Bi 35% |
| 75.2 | 133.1 | A | 1.34 | 0.0 | 88 10 2 | Cl 85%; bends Al₁₀Cl₄₀ groups |
| 78.7 | 127.0 | A | 29.5 | 0.4 | 30 39 31 | Cl 64%, Bi 28% |
| 80.8 | 123.7 | A | 4.73 | 0.1 | 6 1 93 | Cl 79%, Bi 15%; bends Al₁₀Cl₄₀ groups |
| 83.2 | 120.2 | A | 28.5 | 0.4 | 71 24 5 | Cl 65%, Bi 28%; bends Al₁₀Cl₄₀ groups |
| 83.7 | 119.4 | A | 0.297 | 0.0 | 82 4 13 | Cl 74%, Bi 19%; bends Al₁₀Cl₄₀ groups |
| 86.9 | 115.1 | A | 7.81 | 0.1 | 7 11 82 | Cl 72%, Bi 21%; bends Al₁₀Cl₄₀ groups |
| 87.7 | 114.1 | A | 21.3 | 0.3 | 25 6 69 | Cl 76%, Bi 20%; bends Al₁₀Cl₄₀ groups |
| 93.3 | 107.2 | A | 12.0 | 0.1 | 32 17 51 | Cl 79%; bends Al₁₀Cl₄₀ groups |
| 95.6 | 104.6 | A | 4.37 | 0.1 | 43 1 56 | Cl 87%; bends Al₁₀Cl₄₀ groups |
| 97.3 | 102.8 | A | 14.0 | 0.2 | 17 3 79 | Cl 85%; bends Al₁₀Cl₄₀ groups |
| 101.0 | 99.0 | A | 6.92 | 0.1 | 59 3 38 | Cl 92%; bends Al₁₀Cl₄₀ groups |
| 102.2 | 97.9 | A | 9.00 | 0.1 | 31 62 6 | Cl 94%; bends Al₁₀Cl₄₀ groups |
| 102.6 | 97.5 | A | 15.9 | 0.2 | 3 26 71 | Cl 87%; bends Al₁₀Cl₄₀ groups |
| 104.1 | 96.0 | A | 10.8 | 0.1 | 12 35 52 | Cl 87%; bends Al₁₀Cl₄₀ groups |
| 105.9 | 94.4 | A | 6.63 | 0.1 | 39 28 33 | Cl 94%; bends Al₁₀Cl₄₀ groups |
| 106.2 | 94.1 | A | 30.2 | 0.4 | 44 3 52 | Cl 87%; bends Al₁₀Cl₄₀ groups |
| 107.1 | 93.4 | A | 8.42 | 0.1 | 15 62 23 | Cl 89%; bends Al₁₀Cl₄₀ groups |
| 108.2 | 92.4 | A | 5.03 | 0.1 | 60 36 4 | Cl 90%; bends Al₁₀Cl₄₀ groups |
| 110.8 | 90.2 | A | 8.21 | 0.1 | 25 70 5 | Cl 92%; bends Al₁₀Cl₄₀ groups |
| 113.1 | 88.4 | A | 5.30 | 0.1 | 1 17 83 | Cl 89%; bends Al₁₀Cl₄₀ groups |
| 114.7 | 87.2 | A | 16.0 | 0.2 | 18 4 79 | Cl 83%; bends Al₁₀Cl₄₀ groups |
| 118.0 | 84.8 | A | 35.7 | 0.4 | 40 40 20 | Cl 80%; bends Al₁₀Cl₄₀ groups |
| 119.0 | 84.0 | A | 0.847 | 0.0 | 22 56 21 | Cl 82%; bends Al₁₀Cl₄₀ groups |
| 120.1 | 83.3 | A | 7.46 | 0.1 | 67 7 26 | Cl 91%; bends Al₁₀Cl₄₀ groups |
| 122.6 | 81.6 | A | 6.43 | 0.1 | 0 3 97 | Cl 78%; bends Al₁₀Cl₄₀ groups |
| 123.0 | 81.3 | A | 15.3 | 0.2 | 59 2 40 | Cl 87%; bends Al₁₀Cl₄₀ groups |
| 126.7 | 78.9 | A | 16.4 | 0.2 | 4 2 94 | Cl 80%; bends Al₁₀Cl₄₀ groups |
| 128.0 | 78.1 | A | 4.72 | 0.1 | 45 4 51 | Cl 83%; bends Al₁₀Cl₄₀ groups |
| 129.2 | 77.4 | A | 5.49 | 0.1 | 6 49 44 | Cl 79%; bends Al₁₀Cl₄₀ groups |
| 131.1 | 76.3 | A | 4.86 | 0.1 | 6 49 44 | Cl 84%; bends Al₁₀Cl₄₀ groups |
| 132.4 | 75.6 | A | 8.50 | 0.1 | 83 5 12 | Cl 80%, Al 16%; bends Al₁₀Cl₄₀ groups |
| 133.5 | 74.9 | A | 2.18 | 0.0 | 3 1 95 | Cl 89%; bends Al₁₀Cl₄₀ groups |
| 137.0 | 73.0 | A | 16.6 | 0.2 | 70 26 4 | Cl 82%, Al 16%; bends Al₁₀Cl₄₀ groups |
| 138.1 | 72.4 | A | 19.9 | 0.2 | 2 45 53 | Cl 80%, Al 17%; bends Al₁₀Cl₄₀ groups |
| 139.1 | 71.9 | A | 4.12 | 0.1 | 7 12 81 | Cl 88%; bends Al₁₀Cl₄₀ groups |
| 143.5 | 69.7 | A | 12.4 | 0.2 | 55 35 10 | Cl 92%; bends Al₁₀Cl₄₀ groups |
| 145.5 | 68.7 | A | 128 | 1.6 | 36 54 10 | Cl 88%; bends Al₁₀Cl₄₀ groups |
| 146.6 | 68.2 | A | 23.8 | 0.3 | 75 21 4 | Cl 90%; bends Al₁₀Cl₄₀ groups |
| 147.3 | 67.9 | A | 46.7 | 0.6 | 0 29 71 | Cl 92%; bends Al₁₀Cl₄₀ groups |
| 150.6 | 66.4 | A | 21.2 | 0.3 | 71 29 0 | Cl 93%; bends Al₁₀Cl₄₀ groups |
| 152.8 | 65.4 | A | 57.5 | 0.7 | 0 31 69 | Cl 94%; bends Al₁₀Cl₄₀ groups |
| 154.1 | 64.9 | A | 72.9 | 0.9 | 26 55 19 | Cl 90%; bends Al₁₀Cl₄₀ groups |
| 156.5 | 63.9 | A | 49.1 | 0.6 | 44 0 56 | Cl 83%; bends Al₁₀Cl₄₀ groups |
| 159.5 | 62.7 | A | 27.6 | 0.3 | 34 0 65 | Cl 89%; bends Al₁₀Cl₄₀ groups |
| 160.7 | 62.2 | A | 34.2 | 0.4 | 57 6 37 | Cl 85%; bends Al₁₀Cl₄₀ groups |
| 163.1 | 61.3 | A | 6.52 | 0.1 | 38 0 62 | Cl 94%; bends Al₁₀Cl₄₀ groups |
| 167.6 | 59.6 | A | 148 | 1.8 | 34 51 15 | Cl 84%; bends Al₁₀Cl₄₀ groups |
| 169.8 | 58.9 | A | 16.6 | 0.2 | 31 25 44 | Cl 89%; bends Al₁₀Cl₄₀ groups |
| 172.0 | 58.1 | A | 141 | 1.8 | 59 15 26 | Cl 88% |
| 175.4 | 57.0 | A | 72.6 | 0.9 | 35 53 12 | Cl 87%; bends Al₁₀Cl₄₀ groups |
| 176.1 | 56.8 | A | 47.0 | 0.6 | 62 38 0 | Cl 82%, Al 16%; bends Al₁₀Cl₄₀ groups |
| 177.7 | 56.3 | A | 24.0 | 0.3 | 3 49 48 | Cl 85%; bends Al₁₀Cl₄₀ groups |
| 178.5 | 56.0 | A | 2.85 | 0.0 | 11 10 79 | Cl 85%; bends Al₁₀Cl₄₀ groups |
| 180.3 | 55.5 | A | 202 | 2.5 | 17 2 81 | Cl 87%; bends Al₁₀Cl₄₀ groups |
| 183.0 | 54.7 | A | 14.3 | 0.2 | 8 70 22 | Cl 87%; bends Al₁₀Cl₄₀ groups |
| 185.0 | 54.0 | A | 8.68 | 0.1 | 0 1 98 | Cl 85%; bends Al₁₀Cl₄₀ groups |
| 185.8 | 53.8 | A | 14.5 | 0.2 | 17 82 1 | Cl 92% |
| 189.1 | 52.9 | A | 16.0 | 0.2 | 1 47 51 | Cl 90% |
| 191.2 | 52.3 | A | 7.79 | 0.1 | 76 23 1 | Cl 94%; stretches Al–Cl out of phase |
| 191.9 | 52.1 | A | 29.0 | 0.4 | 95 2 2 | Cl 89%; bends Al₁₀Cl₄₀ groups |
| 193.6 | 51.7 | A | 5.13 | 0.1 | 36 5 59 | Cl 90%; bends Al₁₀Cl₄₀ groups |
| 195.1 | 51.3 | A | 18.3 | 0.2 | 12 38 50 | Cl 91%; stretches Al–Cl out of phase |
| 196.4 | 50.9 | A | 54.3 | 0.7 | 7 13 81 | Cl 91% |
| 198.6 | 50.4 | A | 35.2 | 0.4 | 85 12 3 | Cl 90%; bends Al₁₀Cl₄₀ groups |
| 199.3 | 50.2 | A | 7.85 | 0.1 | 40 56 3 | Cl 92% |
| 201.5 | 49.6 | A | 4.67 | 0.1 | 2 42 56 | Cl 88% |
| 202.1 | 49.5 | A | 7.99 | 0.1 | 0 69 31 | Cl 93% |
| 203.3 | 49.2 | A | 1.17 | 0.0 | 84 6 10 | Cl 89%; bends Al₁₀Cl₄₀ groups |
| 205.5 | 48.7 | A | 4.27 | 0.1 | 8 44 48 | Cl 84%; bends Al₁₀Cl₄₀ groups |
| 206.3 | 48.5 | A | 31.2 | 0.4 | 52 38 10 | Cl 89% |
| 207.3 | 48.2 | A | 25.5 | 0.3 | 3 49 48 | Cl 90% |
| 208.5 | 48.0 | A | 81.0 | 1.0 | 64 1 36 | Cl 88% |
| 210.5 | 47.5 | A | 23.8 | 0.3 | 86 3 11 | Cl 91% |
| 212.6 | 47.0 | A | 89.9 | 1.1 | 15 5 80 | Cl 86%; bends Al₁₀Cl₄₀ groups |
| 215.0 | 46.5 | A | 9.71 | 0.1 | 0 21 79 | Cl 86%; bends Al₁₀Cl₄₀ groups |
| 216.8 | 46.1 | A | 19.5 | 0.2 | 1 27 72 | Cl 89% |
| 220.3 | 45.4 | A | 47.5 | 0.6 | 15 76 9 | Cl 87% |
| 222.5 | 44.9 | A | 37.4 | 0.5 | 4 1 95 | Cl 82%, Al 17%; bends Al₁₀Cl₄₀ groups |
| 223.7 | 44.7 | A | 89.4 | 1.1 | 14 17 69 | Cl 84%; bends Al₁₀Cl₄₀ groups |
| 226.2 | 44.2 | A | 34.2 | 0.4 | 22 75 3 | Cl 88%; bends Al₁₀Cl₄₀ groups |
| 228.1 | 43.8 | A | 19.1 | 0.2 | 40 52 8 | Cl 85%; bends Al₁₀Cl₄₀ groups |
| 230.4 | 43.4 | A | 128 | 1.6 | 60 0 40 | Cl 89% |
| 232.0 | 43.1 | A | 41.3 | 0.5 | 37 19 43 | Cl 88%; stretches Bi–Cl |
| 234.4 | 42.7 | A | 18.7 | 0.2 | 32 2 66 | Cl 95% |
| 236.6 | 42.3 | A | 78.4 | 1.0 | 11 27 62 | Cl 92%; bends Al₁₀Cl₄₀ groups |
| 238.6 | 41.9 | A | 75.7 | 0.9 | 54 38 8 | Cl 97% |
| 242.0 | 41.3 | A | 47.9 | 0.6 | 50 49 1 | Cl 92%; bends Al₁₀Cl₄₀ groups |
| 242.3 | 41.3 | A | 51.2 | 0.6 | 2 23 75 | Cl 93% |
| 243.2 | 41.1 | A | 75.5 | 0.9 | 47 53 0 | Cl 90%; bends Al₁₀Cl₄₀ groups |
| 244.7 | 40.9 | A | 137 | 1.7 | 5 11 83 | Cl 94%; bends Al₁₀Cl₄₀ groups |
| 246.2 | 40.6 | A | 26.2 | 0.3 | 34 22 44 | Cl 89%; bends Al₁₀Cl₄₀ groups |
| 247.5 | 40.4 | A | 31.8 | 0.4 | 90 3 8 | Cl 94%; bends Al₁₀Cl₄₀ groups |
| 249.6 | 40.1 | A | 7.05 | 0.1 | 16 1 84 | Cl 94%; bends Al₁₀Cl₄₀ groups |
| 251.4 | 39.8 | A | 12.5 | 0.2 | 59 24 17 | Cl 95%; bends Al₁₀Cl₄₀ groups |
| 252.8 | 39.6 | A | 16.5 | 0.2 | 25 1 74 | Cl 96%; bends Al₁₀Cl₄₀ groups |
| 254.7 | 39.3 | A | 41.8 | 0.5 | 26 2 72 | Cl 94%; bends Al₁₀Cl₄₀ groups |
| 256.8 | 38.9 | A | 42.4 | 0.5 | 7 35 58 | Cl 96%; bends Al₁₀Cl₄₀ groups |
| 258.4 | 38.7 | A | 13.1 | 0.2 | 4 0 96 | Cl 95%; bends Al₁₀Cl₄₀ groups |
| 259.5 | 38.5 | A | 19.7 | 0.2 | 35 1 63 | Cl 93%; bends Al₁₀Cl₄₀ groups |
| 263.1 | 38.0 | A | 3.49 | 0.0 | 100 0 0 | Cl 93%; bends Al₁₀Cl₄₀ groups |
| 267.1 | 37.4 | A | 3.34 | 0.0 | 18 65 17 | Cl 90%; bends Al₁₀Cl₄₀ groups |
| 268.9 | 37.2 | A | 19.3 | 0.2 | 70 0 29 | Cl 91%; bends Al₁₀Cl₄₀ groups |
| 270.4 | 37.0 | A | 1.70 | 0.0 | 1 99 0 | Cl 98%; bends Al₁₀Cl₄₀ groups |
| 272.7 | 36.7 | A | 6.36 | 0.1 | 85 14 0 | Cl 98%; bends Al₁₀Cl₄₀ groups |
| 276.2 | 36.2 | A | 6.63 | 0.1 | 8 71 22 | Cl 97%; bends Al₁₀Cl₄₀ groups |
| 276.3 | 36.2 | A | 0.963 | 0.0 | 0 99 0 | Cl 97%; bends Al₁₀Cl₄₀ groups |
| 278.6 | 35.9 | A | 16.0 | 0.2 | 1 51 48 | Cl 89%; bends Al₁₀Cl₄₀ groups |
| 293.0 | 34.1 | A | 31.8 | 0.4 | 52 8 40 | Cl 90%; stretches Al–Cl |
| 293.2 | 34.1 | A | 56.1 | 0.7 | 21 42 37 | Cl 94%; stretches Al–Cl |
| 294.1 | 34.0 | A | 0.135 | 0.0 | 53 27 20 | Cl 66%, Al 34%; stretches Al–Cl out of phase |
| 295.7 | 33.8 | A | 9.20 | 0.1 | 4 51 45 | Cl 94%; stretches Al–Cl |
| 296.4 | 33.7 | A | 13.5 | 0.2 | 55 19 26 | Cl 93%; stretches Al–Cl |
| 298.3 | 33.5 | A | 17.3 | 0.2 | 33 24 42 | Cl 92%; stretches Al–Cl |
| 298.8 | 33.5 | A | 24.7 | 0.3 | 50 7 43 | Cl 89%; stretches Al–Cl |
| 299.3 | 33.4 | A | 27.4 | 0.3 | 68 21 11 | Cl 93%; stretches Al–Cl |
| 301.1 | 33.2 | A | 3.65 | 0.0 | 27 0 73 | Cl 95%; stretches Al–Cl |
| 302.8 | 33.0 | A | 2.21 | 0.0 | 0 57 42 | Cl 98%; stretches Al–Cl |
| 304.8 | 32.8 | A | 1.31 | 0.0 | 25 33 42 | Cl 96%; stretches Al–Cl |
| 311.9 | 32.1 | A | 69.2 | 0.9 | 7 2 90 | Cl 55%, Al 44%; stretches Al–Cl out of phase |
| 314.0 | 31.8 | A | 279 | 3.5 | 35 50 15 | Al 50%, Cl 49%; stretches Al–Cl out of phase |
| 317.1 | 31.5 | A | 377 | 4.7 | 50 12 38 | Cl 52%, Al 48%; stretches Al–Cl out of phase |
| 321.4 | 31.1 | A | 352 | 4.4 | 50 46 4 | Al 54%, Cl 45%; stretches Al–Cl out of phase |
| 324.0 | 30.9 | A | 52.1 | 0.6 | 54 15 31 | Al 56%, Cl 42%; stretches Al–Cl out of phase |
| 329.3 | 30.4 | A | 158 | 2.0 | 39 54 8 | Al 52%, Cl 46%; stretches Al–Cl |
| 330.4 | 30.3 | A | 314 | 3.9 | 68 25 7 | Al 57%, Cl 41%; stretches Al–Cl |
| 333.9 | 30.0 | A | 50.6 | 0.6 | 71 27 2 | Al 55%, Cl 44%; stretches Al–Cl |
| 338.9 | 29.5 | A | 448 | 5.6 | 25 0 74 | Al 64%, Cl 34%; stretches Al–Cl |
| 341.7 | 29.3 | A | 420 | 5.2 | 20 23 57 | Al 61%, Cl 38%; stretches Al–Cl |
| 344.1 | 29.1 | A | 562 | 7.0 | 2 18 80 | Al 62%, Cl 37%; stretches Al–Cl |
| 349.2 | 28.6 | A | 55.5 | 0.7 | 0 91 9 | Al 62%, Cl 37%; stretches Al–Cl out of phase |
| 354.8 | 28.2 | A | 121 | 1.5 | 2 48 50 | Al 67%, Cl 32%; stretches Al–Cl |
| 358.1 | 27.9 | A | 135 | 1.7 | 97 1 1 | Al 70%, Cl 29%; stretches Al–Cl out of phase |
| 369.7 | 27.0 | A | 81.7 | 1.0 | 55 45 0 | Al 67%, Cl 33%; stretches Al–Cl |
| 373.2 | 26.8 | A | 61.2 | 0.8 | 36 46 18 | Al 69%, Cl 31%; stretches Al–Cl |
| 385.2 | 26.0 | A | 58.8 | 0.7 | 12 76 12 | Al 72%, Cl 27%; stretches Al–Cl |
| 388.6 | 25.7 | A | 52.2 | 0.6 | 2 24 73 | Al 73%, Cl 26%; stretches Al–Cl |
| 391.5 | 25.5 | A | 94.3 | 1.2 | 0 66 34 | Al 73%, Cl 26%; stretches Al–Cl |
| 394.0 | 25.4 | A | 3.94 | 0.0 | 10 2 88 | Al 74%, Cl 26%; stretches Al–Cl |
| 396.1 | 25.2 | A | 34.8 | 0.4 | 11 34 55 | Al 73%, Cl 27%; stretches Al–Cl |
| 397.8 | 25.1 | A | 166 | 2.1 | 53 46 1 | Al 74%, Cl 26%; stretches Al–Cl |
| 399.9 | 25.0 | A | 25.7 | 0.3 | 99 1 0 | Al 75%, Cl 24%; stretches Al–Cl |
| 406.6 | 24.6 | A | 3.05 | 0.0 | 53 1 46 | Al 75%, Cl 25%; stretches Al–Cl |
| 407.4 | 24.5 | A | 1.25 | 0.0 | 3 16 81 | Al 76%, Cl 24%; stretches Al–Cl |
| 411.3 | 24.3 | A | 10.8 | 0.1 | 92 7 1 | Al 76%, Cl 24%; stretches Al–Cl |
| 422.6 | 23.7 | A | 15.7 | 0.2 | 1 59 41 | Al 78%, Cl 22%; stretches Al–Cl |
| 425.1 | 23.5 | A | 139 | 1.7 | 41 54 5 | Al 77%, Cl 23%; stretches Al–Cl |
| 430.8 | 23.2 | A | 500 | 6.2 | 30 49 20 | Al 78%, Cl 22%; stretches Al–Cl |

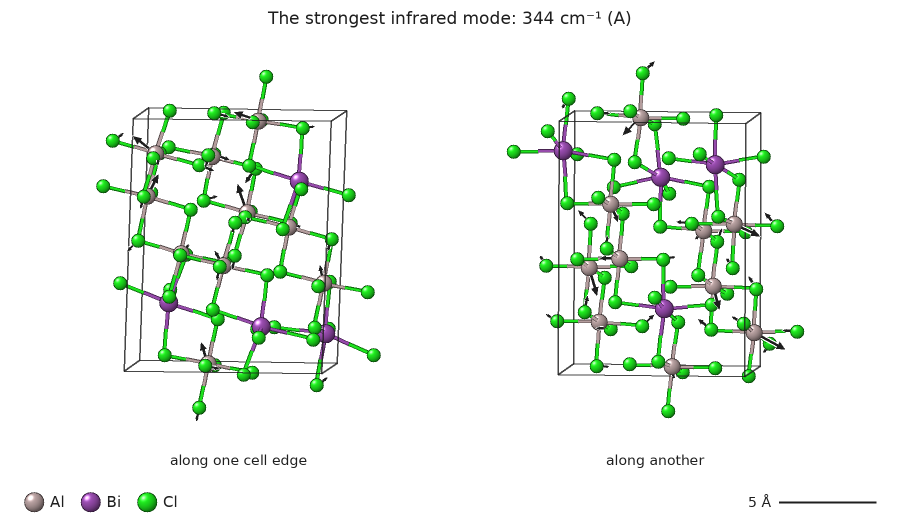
The strongest infrared mode of ordering F1-1 (P1), at 344 cm⁻¹ (A). Its kinetic energy and motion: Al 62%, Cl 37%; stretches Al–Cl. The arrows give the atoms' displacements, much enlarged and seen along two edges of the cell. Those under 15% of the largest are left out.

#### The spectrum

A line's oscillator tensor is S(αβ) = 4π(e²/4πε₀) p(α) p(β)/V, with e²/4πε₀ = 14.400 eV Å and V = 1385.11 Å³, times 521.47² to put it in cm⁻². With ε∞, from the permittivity's run, in the last row:

| cm⁻¹ | S xx | yy | zz | yz | xz | xy |
| --- | --- | --- | --- | --- | --- | --- |
| 26.4 | 0 | 13 | 1 | -3 | 0 | 1 |
| 28.7 | 10 | 0 | 9 | -1 | 10 | -1 |
| 32.8 | 0 | 1 | 4 | -2 | 0 | 0 |
| 36.9 | 21 | 15 | 1 | 4 | -5 | -18 |
| 39.8 | 152 | 100 | 11 | 33 | -41 | -124 |
| 41.4 | 14 | 54 | 2 | 11 | 5 | 27 |
| 45.0 | 1 | 2 | 1 | -1 | 1 | -1 |
| 47.3 | 10 | 12 | 6 | -8 | -8 | 11 |
| 48.1 | 14 | 3 | 4 | -3 | 7 | -6 |
| 51.1 | 1 | 1 | 0 | 0 | 0 | -1 |
| 51.7 | 0 | 4 | 1 | -2 | 1 | -1 |
| 59.9 | 44 | 71 | 34 | -50 | 39 | -56 |
| 63.0 | 51 | 29 | 34 | -31 | 42 | -38 |
| 65.7 | 92 | 221 | 32 | 84 | 54 | 143 |
| 68.8 | 149 | 0 | 0 | 0 | -4 | -5 |
| 70.6 | 6 | 43 | 22 | -30 | -12 | 16 |
| 71.2 | 1 | 0 | 35 | 1 | -6 | 0 |
| 73.4 | 118 | 39 | 38 | -39 | 67 | -68 |
| 75.2 | 86 | 9 | 2 | 5 | 14 | 28 |
| 78.7 | 638 | 837 | 677 | -753 | -657 | 731 |
| 80.8 | 20 | 4 | 320 | -36 | 80 | -9 |
| 83.2 | 1481 | 489 | 108 | 230 | 400 | 851 |
| 83.7 | 18 | 1 | 3 | -2 | -7 | 4 |
| 86.9 | 39 | 64 | 466 | -173 | 135 | -50 |
| 87.7 | 388 | 96 | 1066 | -320 | 643 | -193 |
| 93.3 | 279 | 148 | 451 | 259 | 355 | 203 |
| 95.6 | 136 | 3 | 180 | 21 | 157 | 18 |
| 97.3 | 174 | 35 | 809 | -169 | 375 | -78 |
| 101.0 | 298 | 16 | 189 | 56 | 238 | 70 |
| 102.2 | 205 | 409 | 42 | -131 | -92 | 290 |
| 102.6 | 31 | 300 | 831 | -499 | 161 | -97 |
| 104.1 | 96 | 280 | 413 | -340 | -199 | 164 |
| 105.9 | 187 | 138 | 158 | 148 | 172 | 161 |
| 106.2 | 979 | 73 | 1152 | 291 | 1062 | 268 |
| 107.1 | 92 | 379 | 143 | -232 | -115 | 187 |
| 108.2 | 220 | 134 | 13 | 42 | 53 | 171 |
| 110.8 | 150 | 417 | 31 | -115 | -69 | 250 |
| 113.1 | 3 | 64 | 319 | -143 | 31 | -14 |
| 114.7 | 207 | 42 | 914 | 196 | 435 | 93 |
| 118.0 | 1040 | 1032 | 526 | -737 | -740 | 1036 |
| 119.0 | 14 | 35 | 13 | 21 | -13 | -22 |
| 120.1 | 363 | 40 | 140 | 75 | 226 | 121 |
| 122.6 | 0 | 16 | 453 | -84 | 10 | -2 |
| 123.0 | 652 | 19 | 441 | 92 | 536 | 111 |
| 126.7 | 53 | 19 | 1125 | 146 | 244 | 32 |
| 128.0 | 156 | 13 | 174 | -48 | 165 | -46 |
| 129.2 | 25 | 198 | 178 | -187 | -66 | 70 |
| 131.1 | 23 | 174 | 157 | -166 | -60 | 63 |
| 132.4 | 513 | 31 | 75 | 48 | 196 | 126 |
| 133.5 | 5 | 2 | 152 | -19 | 28 | -3 |
| 137.0 | 841 | 314 | 50 | 126 | 206 | 514 |
| 138.1 | 34 | 652 | 768 | -707 | -163 | 150 |
| 139.1 | 22 | 35 | 243 | -92 | 73 | -28 |
| 143.5 | 494 | 320 | 89 | -169 | -210 | 397 |
| 145.5 | 3327 | 5006 | 960 | -2192 | -1787 | 4081 |
| 146.6 | 1292 | 373 | 69 | 161 | 299 | 694 |
| 147.3 | 2 | 993 | 2408 | -1546 | -64 | 41 |
| 150.6 | 1095 | 449 | 1 | 20 | 31 | 701 |
| 152.8 | 10 | 1282 | 2898 | -1928 | -167 | 111 |
| 154.1 | 1365 | 2932 | 1013 | -1724 | -1176 | 2000 |
| 156.5 | 1578 | 7 | 1993 | 119 | 1773 | 106 |
| 159.5 | 691 | 3 | 1316 | -66 | 953 | -48 |
| 160.7 | 1413 | 151 | 929 | 375 | 1146 | 462 |
| 163.1 | 179 | 1 | 295 | -18 | 230 | -14 |
| 167.6 | 3710 | 5456 | 1595 | -2950 | -2433 | 4499 |
| 169.8 | 380 | 298 | 532 | -398 | -450 | 336 |
| 172.0 | 6026 | 1576 | 2697 | 2062 | 4032 | 3082 |
| 175.4 | 1867 | 2806 | 617 | -1316 | -1074 | 2289 |
| 176.1 | 2108 | 1309 | 7 | 96 | 122 | 1661 |
| 177.7 | 57 | 850 | 842 | -846 | 219 | -220 |
| 178.5 | 23 | 22 | 164 | 59 | 61 | 22 |
| 180.3 | 2506 | 317 | 11890 | -1942 | 5459 | -891 |
| 183.0 | 85 | 729 | 230 | -410 | 140 | -249 |
| 185.0 | 2 | 9 | 622 | -76 | -32 | 4 |
| 185.8 | 177 | 860 | 15 | -115 | -52 | 391 |
| 189.1 | 15 | 554 | 600 | -577 | -96 | 93 |
| 191.2 | 430 | 130 | 7 | -31 | -56 | 237 |
| 191.9 | 2012 | 52 | 48 | -50 | -309 | 325 |
| 193.6 | 135 | 18 | 221 | 63 | -173 | -49 |
| 195.1 | 158 | 501 | 671 | -580 | 326 | -281 |
| 196.4 | 258 | 504 | 3193 | -1268 | 907 | -360 |
| 198.6 | 2191 | 307 | 68 | 145 | 387 | 820 |
| 199.3 | 230 | 322 | 19 | 79 | -67 | -273 |
| 201.5 | 8 | 142 | 190 | 164 | -40 | -35 |
| 202.1 | 0 | 404 | 178 | -268 | 5 | -7 |
| 203.3 | 71 | 5 | 9 | -7 | -25 | 19 |
| 205.5 | 24 | 137 | 151 | -143 | 60 | -57 |
| 206.3 | 1178 | 870 | 225 | 443 | 515 | 1012 |
| 207.3 | 58 | 915 | 883 | -899 | -225 | 229 |
| 208.5 | 3752 | 42 | 2107 | -297 | 2812 | -396 |
| 210.5 | 1494 | 57 | 182 | -102 | -522 | 293 |
| 212.6 | 956 | 340 | 5257 | -1336 | 2241 | -570 |
| 215.0 | 3 | 145 | 560 | -285 | -39 | 20 |
| 216.8 | 18 | 387 | 1019 | -628 | 137 | -84 |
| 220.3 | 526 | 2634 | 298 | -886 | -396 | 1178 |
| 222.5 | 122 | 23 | 2581 | -245 | 562 | -53 |
| 223.7 | 903 | 1089 | 4523 | -2220 | 2022 | -992 |
| 226.2 | 551 | 1858 | 83 | -393 | -214 | 1012 |
| 228.1 | 557 | 721 | 111 | -282 | -248 | 634 |
| 230.4 | 5566 | 11 | 3760 | 207 | 4575 | 252 |
| 232.0 | 1125 | 580 | 1305 | -870 | 1212 | -808 |
| 234.4 | 433 | 31 | 900 | 168 | 624 | 116 |
| 236.6 | 622 | 1565 | 3530 | -2350 | -1482 | 987 |
| 238.6 | 2963 | 2112 | 446 | -970 | -1149 | 2501 |
| 242.0 | 1744 | 1710 | 38 | -256 | -258 | 1727 |
| 242.3 | 65 | 868 | 2796 | -1558 | 426 | -237 |
| 243.2 | 2582 | 2913 | 9 | 164 | 154 | 2742 |
| 244.7 | 545 | 1134 | 8335 | -3075 | 2131 | -786 |
| 246.2 | 648 | 423 | 840 | 596 | 738 | 524 |
| 247.5 | 2077 | 65 | 178 | 108 | 607 | 369 |
| 249.6 | 81 | 3 | 429 | 38 | 186 | 16 |
| 251.4 | 536 | 220 | 154 | 184 | 287 | 344 |
| 252.8 | 302 | 14 | 885 | 110 | 517 | 64 |
| 254.7 | 790 | 55 | 2200 | 349 | 1319 | 209 |
| 256.8 | 209 | 1089 | 1790 | -1396 | -611 | 477 |
| 258.4 | 42 | 0 | 909 | 7 | 196 | 2 |
| 259.5 | 510 | 17 | 911 | 124 | -682 | -93 |
| 263.1 | 253 | 0 | 1 | 0 | 16 | 6 |
| 267.1 | 43 | 158 | 42 | 81 | -43 | -83 |
| 268.9 | 991 | 3 | 412 | -33 | 639 | -52 |
| 270.4 | 1 | 123 | 1 | 8 | 1 | 9 |
| 272.7 | 396 | 66 | 2 | -11 | -27 | 161 |
| 276.2 | 37 | 342 | 105 | 189 | 62 | 112 |
| 276.3 | 0 | 70 | 0 | -3 | 0 | 4 |
| 278.6 | 11 | 591 | 565 | 578 | -79 | -81 |
| 293.0 | 1212 | 189 | 916 | 416 | 1054 | 479 |
| 293.2 | 856 | 1732 | 1503 | -1614 | -1135 | 1218 |
| 294.1 | 5 | 3 | 2 | -2 | -3 | 4 |
| 295.7 | 24 | 345 | 302 | -323 | -84 | 90 |
| 296.4 | 540 | 188 | 257 | 220 | 372 | 318 |
| 298.3 | 422 | 306 | 533 | 404 | 474 | 359 |
| 298.8 | 905 | 129 | 768 | 314 | 834 | 341 |
| 299.3 | 1367 | 416 | 213 | 298 | 539 | 755 |
| 301.1 | 71 | 0 | 195 | 9 | 118 | 6 |
| 302.8 | 1 | 92 | 68 | -79 | -7 | 8 |
| 304.8 | 24 | 31 | 40 | -35 | 31 | -28 |
| 311.9 | 377 | 112 | 4552 | -716 | 1311 | -206 |
| 314.0 | 7177 | 10129 | 3007 | -5519 | -4646 | 8526 |
| 317.1 | 13813 | 3326 | 10365 | 5871 | 11965 | 6778 |
| 321.4 | 12894 | 11804 | 933 | -3319 | -3469 | 12337 |
| 324.0 | 2052 | 560 | 1188 | 815 | 1562 | 1072 |
| 329.3 | 4420 | 6179 | 881 | -2333 | -1973 | 5226 |
| 330.4 | 15504 | 5767 | 1645 | 3080 | 5050 | 9456 |
| 333.9 | 2617 | 988 | 80 | -281 | -457 | 1608 |
| 338.9 | 8262 | 119 | 24237 | 1698 | 14151 | 991 |
| 341.7 | 6025 | 7108 | 17461 | -11141 | -10257 | 6545 |
| 344.1 | 925 | 7298 | 32743 | -15458 | 5503 | -2598 |
| 349.2 | 0 | 3683 | 361 | -1154 | 13 | -40 |
| 354.8 | 217 | 4232 | 4378 | -4304 | 976 | -959 |
| 358.1 | 9618 | 123 | 130 | 127 | 1119 | 1090 |
| 369.7 | 3293 | 2663 | 1 | -50 | 56 | -2961 |
| 373.2 | 1605 | 2055 | 801 | -1283 | 1134 | -1816 |
| 385.2 | 514 | 3240 | 534 | 1316 | 524 | 1291 |
| 388.6 | 88 | 922 | 2796 | -1606 | -495 | 284 |
| 391.5 | 1 | 4544 | 2329 | 3253 | -36 | -50 |
| 394.0 | 30 | 4 | 253 | -33 | 87 | -11 |
| 396.1 | 286 | 861 | 1387 | 1093 | -630 | -497 |
| 397.8 | 6391 | 5502 | 169 | 965 | -1040 | -5930 |
| 399.9 | 1860 | 14 | 2 | 5 | 58 | 161 |
| 406.6 | 119 | 1 | 103 | -12 | 110 | -13 |
| 407.4 | 3 | 14 | 74 | -32 | 14 | -6 |
| 411.3 | 725 | 54 | 5 | 17 | -63 | -198 |
| 422.6 | 6 | 673 | 463 | 559 | -52 | -62 |
| 425.1 | 4125 | 5493 | 504 | 1664 | -1442 | -4760 |
| 430.8 | 11118 | 18033 | 7322 | 11491 | -9022 | -14160 |
| ε∞ | 3.264 | 3.157 | 3.339 | -0.175 | 0.133 | 0.205 |

Each line is a damped oscillator, which adds S/(ω₀² − ω² − iγω) to ε∞. A harmonic calculation gives no γ, so for drawing and tabulating the curves it is set to 3 cm⁻¹ plus 2% of ω₀, which is a setting and not a result. The peaks' heights rest on that, and their areas don't. With the complex index N = √ε, the reflectivity at normal incidence is |(N − 1)/(N + 1)|² and the absorption coefficient is 4πω Im N, with ω in cm⁻¹. Where a line is strong enough for its longitudinal frequency to lie well above it compared with the damping, the real part of the permittivity along its polarisation is negative over much of the range between the two, so light of that polarisation is strongly reflected there (a reststrahlen band), with a peak reflectivity that depends on the assumed damping. The permittivity has off-diagonal entries, which mix the polarisations, so these curves from its diagonal are approximate.

| cm⁻¹ | ε xx (real, imaginary) | ε yy (real, imaginary) | ε zz (real, imaginary) | Reflectivity along x, y, z (%) | Mean absorption (cm⁻¹) |
| --- | --- | --- | --- | --- | --- |
| 5 | 7.27, 0.01 | 6.37, 0.01 | 7.80, 0.01 | 21.1 18.7 22.4 | 0.0759 |
| 10 | 7.29, 0.01 | 6.39, 0.01 | 7.82, 0.01 | 21.1 18.8 22.4 | 0.316 |
| 15 | 7.33, 0.02 | 6.43, 0.02 | 7.85, 0.02 | 21.2 18.9 22.5 | 0.771 |
| 20 | 7.39, 0.04 | 6.49, 0.04 | 7.90, 0.03 | 21.4 19.0 22.6 | 1.64 |
| 25 | 7.50, 0.07 | 6.59, 0.13 | 7.97, 0.06 | 21.6 19.3 22.8 | 5.15 |
| 30 | 7.55, 0.15 | 6.58, 0.10 | 7.97, 0.11 | 21.8 19.3 22.7 | 8.51 |
| 35 | 7.86, 0.28 | 6.83, 0.22 | 8.05, 0.09 | 22.5 20.0 22.9 | 15.8 |
| 40 | 7.38, 1.16 | 6.58, 0.97 | 8.14, 0.15 | 21.7 19.6 23.1 | 71.8 |
| 45 | 7.30, 0.27 | 6.30, 0.26 | 8.26, 0.12 | 21.2 18.5 23.4 | 23.1 |
| 50 | 7.53, 0.21 | 6.54, 0.17 | 8.40, 0.13 | 21.7 19.2 23.7 | 19.8 |
| 55 | 7.89, 0.20 | 6.84, 0.19 | 8.64, 0.16 | 22.6 20.0 24.2 | 22.8 |
| 60 | 8.23, 0.47 | 7.06, 0.54 | 8.89, 0.36 | 23.4 20.6 24.8 | 61.2 |
| 65 | 8.46, 0.79 | 7.11, 1.00 | 9.10, 0.43 | 24.0 21.0 25.2 | 107 |
| 70 | 8.51, 0.99 | 7.06, 0.62 | 9.63, 0.58 | 24.2 20.7 26.3 | 111 |
| 75 | 9.17, 1.52 | 7.77, 1.03 | 10.38, 1.09 | 25.8 22.5 27.9 | 190 |
| 80 | 8.84, 3.11 | 6.32, 2.41 | 9.56, 2.89 | 26.4 20.6 27.5 | 485 |
| 85 | 5.95, 3.35 | 5.74, 1.44 | 10.16, 2.83 | 21.5 17.8 28.4 | 499 |
| 90 | 6.47, 1.53 | 6.29, 0.74 | 7.87, 2.76 | 19.8 18.7 24.3 | 351 |
| 95 | 7.25, 1.60 | 6.85, 0.78 | 8.91, 2.94 | 21.7 20.2 26.4 | 370 |
| 100 | 7.93, 1.83 | 7.79, 1.42 | 8.81, 3.15 | 23.4 22.8 26.4 | 460 |
| 105 | 7.83, 3.05 | 6.71, 2.37 | 7.63, 4.54 | 24.5 21.4 26.4 | 782 |
| 110 | 6.49, 1.94 | 6.23, 1.88 | 6.96, 2.36 | 20.3 19.6 21.9 | 548 |
| 115 | 7.70, 1.95 | 6.72, 1.55 | 7.40, 3.16 | 23.0 20.4 23.9 | 585 |
| 120 | 6.83, 2.64 | 5.87, 1.66 | 7.57, 2.56 | 22.0 18.4 23.4 | 651 |
| 125 | 6.80, 1.71 | 6.85, 0.89 | 7.65, 2.97 | 20.8 20.2 24.1 | 535 |
| 130 | 7.92, 1.57 | 7.69, 1.27 | 7.12, 2.27 | 23.2 22.5 22.1 | 505 |
| 135 | 8.63, 2.10 | 8.78, 1.76 | 8.40, 1.93 | 25.1 25.1 24.5 | 555 |
| 140 | 9.42, 2.61 | 9.48, 3.03 | 8.94, 2.49 | 27.0 27.5 26.0 | 773 |
| 145 | 9.26, 6.55 | 8.88, 8.11 | 10.43, 4.34 | 31.6 33.7 30.2 | 1782 |
| 150 | 6.75, 4.61 | 5.18, 5.43 | 9.02, 5.14 | 25.3 25.6 29.3 | 1725 |
| 155 | 7.11, 4.90 | 3.21, 5.29 | 7.06, 6.51 | 26.4 24.7 29.5 | 2091 |
| 160 | 6.80, 4.77 | 4.91, 2.58 | 5.99, 5.08 | 25.7 17.7 25.4 | 1606 |
| 165 | 8.30, 4.97 | 7.36, 4.47 | 7.43, 3.71 | 28.1 25.9 24.8 | 1576 |
| 170 | 7.00, 8.26 | 3.86, 6.13 | 8.33, 5.26 | 32.9 27.2 28.6 | 2533 |
| 175 | 2.62, 8.01 | 2.95, 6.11 | 8.60, 6.25 | 33.5 27.7 30.4 | 3003 |
| 180 | 1.44, 5.10 | 1.35, 3.49 | 5.27, 12.09 | 26.4 19.5 40.0 | 3372 |
| 185 | 2.56, 2.60 | 2.24, 2.52 | 0.99, 5.22 | 13.8 13.2 28.0 | 2294 |
| 190 | 4.37, 2.98 | 2.76, 1.88 | 3.54, 3.19 | 17.7 10.8 17.2 | 1590 |
| 195 | 4.14, 3.13 | 3.53, 1.86 | 4.91, 4.19 | 17.8 12.5 22.0 | 1703 |
| 200 | 4.03, 3.22 | 3.69, 1.87 | 4.42, 3.12 | 17.9 13.0 18.2 | 1616 |
| 205 | 5.25, 3.58 | 4.05, 2.08 | 6.36, 3.48 | 20.9 14.5 22.5 | 1642 |
| 210 | 3.19, 4.70 | 3.85, 1.75 | 6.19, 5.42 | 22.7 13.1 26.4 | 2253 |
| 215 | 3.04, 2.47 | 4.71, 1.85 | 4.27, 5.30 | 13.7 15.6 24.8 | 1987 |
| 220 | 4.63, 2.23 | 4.77, 3.06 | 5.51, 4.94 | 16.3 18.7 24.6 | 1976 |
| 225 | 5.55, 3.20 | 3.96, 3.17 | 3.81, 5.89 | 20.5 17.6 26.5 | 2512 |
| 230 | 4.85, 5.39 | 3.73, 2.47 | 4.26, 5.60 | 25.3 14.9 25.7 | 2778 |
| 235 | 3.46, 4.27 | 4.59, 2.93 | 3.81, 5.53 | 21.1 18.0 25.4 | 2823 |
| 240 | 3.21, 4.68 | 3.79, 4.26 | 3.91, 5.71 | 22.6 21.2 26.0 | 3334 |
| 245 | 1.80, 4.34 | 1.34, 3.79 | 1.44, 7.34 | 22.5 21.0 33.5 | 4205 |
| 250 | 1.41, 2.79 | 1.61, 1.69 | 0.63, 4.19 | 15.6 8.6 25.3 | 3007 |
| 255 | 1.94, 1.92 | 2.40, 1.27 | 1.09, 3.97 | 9.9 7.5 22.7 | 2409 |
| 260 | 2.51, 1.36 | 2.64, 0.89 | 0.48, 2.70 | 8.1 6.9 19.2 | 1905 |
| 265 | 3.18, 1.11 | 3.25, 0.64 | 1.46, 1.40 | 9.4 8.7 6.8 | 1122 |
| 270 | 3.53, 1.16 | 3.72, 0.64 | 2.39, 1.07 | 10.6 10.5 6.7 | 915 |
| 275 | 3.92, 0.86 | 4.12, 0.78 | 3.21, 0.94 | 11.4 12.0 9.1 | 767 |
| 280 | 4.61, 0.74 | 4.27, 0.80 | 3.79, 0.96 | 13.7 12.6 11.2 | 716 |
| 285 | 5.41, 0.88 | 4.80, 0.74 | 4.57, 0.96 | 16.3 14.3 13.8 | 693 |
| 290 | 6.24, 1.47 | 5.42, 1.15 | 5.41, 1.50 | 19.1 16.6 17.0 | 1038 |
| 295 | 6.39, 2.27 | 5.37, 1.66 | 5.40, 2.15 | 20.5 17.1 18.0 | 1545 |
| 300 | 6.41, 2.52 | 5.66, 1.55 | 5.62, 2.07 | 20.9 17.7 18.4 | 1558 |
| 305 | 7.61, 2.51 | 6.69, 1.82 | 6.75, 2.19 | 23.4 20.6 21.2 | 1551 |
| 310 | 9.55, 4.47 | 7.98, 3.54 | 7.95, 3.98 | 29.1 25.5 26.0 | 2602 |
| 315 | 8.76, 8.99 | 6.48, 6.38 | 6.65, 6.19 | 35.0 28.8 28.5 | 4782 |
| 320 | 4.57, 10.33 | 4.60, 6.94 | 4.66, 5.24 | 37.2 29.4 24.8 | 5741 |
| 325 | 2.54, 8.70 | 2.81, 5.93 | 6.04, 4.19 | 35.3 27.2 23.5 | 5425 |
| 330 | 1.12, 9.80 | 1.98, 6.08 | 8.28, 5.31 | 39.7 28.7 28.6 | 6162 |
| 335 | -1.04, 7.30 | 1.53, 4.28 | 10.67, 9.52 | 40.3 22.8 36.8 | 6493 |
| 340 | -1.67, 6.56 | 2.43, 4.91 | 5.93, 18.01 | 41.8 23.9 47.8 | 8320 |
| 345 | -2.38, 4.06 | 0.43, 5.23 | -5.95, 16.41 | 45.1 29.9 58.7 | 9907 |
| 350 | -0.87, 2.61 | -0.13, 3.70 | -7.61, 7.53 | 31.8 27.5 64.9 | 8435 |
| 355 | 0.27, 3.15 | -0.09, 2.81 | -5.68, 4.41 | 22.7 24.1 65.0 | 7350 |
| 360 | -0.88, 3.31 | 0.33, 1.71 | -4.29, 2.44 | 32.5 14.8 67.9 | 6718 |
| 365 | -0.54, 2.09 | 1.25, 1.45 | -2.82, 1.50 | 27.4 7.3 65.8 | 5305 |
| 370 | -0.20, 2.04 | 1.56, 1.81 | -1.72, 1.18 | 22.7 9.3 56.7 | 4783 |
| 375 | -0.22, 1.46 | 1.50, 1.58 | -1.01, 1.05 | 21.9 7.9 44.5 | 4109 |
| 380 | 0.37, 0.98 | 2.09, 1.45 | -0.31, 0.99 | 9.8 7.6 25.7 | 2995 |
| 385 | 0.96, 0.93 | 2.37, 2.06 | 0.22, 1.36 | 4.3 11.0 14.2 | 2929 |
| 390 | 1.50, 1.11 | 2.05, 2.51 | -0.02, 1.78 | 5.0 13.2 19.3 | 3503 |
| 395 | 1.76, 1.87 | 1.47, 2.55 | -0.35, 1.41 | 9.6 14.1 24.7 | 4048 |
| 400 | 0.73, 2.11 | 0.80, 2.00 | -0.22, 0.87 | 14.1 12.9 24.0 | 4083 |
| 405 | 0.66, 1.22 | 1.15, 1.15 | 0.19, 0.58 | 8.3 5.4 12.1 | 2633 |
| 410 | 1.12, 0.94 | 1.81, 0.92 | 0.56, 0.48 | 4.0 4.5 3.8 | 1793 |
| 415 | 1.56, 0.91 | 2.48, 1.08 | 0.93, 0.49 | 3.9 7.0 1.5 | 1622 |
| 420 | 2.06, 1.26 | 3.11, 1.80 | 1.28, 0.67 | 6.6 11.3 2.3 | 2111 |
| 425 | 2.04, 2.17 | 2.94, 3.24 | 1.46, 1.09 | 11.4 16.9 4.8 | 3489 |
| 430 | 0.95, 2.83 | 1.16, 4.38 | 1.00, 1.68 | 17.3 24.2 9.7 | 5396 |
| 435 | -0.19, 1.79 | -0.80, 2.77 | 0.27, 1.12 | 21.9 31.0 12.1 | 5491 |
| 440 | 0.07, 0.85 | -0.47, 1.28 | 0.45, 0.54 | 15.3 27.7 5.7 | 3570 |
| 445 | 0.46, 0.48 | 0.07, 0.69 | 0.72, 0.32 | 5.2 15.5 1.5 | 1978 |
| 450 | 0.76, 0.31 | 0.48, 0.44 | 0.93, 0.22 | 1.2 4.7 0.3 | 1097 |
| 455 | 0.98, 0.23 | 0.77, 0.31 | 1.10, 0.17 | 0.3 1.1 0.2 | 694 |
| 460 | 1.16, 0.18 | 1.00, 0.23 | 1.24, 0.13 | 0.3 0.3 0.4 | 493 |
| 465 | 1.30, 0.14 | 1.18, 0.18 | 1.35, 0.11 | 0.5 0.3 0.6 | 376 |
| 470 | 1.42, 0.12 | 1.32, 0.15 | 1.45, 0.10 | 0.8 0.6 0.9 | 302 |
| 475 | 1.52, 0.10 | 1.44, 0.12 | 1.54, 0.08 | 1.1 0.9 1.2 | 251 |
| 480 | 1.61, 0.09 | 1.55, 0.11 | 1.62, 0.08 | 1.4 1.2 1.5 | 214 |
| 485 | 1.69, 0.08 | 1.64, 0.09 | 1.70, 0.07 | 1.7 1.5 1.7 | 185 |
| 490 | 1.76, 0.07 | 1.72, 0.08 | 1.76, 0.06 | 2.0 1.8 2.0 | 164 |
| 495 | 1.83, 0.06 | 1.79, 0.07 | 1.82, 0.06 | 2.2 2.1 2.2 | 146 |
| 500 | 1.89, 0.06 | 1.85, 0.06 | 1.88, 0.05 | 2.5 2.3 2.4 | 132 |
| 505 | 1.94, 0.05 | 1.91, 0.06 | 1.93, 0.05 | 2.7 2.6 2.7 | 120 |
| 510 | 1.99, 0.05 | 1.96, 0.05 | 1.98, 0.04 | 2.9 2.8 2.9 | 110 |
| 515 | 2.04, 0.04 | 2.01, 0.05 | 2.02, 0.04 | 3.1 3.0 3.0 | 101 |
| 520 | 2.08, 0.04 | 2.05, 0.04 | 2.07, 0.04 | 3.3 3.2 3.2 | 93.5 |
| 525 | 2.12, 0.04 | 2.10, 0.04 | 2.11, 0.04 | 3.4 3.4 3.4 | 87.0 |

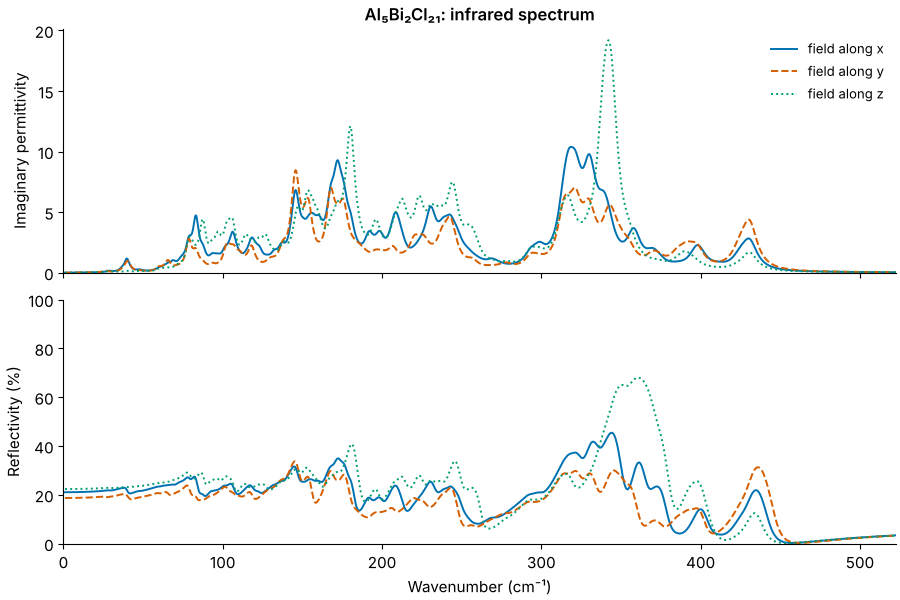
The imaginary permittivity (top) and the reflectivity at normal incidence (bottom) of ordering F1-1 (P1), for light polarised along each Cartesian axis. Each line has an assumed width of 3 cm⁻¹ plus 2% of its frequency.

Without damping, the widest bands of negative permittivity are 431–442 cm⁻¹ along x; 431–446 cm⁻¹ along y; 355–372 cm⁻¹ along z.

#### Error bars

The whole strength is 8038 ± 367 km/mol per formula unit. Worked out again, it changes by 366.8 with the Born charges raised by the program's estimate of their error.

The error bars are numerical, and rounded up. They leave out the functional's own error, which is usually the larger, and all effects of temperature.

### Ordering F1-3 (P1)

#### The lines

A vibration absorbs infrared light if it moves charge. Its dipole p is the sum over the atoms of the Born charge times the mass-weighted eigenvector over the root of the mass. The modes are from r²SCAN+rVV10 and the Born charges from r²SCAN, both in our DFT code. A line's strength, averaged over directions, is 974.88 |p|² in km/mol of cells, with p in e/√amu. For the strongest, at 431 cm⁻¹ (A), that is 974.88 × 1.24010 = 1208.9 km/mol, or 604.5 for each of the cell's 2 formula units.

| cm⁻¹ | µm | Symmetry | Strength (km/mol per formula unit) | Share of all (%) | Share along x, y, z (%) | Kinetic energy and motion |
| --- | --- | --- | --- | --- | --- | --- |
| 25.3 | 395.0 | A | 0.230 | 0.0 | 39 51 9 | Bi 54%, Cl 42% |
| 30.8 | 324.2 | A | 1.04 | 0.0 | 59 39 3 | Bi 61%, Cl 35% |
| 32.6 | 306.3 | A | 0.474 | 0.0 | 50 33 17 | Bi 61%, Cl 36% |
| 35.0 | 285.5 | A | 0.0617 | 0.0 | 0 55 45 | Bi 57%, Cl 39% |
| 38.9 | 257.3 | A | 2.39 | 0.0 | 32 65 3 | Cl 51%, Bi 43% |
| 39.5 | 253.4 | A | 0.574 | 0.0 | 95 5 0 | Cl 53%, Bi 41% |
| 43.8 | 228.4 | A | 0.188 | 0.0 | 12 69 20 | Cl 52%, Bi 40% |
| 44.5 | 224.9 | A | 0.299 | 0.0 | 74 12 14 | Cl 63%, Bi 27% |
| 49.2 | 203.1 | A | 0.738 | 0.0 | 66 10 24 | Cl 64%, Bi 27%; bends Al₁₀Cl₄₀ groups |
| 52.3 | 191.1 | A | 0.175 | 0.0 | 8 0 91 | Bi 56%, Cl 38% |
| 53.4 | 187.4 | A | 0.270 | 0.0 | 66 31 3 | Cl 65%, Bi 23% |
| 61.4 | 162.9 | A | 0.557 | 0.0 | 0 91 9 | Cl 76% |
| 63.5 | 157.6 | A | 3.51 | 0.0 | 64 7 30 | Cl 79%; bends Al₁₀Cl₄₀ groups |
| 66.0 | 151.5 | A | 5.16 | 0.1 | 27 73 0 | Cl 76%, Bi 17%; bends Al₁₀Cl₄₀ groups |
| 66.4 | 150.5 | A | 1.69 | 0.0 | 73 14 13 | Cl 84% |
| 68.2 | 146.7 | A | 0.448 | 0.0 | 37 52 11 | Cl 77%; bends Al₁₀Cl₄₀ groups |
| 70.5 | 141.8 | A | 0.491 | 0.0 | 74 13 13 | Cl 82%; bends Al₁₀Cl₄₀ groups |
| 72.9 | 137.2 | A | 3.44 | 0.0 | 78 11 12 | Cl 65%, Bi 31% |
| 76.7 | 130.3 | A | 7.35 | 0.1 | 45 34 21 | Cl 72%, Bi 24% |
| 78.7 | 127.0 | A | 22.5 | 0.3 | 51 48 2 | Cl 68%, Bi 25%; bends Al₁₀Cl₄₀ groups |
| 81.1 | 123.2 | A | 6.28 | 0.1 | 18 42 40 | Cl 73%, Bi 21%; bends Al₁₀Cl₄₀ groups |
| 83.0 | 120.5 | A | 17.0 | 0.2 | 12 1 87 | Cl 78%; bends Al₁₀Cl₄₀ groups |
| 84.1 | 118.9 | A | 11.8 | 0.1 | 41 43 16 | Cl 61%, Bi 32% |
| 87.4 | 114.5 | A | 12.9 | 0.2 | 1 27 72 | Cl 78%, Bi 16%; bends Al₁₀Cl₄₀ groups |
| 89.0 | 112.3 | A | 28.8 | 0.4 | 10 12 77 | Cl 69%, Bi 25% |
| 91.4 | 109.4 | A | 5.66 | 0.1 | 24 15 61 | Cl 76%, Bi 18%; bends Al₁₀Cl₄₀ groups |
| 94.3 | 106.0 | A | 9.80 | 0.1 | 6 24 70 | Cl 87%; bends Al₁₀Cl₄₀ groups |
| 95.9 | 104.3 | A | 4.07 | 0.1 | 46 2 52 | Cl 92%; bends Al₁₀Cl₄₀ groups |
| 97.3 | 102.8 | A | 1.20 | 0.0 | 70 0 30 | Cl 91%; bends Al₁₀Cl₄₀ groups |
| 100.5 | 99.5 | A | 16.0 | 0.2 | 15 41 44 | Cl 84%; bends Al₁₀Cl₄₀ groups |
| 101.0 | 99.0 | A | 1.03 | 0.0 | 69 29 1 | Cl 91%; bends Al₁₀Cl₄₀ groups |
| 103.2 | 96.9 | A | 2.10 | 0.0 | 0 50 50 | Cl 94%; bends Al₁₀Cl₄₀ groups |
| 105.5 | 94.7 | A | 2.85 | 0.0 | 100 0 0 | Cl 92%; bends Al₁₀Cl₄₀ groups |
| 106.2 | 94.2 | A | 1.03 | 0.0 | 47 53 0 | Cl 89%; bends Al₁₀Cl₄₀ groups |
| 106.9 | 93.5 | A | 22.2 | 0.3 | 38 6 56 | Cl 85%; bends Al₁₀Cl₄₀ groups |
| 108.7 | 92.0 | A | 20.8 | 0.3 | 2 34 64 | Cl 85%; bends Al₁₀Cl₄₀ groups |
| 110.3 | 90.6 | A | 16.5 | 0.2 | 66 29 5 | Cl 86%; bends Al₁₀Cl₄₀ groups |
| 114.0 | 87.7 | A | 41.0 | 0.5 | 61 39 0 | Cl 86%; bends Al₁₀Cl₄₀ groups |
| 115.0 | 87.0 | A | 30.9 | 0.4 | 14 20 65 | Cl 83%; bends Al₁₀Cl₄₀ groups |
| 116.0 | 86.2 | A | 2.00 | 0.0 | 97 1 2 | Cl 88%; bends Al₁₀Cl₄₀ groups |
| 119.0 | 84.0 | A | 5.34 | 0.1 | 40 50 11 | Cl 85%; bends Al₁₀Cl₄₀ groups |
| 122.1 | 81.9 | A | 5.06 | 0.1 | 1 25 74 | Cl 81%; bends Al₁₀Cl₄₀ groups |
| 123.2 | 81.1 | A | 10.2 | 0.1 | 6 25 69 | Cl 80%; bends Al₁₀Cl₄₀ groups |
| 124.8 | 80.1 | A | 14.0 | 0.2 | 22 9 69 | Cl 82%; bends Al₁₀Cl₄₀ groups |
| 127.3 | 78.5 | A | 0.936 | 0.0 | 11 38 51 | Cl 86%; bends Al₁₀Cl₄₀ groups |
| 128.2 | 78.0 | A | 8.51 | 0.1 | 54 33 13 | Cl 90%; bends Al₁₀Cl₄₀ groups |
| 129.8 | 77.0 | A | 1.82 | 0.0 | 12 17 71 | Cl 81%, Al 16%; bends Al₁₀Cl₄₀ groups |
| 130.9 | 76.4 | A | 55.5 | 0.7 | 27 1 72 | Cl 82%; bends Al₁₀Cl₄₀ groups |
| 133.1 | 75.1 | A | 18.5 | 0.2 | 35 55 11 | Cl 79%, Al 17%; bends Al₁₀Cl₄₀ groups |
| 134.6 | 74.3 | A | 0.834 | 0.0 | 49 13 39 | Cl 91%; bends Al₁₀Cl₄₀ groups |
| 135.1 | 74.0 | A | 6.58 | 0.1 | 16 4 80 | Cl 83%; bends Al₁₀Cl₄₀ groups |
| 138.7 | 72.1 | A | 0.813 | 0.0 | 27 1 72 | Cl 89%; bends Al₁₀Cl₄₀ groups |
| 140.6 | 71.1 | A | 10.5 | 0.1 | 81 5 13 | Cl 72%, Al 25%; bends Al₁₀Cl₄₀ groups |
| 142.9 | 70.0 | A | 12.5 | 0.2 | 41 56 3 | Cl 89%; bends Al₁₀Cl₄₀ groups |
| 144.0 | 69.5 | A | 30.5 | 0.4 | 43 50 8 | Cl 93%; bends Al₁₀Cl₄₀ groups |
| 145.0 | 69.0 | A | 66.3 | 0.8 | 52 45 3 | Cl 91%; bends Al₁₀Cl₄₀ groups |
| 147.7 | 67.7 | A | 0.170 | 0.0 | 43 55 1 | Cl 95%; bends Al₁₀Cl₄₀ groups |
| 150.8 | 66.3 | A | 13.7 | 0.2 | 25 5 70 | Cl 92%; bends Al₁₀Cl₄₀ groups |
| 152.3 | 65.6 | A | 140 | 1.8 | 64 35 1 | Cl 87%; bends Al₁₀Cl₄₀ groups |
| 153.8 | 65.0 | A | 74.1 | 0.9 | 1 22 78 | Cl 89%; bends Al₁₀Cl₄₀ groups |
| 156.8 | 63.8 | A | 15.3 | 0.2 | 41 1 58 | Cl 87%; bends Al₁₀Cl₄₀ groups |
| 157.9 | 63.3 | A | 22.7 | 0.3 | 4 43 52 | Cl 88%; bends Al₁₀Cl₄₀ groups |
| 159.6 | 62.6 | A | 60.6 | 0.8 | 34 0 66 | Cl 82%, Al 16%; bends Al₁₀Cl₄₀ groups |
| 164.3 | 60.9 | A | 23.0 | 0.3 | 60 32 8 | Cl 94%; bends Al₁₀Cl₄₀ groups |
| 166.0 | 60.2 | A | 99.6 | 1.2 | 55 2 43 | Cl 90% |
| 170.0 | 58.8 | A | 248 | 3.1 | 44 51 5 | Cl 86% |
| 171.7 | 58.2 | A | 85.8 | 1.1 | 2 29 69 | Cl 86%; bends Al₁₀Cl₄₀ groups |
| 175.7 | 56.9 | A | 32.1 | 0.4 | 1 18 81 | Cl 86%; bends Al₁₀Cl₄₀ groups |
| 177.4 | 56.4 | A | 49.2 | 0.6 | 50 6 44 | Cl 87%; bends Al₁₀Cl₄₀ groups |
| 178.4 | 56.1 | A | 1.25 | 0.0 | 21 0 79 | Cl 84%, Al 15%; bends Al₁₀Cl₄₀ groups |
| 179.9 | 55.6 | A | 47.8 | 0.6 | 1 30 68 | Cl 87%; bends Al₁₀Cl₄₀ groups |
| 181.4 | 55.1 | A | 59.4 | 0.7 | 0 12 88 | Cl 89%; bends Al₁₀Cl₄₀ groups |
| 183.5 | 54.5 | A | 18.4 | 0.2 | 14 73 13 | Cl 87% |
| 184.6 | 54.2 | A | 22.3 | 0.3 | 45 26 29 | Cl 88% |
| 186.8 | 53.5 | A | 13.8 | 0.2 | 38 1 61 | Cl 85%; bends Al₁₀Cl₄₀ groups |
| 190.0 | 52.6 | A | 29.2 | 0.4 | 47 5 48 | Cl 88% |
| 191.3 | 52.3 | A | 11.1 | 0.1 | 37 63 0 | Cl 89%; bends Al₁₀Cl₄₀ groups |
| 192.4 | 52.0 | A | 7.29 | 0.1 | 66 0 34 | Cl 91% |
| 192.9 | 51.8 | A | 5.11 | 0.1 | 31 30 39 | Cl 93% |
| 194.6 | 51.4 | A | 23.5 | 0.3 | 61 6 33 | Cl 93% |
| 195.9 | 51.1 | A | 7.07 | 0.1 | 30 10 60 | Cl 92% |
| 196.8 | 50.8 | A | 3.15 | 0.0 | 11 17 72 | Cl 93%; stretches Al–Cl out of phase |
| 198.2 | 50.4 | A | 14.4 | 0.2 | 26 1 73 | Cl 90% |
| 200.6 | 49.8 | A | 5.64 | 0.1 | 2 29 70 | Cl 90%; stretches Al–Cl out of phase |
| 201.0 | 49.8 | A | 20.1 | 0.3 | 0 89 11 | Cl 90% |
| 202.4 | 49.4 | A | 1.42 | 0.0 | 90 7 3 | Cl 91%; bends Al₁₀Cl₄₀ groups |
| 204.4 | 48.9 | A | 21.1 | 0.3 | 40 35 25 | Cl 89% |
| 206.2 | 48.5 | A | 6.81 | 0.1 | 49 49 2 | Cl 87%; bends Al₁₀Cl₄₀ groups |
| 207.8 | 48.1 | A | 48.0 | 0.6 | 0 17 83 | Cl 87%; bends Al₁₀Cl₄₀ groups |
| 210.4 | 47.5 | A | 132 | 1.6 | 55 0 45 | Cl 89% |
| 211.0 | 47.4 | A | 16.0 | 0.2 | 3 95 2 | Cl 91% |
| 213.4 | 46.9 | A | 32.3 | 0.4 | 57 19 24 | Cl 90% |
| 215.5 | 46.4 | A | 1.17 | 0.0 | 38 7 55 | Cl 86%; bends Al₁₀Cl₄₀ groups |
| 216.9 | 46.1 | A | 30.3 | 0.4 | 15 33 51 | Cl 82%, Al 15%; bends Al₁₀Cl₄₀ groups |
| 218.5 | 45.8 | A | 178 | 2.2 | 1 16 83 | Cl 87%; bends Al₁₀Cl₄₀ groups |
| 220.3 | 45.4 | A | 39.6 | 0.5 | 80 3 18 | Cl 82%, Al 16%; bends Al₁₀Cl₄₀ groups |
| 222.9 | 44.9 | A | 14.6 | 0.2 | 58 41 1 | Cl 85%; bends Al₁₀Cl₄₀ groups |
| 224.3 | 44.6 | A | 35.3 | 0.4 | 3 73 24 | Cl 82%; bends Al₁₀Cl₄₀ groups |
| 228.4 | 43.8 | A | 4.67 | 0.1 | 49 47 3 | Cl 88% |
| 232.0 | 43.1 | A | 29.4 | 0.4 | 31 29 40 | Cl 90%; stretches Bi–Cl |
| 233.2 | 42.9 | A | 13.1 | 0.2 | 91 8 1 | Cl 88%; bends Al₁₀Cl₄₀ groups |
| 233.9 | 42.7 | A | 73.2 | 0.9 | 33 49 18 | Cl 93% |
| 236.7 | 42.3 | A | 156 | 1.9 | 70 25 5 | Cl 95% |
| 239.1 | 41.8 | A | 9.53 | 0.1 | 28 53 19 | Cl 95% |
| 239.9 | 41.7 | A | 77.7 | 1.0 | 37 50 14 | Cl 91%; bends Al₁₀Cl₄₀ groups |
| 243.1 | 41.1 | A | 13.2 | 0.2 | 8 29 63 | Cl 95%; bends Al₁₀Cl₄₀ groups |
| 243.8 | 41.0 | A | 113 | 1.4 | 0 8 92 | Cl 90%; bends Al₁₀Cl₄₀ groups |
| 244.1 | 41.0 | A | 68.8 | 0.9 | 36 3 61 | Cl 95% |
| 245.8 | 40.7 | A | 74.7 | 0.9 | 4 32 64 | Cl 91%; bends Al₁₀Cl₄₀ groups |
| 248.5 | 40.2 | A | 68.9 | 0.9 | 41 2 57 | Cl 93%; bends Al₁₀Cl₄₀ groups |
| 249.7 | 40.0 | A | 65.8 | 0.8 | 35 8 57 | Cl 91%; bends Al₁₀Cl₄₀ groups |
| 252.0 | 39.7 | A | 5.40 | 0.1 | 19 56 24 | Cl 94%; bends Al₁₀Cl₄₀ groups |
| 253.8 | 39.4 | A | 23.4 | 0.3 | 18 82 0 | Cl 96%; bends Al₁₀Cl₄₀ groups |
| 254.6 | 39.3 | A | 36.0 | 0.4 | 10 9 81 | Cl 94%; bends Al₁₀Cl₄₀ groups |
| 257.4 | 38.9 | A | 21.4 | 0.3 | 1 1 98 | Cl 95%; bends Al₁₀Cl₄₀ groups |
| 260.8 | 38.4 | A | 12.6 | 0.2 | 88 9 4 | Cl 95%; bends Al₁₀Cl₄₀ groups |
| 261.3 | 38.3 | A | 7.58 | 0.1 | 71 8 21 | Cl 87%; bends Al₁₀Cl₄₀ groups |
| 261.9 | 38.2 | A | 6.25 | 0.1 | 63 37 0 | Cl 94%; bends Al₁₀Cl₄₀ groups |
| 265.3 | 37.7 | A | 12.2 | 0.2 | 7 6 88 | Cl 93%; bends Al₁₀Cl₄₀ groups |
| 269.5 | 37.1 | A | 11.8 | 0.1 | 1 28 71 | Cl 93%; bends Al₁₀Cl₄₀ groups |
| 271.0 | 36.9 | A | 12.1 | 0.2 | 14 32 54 | Cl 97%; bends Al₁₀Cl₄₀ groups |
| 272.9 | 36.6 | A | 5.38 | 0.1 | 44 21 35 | Cl 93%; bends Al₁₀Cl₄₀ groups |
| 275.4 | 36.3 | A | 0.812 | 0.0 | 38 39 22 | Cl 98%; bends Al₁₀Cl₄₀ groups |
| 276.4 | 36.2 | A | 0.301 | 0.0 | 25 68 7 | Cl 98%; bends Al₁₀Cl₄₀ groups |
| 277.3 | 36.1 | A | 0.0407 | 0.0 | 3 27 70 | Cl 93%; bends Al₁₀Cl₄₀ groups |
| 289.7 | 34.5 | A | 11.3 | 0.1 | 70 24 6 | Cl 61%, Al 39%; stretches Al–Cl out of phase |
| 291.8 | 34.3 | A | 90.6 | 1.1 | 27 48 25 | Cl 92%; stretches Al–Cl |
| 293.3 | 34.1 | A | 27.4 | 0.3 | 1 13 86 | Cl 94%; stretches Al–Cl |
| 295.5 | 33.8 | A | 22.4 | 0.3 | 46 41 13 | Cl 96%; stretches Al–Cl |
| 296.4 | 33.7 | A | 7.27 | 0.1 | 30 4 66 | Cl 92%; stretches Al–Cl |
| 297.1 | 33.7 | A | 9.97 | 0.1 | 28 2 71 | Cl 92%; stretches Al–Cl |
| 298.4 | 33.5 | A | 101 | 1.3 | 58 12 30 | Cl 91%; stretches Al–Cl |
| 299.3 | 33.4 | A | 2.27 | 0.0 | 2 27 71 | Cl 93%; stretches Al–Cl |
| 302.4 | 33.1 | A | 5.61 | 0.1 | 47 53 0 | Cl 97%; stretches Al–Cl |
| 302.9 | 33.0 | A | 0.131 | 0.0 | 60 9 31 | Cl 99%; stretches Al–Cl symmetrically |
| 305.0 | 32.8 | A | 9.26 | 0.1 | 68 5 27 | Cl 98%; stretches Al–Cl |
| 311.1 | 32.1 | A | 41.7 | 0.5 | 20 28 52 | Cl 52%, Al 47%; stretches Al–Cl out of phase |
| 312.8 | 32.0 | A | 406 | 5.1 | 60 37 3 | Cl 53%, Al 46%; stretches Al–Cl out of phase |
| 314.5 | 31.8 | A | 102 | 1.3 | 5 31 63 | Al 49%, Cl 49%; stretches Al–Cl out of phase |
| 319.0 | 31.3 | A | 143 | 1.8 | 3 51 45 | Cl 50%, Al 49%; stretches Al–Cl out of phase |
| 326.7 | 30.6 | A | 407 | 5.1 | 22 0 78 | Al 59%, Cl 39%; stretches Al–Cl out of phase |
| 329.1 | 30.4 | A | 63.8 | 0.8 | 4 7 89 | Al 54%, Cl 45%; stretches Al–Cl |
| 330.9 | 30.2 | A | 538 | 6.7 | 69 17 14 | Al 56%, Cl 44%; stretches Al–Cl out of phase |
| 335.0 | 29.9 | A | 332 | 4.1 | 3 42 55 | Al 55%, Cl 44%; stretches Al–Cl |
| 337.8 | 29.6 | A | 408 | 5.1 | 51 45 4 | Al 61%, Cl 38%; stretches Al–Cl |
| 341.1 | 29.3 | A | 461 | 5.7 | 1 0 99 | Al 66%, Cl 32%; stretches Al–Cl out of phase |
| 343.8 | 29.1 | A | 19.1 | 0.2 | 7 1 92 | Al 61%, Cl 37%; stretches Al–Cl |
| 348.4 | 28.7 | A | 162 | 2.0 | 23 42 36 | Al 63%, Cl 36%; stretches Al–Cl out of phase |
| 357.5 | 28.0 | A | 2.85 | 0.0 | 39 58 3 | Al 69%, Cl 31%; stretches Al–Cl |
| 361.8 | 27.6 | A | 149 | 1.9 | 0 82 18 | Al 66%, Cl 33%; stretches Al–Cl |
| 372.4 | 26.9 | A | 249 | 3.1 | 88 7 4 | Al 70%, Cl 29%; stretches Al–Cl out of phase |
| 373.5 | 26.8 | A | 19.0 | 0.2 | 49 46 5 | Al 70%, Cl 29%; stretches Al–Cl |
| 380.7 | 26.3 | A | 39.1 | 0.5 | 25 30 45 | Al 70%, Cl 30%; stretches Al–Cl |
| 384.7 | 26.0 | A | 47.5 | 0.6 | 0 12 88 | Al 71%, Cl 29%; stretches Al–Cl |
| 391.9 | 25.5 | A | 12.8 | 0.2 | 89 5 6 | Al 73%, Cl 26%; stretches Al–Cl |
| 394.1 | 25.4 | A | 76.1 | 0.9 | 20 78 1 | Al 73%, Cl 26%; stretches Al–Cl |
| 395.3 | 25.3 | A | 57.2 | 0.7 | 43 57 0 | Al 74%, Cl 26%; stretches Al–Cl |
| 397.6 | 25.1 | A | 53.2 | 0.7 | 2 69 29 | Al 75%, Cl 25%; stretches Al–Cl |
| 401.9 | 24.9 | A | 68.9 | 0.9 | 53 36 11 | Al 75%, Cl 25%; stretches Al–Cl |
| 406.0 | 24.6 | A | 10.2 | 0.1 | 85 5 10 | Al 76%, Cl 24%; stretches Al–Cl |
| 407.4 | 24.5 | A | 3.00 | 0.0 | 37 48 15 | Al 76%, Cl 24%; stretches Al–Cl |
| 411.9 | 24.3 | A | 9.31 | 0.1 | 2 0 97 | Al 76%, Cl 24%; stretches Al–Cl |
| 421.7 | 23.7 | A | 59.0 | 0.7 | 19 64 17 | Al 77%, Cl 22%; stretches Al–Cl |
| 426.9 | 23.4 | A | 3.74 | 0.0 | 44 25 31 | Al 78%, Cl 22%; stretches Al–Cl |
| 431.3 | 23.2 | A | 604 | 7.5 | 32 51 17 | Al 77%, Cl 23%; stretches Al–Cl |

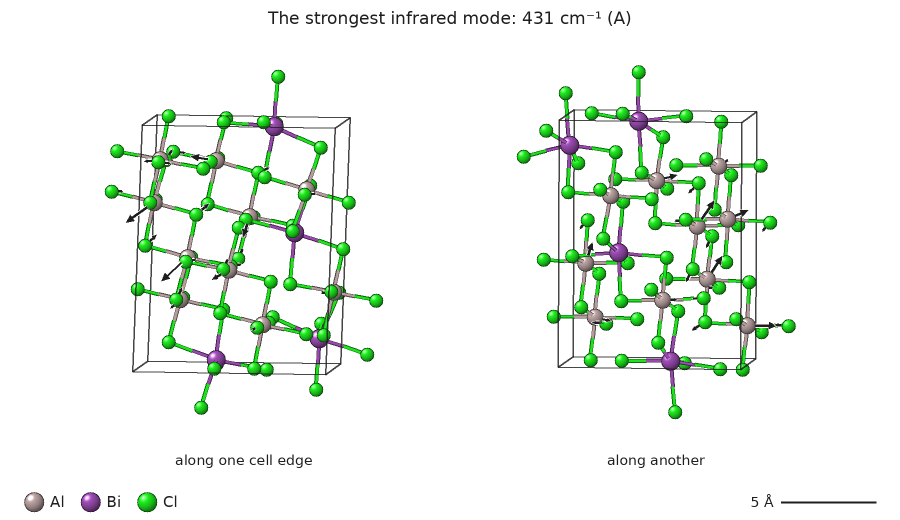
The strongest infrared mode of ordering F1-3 (P1), at 431 cm⁻¹ (A). Its kinetic energy and motion: Al 77%, Cl 23%; stretches Al–Cl. The arrows give the atoms' displacements, much enlarged and seen along two edges of the cell. Those under 15% of the largest are left out.

#### The spectrum

A line's oscillator tensor is S(αβ) = 4π(e²/4πε₀) p(α) p(β)/V, with e²/4πε₀ = 14.400 eV Å and V = 1385.94 Å³, times 521.47² to put it in cm⁻². With ε∞, from the permittivity's run, in the last row:

| cm⁻¹ | S xx | yy | zz | yz | xz | xy |
| --- | --- | --- | --- | --- | --- | --- |
| 25.3 | 7 | 9 | 2 | 4 | -3 | -8 |
| 30.8 | 44 | 29 | 2 | -8 | 10 | -36 |
| 32.6 | 17 | 11 | 6 | 8 | -10 | -14 |
| 35.0 | 0 | 2 | 2 | -2 | 0 | 0 |
| 38.9 | 55 | 114 | 6 | 25 | -17 | -79 |
| 39.5 | 40 | 2 | 0 | 0 | -1 | 9 |
| 43.8 | 2 | 9 | 3 | -5 | -2 | 4 |
| 44.5 | 16 | 3 | 3 | -3 | 7 | -7 |
| 49.2 | 35 | 5 | 13 | -8 | 22 | -14 |
| 52.3 | 1 | 0 | 12 | -1 | -4 | 0 |
| 53.4 | 13 | 6 | 1 | 2 | 3 | 9 |
| 61.4 | 0 | 37 | 4 | -12 | -1 | 2 |
| 63.5 | 163 | 17 | 77 | -36 | 112 | -52 |
| 66.0 | 100 | 276 | 0 | -3 | -2 | 166 |
| 66.4 | 90 | 17 | 16 | -17 | 38 | -39 |
| 68.2 | 12 | 17 | 4 | 8 | -7 | -14 |
| 70.5 | 27 | 4 | 5 | -5 | -11 | 11 |
| 72.9 | 195 | 27 | 29 | -28 | 75 | -72 |
| 76.7 | 239 | 182 | 114 | 144 | 165 | 209 |
| 78.7 | 831 | 777 | 28 | -147 | -152 | 804 |
| 81.1 | 83 | 192 | 182 | -187 | -123 | 126 |
| 83.0 | 152 | 12 | 1074 | -112 | 404 | -42 |
| 84.1 | 357 | 370 | 133 | -222 | -218 | 363 |
| 87.4 | 13 | 252 | 675 | -413 | 93 | -57 |
| 89.0 | 215 | 260 | 1626 | -650 | 591 | -236 |
| 91.4 | 101 | 61 | 251 | 123 | 159 | 78 |
| 94.3 | 43 | 172 | 499 | -293 | -146 | 86 |
| 95.9 | 136 | 6 | 154 | -31 | 145 | -29 |
| 97.3 | 61 | 0 | 26 | -2 | 40 | -2 |
| 100.5 | 172 | 481 | 513 | -497 | -297 | 288 |
| 101.0 | 52 | 22 | 1 | 4 | -7 | -34 |
| 103.2 | 0 | 76 | 77 | -76 | 6 | -6 |
| 105.5 | 207 | 0 | 0 | 0 | -7 | 1 |
| 106.2 | 35 | 40 | 0 | 1 | 1 | 38 |
| 106.9 | 621 | 95 | 899 | 293 | 747 | 243 |
| 108.7 | 27 | 515 | 975 | -708 | -162 | 117 |
| 110.3 | 793 | 347 | 61 | 146 | 221 | 525 |
| 114.0 | 1825 | 1165 | 0 | 3 | 4 | 1458 |
| 115.0 | 326 | 458 | 1469 | -820 | -692 | 386 |
| 116.0 | 142 | 1 | 3 | -2 | 20 | -15 |
| 119.0 | 154 | 193 | 42 | 90 | 80 | 172 |
| 122.1 | 2 | 92 | 274 | -159 | -24 | 14 |
| 123.2 | 48 | 184 | 513 | -308 | -157 | 94 |
| 124.8 | 227 | 92 | 703 | 254 | 399 | 144 |
| 127.3 | 7 | 26 | 35 | 30 | 16 | 14 |
| 128.2 | 334 | 207 | 79 | 128 | 163 | 263 |
| 129.8 | 16 | 23 | 94 | -47 | 39 | -19 |
| 130.9 | 1085 | 36 | 2925 | -324 | 1781 | -197 |
| 133.1 | 467 | 735 | 146 | -328 | -261 | 586 |
| 134.6 | 29 | 8 | 24 | 13 | 26 | 15 |
| 135.1 | 76 | 21 | 383 | -89 | 170 | -40 |
| 138.7 | 16 | 0 | 43 | 4 | 26 | 3 |
| 140.6 | 620 | 42 | 103 | -66 | -253 | 161 |
| 142.9 | 379 | 510 | 25 | 113 | 97 | 440 |
| 144.0 | 951 | 1101 | 172 | -435 | -404 | 1023 |
| 145.0 | 2532 | 2157 | 139 | -547 | -592 | 2337 |
| 147.7 | 5 | 7 | 0 | 1 | -1 | -6 |
| 150.8 | 248 | 55 | 698 | -196 | 416 | -117 |
| 152.3 | 6589 | 3577 | 59 | 461 | 626 | 4855 |
| 153.8 | 39 | 1162 | 4193 | -2207 | 404 | -213 |
| 156.8 | 459 | 7 | 650 | -68 | 546 | -58 |
| 157.9 | 73 | 717 | 863 | -787 | -251 | 229 |
| 159.6 | 1499 | 3 | 2913 | -96 | 2090 | -69 |
| 164.3 | 1001 | 533 | 138 | 272 | 372 | 731 |
| 166.0 | 3964 | 168 | 3120 | 724 | 3517 | 816 |
| 170.0 | 8005 | 9146 | 899 | -2868 | -2683 | 8556 |
| 171.7 | 149 | 1813 | 4287 | -2788 | -800 | 520 |
| 175.7 | 31 | 411 | 1893 | -882 | 243 | -113 |
| 177.4 | 1804 | 212 | 1567 | 576 | 1682 | 618 |
| 178.4 | 19 | 0 | 72 | 2 | 37 | 1 |
| 179.9 | 52 | 1053 | 2378 | -1582 | 352 | -234 |
| 181.4 | 0 | 537 | 3786 | -1426 | -17 | 6 |
| 183.5 | 191 | 982 | 169 | -408 | 180 | -433 |
| 184.6 | 728 | 416 | 478 | 446 | 590 | 550 |
| 186.8 | 384 | 9 | 610 | 75 | 484 | 59 |
| 190.0 | 993 | 112 | 1022 | -338 | 1007 | -333 |
| 191.3 | 298 | 507 | 3 | 41 | 32 | 388 |
| 192.4 | 350 | 0 | 181 | 0 | -252 | 0 |
| 192.9 | 117 | 110 | 145 | 126 | 130 | 114 |
| 194.6 | 1046 | 98 | 568 | -236 | 771 | -320 |
| 195.9 | 154 | 54 | 307 | -129 | 218 | -91 |
| 196.8 | 25 | 39 | 165 | 81 | -64 | -31 |
| 198.2 | 277 | 9 | 761 | 85 | 459 | 51 |
| 200.6 | 7 | 117 | 287 | -183 | 44 | -28 |
| 201.0 | 1 | 1300 | 164 | -462 | -14 | 38 |
| 202.4 | 93 | 7 | 3 | 4 | -16 | -26 |
| 204.4 | 618 | 544 | 377 | -453 | 483 | -580 |
| 206.2 | 244 | 242 | 11 | 51 | 51 | 243 |
| 207.8 | 8 | 588 | 2903 | -1307 | 153 | -69 |
| 210.4 | 5309 | 2 | 4290 | 97 | 4772 | 107 |
| 211.0 | 36 | 1109 | 24 | -163 | 29 | -199 |
| 213.4 | 1344 | 450 | 558 | 501 | 866 | 778 |
| 215.5 | 33 | 6 | 47 | -17 | -39 | 14 |
| 216.9 | 342 | 731 | 1134 | -911 | 622 | -500 |
| 218.5 | 168 | 2029 | 10738 | -4668 | 1343 | -584 |
| 220.3 | 2298 | 76 | 506 | 197 | 1079 | 419 |
| 222.9 | 618 | 434 | 11 | 70 | 84 | 518 |
| 224.3 | 69 | 1877 | 625 | -1083 | -208 | 360 |
| 228.4 | 167 | 161 | 12 | 44 | 45 | 164 |
| 232.0 | 655 | 626 | 859 | -733 | 750 | -640 |
| 233.2 | 875 | 74 | 8 | 24 | 81 | 255 |
| 233.9 | 1772 | 2595 | 966 | -1584 | -1309 | 2145 |
| 236.7 | 7943 | 2879 | 550 | 1259 | 2091 | 4782 |
| 239.1 | 196 | 368 | 130 | -219 | -160 | 269 |
| 239.9 | 2071 | 2804 | 786 | -1485 | -1276 | 2410 |
| 243.1 | 77 | 279 | 605 | -411 | 216 | -147 |
| 243.8 | 16 | 655 | 7552 | -2225 | -344 | 101 |
| 244.1 | 1818 | 135 | 3061 | 642 | 2359 | 495 |
| 245.8 | 241 | 1738 | 3465 | -2454 | -914 | 648 |
| 248.5 | 2036 | 101 | 2877 | -540 | 2421 | -454 |
| 249.7 | 1680 | 373 | 2740 | -1012 | 2146 | -792 |
| 252.0 | 75 | 222 | 96 | -146 | -85 | 129 |
| 253.8 | 303 | 1402 | 3 | -60 | -28 | 652 |
| 254.6 | 265 | 243 | 2116 | 718 | 749 | 254 |
| 257.4 | 10 | 18 | 1531 | -166 | -127 | 14 |
| 260.8 | 801 | 81 | 32 | -51 | -161 | 255 |
| 261.3 | 392 | 44 | 117 | 72 | -214 | -131 |
| 261.9 | 285 | 170 | 0 | -2 | -3 | 220 |
| 265.3 | 59 | 52 | 781 | -202 | 214 | -55 |
| 269.5 | 4 | 246 | 613 | 388 | -52 | -33 |
| 271.0 | 120 | 285 | 476 | 368 | 239 | 185 |
| 272.9 | 172 | 83 | 137 | 107 | -154 | -119 |
| 275.4 | 23 | 23 | 13 | -17 | -17 | 23 |
| 276.4 | 5 | 15 | 2 | -5 | -3 | 9 |
| 277.3 | 0 | 1 | 2 | -1 | 0 | 0 |
| 289.7 | 574 | 194 | 53 | 101 | 175 | 333 |
| 291.8 | 1796 | 3162 | 1639 | -2276 | -1715 | 2383 |
| 293.3 | 19 | 254 | 1723 | -662 | 181 | -70 |
| 295.5 | 752 | 660 | 216 | -377 | -403 | 705 |
| 296.4 | 158 | 20 | 351 | 85 | 235 | 57 |
| 297.1 | 200 | 11 | 515 | -76 | 321 | -48 |
| 298.4 | 4275 | 857 | 2202 | 1374 | 3068 | 1914 |
| 299.3 | 4 | 44 | 118 | -72 | 21 | -13 |
| 302.4 | 191 | 217 | 0 | -4 | -4 | 204 |
| 302.9 | 6 | 1 | 3 | 2 | 4 | 2 |
| 305.0 | 462 | 32 | 181 | 76 | 289 | 121 |
| 311.1 | 605 | 865 | 1567 | -1164 | 973 | -723 |
| 312.8 | 17733 | 10993 | 855 | 3065 | 3893 | 13962 |
| 314.5 | 405 | 2328 | 4661 | -3295 | -1374 | 971 |
| 319.0 | 351 | 5343 | 4707 | -5015 | -1285 | 1369 |
| 326.7 | 6478 | 83 | 23079 | -1380 | 12227 | -731 |
| 329.1 | 183 | 310 | 4155 | -1136 | -872 | 238 |
| 330.9 | 26987 | 6840 | 5353 | 6051 | 12019 | 13586 |
| 335.0 | 724 | 10118 | 13357 | -11625 | -3109 | 2706 |
| 337.8 | 15266 | 13301 | 1143 | -3900 | -4178 | 14250 |
| 341.1 | 231 | 11 | 33351 | -598 | 2778 | -50 |
| 343.8 | 101 | 16 | 1277 | 141 | -359 | -40 |
| 348.4 | 2652 | 4906 | 4216 | -4548 | -3344 | 3607 |
| 357.5 | 82 | 120 | 5 | -25 | -21 | 99 |
| 361.8 | 28 | 8911 | 1905 | -4120 | -229 | 495 |
| 372.4 | 16066 | 1354 | 737 | -999 | 3441 | -4664 |
| 373.5 | 673 | 644 | 69 | -211 | -216 | 658 |
| 380.7 | 716 | 862 | 1268 | -1045 | 953 | -785 |
| 384.7 | 1 | 424 | 3036 | -1135 | 64 | -24 |
| 391.9 | 829 | 48 | 53 | 50 | -210 | -200 |
| 394.1 | 1135 | 4325 | 82 | -597 | 306 | -2216 |
| 395.3 | 1773 | 2384 | 6 | -124 | 107 | -2056 |
| 397.6 | 88 | 2663 | 1125 | 1731 | 314 | 484 |
| 401.9 | 2645 | 1825 | 551 | 1003 | -1208 | -2197 |
| 406.0 | 635 | 40 | 71 | 54 | -213 | -160 |
| 407.4 | 80 | 106 | 33 | 59 | 51 | 92 |
| 411.9 | 16 | 2 | 660 | 37 | 103 | 6 |
| 421.7 | 805 | 2749 | 741 | 1427 | -772 | -1488 |
| 426.9 | 120 | 67 | 85 | -76 | 101 | -90 |
| 431.3 | 14176 | 22427 | 7425 | 12905 | -10260 | -17831 |
| ε∞ | 3.263 | 3.155 | 3.337 | -0.172 | 0.134 | 0.208 |

Each line is a damped oscillator, which adds S/(ω₀² − ω² − iγω) to ε∞. A harmonic calculation gives no γ, so for drawing and tabulating the curves it is set to 3 cm⁻¹ plus 2% of ω₀, which is a setting and not a result. The peaks' heights rest on that, and their areas don't. With the complex index N = √ε, the reflectivity at normal incidence is |(N − 1)/(N + 1)|² and the absorption coefficient is 4πω Im N, with ω in cm⁻¹. Where a line is strong enough for its longitudinal frequency to lie well above it compared with the damping, the real part of the permittivity along its polarisation is negative over much of the range between the two, so light of that polarisation is strongly reflected there (a reststrahlen band), with a peak reflectivity that depends on the assumed damping. The permittivity has off-diagonal entries, which mix the polarisations, so these curves from its diagonal are approximate.

| cm⁻¹ | ε xx (real, imaginary) | ε yy (real, imaginary) | ε zz (real, imaginary) | Reflectivity along x, y, z (%) | Mean absorption (cm⁻¹) |
| --- | --- | --- | --- | --- | --- |
| 5 | 7.26, 0.01 | 6.40, 0.01 | 7.83, 0.01 | 21.0 18.8 22.4 | 0.0802 |
| 10 | 7.29, 0.02 | 6.42, 0.01 | 7.85, 0.01 | 21.1 18.8 22.5 | 0.337 |
| 15 | 7.33, 0.03 | 6.46, 0.02 | 7.88, 0.02 | 21.2 19.0 22.5 | 0.842 |
| 20 | 7.41, 0.05 | 6.54, 0.04 | 7.92, 0.03 | 21.4 19.2 22.6 | 1.92 |
| 25 | 7.53, 0.16 | 6.62, 0.16 | 7.98, 0.06 | 21.7 19.4 22.8 | 7.34 |
| 30 | 7.67, 0.46 | 6.73, 0.33 | 8.06, 0.08 | 22.1 19.7 22.9 | 20.2 |
| 35 | 7.46, 0.29 | 6.68, 0.29 | 8.09, 0.10 | 21.6 19.6 23.0 | 18.6 |
| 40 | 7.21, 0.62 | 6.18, 0.65 | 8.19, 0.11 | 21.0 18.3 23.2 | 44.5 |
| 45 | 7.40, 0.27 | 6.39, 0.20 | 8.32, 0.13 | 21.4 18.8 23.5 | 21.1 |
| 50 | 7.55, 0.31 | 6.64, 0.15 | 8.47, 0.19 | 21.8 19.4 23.9 | 24.9 |
| 55 | 7.81, 0.24 | 6.89, 0.17 | 8.64, 0.17 | 22.4 20.1 24.2 | 24.0 |
| 60 | 8.32, 0.41 | 7.28, 0.37 | 8.99, 0.26 | 23.6 21.1 25.0 | 45.8 |
| 65 | 8.24, 1.17 | 7.47, 1.12 | 9.10, 0.46 | 23.7 21.9 25.2 | 132 |
| 70 | 8.38, 0.92 | 7.12, 0.66 | 9.64, 0.45 | 23.9 20.8 26.3 | 104 |
| 75 | 8.87, 1.71 | 8.12, 1.30 | 10.49, 0.91 | 25.3 23.5 28.0 | 205 |
| 80 | 6.97, 2.79 | 6.36, 2.71 | 11.63, 2.32 | 22.5 21.1 30.5 | 464 |
| 85 | 6.62, 1.79 | 6.07, 1.92 | 9.86, 4.22 | 20.4 19.3 29.3 | 494 |
| 90 | 7.14, 1.23 | 5.79, 1.46 | 6.57, 5.35 | 21.2 17.9 26.7 | 567 |
| 95 | 7.76, 1.06 | 6.33, 1.03 | 6.71, 2.79 | 22.5 19.0 22.0 | 367 |
| 100 | 8.35, 1.24 | 6.92, 1.53 | 7.86, 2.24 | 23.9 20.9 23.7 | 377 |
| 105 | 9.22, 2.12 | 7.12, 1.36 | 8.88, 2.61 | 26.2 21.2 26.0 | 455 |
| 110 | 8.66, 3.40 | 7.01, 2.52 | 7.15, 3.23 | 26.4 22.2 23.5 | 749 |
| 115 | 6.12, 4.25 | 5.44, 3.12 | 7.38, 3.49 | 23.7 20.1 24.3 | 1005 |
| 120 | 6.58, 1.61 | 5.70, 1.39 | 8.00, 2.13 | 20.1 17.6 23.9 | 489 |
| 125 | 7.99, 1.65 | 6.34, 1.21 | 8.10, 3.19 | 23.4 19.1 25.2 | 565 |
| 130 | 8.54, 2.81 | 7.05, 1.37 | 8.28, 4.90 | 25.6 21.1 27.9 | 844 |
| 135 | 8.19, 2.26 | 7.16, 1.62 | 5.97, 2.71 | 24.4 21.5 20.3 | 697 |
| 140 | 10.16, 3.23 | 8.80, 2.22 | 7.58, 1.58 | 28.8 25.5 22.5 | 678 |
| 145 | 8.86, 6.19 | 7.25, 5.22 | 9.14, 1.89 | 30.6 27.2 25.9 | 1346 |
| 150 | 9.57, 6.75 | 7.54, 4.54 | 11.15, 3.74 | 32.2 26.3 30.7 | 1495 |
| 155 | 4.48, 6.27 | 4.26, 4.64 | 8.64, 6.94 | 27.6 22.7 31.6 | 2198 |
| 160 | 6.34, 5.04 | 5.64, 2.74 | 6.82, 6.33 | 25.7 19.7 28.9 | 1751 |
| 165 | 7.47, 7.80 | 8.06, 4.17 | 7.87, 5.83 | 32.2 26.5 29.0 | 2062 |
| 170 | 2.33, 10.09 | 4.91, 10.57 | 7.51, 6.96 | 38.5 37.5 30.7 | 3566 |
| 175 | 0.84, 4.35 | 0.59, 4.57 | 5.73, 6.95 | 25.2 27.0 29.7 | 2960 |
| 180 | 1.85, 2.81 | 2.02, 3.35 | 4.11, 7.77 | 14.9 17.6 31.7 | 2542 |
| 185 | 3.23, 2.49 | 1.86, 2.42 | 2.26, 4.51 | 14.1 12.8 22.5 | 2018 |
| 190 | 3.82, 2.68 | 2.91, 1.58 | 3.75, 3.19 | 15.8 10.0 17.4 | 1484 |
| 195 | 3.68, 2.47 | 3.61, 1.36 | 4.86, 2.87 | 14.8 11.4 18.4 | 1301 |
| 200 | 4.55, 1.81 | 4.32, 1.91 | 5.81, 2.80 | 15.1 14.7 20.1 | 1198 |
| 205 | 5.77, 2.56 | 4.22, 1.99 | 7.54, 3.82 | 19.6 14.7 25.1 | 1432 |
| 210 | 5.34, 4.93 | 4.45, 2.19 | 6.48, 6.39 | 24.4 15.7 28.8 | 2315 |
| 215 | 3.51, 3.46 | 4.65, 2.40 | 6.31, 6.64 | 18.2 16.7 29.2 | 2322 |
| 220 | 4.05, 3.24 | 4.14, 2.80 | 1.38, 7.85 | 18.0 16.8 34.9 | 2972 |
| 225 | 4.40, 2.41 | 3.99, 2.66 | 1.90, 3.41 | 16.2 16.0 18.0 | 2064 |
| 230 | 6.14, 3.23 | 4.85, 2.61 | 4.18, 2.70 | 21.6 17.7 16.6 | 1770 |
| 235 | 5.34, 6.48 | 4.29, 4.29 | 5.50, 3.43 | 28.4 21.7 20.9 | 2835 |
| 240 | 1.67, 5.36 | 2.49, 4.07 | 7.08, 5.59 | 26.8 20.5 27.7 | 3477 |
| 245 | 1.82, 3.76 | 1.98, 2.96 | 3.13, 9.47 | 19.8 15.6 36.4 | 3924 |
| 250 | 1.42, 3.19 | 2.12, 1.98 | -0.18, 6.35 | 17.8 10.4 35.3 | 3611 |
| 255 | 1.80, 1.81 | 2.18, 1.60 | 0.11, 3.91 | 9.2 8.5 26.8 | 2673 |
| 260 | 2.56, 1.52 | 2.66, 0.92 | 0.70, 2.32 | 8.9 7.1 15.6 | 1810 |
| 265 | 2.85, 1.04 | 3.21, 0.71 | 1.84, 1.70 | 8.1 8.7 8.7 | 1198 |
| 270 | 3.57, 0.79 | 3.65, 0.73 | 2.47, 1.49 | 10.1 10.3 8.5 | 966 |
| 275 | 4.17, 0.73 | 4.00, 0.62 | 3.09, 1.05 | 12.2 11.4 8.9 | 726 |
| 280 | 4.89, 0.76 | 4.57, 0.63 | 4.01, 0.91 | 14.6 13.4 11.8 | 639 |
| 285 | 5.74, 1.08 | 5.24, 0.92 | 4.99, 1.12 | 17.4 15.8 15.2 | 806 |
| 290 | 6.39, 1.98 | 5.62, 1.87 | 5.81, 1.99 | 20.1 18.1 18.7 | 1440 |
| 295 | 6.46, 2.83 | 5.01, 2.04 | 5.51, 2.71 | 21.5 16.8 19.3 | 1918 |
| 300 | 5.96, 3.21 | 5.40, 1.78 | 5.40, 2.46 | 21.3 17.4 18.6 | 1922 |
| 305 | 7.06, 3.23 | 6.51, 2.17 | 6.61, 2.22 | 23.4 20.6 20.9 | 1840 |
| 310 | 7.98, 6.06 | 7.29, 4.53 | 8.08, 3.44 | 29.5 26.0 25.5 | 3126 |
| 315 | 3.88, 6.85 | 4.24, 5.85 | 8.21, 5.26 | 29.3 26.4 28.4 | 4634 |
| 320 | 4.97, 4.69 | 3.33, 4.37 | 8.71, 6.61 | 23.5 21.4 31.1 | 4103 |
| 325 | 7.06, 7.00 | 4.54, 3.58 | 8.93, 10.92 | 30.5 19.8 38.0 | 4898 |
| 330 | 4.14, 11.76 | 5.46, 5.73 | 3.79, 12.29 | 40.1 26.6 41.2 | 7296 |
| 335 | -1.11, 9.75 | 3.02, 8.16 | 2.20, 12.25 | 44.3 33.4 42.6 | 8820 |
| 340 | -3.53, 6.73 | -0.93, 6.17 | -1.31, 14.04 | 50.2 37.9 49.8 | 10011 |
| 345 | -2.52, 3.50 | -0.24, 3.56 | -6.91, 9.13 | 47.4 27.8 61.0 | 9042 |
| 350 | -1.45, 2.39 | 0.10, 2.90 | -6.02, 4.71 | 39.7 22.8 65.5 | 7703 |
| 355 | -0.31, 1.58 | 1.00, 2.22 | -4.21, 2.53 | 23.5 13.5 66.6 | 5891 |
| 360 | 0.88, 1.46 | 1.37, 3.05 | -2.78, 1.89 | 8.7 17.2 60.3 | 5109 |
| 365 | 2.00, 2.04 | 0.22, 2.48 | -2.06, 1.43 | 10.6 19.9 57.5 | 4935 |
| 370 | 2.12, 4.06 | 0.73, 1.61 | -1.23, 1.13 | 20.8 10.7 48.0 | 4705 |
| 375 | -0.76, 3.95 | 1.08, 1.33 | -0.64, 1.08 | 32.6 6.9 33.9 | 4842 |
| 380 | -0.71, 1.99 | 1.58, 1.16 | -0.19, 1.28 | 30.1 5.3 21.4 | 3958 |
| 385 | 0.06, 1.29 | 2.05, 1.20 | -0.33, 1.39 | 16.4 6.3 24.2 | 3427 |
| 390 | 0.74, 1.31 | 2.57, 1.69 | -0.23, 0.92 | 8.4 9.6 23.9 | 3090 |
| 395 | 0.78, 1.56 | 2.01, 2.59 | 0.15, 0.79 | 10.0 13.6 13.2 | 3412 |
| 400 | 0.74, 1.44 | 1.17, 2.05 | 0.31, 0.75 | 9.3 11.7 9.5 | 3236 |
| 405 | 0.68, 1.17 | 1.27, 1.31 | 0.52, 0.60 | 7.7 6.3 5.0 | 2497 |
| 410 | 0.98, 0.81 | 1.84, 0.98 | 0.80, 0.56 | 3.4 4.8 2.3 | 1763 |
| 415 | 1.47, 0.75 | 2.49, 1.09 | 1.03, 0.56 | 2.9 7.1 1.7 | 1573 |
| 420 | 1.94, 1.01 | 3.01, 1.72 | 1.32, 0.68 | 5.2 10.7 2.4 | 1962 |
| 425 | 2.28, 1.65 | 3.20, 2.70 | 1.51, 0.99 | 8.9 14.9 4.3 | 2857 |
| 430 | 1.57, 2.93 | 1.99, 4.62 | 1.20, 1.62 | 16.1 23.4 8.6 | 5059 |
| 435 | -0.13, 2.15 | -0.77, 3.35 | 0.38, 1.19 | 22.1 31.5 11.0 | 5792 |
| 440 | -0.01, 0.99 | -0.63, 1.51 | 0.50, 0.57 | 17.3 30.0 5.1 | 3927 |
| 445 | 0.40, 0.53 | -0.05, 0.79 | 0.76, 0.33 | 6.6 19.1 1.2 | 2236 |
| 450 | 0.71, 0.34 | 0.39, 0.49 | 0.98, 0.22 | 1.6 6.6 0.3 | 1225 |
| 455 | 0.95, 0.24 | 0.71, 0.34 | 1.14, 0.16 | 0.4 1.6 0.3 | 750 |
| 460 | 1.13, 0.18 | 0.95, 0.25 | 1.28, 0.13 | 0.3 0.4 0.5 | 520 |
| 465 | 1.28, 0.15 | 1.14, 0.19 | 1.39, 0.11 | 0.5 0.3 0.7 | 392 |
| 470 | 1.40, 0.12 | 1.29, 0.16 | 1.49, 0.09 | 0.8 0.5 1.0 | 311 |
| 475 | 1.51, 0.10 | 1.42, 0.13 | 1.58, 0.08 | 1.1 0.8 1.3 | 256 |
| 480 | 1.60, 0.09 | 1.53, 0.11 | 1.65, 0.07 | 1.4 1.2 1.6 | 217 |
| 485 | 1.68, 0.08 | 1.62, 0.09 | 1.72, 0.07 | 1.7 1.5 1.8 | 188 |
| 490 | 1.75, 0.07 | 1.70, 0.08 | 1.79, 0.06 | 2.0 1.8 2.1 | 165 |
| 495 | 1.82, 0.06 | 1.78, 0.07 | 1.85, 0.05 | 2.2 2.0 2.3 | 147 |
| 500 | 1.88, 0.06 | 1.84, 0.07 | 1.90, 0.05 | 2.5 2.3 2.5 | 132 |
| 505 | 1.93, 0.05 | 1.90, 0.06 | 1.95, 0.05 | 2.7 2.5 2.7 | 120 |
| 510 | 1.98, 0.05 | 1.95, 0.05 | 2.00, 0.04 | 2.9 2.8 2.9 | 110 |
| 515 | 2.03, 0.04 | 2.00, 0.05 | 2.04, 0.04 | 3.1 3.0 3.1 | 101 |
| 520 | 2.07, 0.04 | 2.05, 0.04 | 2.08, 0.04 | 3.3 3.1 3.3 | 93.6 |
| 525 | 2.11, 0.04 | 2.09, 0.04 | 2.12, 0.04 | 3.4 3.3 3.5 | 87.0 |

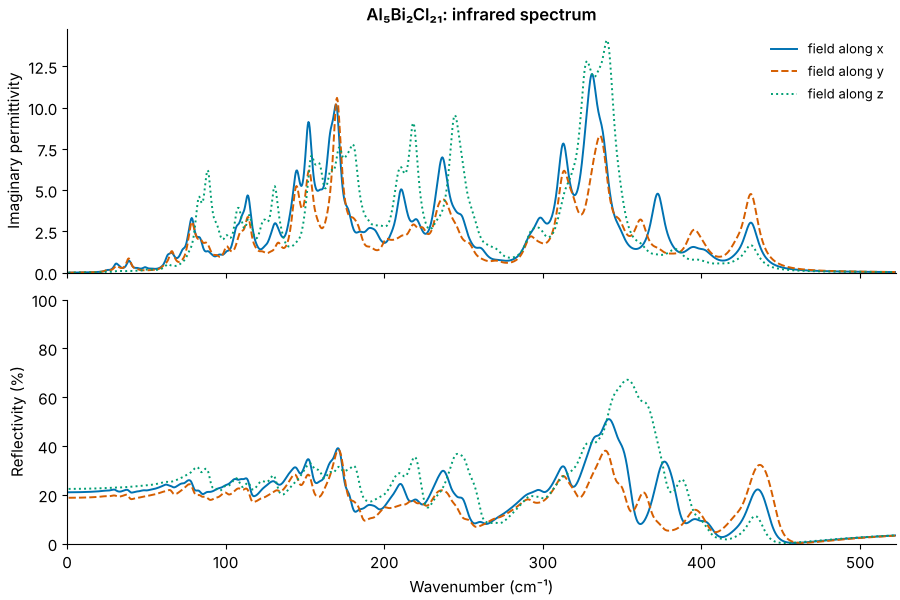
The imaginary permittivity (top) and the reflectivity at normal incidence (bottom) of ordering F1-3 (P1), for light polarised along each Cartesian axis. Each line has an assumed width of 3 cm⁻¹ plus 2% of its frequency.

Without damping, the widest bands of negative permittivity are 432–443 cm⁻¹ along x; 432–447 cm⁻¹ along y; 349–361 cm⁻¹ along z.

#### Error bars

The whole strength is 8021 ± 362 km/mol per formula unit. Worked out again, it changes by 361.2 with the Born charges raised by the program's estimate of their error.

The error bars are numerical, and rounded up. They leave out the functional's own error, which is usually the larger, and all effects of temperature.

### Ordering F1-28 (P1)

#### The lines

A vibration absorbs infrared light if it moves charge. Its dipole p is the sum over the atoms of the Born charge times the mass-weighted eigenvector over the root of the mass. The modes are from r²SCAN+rVV10 and the Born charges from r²SCAN, both in our DFT code. A line's strength, averaged over directions, is 974.88 |p|² in km/mol of cells, with p in e/√amu. For the strongest, at 429 cm⁻¹ (A), that is 974.88 × 0.94428 = 920.6 km/mol, or 460.3 for each of the cell's 2 formula units.

| cm⁻¹ | µm | Symmetry | Strength (km/mol per formula unit) | Share of all (%) | Share along x, y, z (%) | Kinetic energy and motion |
| --- | --- | --- | --- | --- | --- | --- |
| 25.5 | 392.2 | A | 0.212 | 0.0 | 35 35 30 | Bi 65%, Cl 34% |
| 27.0 | 370.3 | A | 0.0358 | 0.0 | 8 91 1 | Bi 61%, Cl 36% |
| 32.4 | 308.3 | A | 0.0772 | 0.0 | 49 13 38 | Bi 63%, Cl 34% |
| 35.2 | 283.9 | A | 0.676 | 0.0 | 4 71 25 | Bi 49%, Cl 46% |
| 39.1 | 255.6 | A | 0.423 | 0.0 | 25 73 3 | Cl 56%, Bi 35% |
| 41.3 | 242.0 | A | 1.57 | 0.0 | 13 70 16 | Bi 48%, Cl 46% |
| 43.0 | 232.6 | A | 0.486 | 0.0 | 4 32 64 | Cl 56%, Bi 36% |
| 46.2 | 216.5 | A | 0.0743 | 0.0 | 0 2 98 | Cl 52%, Bi 41% |
| 48.6 | 205.6 | A | 1.11 | 0.0 | 56 9 35 | Cl 50%, Bi 43% |
| 52.9 | 189.0 | A | 1.55 | 0.0 | 9 5 86 | Cl 64%, Bi 25% |
| 55.3 | 180.9 | A | 0.594 | 0.0 | 9 36 55 | Cl 75% |
| 59.5 | 167.9 | A | 1.94 | 0.0 | 14 83 4 | Cl 82% |
| 62.1 | 160.9 | A | 0.121 | 0.0 | 1 4 95 | Cl 77% |
| 63.2 | 158.2 | A | 2.36 | 0.0 | 18 78 4 | Cl 74%, Bi 18% |
| 68.3 | 146.4 | A | 0.385 | 0.0 | 53 11 36 | Cl 72%, Bi 22% |
| 68.8 | 145.4 | A | 0.666 | 0.0 | 0 4 95 | Cl 56%, Bi 37% |
| 71.6 | 139.7 | A | 6.95 | 0.1 | 80 20 1 | Cl 68%, Bi 26% |
| 73.5 | 136.1 | A | 8.62 | 0.1 | 2 14 84 | Cl 63%, Bi 31% |
| 76.2 | 131.3 | A | 0.579 | 0.0 | 5 3 93 | Cl 86% |
| 77.1 | 129.7 | A | 7.74 | 0.1 | 27 66 7 | Cl 86% |
| 78.3 | 127.7 | A | 1.86 | 0.0 | 79 8 13 | Cl 52%, Bi 42% |
| 80.6 | 124.0 | A | 12.1 | 0.2 | 2 10 88 | Cl 85% |
| 85.0 | 117.7 | A | 12.9 | 0.2 | 70 29 1 | Cl 77%, Bi 17% |
| 87.0 | 114.9 | A | 20.2 | 0.3 | 56 4 40 | Cl 81% |
| 89.8 | 111.3 | A | 6.82 | 0.1 | 56 40 4 | Cl 80% |
| 92.8 | 107.8 | A | 0.167 | 0.0 | 81 19 0 | Cl 84% |
| 96.5 | 103.6 | A | 16.4 | 0.2 | 33 5 62 | Cl 81% |
| 97.3 | 102.8 | A | 1.10 | 0.0 | 92 5 4 | Cl 92% |
| 99.9 | 100.1 | A | 16.8 | 0.2 | 7 10 83 | Cl 89% |
| 100.8 | 99.2 | A | 1.08 | 0.0 | 47 48 5 | Cl 90% |
| 102.1 | 98.0 | A | 12.8 | 0.2 | 47 0 52 | Cl 88% |
| 103.4 | 96.7 | A | 36.5 | 0.5 | 40 41 19 | Cl 86% |
| 104.4 | 95.8 | A | 0.418 | 0.0 | 4 20 76 | Cl 84% |
| 106.5 | 93.9 | A | 5.86 | 0.1 | 20 67 13 | Cl 91% |
| 108.7 | 92.0 | A | 8.03 | 0.1 | 69 5 26 | Cl 94% |
| 110.7 | 90.3 | A | 42.6 | 0.5 | 6 48 46 | Cl 84% |
| 111.7 | 89.6 | A | 3.59 | 0.0 | 46 35 19 | Cl 86% |
| 112.9 | 88.5 | A | 5.54 | 0.1 | 61 1 37 | Cl 88% |
| 115.1 | 86.9 | A | 4.75 | 0.1 | 7 24 69 | Cl 89% |
| 116.2 | 86.1 | A | 17.7 | 0.2 | 68 29 2 | Cl 84% |
| 117.9 | 84.8 | A | 74.5 | 0.9 | 51 48 1 | Cl 79% |
| 119.4 | 83.7 | A | 2.81 | 0.0 | 31 65 3 | Cl 80%, Al 16% |
| 120.3 | 83.1 | A | 23.5 | 0.3 | 70 24 6 | Cl 84% |
| 123.3 | 81.1 | A | 2.02 | 0.0 | 27 64 9 | Cl 86% |
| 125.0 | 80.0 | A | 80.4 | 1.0 | 42 2 55 | Cl 77% |
| 126.6 | 79.0 | A | 13.8 | 0.2 | 5 1 94 | Cl 87% |
| 127.7 | 78.3 | A | 11.3 | 0.1 | 67 18 15 | Cl 86% |
| 130.5 | 76.6 | A | 6.83 | 0.1 | 3 38 59 | Cl 80% |
| 131.3 | 76.2 | A | 12.0 | 0.2 | 10 42 48 | Cl 84% |
| 133.8 | 74.8 | A | 11.5 | 0.1 | 40 21 39 | Cl 83% |
| 136.2 | 73.4 | A | 8.57 | 0.1 | 21 6 74 | Cl 91% |
| 138.1 | 72.4 | A | 12.2 | 0.2 | 28 7 65 | Cl 83% |
| 138.4 | 72.3 | A | 35.6 | 0.4 | 7 16 77 | Cl 91% |
| 142.5 | 70.2 | A | 5.41 | 0.1 | 66 32 3 | Cl 95% |
| 144.7 | 69.1 | A | 6.48 | 0.1 | 14 8 79 | Cl 83% |
| 146.3 | 68.4 | A | 10.5 | 0.1 | 24 0 76 | Cl 89% |
| 147.2 | 68.0 | A | 3.61 | 0.0 | 23 48 29 | Cl 88% |
| 147.8 | 67.7 | A | 28.4 | 0.4 | 60 24 16 | Cl 87% |
| 150.0 | 66.7 | A | 19.8 | 0.2 | 11 62 27 | Cl 91% |
| 153.9 | 65.0 | A | 58.3 | 0.7 | 14 45 41 | Cl 83% |
| 156.5 | 63.9 | A | 48.3 | 0.6 | 41 0 59 | Cl 90% |
| 158.6 | 63.1 | A | 33.7 | 0.4 | 0 34 66 | Cl 89% |
| 161.7 | 61.8 | A | 9.27 | 0.1 | 48 0 52 | Cl 93% |
| 164.7 | 60.7 | A | 33.9 | 0.4 | 3 47 50 | Cl 86% |
| 167.0 | 59.9 | A | 26.9 | 0.3 | 4 32 65 | Cl 89% |
| 170.7 | 58.6 | A | 27.3 | 0.3 | 25 51 25 | Cl 84% |
| 171.6 | 58.3 | A | 96.6 | 1.2 | 3 20 77 | Cl 86% |
| 173.5 | 57.6 | A | 187 | 2.3 | 9 9 82 | Cl 90% |
| 174.8 | 57.2 | A | 148 | 1.8 | 52 41 7 | Cl 86% |
| 177.4 | 56.4 | A | 20.9 | 0.3 | 7 18 74 | Cl 87% |
| 178.5 | 56.0 | A | 80.5 | 1.0 | 34 55 12 | Cl 85% |
| 180.0 | 55.6 | A | 1.24 | 0.0 | 0 85 15 | Cl 87% |
| 181.7 | 55.0 | A | 69.6 | 0.9 | 45 8 46 | Cl 88% |
| 183.9 | 54.4 | A | 33.1 | 0.4 | 16 81 3 | Cl 85% |
| 185.8 | 53.8 | A | 13.8 | 0.2 | 90 10 0 | Cl 88% |
| 186.8 | 53.5 | A | 27.2 | 0.3 | 29 1 70 | Cl 90% |
| 189.5 | 52.8 | A | 3.10 | 0.0 | 70 28 2 | Cl 96% |
| 190.6 | 52.5 | A | 6.88 | 0.1 | 4 77 19 | Cl 93% |
| 191.3 | 52.3 | A | 75.9 | 0.9 | 54 6 40 | Cl 84% |
| 194.2 | 51.5 | A | 2.23 | 0.0 | 55 3 42 | Cl 91% |
| 195.4 | 51.2 | A | 2.30 | 0.0 | 1 3 96 | Cl 94% |
| 196.6 | 50.9 | A | 27.8 | 0.3 | 34 0 66 | Cl 94% |
| 197.0 | 50.8 | A | 31.5 | 0.4 | 12 2 86 | Cl 93% |
| 198.6 | 50.4 | A | 36.3 | 0.5 | 0 24 76 | Cl 90% |
| 202.8 | 49.3 | A | 1.25 | 0.0 | 8 33 60 | Cl 86% |
| 203.1 | 49.2 | A | 17.7 | 0.2 | 10 2 89 | Cl 89% |
| 204.1 | 49.0 | A | 7.06 | 0.1 | 67 4 28 | Cl 86% |
| 205.7 | 48.6 | A | 11.1 | 0.1 | 40 17 43 | Cl 85% |
| 209.0 | 47.9 | A | 14.8 | 0.2 | 16 66 18 | Cl 85% |
| 210.5 | 47.5 | A | 13.5 | 0.2 | 29 15 56 | Cl 90% |
| 212.9 | 47.0 | A | 68.5 | 0.9 | 41 2 57 | Cl 89% |
| 215.2 | 46.5 | A | 92.2 | 1.2 | 90 6 4 | Cl 85% |
| 217.7 | 45.9 | A | 44.7 | 0.6 | 43 56 0 | Cl 86% |
| 219.5 | 45.6 | A | 74.2 | 0.9 | 45 21 34 | Cl 82% |
| 220.0 | 45.5 | A | 44.2 | 0.6 | 5 14 81 | Cl 85% |
| 221.3 | 45.2 | A | 162 | 2.0 | 50 45 4 | Cl 87% |
| 224.6 | 44.5 | A | 4.63 | 0.1 | 0 10 90 | Cl 89% |
| 225.6 | 44.3 | A | 46.3 | 0.6 | 1 55 44 | Cl 91% |
| 226.3 | 44.2 | A | 40.3 | 0.5 | 24 74 2 | Cl 88% |
| 229.3 | 43.6 | A | 40.7 | 0.5 | 39 43 18 | Cl 83%, Al 16% |
| 231.3 | 43.2 | A | 71.7 | 0.9 | 42 44 14 | Cl 89% |
| 234.4 | 42.7 | A | 6.67 | 0.1 | 76 0 24 | Cl 91% |
| 236.9 | 42.2 | A | 40.1 | 0.5 | 30 1 69 | Cl 92% |
| 237.3 | 42.1 | A | 27.3 | 0.3 | 95 4 2 | Cl 92% |
| 240.5 | 41.6 | A | 2.34 | 0.0 | 37 27 35 | Cl 91% |
| 241.6 | 41.4 | A | 0.504 | 0.0 | 5 95 0 | Cl 91% |
| 243.5 | 41.1 | A | 23.5 | 0.3 | 74 4 22 | Cl 96% |
| 245.0 | 40.8 | A | 43.7 | 0.5 | 71 25 4 | Cl 95% |
| 247.3 | 40.4 | A | 121 | 1.5 | 44 55 0 | Cl 91% |
| 247.9 | 40.3 | A | 86.2 | 1.1 | 40 30 30 | Cl 92% |
| 250.2 | 40.0 | A | 26.5 | 0.3 | 52 7 41 | Cl 94% |
| 250.5 | 39.9 | A | 11.8 | 0.1 | 1 21 77 | Cl 92% |
| 253.1 | 39.5 | A | 7.29 | 0.1 | 16 77 6 | Cl 94% |
| 254.5 | 39.3 | A | 10.1 | 0.1 | 85 3 12 | Cl 97% |
| 256.5 | 39.0 | A | 50.1 | 0.6 | 68 1 31 | Cl 95% |
| 259.6 | 38.5 | A | 23.3 | 0.3 | 24 6 69 | Cl 94% |
| 261.1 | 38.3 | A | 18.6 | 0.2 | 78 4 17 | Cl 94% |
| 263.5 | 38.0 | A | 17.6 | 0.2 | 89 6 4 | Cl 90% |
| 265.8 | 37.6 | A | 17.2 | 0.2 | 42 46 12 | Cl 88% |
| 270.4 | 37.0 | A | 7.23 | 0.1 | 2 38 60 | Cl 88% |
| 271.1 | 36.9 | A | 3.77 | 0.0 | 8 87 5 | Cl 99% |
| 272.9 | 36.6 | A | 6.15 | 0.1 | 67 21 11 | Cl 97% |
| 275.9 | 36.2 | A | 19.5 | 0.2 | 17 0 82 | Cl 93% |
| 276.6 | 36.1 | A | 3.25 | 0.0 | 0 0 100 | Cl 98% |
| 278.5 | 35.9 | A | 4.46 | 0.1 | 13 1 87 | Cl 94% |
| 292.0 | 34.2 | A | 67.4 | 0.8 | 46 0 54 | Cl 90%; stretches Al–Cl |
| 292.3 | 34.2 | A | 82.7 | 1.0 | 28 46 26 | Cl 92% |
| 295.0 | 33.9 | A | 298 | 3.7 | 0 31 69 | Cl 69%, Al 30%; stretches Al–Cl |
| 295.1 | 33.9 | A | 51.0 | 0.6 | 23 2 75 | Cl 90%; stretches Al–Cl |
| 296.3 | 33.7 | A | 6.80 | 0.1 | 46 40 14 | Cl 92% |
| 297.6 | 33.6 | A | 20.8 | 0.3 | 2 29 69 | Cl 92%; stretches Al–Cl |
| 298.6 | 33.5 | A | 129 | 1.6 | 33 45 22 | Cl 79%, Al 21%; stretches Al–Cl |
| 299.5 | 33.4 | A | 79.4 | 1.0 | 16 48 36 | Cl 88%; stretches Al–Cl |
| 299.9 | 33.3 | A | 32.4 | 0.4 | 0 19 81 | Cl 93% |
| 302.7 | 33.0 | A | 61.2 | 0.8 | 50 41 9 | Cl 83%, Al 17%; stretches Al–Cl |
| 304.5 | 32.8 | A | 79.8 | 1.0 | 42 0 57 | Cl 81%, Al 18%; stretches Al–Cl |
| 305.8 | 32.7 | A | 217 | 2.7 | 11 12 77 | Cl 76%, Al 23%; stretches Al–Cl |
| 308.9 | 32.4 | A | 71.3 | 0.9 | 22 37 41 | Cl 68%, Al 32%; stretches Al–Cl |
| 309.6 | 32.3 | A | 101 | 1.3 | 48 0 52 | Cl 54%, Al 45%; stretches Al–Cl |
| 313.4 | 31.9 | A | 105 | 1.3 | 32 5 63 | Cl 52%, Al 47%; stretches Al–Cl |
| 318.9 | 31.4 | A | 110 | 1.4 | 1 9 90 | Cl 51%, Al 48%; stretches Al–Cl |
| 326.8 | 30.6 | A | 365 | 4.6 | 57 3 40 | Al 53%, Cl 46%; stretches Al–Cl |
| 332.9 | 30.0 | A | 194 | 2.4 | 6 28 65 | Al 58%, Cl 41%; stretches Al–Cl |
| 336.2 | 29.7 | A | 16.9 | 0.2 | 62 36 2 | Al 54%, Cl 45%; stretches Al–Cl |
| 339.3 | 29.5 | A | 453 | 5.7 | 19 63 18 | Al 60%, Cl 39%; stretches Al–Cl |
| 345.0 | 29.0 | A | 318 | 4.0 | 43 2 55 | Al 63%, Cl 36%; stretches Al–Cl |
| 346.5 | 28.9 | A | 367 | 4.6 | 75 19 6 | Al 67%, Cl 31%; stretches Al–Cl |
| 351.4 | 28.5 | A | 191 | 2.4 | 71 26 3 | Al 63%, Cl 36%; stretches Al–Cl |
| 358.2 | 27.9 | A | 35.0 | 0.4 | 14 9 78 | Al 69%, Cl 30%; stretches Al–Cl |
| 361.3 | 27.7 | A | 26.0 | 0.3 | 13 81 6 | Al 67%, Cl 31%; stretches Al–Cl |
| 364.3 | 27.4 | A | 140 | 1.8 | 2 34 65 | Al 68%, Cl 31%; stretches Al–Cl |
| 373.8 | 26.8 | A | 111 | 1.4 | 11 15 74 | Al 69%, Cl 30%; stretches Al–Cl |
| 377.7 | 26.5 | A | 158 | 2.0 | 73 18 9 | Al 68%, Cl 31%; stretches Al–Cl |
| 381.6 | 26.2 | A | 71.4 | 0.9 | 12 79 9 | Al 72%, Cl 28%; stretches Al–Cl |
| 388.4 | 25.7 | A | 23.1 | 0.3 | 72 25 3 | Al 72%, Cl 28%; stretches Al–Cl |
| 391.9 | 25.5 | A | 11.8 | 0.1 | 5 63 32 | Al 73%, Cl 27%; stretches Al–Cl |
| 397.0 | 25.2 | A | 95.7 | 1.2 | 17 81 2 | Al 74%, Cl 25%; stretches Al–Cl |
| 399.5 | 25.0 | A | 20.5 | 0.3 | 48 4 48 | Al 74%, Cl 26%; stretches Al–Cl |
| 402.1 | 24.9 | A | 42.2 | 0.5 | 91 6 4 | Al 76%, Cl 24%; stretches Al–Cl |
| 404.1 | 24.7 | A | 103 | 1.3 | 1 88 11 | Al 75%, Cl 25%; stretches Al–Cl |
| 406.1 | 24.6 | A | 23.2 | 0.3 | 11 41 47 | Al 76%, Cl 24%; stretches Al–Cl |
| 416.6 | 24.0 | A | 1.39 | 0.0 | 92 7 0 | Al 77%, Cl 23%; stretches Al–Cl |
| 419.8 | 23.8 | A | 171 | 2.1 | 11 52 37 | Al 77%, Cl 23%; stretches Al–Cl |
| 424.3 | 23.6 | A | 29.1 | 0.4 | 24 58 18 | Al 77%, Cl 23%; stretches Al–Cl |
| 429.5 | 23.3 | A | 460 | 5.7 | 36 44 20 | Al 77%, Cl 23%; stretches Al–Cl |

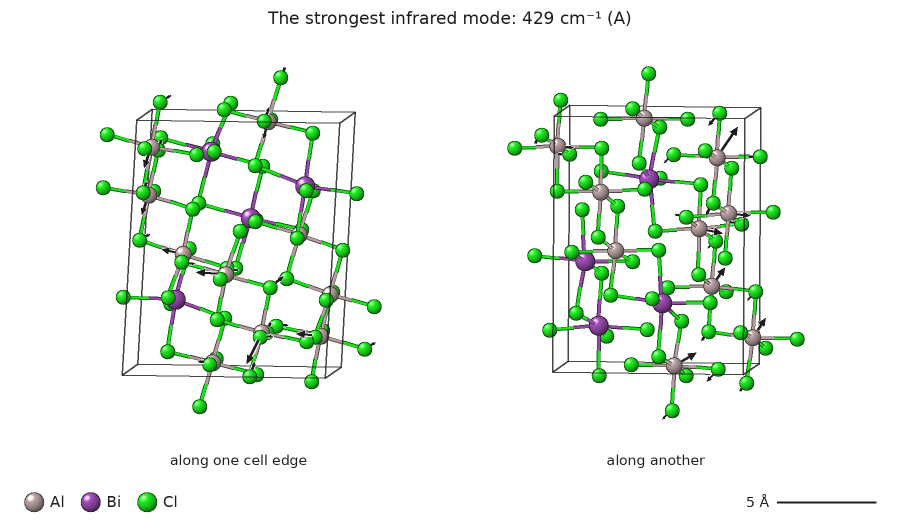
The strongest infrared mode of ordering F1-28 (P1), at 429 cm⁻¹ (A). Its kinetic energy and motion: Al 77%, Cl 23%; stretches Al–Cl. The arrows give the atoms' displacements, much enlarged and seen along two edges of the cell. Those under 15% of the largest are left out.

#### The spectrum

A line's oscillator tensor is S(αβ) = 4π(e²/4πε₀) p(α) p(β)/V, with e²/4πε₀ = 14.400 eV Å and V = 1387.72 Å³, times 521.47² to put it in cm⁻². With ε∞, from the permittivity's run, in the last row:

| cm⁻¹ | S xx | yy | zz | yz | xz | xy |
| --- | --- | --- | --- | --- | --- | --- |
| 25.5 | 5 | 5 | 5 | 5 | 5 | 5 |
| 27.0 | 0 | 2 | 0 | 0 | 0 | -1 |
| 32.4 | 3 | 1 | 2 | -1 | 2 | -1 |
| 35.2 | 2 | 35 | 12 | 21 | -5 | -9 |
| 39.1 | 8 | 22 | 1 | 4 | -3 | -13 |
| 41.3 | 15 | 80 | 19 | 39 | -17 | -35 |
| 43.0 | 1 | 11 | 23 | -16 | 5 | -4 |
| 46.2 | 0 | 0 | 5 | -1 | 0 | 0 |
| 48.6 | 45 | 7 | 28 | 14 | -36 | -18 |
| 52.9 | 11 | 5 | 97 | -23 | 32 | -8 |
| 55.3 | 4 | 16 | 24 | 19 | 10 | 8 |
| 59.5 | 20 | 117 | 5 | -24 | -10 | 48 |
| 62.1 | 0 | 0 | 8 | 2 | 1 | 0 |
| 63.2 | 32 | 133 | 7 | -30 | -15 | 65 |
| 68.3 | 15 | 3 | 10 | 6 | 12 | 7 |
| 68.8 | 0 | 2 | 46 | -10 | 1 | 0 |
| 71.6 | 402 | 100 | 3 | 18 | 36 | 200 |
| 73.5 | 11 | 88 | 527 | -216 | 78 | -32 |
| 76.2 | 2 | 1 | 39 | -6 | 9 | -1 |
| 77.1 | 151 | 374 | 39 | -120 | -76 | 237 |
| 78.3 | 107 | 11 | 18 | 14 | 43 | 34 |
| 80.6 | 20 | 84 | 775 | -255 | 126 | -41 |
| 85.0 | 654 | 272 | 9 | 49 | 77 | 422 |
| 87.0 | 821 | 63 | 583 | 191 | 692 | 227 |
| 89.8 | 279 | 200 | 18 | 59 | 70 | 236 |
| 92.8 | 10 | 2 | 0 | 0 | 0 | -5 |
| 96.5 | 391 | 60 | 739 | -210 | 538 | -153 |
| 97.3 | 74 | 4 | 3 | -3 | -15 | 17 |
| 99.9 | 88 | 122 | 1011 | -351 | 297 | -103 |
| 100.8 | 37 | 38 | 4 | 12 | 11 | 37 |
| 102.1 | 440 | 3 | 489 | 35 | 464 | 33 |
| 103.4 | 1051 | 1089 | 516 | -750 | -737 | 1070 |
| 104.4 | 1 | 6 | 23 | -12 | 5 | -3 |
| 106.5 | 86 | 284 | 56 | -126 | -69 | 156 |
| 108.7 | 401 | 29 | 153 | 67 | 248 | 109 |
| 110.7 | 178 | 1490 | 1431 | -1460 | -504 | 515 |
| 111.7 | 121 | 91 | 50 | 67 | 78 | 105 |
| 112.9 | 248 | 5 | 150 | -29 | 193 | -37 |
| 115.1 | 26 | 82 | 237 | -140 | 78 | -46 |
| 116.2 | 881 | 381 | 29 | -104 | -159 | 579 |
| 117.9 | 2774 | 2616 | 31 | -286 | -294 | 2694 |
| 119.4 | 64 | 134 | 7 | -30 | -21 | 93 |
| 120.3 | 1195 | 409 | 104 | -206 | -352 | 699 |
| 123.3 | 40 | 95 | 13 | 34 | 22 | 61 |
| 125.0 | 2479 | 126 | 3244 | 640 | 2836 | 559 |
| 126.6 | 51 | 8 | 948 | -88 | 219 | -20 |
| 127.7 | 553 | 145 | 123 | -133 | -260 | 284 |
| 130.5 | 17 | 188 | 292 | -235 | -69 | 56 |
| 131.3 | 91 | 366 | 420 | -392 | -195 | 182 |
| 133.8 | 336 | 177 | 323 | 239 | 330 | 244 |
| 136.2 | 128 | 36 | 459 | -129 | 242 | -68 |
| 138.1 | 251 | 61 | 573 | 187 | 379 | 124 |
| 138.4 | 192 | 416 | 1982 | -908 | 617 | -283 |
| 142.5 | 258 | 124 | 11 | 37 | 53 | 179 |
| 144.7 | 64 | 37 | 371 | -117 | 154 | -48 |
| 146.3 | 183 | 2 | 580 | -31 | 326 | -17 |
| 147.2 | 60 | 126 | 77 | -98 | -68 | 87 |
| 147.8 | 1247 | 497 | 325 | 402 | 637 | 787 |
| 150.0 | 153 | 900 | 389 | -592 | -244 | 371 |
| 153.9 | 600 | 1914 | 1731 | -1820 | -1019 | 1071 |
| 156.5 | 1434 | 4 | 2077 | 91 | 1726 | 75 |
| 158.6 | 0 | 830 | 1623 | -1160 | 24 | -17 |
| 161.7 | 323 | 1 | 351 | 15 | 337 | 14 |
| 164.7 | 74 | 1159 | 1230 | -1194 | -302 | 293 |
| 167.0 | 73 | 619 | 1264 | -884 | -304 | 212 |
| 170.7 | 486 | 1004 | 493 | -704 | -490 | 699 |
| 171.6 | 201 | 1403 | 5420 | -2758 | 1045 | -532 |
| 173.5 | 1190 | 1209 | 11200 | -3680 | 3650 | -1199 |
| 174.8 | 5543 | 4423 | 790 | -1869 | -2093 | 4951 |
| 177.4 | 111 | 276 | 1130 | -558 | -354 | 175 |
| 178.5 | 1962 | 3207 | 686 | -1484 | -1161 | 2509 |
| 180.0 | 0 | 76 | 13 | 32 | -2 | -5 |
| 181.7 | 2299 | 430 | 2332 | 1002 | 2316 | 995 |
| 183.9 | 383 | 1958 | 64 | -354 | -156 | 866 |
| 185.8 | 896 | 102 | 2 | 13 | 38 | 303 |
| 186.8 | 577 | 25 | 1380 | -184 | 892 | -119 |
| 189.5 | 157 | 63 | 5 | 18 | 29 | 100 |
| 190.6 | 19 | 384 | 97 | -193 | -43 | 86 |
| 191.3 | 2991 | 339 | 2192 | 861 | 2561 | 1006 |
| 194.2 | 89 | 5 | 68 | 19 | -78 | -22 |
| 195.4 | 3 | 4 | 160 | 26 | 20 | 3 |
| 196.6 | 682 | 3 | 1339 | -60 | 955 | -43 |
| 197.0 | 267 | 55 | 1967 | -329 | 724 | -121 |
| 198.6 | 8 | 631 | 2000 | -1124 | 125 | -70 |
| 202.8 | 7 | 30 | 54 | -40 | -19 | 14 |
| 203.1 | 122 | 21 | 1144 | -157 | 374 | -51 |
| 204.1 | 346 | 22 | 145 | -57 | -224 | 88 |
| 205.7 | 324 | 138 | 346 | 218 | 335 | 211 |
| 209.0 | 177 | 710 | 193 | 370 | 185 | 354 |
| 210.5 | 285 | 150 | 549 | -287 | 396 | -207 |
| 212.9 | 2053 | 93 | 2836 | 512 | 2413 | 436 |
| 215.2 | 6033 | 388 | 288 | 334 | 1319 | 1530 |
| 217.7 | 1408 | 1826 | 16 | -169 | -149 | 1603 |
| 219.5 | 2417 | 1127 | 1853 | 1445 | 2116 | 1650 |
| 220.0 | 150 | 452 | 2614 | -1087 | -626 | 260 |
| 221.3 | 5928 | 5352 | 527 | 1679 | 1767 | 5632 |
| 224.6 | 1 | 33 | 302 | 100 | -21 | -7 |
| 225.6 | 19 | 1854 | 1497 | -1666 | -167 | 186 |
| 226.3 | 708 | 2166 | 54 | -342 | -195 | 1239 |
| 229.3 | 1148 | 1282 | 533 | -827 | -782 | 1213 |
| 231.3 | 2186 | 2309 | 724 | 1293 | 1258 | 2246 |
| 234.4 | 368 | 2 | 116 | -16 | -206 | 28 |
| 236.9 | 881 | 26 | 2010 | 229 | 1330 | 151 |
| 237.3 | 1878 | 71 | 36 | 51 | 260 | 366 |
| 240.5 | 64 | 47 | 60 | -53 | 62 | -54 |
| 241.6 | 2 | 35 | 0 | -1 | 0 | 8 |
| 243.5 | 1260 | 72 | 379 | 165 | 691 | 301 |
| 245.0 | 2272 | 791 | 115 | 301 | 511 | 1341 |
| 247.3 | 3903 | 4871 | 35 | 414 | 370 | 4360 |
| 247.9 | 2508 | 1871 | 1889 | -1880 | -2177 | 2166 |
| 250.2 | 1011 | 131 | 787 | 321 | 892 | 364 |
| 250.5 | 10 | 185 | 667 | -351 | 81 | -43 |
| 253.1 | 87 | 411 | 32 | -115 | -53 | 189 |
| 254.5 | 627 | 22 | 87 | 43 | 233 | 117 |
| 256.5 | 2477 | 47 | 1124 | -229 | 1669 | -340 |
| 259.6 | 411 | 109 | 1172 | -358 | 694 | -212 |
| 261.1 | 1056 | 60 | 237 | 119 | -500 | -252 |
| 263.5 | 1145 | 82 | 55 | 67 | -250 | -306 |
| 265.8 | 531 | 571 | 149 | -292 | -282 | 551 |
| 270.4 | 10 | 199 | 317 | 251 | 57 | 45 |
| 271.1 | 23 | 237 | 14 | -58 | -18 | 74 |
| 272.9 | 301 | 96 | 50 | 69 | 123 | 170 |
| 275.9 | 243 | 6 | 1169 | 85 | 533 | 39 |
| 276.6 | 0 | 0 | 236 | 5 | -9 | 0 |
| 278.5 | 41 | 2 | 281 | -25 | 108 | -10 |
| 292.0 | 2244 | 2 | 2656 | -73 | 2441 | -67 |
| 292.3 | 1670 | 2790 | 1554 | -2082 | -1611 | 2159 |
| 295.0 | 18 | 6684 | 14979 | -10006 | -520 | 347 |
| 295.1 | 842 | 72 | 2797 | -448 | 1534 | -246 |
| 296.3 | 229 | 198 | 68 | 116 | 124 | 213 |
| 297.6 | 37 | 436 | 1040 | -673 | -195 | 126 |
| 298.6 | 3071 | 4252 | 2086 | -2979 | -2531 | 3613 |
| 299.5 | 907 | 2792 | 2079 | -2409 | -1373 | 1591 |
| 299.9 | 5 | 439 | 1914 | -917 | -101 | 49 |
| 302.7 | 2205 | 1832 | 416 | -873 | -958 | 2010 |
| 304.5 | 2463 | 9 | 3332 | -176 | 2865 | -151 |
| 305.8 | 1781 | 1880 | 12149 | -4779 | 4651 | -1829 |
| 308.9 | 1156 | 1920 | 2112 | -2014 | -1562 | 1490 |
| 309.6 | 3495 | 20 | 3835 | -279 | 3661 | -266 |
| 313.4 | 2417 | 371 | 4844 | 1341 | 3422 | 947 |
| 318.9 | 111 | 713 | 7171 | -2262 | 891 | -281 |
| 326.8 | 15035 | 872 | 10635 | 3046 | 12645 | 3621 |
| 332.9 | 887 | 4007 | 9206 | -6073 | -2858 | 1885 |
| 336.2 | 761 | 443 | 26 | -106 | -139 | 581 |
| 339.3 | 6206 | 20694 | 6054 | -11193 | -6130 | 11333 |
| 345.0 | 9942 | 437 | 12741 | 2359 | 11254 | 2084 |
| 346.5 | 20063 | 5080 | 1540 | -2797 | -5558 | 10095 |
| 351.4 | 9890 | 3589 | 381 | 1170 | 1942 | 5958 |
| 358.2 | 353 | 219 | 1977 | 658 | 835 | 278 |
| 361.3 | 242 | 1535 | 118 | 425 | -169 | -610 |
| 364.3 | 166 | 3454 | 6588 | 4770 | 1045 | 756 |
| 373.8 | 879 | 1214 | 5980 | -2694 | -2292 | 1033 |
| 377.7 | 8378 | 2058 | 1025 | -1453 | 2931 | -4152 |
| 381.6 | 598 | 4126 | 473 | -1398 | 532 | -1571 |
| 388.4 | 1204 | 420 | 53 | 149 | 252 | 711 |
| 391.9 | 41 | 540 | 277 | 387 | -106 | -148 |
| 397.0 | 1212 | 5630 | 121 | 824 | -382 | -2612 |
| 399.5 | 717 | 65 | 710 | 214 | 713 | 215 |
| 402.1 | 2783 | 173 | 116 | 141 | -568 | -693 |
| 404.1 | 61 | 6599 | 800 | 2297 | -220 | -633 |
| 406.1 | 193 | 697 | 795 | -744 | 392 | -367 |
| 416.6 | 93 | 8 | 0 | -2 | 7 | -27 |
| 419.8 | 1403 | 6487 | 4536 | 5424 | -2523 | -3017 |
| 424.3 | 504 | 1219 | 391 | 690 | -444 | -784 |
| 429.5 | 12072 | 14609 | 6801 | 9968 | -9061 | -13280 |
| ε∞ | 3.254 | 3.150 | 3.315 | -0.152 | 0.140 | 0.233 |

Each line is a damped oscillator, which adds S/(ω₀² − ω² − iγω) to ε∞. A harmonic calculation gives no γ, so for drawing and tabulating the curves it is set to 3 cm⁻¹ plus 2% of ω₀, which is a setting and not a result. The peaks' heights rest on that, and their areas don't. With the complex index N = √ε, the reflectivity at normal incidence is |(N − 1)/(N + 1)|² and the absorption coefficient is 4πω Im N, with ω in cm⁻¹. Where a line is strong enough for its longitudinal frequency to lie well above it compared with the damping, the real part of the permittivity along its polarisation is negative over much of the range between the two, so light of that polarisation is strongly reflected there (a reststrahlen band), with a peak reflectivity that depends on the assumed damping. The permittivity has off-diagonal entries, which mix the polarisations, so these curves from its diagonal are approximate.

| cm⁻¹ | ε xx (real, imaginary) | ε yy (real, imaginary) | ε zz (real, imaginary) | Reflectivity along x, y, z (%) | Mean absorption (cm⁻¹) |
| --- | --- | --- | --- | --- | --- |
| 5 | 7.13, 0.01 | 6.31, 0.01 | 7.79, 0.01 | 20.7 18.5 22.3 | 0.0705 |
| 10 | 7.14, 0.01 | 6.33, 0.01 | 7.81, 0.01 | 20.7 18.6 22.4 | 0.292 |
| 15 | 7.17, 0.02 | 6.36, 0.02 | 7.85, 0.02 | 20.8 18.7 22.5 | 0.709 |
| 20 | 7.22, 0.03 | 6.41, 0.03 | 7.90, 0.03 | 20.9 18.8 22.6 | 1.53 |
| 25 | 7.27, 0.09 | 6.48, 0.11 | 7.96, 0.09 | 21.1 19.0 22.7 | 5.69 |
| 30 | 7.31, 0.06 | 6.55, 0.10 | 8.04, 0.07 | 21.2 19.2 22.9 | 5.47 |
| 35 | 7.40, 0.09 | 6.65, 0.38 | 8.13, 0.18 | 21.4 19.5 23.1 | 17.9 |
| 40 | 7.49, 0.18 | 6.61, 0.58 | 8.27, 0.22 | 21.6 19.5 23.4 | 31.0 |
| 45 | 7.57, 0.16 | 6.28, 0.24 | 8.26, 0.26 | 21.8 18.5 23.4 | 22.7 |
| 50 | 7.56, 0.27 | 6.56, 0.17 | 8.44, 0.38 | 21.8 19.2 23.8 | 31.0 |
| 55 | 7.77, 0.20 | 6.83, 0.29 | 8.24, 0.47 | 22.3 20.0 23.4 | 39.6 |
| 60 | 8.04, 0.29 | 6.82, 0.72 | 8.61, 0.28 | 22.9 20.1 24.2 | 59.5 |
| 65 | 8.35, 0.39 | 6.58, 0.53 | 9.07, 0.37 | 23.6 19.4 25.2 | 63.3 |
| 70 | 8.94, 1.15 | 7.16, 0.58 | 9.68, 0.90 | 25.1 20.9 26.5 | 131 |
| 75 | 8.37, 1.06 | 7.20, 1.08 | 8.90, 1.79 | 23.9 21.2 25.4 | 215 |
| 80 | 8.74, 1.21 | 6.60, 0.99 | 9.20, 2.59 | 24.7 19.7 26.6 | 275 |
| 85 | 9.15, 3.29 | 6.88, 1.20 | 8.81, 1.70 | 27.2 20.5 25.2 | 373 |
| 90 | 7.00, 2.18 | 6.83, 0.98 | 8.62, 1.32 | 21.7 20.2 24.6 | 308 |
| 95 | 8.36, 1.66 | 7.53, 0.74 | 10.22, 2.21 | 24.2 21.8 28.1 | 304 |
| 100 | 8.94, 2.39 | 8.45, 1.61 | 9.09, 3.98 | 25.9 24.4 27.8 | 551 |
| 105 | 7.45, 2.97 | 7.38, 2.83 | 7.82, 2.65 | 23.7 23.4 24.0 | 666 |
| 110 | 8.56, 2.74 | 7.66, 3.81 | 8.67, 3.68 | 25.5 25.3 26.8 | 803 |
| 115 | 9.96, 4.81 | 7.31, 3.84 | 7.90, 2.24 | 30.1 24.8 23.7 | 879 |
| 120 | 5.31, 6.47 | 3.40, 4.22 | 9.88, 2.34 | 28.4 20.9 27.6 | 1313 |
| 125 | 4.44, 5.64 | 4.37, 1.65 | 9.14, 6.74 | 25.8 14.3 31.7 | 1368 |
| 130 | 3.70, 2.40 | 5.31, 1.57 | 6.89, 3.65 | 14.7 16.8 23.8 | 876 |
| 135 | 5.04, 1.75 | 5.56, 1.29 | 8.23, 3.62 | 16.4 17.1 26.0 | 720 |
| 140 | 5.74, 1.56 | 5.99, 1.28 | 6.47, 3.86 | 17.9 18.3 23.4 | 769 |
| 145 | 6.70, 2.00 | 7.00, 1.51 | 8.14, 2.98 | 20.8 21.1 25.0 | 717 |
| 150 | 6.12, 2.26 | 7.00, 2.79 | 9.09, 3.29 | 19.9 22.6 27.1 | 945 |
| 155 | 6.60, 2.65 | 5.95, 3.16 | 9.47, 5.55 | 21.5 21.1 30.4 | 1299 |
| 160 | 6.36, 1.86 | 6.36, 2.35 | 8.11, 4.96 | 19.9 20.6 27.8 | 1112 |
| 165 | 7.74, 1.76 | 7.45, 3.27 | 10.47, 5.81 | 23.0 24.1 31.9 | 1222 |
| 170 | 9.62, 3.56 | 8.12, 5.08 | 12.07, 11.29 | 28.2 28.0 39.7 | 2074 |
| 175 | 6.86, 7.76 | 4.68, 7.84 | -0.11, 13.46 | 31.9 31.7 47.3 | 3973 |
| 180 | 4.49, 5.54 | 1.76, 5.39 | 0.21, 6.42 | 25.5 26.7 34.2 | 3248 |
| 185 | 4.18, 4.16 | 1.57, 3.31 | 1.69, 4.32 | 21.1 18.1 22.6 | 2451 |
| 190 | 4.58, 3.98 | 2.63, 1.88 | 3.14, 4.24 | 21.0 10.5 20.9 | 1946 |
| 195 | 4.08, 2.78 | 3.50, 1.30 | 3.60, 4.79 | 16.6 10.9 23.0 | 1707 |
| 200 | 5.19, 1.94 | 4.17, 1.27 | 1.80, 4.33 | 17.1 12.9 22.4 | 1615 |
| 205 | 6.70, 2.29 | 5.13, 1.28 | 2.60, 2.96 | 21.2 15.9 15.5 | 1319 |
| 210 | 8.41, 3.83 | 5.87, 1.86 | 3.97, 3.15 | 26.6 18.7 17.6 | 1553 |
| 215 | 7.00, 7.70 | 6.99, 3.08 | 3.54, 3.67 | 31.8 23.0 18.9 | 2483 |
| 220 | 3.61, 7.94 | 5.75, 6.07 | 3.00, 4.50 | 32.4 27.6 22.0 | 3537 |
| 225 | 1.90, 4.64 | 3.07, 5.42 | 2.35, 3.13 | 23.6 25.3 16.3 | 3193 |
| 230 | 3.06, 4.04 | 1.86, 4.12 | 2.78, 2.31 | 20.1 21.4 12.7 | 2698 |
| 235 | 3.46, 3.65 | 2.02, 2.19 | 3.42, 2.17 | 18.8 11.5 13.3 | 2108 |
| 240 | 3.89, 3.62 | 3.53, 1.87 | 3.49, 1.83 | 19.1 12.6 12.4 | 1809 |
| 245 | 4.03, 5.41 | 4.16, 3.60 | 4.32, 1.98 | 25.0 19.3 14.9 | 2514 |
| 250 | 1.35, 4.66 | 1.43, 3.30 | 3.98, 2.39 | 24.9 18.4 15.2 | 3080 |
| 255 | 1.85, 3.35 | 1.86, 1.49 | 4.22, 1.92 | 17.8 7.5 14.5 | 2095 |
| 260 | 1.79, 2.73 | 2.74, 0.97 | 4.31, 1.79 | 14.6 7.5 14.4 | 1712 |
| 265 | 1.89, 1.98 | 3.33, 0.96 | 4.90, 1.27 | 10.2 9.6 15.2 | 1325 |
| 270 | 2.63, 1.22 | 3.72, 0.89 | 5.84, 1.32 | 7.9 10.8 17.9 | 981 |
| 275 | 3.41, 1.04 | 4.21, 0.77 | 6.62, 1.76 | 10.0 12.4 20.4 | 930 |
| 280 | 4.20, 0.97 | 4.98, 0.86 | 7.38, 1.90 | 12.6 15.0 22.3 | 909 |
| 285 | 5.20, 1.26 | 5.97, 1.37 | 9.18, 2.69 | 16.1 18.3 26.6 | 1186 |
| 290 | 6.03, 2.46 | 6.98, 3.06 | 11.13, 5.95 | 20.0 22.9 32.8 | 2335 |
| 295 | 5.54, 3.43 | 5.45, 5.73 | 7.74, 11.06 | 21.0 26.6 38.0 | 4331 |
| 300 | 5.11, 4.09 | 2.52, 5.37 | 4.22, 9.32 | 22.0 25.5 35.3 | 4885 |
| 305 | 4.39, 4.49 | 1.87, 3.54 | 3.28, 10.00 | 22.3 18.7 37.4 | 4994 |
| 310 | 3.60, 4.16 | 2.01, 2.42 | 0.56, 8.19 | 20.8 12.7 37.5 | 4785 |
| 315 | 3.70, 3.12 | 2.83, 1.63 | 0.75, 6.34 | 17.1 10.0 32.3 | 3827 |
| 320 | 5.26, 3.11 | 3.75, 1.53 | 1.07, 5.88 | 19.7 12.2 30.0 | 3493 |
| 325 | 5.78, 5.66 | 4.80, 1.88 | 1.83, 6.17 | 26.6 15.9 29.3 | 4101 |
| 330 | 3.27, 5.31 | 5.78, 3.08 | 0.75, 6.37 | 24.8 20.6 32.4 | 4869 |
| 335 | 4.60, 4.78 | 5.78, 5.47 | -0.02, 5.89 | 23.4 26.2 33.6 | 5291 |
| 340 | 5.27, 6.94 | 2.13, 7.66 | 0.04, 5.75 | 29.5 33.2 33.0 | 6705 |
| 345 | 2.92, 10.79 | 0.25, 5.02 | -1.35, 6.16 | 39.3 30.0 39.8 | 7997 |
| 350 | -2.73, 8.75 | 0.04, 3.59 | -2.33, 3.62 | 47.8 26.0 45.5 | 8198 |
| 355 | -3.63, 4.59 | 0.41, 2.36 | -1.01, 2.48 | 53.0 17.8 33.6 | 6741 |
| 360 | -2.14, 2.41 | 1.22, 2.12 | -0.22, 2.68 | 48.3 12.0 24.8 | 5470 |
| 365 | -0.79, 1.68 | 1.16, 2.11 | -0.54, 3.02 | 32.3 12.1 28.8 | 5017 |
| 370 | 0.35, 1.71 | 1.56, 1.60 | -0.48, 2.47 | 14.6 8.0 27.0 | 4094 |
| 375 | 0.76, 2.61 | 2.04, 1.82 | -0.87, 2.47 | 17.0 9.5 31.9 | 4556 |
| 380 | -0.38, 2.59 | 1.91, 2.15 | -0.94, 1.51 | 26.2 11.2 36.3 | 4910 |
| 385 | -0.22, 1.57 | 1.70, 1.76 | -0.42, 0.92 | 21.9 9.0 29.6 | 3879 |
| 390 | 0.27, 1.24 | 2.26, 1.64 | 0.13, 0.72 | 12.8 8.8 13.7 | 2893 |
| 395 | 0.73, 1.22 | 2.55, 2.26 | 0.56, 0.70 | 7.7 12.1 5.3 | 2738 |
| 400 | 0.79, 1.43 | 2.06, 2.59 | 0.84, 0.82 | 9.0 13.6 4.0 | 3095 |
| 405 | 0.62, 1.16 | 1.43, 2.60 | 0.96, 0.88 | 8.1 14.4 4.0 | 3189 |
| 410 | 0.99, 0.82 | 1.44, 1.79 | 1.17, 0.80 | 3.5 9.3 3.0 | 2388 |
| 415 | 1.49, 0.88 | 2.15, 1.87 | 1.55, 1.04 | 3.7 9.8 4.6 | 2325 |
| 420 | 1.81, 1.27 | 2.08, 2.69 | 1.38, 1.57 | 6.2 14.1 7.9 | 3266 |
| 425 | 1.90, 1.98 | 1.67, 3.09 | 1.12, 1.61 | 10.3 16.7 8.8 | 4023 |
| 430 | 0.64, 2.68 | 0.17, 3.54 | 0.51, 1.75 | 18.1 25.0 13.3 | 5652 |
| 435 | -0.16, 1.45 | -0.70, 1.90 | 0.18, 0.96 | 20.9 30.0 13.1 | 4912 |
| 440 | 0.18, 0.71 | -0.22, 0.93 | 0.46, 0.49 | 12.5 23.4 5.2 | 2982 |
| 445 | 0.53, 0.41 | 0.25, 0.55 | 0.74, 0.31 | 3.8 10.3 1.3 | 1603 |
| 450 | 0.80, 0.28 | 0.59, 0.36 | 0.95, 0.22 | 0.9 2.8 0.3 | 925 |
| 455 | 1.00, 0.21 | 0.85, 0.27 | 1.12, 0.16 | 0.3 0.7 0.2 | 615 |
| 460 | 1.17, 0.16 | 1.05, 0.20 | 1.26, 0.13 | 0.3 0.3 0.4 | 450 |
| 465 | 1.30, 0.13 | 1.21, 0.16 | 1.37, 0.11 | 0.5 0.4 0.7 | 351 |
| 470 | 1.42, 0.11 | 1.35, 0.14 | 1.47, 0.10 | 0.8 0.6 1.0 | 285 |
| 475 | 1.52, 0.10 | 1.46, 0.11 | 1.56, 0.08 | 1.1 0.9 1.3 | 239 |
| 480 | 1.60, 0.08 | 1.56, 0.10 | 1.64, 0.07 | 1.4 1.3 1.5 | 205 |
| 485 | 1.68, 0.07 | 1.65, 0.09 | 1.71, 0.07 | 1.7 1.6 1.8 | 179 |
| 490 | 1.75, 0.07 | 1.72, 0.08 | 1.78, 0.06 | 1.9 1.9 2.1 | 159 |
| 495 | 1.81, 0.06 | 1.79, 0.07 | 1.84, 0.06 | 2.2 2.1 2.3 | 142 |
| 500 | 1.87, 0.06 | 1.85, 0.06 | 1.89, 0.05 | 2.4 2.4 2.5 | 128 |
| 505 | 1.93, 0.05 | 1.91, 0.06 | 1.94, 0.05 | 2.6 2.6 2.7 | 117 |
| 510 | 1.97, 0.05 | 1.96, 0.05 | 1.99, 0.04 | 2.8 2.8 2.9 | 107 |
| 515 | 2.02, 0.04 | 2.01, 0.05 | 2.04, 0.04 | 3.0 3.0 3.1 | 99.0 |
| 520 | 2.06, 0.04 | 2.05, 0.04 | 2.08, 0.04 | 3.2 3.2 3.3 | 91.8 |
| 525 | 2.10, 0.04 | 2.09, 0.04 | 2.12, 0.04 | 3.4 3.3 3.4 | 85.5 |

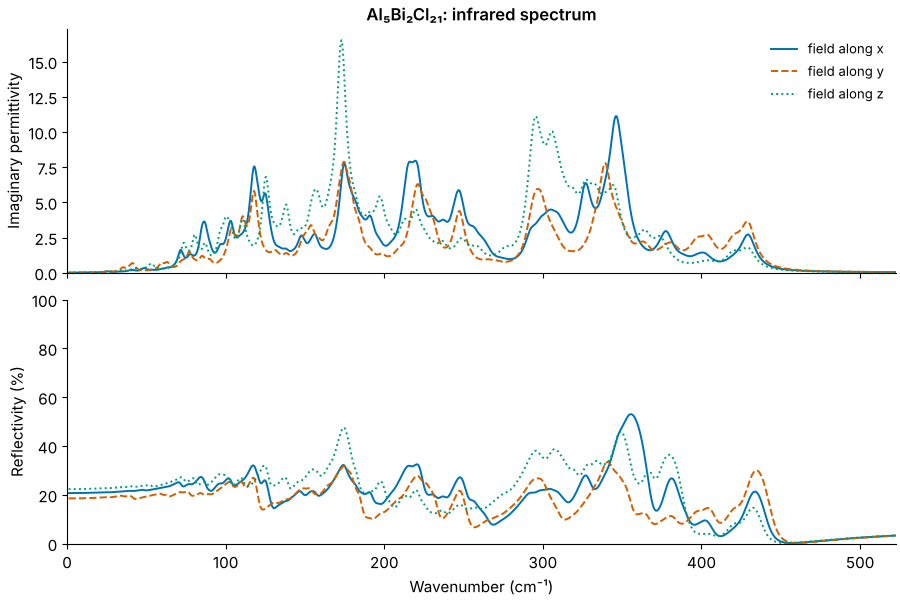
The imaginary permittivity (top) and the reflectivity at normal incidence (bottom) of ordering F1-28 (P1), for light polarised along each Cartesian axis. Each line has an assumed width of 3 cm⁻¹ plus 2% of its frequency.

Without damping, the widest bands of negative permittivity are 430–441 cm⁻¹ along x; 430–444 cm⁻¹ along y; 345–356 cm⁻¹ along z.

#### Error bars

The whole strength is 8007 ± 378 km/mol per formula unit. Worked out again, it changes by 377.2 with the Born charges raised by the program's estimate of their error.

The error bars are numerical, and rounded up. They leave out the functional's own error, which is usually the larger, and all effects of temperature.

### The polymorph's average

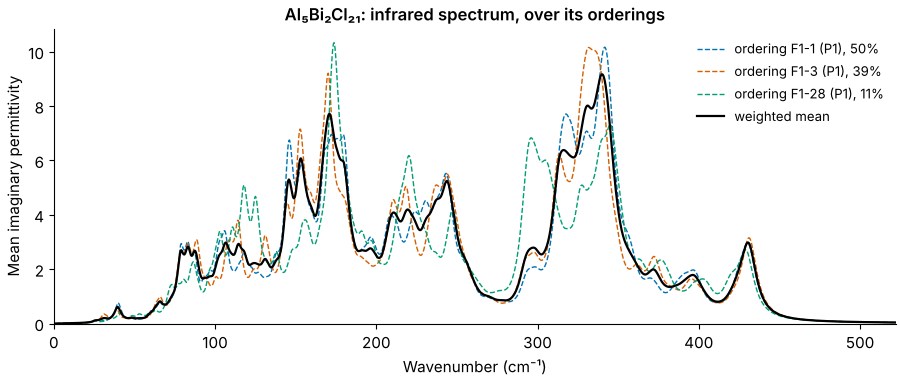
The infrared spectrum of each ordering that was calculated, with the share of the polymorph that it stands for at 300 K, and their mean, weighted by those shares alone. Real disorder would also widen the lines.

### Limits

Widths are assumed. Overtones, combinations, free carriers and the shifts that a powder's grains cause are left out.

## Raman spectrum: polymorph F1 of Al5Bi2Cl21

Polymorph F1 of Al5Bi2Cl21 has several orderings, and each that is calculated stands for those nearest to it. At 300 K, ordering F1-1 (P1) stands for 50%, ordering F1-3 (P1) stands for 39% and ordering F1-28 (P1) stands for 11% of the polymorph.

### Ordering F1-1 (P1)

#### The Raman tensors

A vibration scatters light if it changes the polarisability. The modes are from r²SCAN+rVV10. Third-order perturbation theory in r²SCAN, in our DFT code, gives how a shift of each atom changes the cell's polarisability. It bounds its own error by the change between its k-meshes and by a sum rule.

It returned these slopes of the polarisability in Å², for a shift of each atom along each axis, and 0.229 Å² as the bound on any one's error. They were then made to sum to zero over the atoms, and averaged over the symmetry.

| Atom | Shift | xx | yy | zz | yz | xz | xy |
| --- | --- | --- | --- | --- | --- | --- | --- |
| Al1 | x | 0.1635 | -2.5519 | 2.5536 | 1.3478 | 0.8636 | -0.1848 |
| Al1 | y | -0.3403 | 1.0301 | 2.3857 | -0.0479 | 1.3032 | 0.4895 |
| Al1 | z | 2.3043 | -1.3491 | -3.2542 | 0.3915 | -0.7797 | -0.4742 |
| Al2 | x | 0.0642 | 1.1113 | -0.5867 | -0.5124 | -0.3341 | 0.0642 |
| Al2 | y | -0.0474 | 0.1674 | -0.5070 | -0.1354 | -0.3301 | -0.0194 |
| Al2 | z | 0.0755 | 0.2143 | 0.9480 | -0.0750 | 0.2145 | 0.2498 |
| Al3 | x | -1.8435 | 1.7176 | -2.5856 | -0.2564 | -0.4040 | -0.0453 |
| Al3 | y | 1.6892 | -1.8006 | -2.9034 | 0.5255 | -0.7465 | -0.2541 |
| Al3 | z | -0.2738 | 0.4808 | 0.7565 | 0.2914 | 0.5173 | 0.2354 |
| Al4 | x | -0.1272 | -0.2787 | 1.2829 | -0.3981 | -0.1196 | -0.1672 |
| Al4 | y | -1.4678 | 0.5077 | 0.5058 | -0.3407 | -0.4668 | -0.2156 |
| Al4 | z | 0.8174 | -0.7341 | -0.5996 | 0.4174 | 0.2053 | -0.1056 |
| Al5 | x | -0.0204 | -0.5389 | 0.1501 | 0.5470 | -0.1251 | 0.1043 |
| Al5 | y | -1.7520 | -1.1360 | 1.9979 | 0.6753 | 0.2291 | -0.1917 |
| Al5 | z | 1.8855 | -0.9379 | 2.0826 | 0.4402 | 0.2516 | 0.9197 |
| Al6 | x | 2.3247 | 1.2373 | -0.8203 | -1.2118 | 0.0192 | 0.6092 |
| Al6 | y | -0.0784 | 0.7368 | -0.1612 | -0.1989 | -0.2142 | 0.1635 |
| Al6 | z | -0.7618 | 1.6984 | 0.9553 | -0.4693 | -0.0705 | 0.9847 |
| Al7 | x | -2.2280 | -1.7019 | -0.0320 | 1.9341 | 0.0579 | -0.3716 |
| Al7 | y | 0.4889 | -0.6381 | -0.3672 | 0.3100 | 0.0835 | 0.1463 |
| Al7 | z | 1.9389 | -2.2263 | -3.0091 | 1.2609 | 0.1460 | -0.6206 |
| Al8 | x | 1.8896 | 1.7504 | -0.2532 | -1.9500 | -0.1206 | 0.4609 |
| Al8 | y | 0.6442 | 2.1196 | -1.7251 | -1.1824 | 0.1793 | 0.2564 |
| Al8 | z | -3.6745 | 1.7196 | 1.8604 | -0.9318 | -0.1563 | -0.6802 |
| Al9 | x | 0.1107 | -0.3525 | 0.0644 | 0.1874 | -0.1184 | 0.2042 |
| Al9 | y | -0.7641 | -2.4732 | 0.5353 | 1.3616 | -0.5054 | -0.2692 |
| Al9 | z | 3.1647 | -1.3530 | 2.0125 | 0.8450 | 1.0512 | 0.7574 |
| Al10 | x | -0.1215 | 0.4291 | -0.4268 | 0.0443 | -0.0152 | 0.1064 |
| Al10 | y | 2.3562 | 1.6127 | -1.5992 | -0.6425 | 0.1882 | 0.6579 |
| Al10 | z | -2.3770 | 0.9213 | -2.5033 | -0.5181 | -0.8222 | -0.8662 |
| Cl1 | x | 1.0047 | 0.9625 | 1.0078 | 0.1808 | 0.7181 | -2.9603 |
| Cl1 | y | -3.9227 | -10.3796 | -3.5497 | 1.1718 | -0.1121 | -1.3806 |
| Cl1 | z | 0.2775 | -0.3461 | 2.4063 | -2.7302 | 0.7590 | 1.2495 |
| Cl2 | x | 0.2559 | -0.0276 | -0.3461 | -0.4189 | -0.6471 | 3.2387 |
| Cl2 | y | 2.8070 | 8.5363 | 3.4973 | -0.6707 | -0.1382 | 1.0509 |
| Cl2 | z | 0.1443 | 0.9236 | -2.6663 | 2.8109 | -0.1031 | -0.7738 |
| Cl3 | x | -10.9702 | -4.1054 | -3.3507 | -0.3078 | -1.2876 | -0.2435 |
| Cl3 | y | 0.6960 | 1.8073 | 0.4625 | 0.2763 | -1.4453 | -3.9052 |
| Cl3 | z | 1.2108 | 0.7731 | 0.9956 | 0.1635 | -1.8561 | -0.5149 |
| Cl4 | x | 6.6610 | 3.7194 | 3.0861 | 0.2565 | -0.9358 | 0.8400 |
| Cl4 | y | -0.2547 | 0.2226 | -0.1486 | -0.8274 | 0.4203 | 3.7946 |
| Cl4 | z | -1.6399 | -1.5048 | 0.0237 | -0.3931 | 2.6924 | 0.3831 |
| Cl5 | x | 2.6757 | 2.5651 | 1.1952 | 0.2972 | 0.3043 | -1.1024 |
| Cl5 | y | -1.4028 | -3.6984 | -1.7920 | 0.2917 | 0.5379 | 1.0171 |
| Cl5 | z | 0.2333 | -0.5492 | -0.2965 | -0.1300 | 0.4700 | 0.4490 |
| Cl6 | x | -3.5923 | -2.6863 | -1.2182 | -0.3215 | 0.9527 | -0.1611 |
| Cl6 | y | 0.8538 | 1.4302 | 0.7074 | 1.0052 | -0.3545 | -1.4232 |
| Cl6 | z | 1.6173 | 2.0581 | 1.7703 | 0.4997 | -0.3959 | -0.4053 |
| Cl7 | x | 0.3285 | 0.7520 | 0.2791 | 0.3210 | -0.6373 | -1.1593 |
| Cl7 | y | -2.1969 | -3.8571 | -2.3034 | -0.2245 | 0.0845 | 0.1219 |
| Cl7 | z | -1.5338 | -1.1069 | -2.4512 | -0.8569 | -0.1991 | 0.0434 |
| Cl8 | x | -0.6465 | -0.3631 | -1.2542 | -0.4618 | -0.0536 | 0.8644 |
| Cl8 | y | 2.1557 | 3.4916 | 2.0861 | 0.3625 | -0.5744 | -0.0983 |
| Cl8 | z | 1.1012 | 0.8434 | 2.9931 | 0.6149 | 0.2023 | -0.6103 |
| Cl9 | x | -0.3470 | -1.9250 | -0.5080 | -0.7776 | -0.6946 | 3.2967 |
| Cl9 | y | 3.0691 | 7.1095 | 3.5655 | -1.4877 | -0.4863 | 0.0329 |
| Cl9 | z | -0.3946 | -0.2783 | -2.9347 | 3.5126 | -0.1810 | -0.6486 |
| Cl10 | x | 2.9821 | 1.6887 | 2.7362 | 0.0676 | -0.6228 | -0.7577 |
| Cl10 | y | -2.6171 | -0.8245 | -1.0322 | -0.9307 | 0.4192 | 0.6627 |
| Cl10 | z | -2.4038 | -1.7481 | -3.2628 | -0.1193 | 0.4474 | -0.0932 |
| Cl11 | x | 3.3852 | 2.3647 | 2.0375 | -0.2220 | -0.3560 | -0.9480 |
| Cl11 | y | -3.2755 | -3.1219 | -2.0306 | -0.1193 | 0.0516 | 0.5627 |
| Cl11 | z | -0.8640 | -0.3056 | 1.2838 | -0.6424 | 0.6691 | 0.3927 |
| Cl12 | x | -0.0768 | -1.1561 | -0.3530 | -1.1364 | 2.6710 | 1.2298 |
| Cl12 | y | 1.6748 | 2.8273 | 1.5611 | 2.6458 | -0.2580 | -0.4166 |
| Cl12 | z | 3.2223 | 3.0990 | 10.4089 | -0.6402 | 0.7448 | -0.0704 |
| Cl13 | x | -1.0540 | 0.2616 | -0.7598 | -0.3254 | -2.5909 | -1.2766 |
| Cl13 | y | -1.7505 | -3.1382 | -1.5163 | -2.7768 | -0.2215 | -0.2425 |
| Cl13 | z | -2.4049 | -3.0670 | -6.6087 | -0.0546 | -1.3365 | -0.0290 |
| Cl14 | x | -0.3820 | -1.0238 | -0.0846 | -0.0937 | 3.3420 | 0.8439 |
| Cl14 | y | 1.3499 | 2.8004 | 2.2921 | 3.2285 | -0.7807 | -0.3760 |
| Cl14 | z | 3.5369 | 2.6103 | 6.4059 | 0.7845 | 0.9325 | 0.3493 |
| Cl15 | x | -6.4948 | -6.7398 | -2.2656 | -0.5084 | -1.4396 | 4.2301 |
| Cl15 | y | 5.5497 | 4.4426 | 1.5598 | 0.4745 | -1.3350 | -5.1466 |
| Cl15 | z | -0.1376 | 1.2957 | -1.7502 | 2.3592 | -2.6490 | -1.1639 |
| Cl16 | x | 9.4027 | 2.3579 | 4.0004 | 0.3896 | -0.4027 | 0.6939 |
| Cl16 | y | -2.1102 | -0.9562 | -1.2015 | -0.4750 | 0.8305 | 3.3351 |
| Cl16 | z | -1.2359 | -0.9265 | -0.5304 | -0.5272 | 3.5238 | 1.5519 |
| Cl17 | x | 3.1604 | 1.5258 | 1.9883 | 0.6672 | 0.6877 | -0.8512 |
| Cl17 | y | -1.9203 | -2.7430 | -1.4670 | -0.3310 | 0.5860 | 0.8734 |
| Cl17 | z | 0.0115 | -0.1012 | 0.2811 | -0.6380 | 0.8300 | 0.5509 |
| Cl18 | x | -2.8774 | -1.9118 | -1.3946 | -0.6536 | 0.6079 | 0.1754 |
| Cl18 | y | 0.6253 | 1.6771 | 1.0039 | 0.7167 | -0.3518 | -1.0429 |
| Cl18 | z | 0.7421 | 1.6808 | 2.7013 | -0.0326 | -0.6302 | -0.6382 |
| Cl19 | x | 0.6629 | 0.5822 | 0.7873 | 0.2871 | -0.7748 | -0.9337 |
| Cl19 | y | -2.1405 | -3.3688 | -2.2731 | -0.4838 | 0.5467 | 0.1670 |
| Cl19 | z | -1.4720 | -0.5574 | -2.1048 | -1.2175 | -0.2009 | 0.4373 |
| Cl20 | x | 0.8279 | -0.4285 | 0.4459 | -0.0865 | 3.2227 | 1.4066 |
| Cl20 | y | 1.6924 | 3.0671 | 1.3352 | 2.7135 | -0.2229 | 0.0298 |
| Cl20 | z | 3.0218 | 2.6633 | 8.3574 | 0.4346 | 1.6323 | 0.3464 |
| Cl21 | x | -3.6515 | -1.9969 | -2.2337 | 0.0074 | 0.1511 | 0.7170 |
| Cl21 | y | 3.2998 | 2.6758 | 2.3797 | -0.1135 | 0.0713 | -0.8926 |
| Cl21 | z | 1.1285 | -0.1989 | -1.1132 | 1.1945 | -0.7482 | -0.4488 |
| Cl22 | x | 0.3061 | 1.1949 | 1.4269 | 1.3341 | -3.3302 | -1.4503 |
| Cl22 | y | -1.7537 | -2.6126 | -0.9452 | -3.1251 | 0.6523 | 0.4154 |
| Cl22 | z | -3.1967 | -3.2747 | -10.8989 | 1.2895 | 0.1749 | -0.1829 |
| Cl23 | x | 0.5305 | 2.2685 | 0.2872 | 0.0735 | -0.2417 | -2.9307 |
| Cl23 | y | -4.9497 | -6.1629 | -3.8663 | 1.2377 | -0.1781 | 1.0900 |
| Cl23 | z | -0.7414 | 1.1896 | 4.1430 | -3.6177 | 0.1777 | 0.0277 |
| Cl24 | x | -0.7169 | -1.1808 | -1.1865 | -0.7024 | 3.0283 | 1.0699 |
| Cl24 | y | 2.4473 | 1.2414 | -0.5774 | 2.6813 | -0.5410 | -0.3374 |
| Cl24 | z | 3.8362 | 2.1703 | 8.5593 | -0.6726 | 0.1405 | 0.0272 |
| Cl25 | x | 0.3007 | 0.7651 | 0.1528 | 0.1638 | -3.4132 | -1.0606 |
| Cl25 | y | -1.8640 | -2.1779 | -2.0257 | -2.9390 | 0.7300 | 0.5955 |
| Cl25 | z | -3.2717 | -2.3847 | -9.0324 | -0.2176 | -1.4688 | -0.2412 |
| Cl26 | x | -0.1263 | -0.5470 | -0.4301 | -0.0917 | 0.5775 | 1.2264 |
| Cl26 | y | 2.7737 | 3.5201 | 2.0500 | 0.5995 | 0.1214 | 0.0865 |
| Cl26 | z | 1.0221 | 1.4966 | 2.4030 | 0.4053 | -0.0898 | -0.0884 |
| Cl27 | x | -3.6762 | -2.2466 | -1.4350 | -0.0797 | 0.5061 | 0.8488 |
| Cl27 | y | 3.0333 | 2.5618 | 1.7579 | 0.1215 | -0.4460 | -0.8749 |
| Cl27 | z | 1.1780 | 0.3704 | -0.7089 | 0.3879 | -0.6153 | -0.4939 |
| Cl28 | x | 0.9379 | 1.7048 | -0.6855 | 1.7595 | -2.9822 | -1.1814 |
| Cl28 | y | -1.5504 | -3.1279 | -1.4146 | -2.2397 | 0.4072 | 0.6177 |
| Cl28 | z | -2.4589 | -2.5387 | -9.4850 | 0.2932 | -1.0507 | 0.3556 |
| Cl29 | x | 8.4734 | 3.2418 | 3.3077 | 0.0679 | 1.0474 | 0.3949 |
| Cl29 | y | -1.7501 | -0.5520 | -0.5878 | -0.6682 | 0.9842 | 3.7832 |
| Cl29 | z | -0.1299 | -0.6148 | 0.2301 | -0.0267 | 3.0558 | 0.4543 |
| Cl30 | x | -9.6187 | -3.3085 | -4.4039 | -0.3937 | 0.6714 | -1.4497 |
| Cl30 | y | 0.3478 | 0.1156 | 0.5733 | 0.6871 | -0.8346 | -3.5779 |
| Cl30 | z | 0.7730 | 0.9133 | 1.0043 | 0.1732 | -3.5204 | -1.1339 |
| Cl31 | x | 0.0722 | 0.8924 | 1.0510 | 0.1571 | -0.5041 | -0.5569 |
| Cl31 | y | -2.1329 | -3.8504 | -2.8235 | -0.4038 | 0.1585 | 0.0125 |
| Cl31 | z | -1.6815 | -1.6532 | -1.3891 | -0.6516 | 0.5075 | -0.0267 |
| Cl32 | x | -0.9632 | -1.7542 | -1.1507 | -0.0931 | -0.6861 | 3.8861 |
| Cl32 | y | 4.8113 | 10.4353 | 3.2911 | -1.7597 | -0.3568 | 0.4394 |
| Cl32 | z | -0.1274 | 0.4073 | -2.2136 | 2.6470 | -0.4243 | -1.1603 |
| Cl33 | x | -2.8407 | -2.0425 | -1.3889 | -1.0242 | -0.1720 | 0.3975 |
| Cl33 | y | 0.8434 | 3.3186 | 2.4503 | 0.3375 | -0.7152 | -1.1029 |
| Cl33 | z | 0.1422 | 0.1667 | -0.1317 | 0.9532 | -0.4962 | -0.4221 |
| Cl34 | x | 3.2422 | 1.9216 | 1.3357 | 0.5842 | -0.6141 | -0.0934 |
| Cl34 | y | -0.7774 | -1.1665 | -0.6686 | -0.7018 | 0.5061 | 1.1509 |
| Cl34 | z | -1.5206 | -1.6721 | -2.1851 | -0.1087 | 0.5498 | 0.4072 |
| Cl35 | x | 6.9880 | 5.7138 | 1.3915 | 0.5671 | 1.3483 | -2.1978 |
| Cl35 | y | -4.8076 | -7.2167 | -3.2133 | 1.8093 | 0.8975 | 3.5198 |
| Cl35 | z | -0.4410 | -0.6318 | 1.0622 | -2.2840 | 1.9109 | 0.8529 |
| Cl36 | x | -8.9737 | -3.3357 | -4.3340 | 0.3113 | 0.6765 | -1.4493 |
| Cl36 | y | 0.3498 | -1.1131 | 0.6264 | 0.5280 | -0.0430 | -4.2481 |
| Cl36 | z | 2.4324 | 1.1938 | -0.2628 | 0.1567 | -2.7276 | -0.2311 |
| Cl37 | x | -0.4575 | -0.3791 | 1.1807 | 0.7831 | 1.0690 | -3.3481 |
| Cl37 | y | -3.4840 | -9.3801 | -4.2634 | 0.8281 | 0.1162 | -1.5304 |
| Cl37 | z | 0.0037 | -0.8522 | 1.5669 | -2.7464 | 0.0599 | 1.0297 |
| Cl38 | x | -0.2328 | -1.5151 | -1.0340 | -0.1770 | 0.4142 | 0.4168 |
| Cl38 | y | 2.0780 | 4.1120 | 3.0324 | 0.7372 | 0.2801 | -0.1019 |
| Cl38 | z | 1.2232 | 2.3759 | 2.3458 | 0.5157 | -0.2182 | 0.2885 |
| Cl39 | x | -2.8043 | -2.9652 | -2.2941 | 0.2400 | -0.3623 | 0.8125 |
| Cl39 | y | 1.7771 | 3.5858 | 2.4901 | 0.1520 | -0.1972 | -0.8957 |
| Cl39 | z | -0.6288 | 0.8524 | -0.9498 | 0.2525 | -1.1238 | -0.3650 |
| Cl40 | x | 3.1335 | 2.5818 | 2.2926 | -0.0329 | -0.7561 | 0.1926 |
| Cl40 | y | -0.3568 | -0.9246 | -1.6032 | -0.9092 | 0.0705 | 1.3545 |
| Cl40 | z | -1.8900 | -2.2487 | -2.5327 | -0.4848 | 0.3581 | 0.0050 |
| Cl41 | x | 2.7060 | 1.9639 | 1.7577 | 0.6552 | 0.2916 | -0.6056 |
| Cl41 | y | -1.3694 | -3.8365 | -2.2593 | -0.0751 | 0.6402 | 0.8257 |
| Cl41 | z | -0.0093 | -0.0796 | 0.7557 | -1.0036 | 0.6316 | 0.4458 |
| Cl42 | x | -2.7284 | -1.9214 | -2.3799 | -0.0215 | 0.9336 | 0.3470 |
| Cl42 | y | 0.7935 | 0.7158 | 1.5624 | 0.7887 | -0.1606 | -1.2242 |
| Cl42 | z | 1.8779 | 2.0132 | 3.0309 | 0.0752 | -0.4055 | -0.0418 |
| Bi1 | x | 1.7286 | 0.4338 | 1.6793 | 0.0935 | -1.1897 | 1.5647 |
| Bi1 | y | 0.8337 | 2.2405 | 2.2756 | 0.5179 | -0.0830 | 1.2779 |
| Bi1 | z | 1.3954 | -0.2718 | 3.5872 | -1.7196 | -0.8776 | -0.2013 |
| Bi2 | x | 6.1782 | 3.7213 | 1.2772 | 0.4480 | 1.6652 | -1.8531 |
| Bi2 | y | -1.3877 | -4.8497 | -2.4142 | -0.7240 | 1.5711 | 0.5360 |
| Bi2 | z | -3.9728 | -0.8586 | -4.7445 | 0.0299 | 0.2183 | 1.9114 |
| Bi3 | x | -0.3704 | -2.6363 | 2.3578 | -1.5767 | -1.8379 | 0.8153 |
| Bi3 | y | 0.7183 | 6.1954 | 4.0294 | -0.7400 | 0.3365 | 2.4374 |
| Bi3 | z | 0.5792 | -1.8697 | 1.2008 | -0.8692 | -1.3363 | -1.8911 |
| Bi4 | x | -2.5548 | 2.1920 | -1.9171 | 0.0621 | 1.9428 | -1.7183 |
| Bi4 | y | 2.4658 | 0.8020 | 1.2259 | -1.5111 | -0.9036 | -1.7364 |
| Bi4 | z | -1.6536 | 2.1095 | 1.4880 | 1.1787 | 1.4089 | -0.0828 |

Summing over the atoms with a mode's eigenvector, over the roots of the masses, gives its Raman tensor, in Å²/√amu. A degenerate mode has one for each partner.

| cm⁻¹ | Symmetry | xx | yy | zz | yz | xz | xy |
| --- | --- | --- | --- | --- | --- | --- | --- |
| 26.4 | A | -0.095 | -0.027 | -0.048 | -0.019 | 0.057 | 0.049 |
| 28.7 | A | -0.108 | -0.036 | 0.005 | -0.042 | 0.044 | 0.016 |
| 32.8 | A | 0.019 | 0.086 | -0.017 | 0.006 | 0.072 | -0.070 |
| 36.9 | A | 0.089 | 0.044 | -0.025 | 0.063 | -0.063 | -0.098 |
| 39.8 | A | -0.005 | 0.117 | -0.005 | 0.076 | 0.028 | -0.064 |
| 41.4 | A | -0.050 | -0.018 | 0.115 | -0.080 | -0.026 | -0.008 |
| 45.0 | A | -0.103 | 0.056 | 0.043 | -0.152 | -0.154 | -0.044 |
| 47.3 | A | -0.043 | 0.055 | 0.039 | -0.011 | -0.042 | -0.053 |
| 48.1 | A | -0.050 | 0.008 | 0.015 | 0.061 | -0.025 | -0.053 |
| 51.1 | A | 0.040 | -0.119 | 0.059 | -0.081 | 0.201 | -0.191 |
| 51.7 | A | -0.058 | -0.003 | 0.084 | -0.083 | 0.187 | -0.117 |
| 59.9 | A | 0.071 | -0.138 | 0.211 | -0.258 | -0.317 | 0.022 |
| 63.0 | A | 0.094 | -0.199 | 0.093 | -0.268 | -0.027 | -0.084 |
| 65.7 | A | -0.115 | -0.189 | 0.154 | -0.226 | -0.090 | -0.105 |
| 68.8 | A | 0.146 | 0.117 | -0.054 | 0.109 | -0.378 | -0.137 |
| 70.6 | A | -0.069 | 0.080 | 0.021 | -0.025 | -0.138 | 0.171 |
| 71.2 | A | -0.210 | -0.246 | 0.209 | -0.258 | -0.095 | -0.015 |
| 73.4 | A | -0.106 | -0.215 | 0.081 | -0.190 | 0.321 | 0.283 |
| 75.2 | A | -0.052 | -0.009 | -0.056 | 0.122 | -0.422 | -0.007 |
| 78.7 | A | -0.044 | 0.024 | -0.050 | -0.030 | -0.027 | 0.038 |
| 80.8 | A | -0.099 | 0.061 | -0.049 | -0.052 | -0.082 | 0.179 |
| 83.2 | A | -0.176 | -0.131 | 0.159 | -0.171 | -0.053 | 0.039 |
| 83.7 | A | -0.002 | -0.099 | -0.139 | -0.016 | -0.084 | -0.064 |
| 86.9 | A | -0.095 | -0.016 | 0.053 | 0.097 | 0.009 | -0.500 |
| 87.7 | A | 0.089 | 0.117 | -0.250 | 0.343 | 0.013 | -0.014 |
| 93.3 | A | -0.069 | 0.109 | -0.299 | 0.213 | -0.374 | 0.093 |
| 95.6 | A | 0.041 | -0.081 | 0.040 | -0.028 | 0.140 | -0.039 |
| 97.3 | A | 0.052 | -0.010 | -0.171 | 0.220 | 0.226 | 0.000 |
| 101.0 | A | 0.001 | -0.075 | 0.265 | -0.294 | 0.209 | 0.320 |
| 102.2 | A | 0.000 | 0.087 | -0.058 | 0.071 | -0.008 | -0.331 |
| 102.6 | A | -0.041 | 0.057 | -0.170 | 0.160 | -0.174 | 0.025 |
| 104.1 | A | 0.027 | -0.060 | -0.036 | 0.077 | 0.263 | 0.273 |
| 105.9 | A | -0.004 | 0.045 | -0.174 | 0.202 | 0.007 | -0.400 |
| 106.2 | A | -0.063 | 0.025 | -0.192 | 0.252 | -0.082 | -0.308 |
| 107.1 | A | 0.060 | 0.042 | -0.254 | 0.270 | -0.082 | 0.190 |
| 108.2 | A | -0.025 | 0.151 | -0.102 | 0.094 | -0.117 | 0.274 |
| 110.8 | A | -0.041 | -0.101 | 0.150 | -0.111 | 0.069 | -0.158 |
| 113.1 | A | -0.029 | -0.016 | 0.006 | 0.098 | 0.096 | 0.021 |
| 114.7 | A | -0.061 | 0.009 | 0.162 | 0.003 | 0.306 | -0.135 |
| 118.0 | A | 0.111 | 0.171 | -0.077 | -0.019 | 0.190 | 0.338 |
| 119.0 | A | 0.018 | 0.077 | 0.084 | -0.031 | -0.048 | -0.133 |
| 120.1 | A | 0.018 | -0.191 | 0.162 | -0.127 | 0.176 | 0.162 |
| 122.6 | A | -0.075 | 0.020 | 0.029 | -0.021 | -0.033 | -0.068 |
| 123.0 | A | -0.098 | -0.238 | -0.029 | 0.022 | -0.080 | -0.188 |
| 126.7 | A | 0.083 | 0.011 | 0.303 | -0.151 | 0.127 | 0.105 |
| 128.0 | A | -0.036 | 0.106 | 0.041 | 0.030 | -0.148 | -0.034 |
| 129.2 | A | 0.080 | -0.123 | 0.189 | 0.039 | 0.077 | -0.201 |
| 131.1 | A | 0.103 | -0.065 | -0.071 | -0.012 | 0.052 | 0.112 |
| 132.4 | A | 0.012 | -0.056 | 0.278 | -0.219 | 0.269 | 0.072 |
| 133.5 | A | -0.083 | -0.038 | 0.039 | -0.081 | -0.233 | -0.227 |
| 137.0 | A | -0.016 | 0.093 | -0.204 | 0.166 | -0.018 | -0.077 |
| 138.1 | A | -0.063 | -0.144 | -0.055 | 0.076 | 0.081 | 0.185 |
| 139.1 | A | -0.110 | 0.088 | 0.002 | -0.108 | -0.147 | 0.348 |
| 143.5 | A | -0.006 | 0.140 | 0.102 | 0.040 | 0.129 | 0.195 |
| 145.5 | A | -0.157 | 0.046 | -0.085 | -0.015 | 0.095 | 0.039 |
| 146.6 | A | 0.062 | -0.081 | -0.076 | 0.043 | -0.097 | -0.032 |
| 147.3 | A | 0.117 | -0.190 | 0.066 | -0.099 | -0.118 | -0.008 |
| 150.6 | A | -0.058 | -0.002 | 0.231 | -0.092 | 0.163 | 0.003 |
| 152.8 | A | 0.019 | 0.176 | 0.236 | -0.300 | -0.149 | 0.121 |
| 154.1 | A | 0.013 | 0.108 | -0.055 | 0.135 | 0.059 | -0.069 |
| 156.5 | A | -0.046 | 0.046 | -0.163 | 0.256 | 0.152 | 0.021 |
| 159.5 | A | 0.064 | 0.262 | -0.279 | 0.142 | -0.263 | 0.166 |
| 160.7 | A | 0.064 | -0.109 | 0.279 | -0.253 | 0.292 | 0.533 |
| 163.1 | A | -0.251 | -0.025 | -0.486 | 0.595 | -0.495 | -0.732 |
| 167.6 | A | -0.022 | 0.220 | 0.527 | -0.378 | 0.080 | 0.380 |
| 169.8 | A | -0.094 | -0.167 | -0.196 | 0.075 | -0.224 | -0.463 |
| 172.0 | A | 0.029 | -0.075 | 0.201 | -0.120 | 0.137 | 0.029 |
| 175.4 | A | 0.014 | -0.005 | 0.014 | 0.216 | -0.003 | -0.095 |
| 176.1 | A | -0.021 | 0.098 | 0.285 | 0.000 | 0.062 | -0.029 |
| 177.7 | A | -0.153 | -0.086 | -0.208 | 0.120 | 0.097 | -0.080 |
| 178.5 | A | -0.163 | -0.060 | -0.057 | 0.201 | 0.223 | -0.002 |
| 180.3 | A | -0.119 | -0.125 | 0.128 | -0.037 | 0.033 | 0.090 |
| 183.0 | A | -0.089 | 0.176 | 0.019 | 0.018 | 0.312 | 0.152 |
| 185.0 | A | 0.230 | 0.337 | 0.019 | 0.108 | 0.076 | 0.312 |
| 185.8 | A | -0.052 | 0.057 | 0.156 | 0.048 | -0.017 | 0.091 |
| 189.1 | A | 0.153 | -0.072 | -0.026 | 0.237 | -0.081 | 0.153 |
| 191.2 | A | -0.224 | 0.203 | -0.258 | -0.145 | -0.212 | 0.304 |
| 191.9 | A | -0.253 | -0.290 | -0.411 | 0.443 | -0.134 | 0.340 |
| 193.6 | A | 0.068 | -0.125 | 0.094 | 0.125 | 0.286 | -0.176 |
| 195.1 | A | 0.253 | -0.247 | -0.241 | 0.019 | 0.006 | 0.105 |
| 196.4 | A | -0.016 | -0.196 | 0.283 | 0.094 | 0.310 | 0.000 |
| 198.6 | A | -0.184 | -0.146 | -0.118 | -0.124 | -0.126 | 0.401 |
| 199.3 | A | 0.103 | 0.123 | 0.090 | 0.144 | -0.054 | -0.194 |
| 201.5 | A | -0.234 | 0.267 | -0.133 | -0.312 | -0.154 | 0.077 |
| 202.1 | A | -0.096 | -0.187 | -0.274 | -0.053 | -0.157 | 0.278 |
| 203.3 | A | -0.416 | 0.341 | 0.127 | 0.070 | 0.110 | 0.130 |
| 205.5 | A | 0.005 | -0.115 | -0.122 | 0.222 | 0.073 | -0.447 |
| 206.3 | A | 0.096 | -0.053 | -0.434 | 0.268 | 0.211 | 0.120 |
| 207.3 | A | -0.317 | -0.136 | -0.331 | -0.062 | -0.200 | 0.368 |
| 208.5 | A | -0.855 | -0.722 | 0.148 | 0.016 | -0.235 | 0.349 |
| 210.5 | A | 0.295 | 0.508 | -0.413 | 0.140 | 0.013 | -0.329 |
| 212.6 | A | 0.195 | -0.217 | 0.271 | 0.190 | 0.356 | 0.100 |
| 215.0 | A | -0.009 | 0.022 | -0.167 | -0.067 | -0.263 | -0.006 |
| 216.8 | A | -0.531 | 0.272 | 0.400 | -0.350 | -0.055 | -0.039 |
| 220.3 | A | 0.212 | 0.034 | 0.130 | 0.132 | -0.094 | 0.145 |
| 222.5 | A | 0.039 | -0.456 | -0.017 | -0.007 | 0.015 | 0.199 |
| 223.7 | A | 0.334 | 0.840 | -0.139 | -0.083 | 0.089 | -0.253 |
| 226.2 | A | 0.484 | 0.232 | -0.120 | -0.309 | 0.268 | -0.429 |
| 228.1 | A | -0.489 | -0.131 | 0.471 | 0.068 | -0.148 | -0.120 |
| 230.4 | A | 0.234 | 0.620 | -0.260 | -0.173 | -0.160 | -0.266 |
| 232.0 | A | -0.935 | -0.187 | -0.116 | 0.078 | 0.220 | 0.561 |
| 234.4 | A | -0.270 | 0.409 | 0.139 | -0.045 | 0.081 | -0.033 |
| 236.6 | A | 0.354 | 0.078 | -0.306 | -0.022 | 0.245 | 0.186 |
| 238.6 | A | -0.509 | -0.329 | 0.267 | -0.159 | 0.193 | 0.466 |
| 242.0 | A | -0.466 | 0.045 | 0.606 | -0.150 | 0.079 | 0.041 |
| 242.3 | A | 0.159 | 0.101 | 0.040 | -0.112 | 0.225 | 0.172 |
| 243.2 | A | -0.139 | -0.633 | 0.292 | 0.042 | -0.259 | 0.209 |
| 244.7 | A | -0.390 | 0.431 | 0.392 | -0.087 | 0.024 | -0.304 |
| 246.2 | A | -0.373 | -0.106 | 0.171 | -0.329 | -0.185 | -0.159 |
| 247.5 | A | -0.244 | -0.120 | -0.639 | 0.044 | -0.285 | 0.193 |
| 249.6 | A | 0.342 | -0.019 | 0.363 | 0.001 | 0.090 | -0.107 |
| 251.4 | A | -0.177 | -0.250 | 0.166 | -0.157 | 0.236 | 0.127 |
| 252.8 | A | -0.494 | 0.317 | 0.035 | 0.061 | 0.018 | 0.249 |
| 254.7 | A | 0.825 | -0.293 | 0.276 | 0.544 | 0.369 | 0.235 |
| 256.8 | A | -0.088 | 0.046 | -0.436 | 0.125 | 0.084 | 0.077 |
| 258.4 | A | -0.665 | -0.260 | 0.281 | -0.069 | 0.080 | -0.319 |
| 259.5 | A | -0.427 | 0.070 | 0.394 | -0.294 | 0.109 | -0.157 |
| 263.1 | A | 0.075 | -0.503 | 0.101 | 0.193 | 0.262 | -0.180 |
| 267.1 | A | -0.153 | 0.428 | -1.170 | -0.067 | -0.488 | 0.336 |
| 268.9 | A | -0.959 | -0.395 | -0.192 | 0.083 | -0.129 | -0.529 |
| 270.4 | A | -1.542 | -1.624 | -1.145 | 0.131 | 0.155 | 0.132 |
| 272.7 | A | -0.699 | -0.626 | -1.059 | -0.163 | 0.053 | 0.068 |
| 276.2 | A | 3.721 | 3.703 | 3.685 | 0.159 | -0.097 | -0.213 |
| 276.3 | A | -0.548 | -0.437 | -0.371 | 0.071 | 0.223 | 0.061 |
| 278.6 | A | 0.636 | 0.889 | 1.544 | -0.133 | -0.094 | -0.168 |
| 293.0 | A | -0.342 | -0.209 | -0.200 | 0.225 | -0.147 | -0.034 |
| 293.2 | A | -0.210 | -0.447 | -0.604 | 0.230 | -0.453 | -0.524 |
| 294.1 | A | -0.608 | -0.821 | -0.528 | -0.064 | 0.215 | 0.101 |
| 295.7 | A | 0.032 | -0.127 | 0.132 | 0.032 | 0.057 | 0.129 |
| 296.4 | A | -0.281 | -0.623 | 0.130 | -0.281 | 0.160 | -0.022 |
| 298.3 | A | -0.074 | 0.049 | -0.231 | -0.084 | 0.102 | 0.008 |
| 298.8 | A | -0.372 | -0.358 | -0.046 | -0.239 | -0.115 | 0.348 |
| 299.3 | A | 0.225 | 0.226 | 0.432 | 0.018 | -0.296 | -0.063 |
| 301.1 | A | -1.017 | -1.549 | -0.779 | -0.789 | 0.737 | 0.908 |
| 302.8 | A | -1.647 | -1.847 | -1.686 | -0.239 | 0.194 | 0.424 |
| 304.8 | A | -0.129 | -0.262 | 0.083 | -0.146 | 0.037 | 0.031 |
| 311.9 | A | -0.328 | 0.108 | -0.327 | -0.019 | 0.123 | -0.131 |
| 314.0 | A | -0.686 | 0.158 | -0.164 | -0.215 | -0.014 | -0.014 |
| 317.1 | A | 0.070 | 0.227 | -0.079 | -0.113 | -0.026 | 0.053 |
| 321.4 | A | -0.266 | 0.129 | -0.083 | -0.124 | 0.141 | -0.088 |
| 324.0 | A | 0.132 | -0.128 | 0.055 | 0.098 | 0.047 | 0.018 |
| 329.3 | A | 0.107 | 0.463 | -0.194 | -0.244 | 0.054 | 0.014 |
| 330.4 | A | -0.368 | -0.172 | 0.304 | 0.062 | 0.082 | 0.162 |
| 333.9 | A | -0.028 | 0.043 | 0.006 | 0.023 | -0.097 | 0.117 |
| 338.9 | A | 0.358 | -0.508 | 0.159 | -0.014 | -0.170 | -0.009 |
| 341.7 | A | -0.324 | 0.362 | -0.191 | -0.114 | -0.049 | -0.039 |
| 344.1 | A | 0.134 | -0.387 | 0.028 | 0.166 | -0.022 | -0.029 |
| 349.2 | A | 0.474 | 0.047 | 0.255 | 0.022 | 0.018 | 0.005 |
| 354.8 | A | 0.940 | 0.058 | -0.206 | -0.241 | -0.074 | 0.250 |
| 358.1 | A | -0.083 | -0.463 | 0.421 | 0.316 | -0.147 | 0.126 |
| 369.7 | A | 0.209 | 0.407 | 0.360 | -0.304 | 0.057 | -0.006 |
| 373.2 | A | 0.024 | 0.079 | 0.431 | -0.022 | 0.301 | -0.016 |
| 385.2 | A | -0.714 | 0.365 | -0.213 | 0.026 | 0.043 | -0.015 |
| 388.6 | A | -0.022 | -0.838 | 0.458 | 0.396 | -0.104 | -0.085 |
| 391.5 | A | 0.052 | 0.018 | 0.207 | 0.049 | 0.079 | 0.203 |
| 394.0 | A | -0.482 | 0.663 | 0.835 | -0.115 | 0.418 | 0.360 |
| 396.1 | A | 0.991 | 0.230 | -0.519 | -0.339 | 0.029 | -0.019 |
| 397.8 | A | 0.192 | 0.626 | -0.009 | -0.491 | -0.069 | 0.016 |
| 399.9 | A | 0.534 | 0.348 | 1.123 | -0.185 | 0.223 | 0.286 |
| 406.6 | A | -0.816 | -0.172 | -0.231 | 0.253 | -0.191 | -0.199 |
| 407.4 | A | 0.262 | 0.292 | 0.680 | -0.074 | 0.118 | 0.144 |
| 411.3 | A | 0.308 | -0.328 | 0.512 | 0.041 | 0.030 | 0.149 |
| 422.6 | A | 0.010 | 0.179 | 0.728 | -0.233 | 0.172 | 0.109 |
| 425.1 | A | -0.304 | 0.267 | -0.054 | -0.070 | -0.046 | 0.006 |
| 430.8 | A | -0.069 | 0.153 | 0.076 | -0.062 | -0.007 | 0.021 |

#### The lines of a powder

A powder sees only a tensor's mean a and its anisotropy γ, summed in squares over any partners. The activity, here for each primitive cell, is 45a² + 7γ², and the depolarisation ratio is 3γ²/(45a² + 4γ²), which is 0.75 unless the mode keeps the whole symmetry. For the strongest line, at 276 cm⁻¹ (A), a² = 13.7135 and γ² = 0.2413 Å⁴/amu, so 45a² + 7γ² = 618.80. A line's area is the activity times (ν₀ − ν)⁴ (n + 1)/ν, where ν₀ is the laser's 18,797 cm⁻¹ and n is the mode's occupation, here 0.362 at 300 K. These modes include polar ones. Light that is sent straight back makes a wave along its own path, whose field mixes those modes and moves some of their scattering to other frequencies. So the waves were found for 300 directions, and each one's scattering was shared among the modes that it is made of, with a weight of 1/(1 + (Δ/15 cm⁻¹)⁴) for its distance Δ from each. That usually lowers a polar line's activity, and mixing can raise it. The depolarisation ratios are those of the plain tensors. For this line the activity that is seen becomes 489.98. As the share of the light that is sent straight back, this line's is 120 × 10⁻⁹ per cm and steradian.

| cm⁻¹ | Symmetry | a² | γ² | Activity (Å⁴/amu) | Activity seen | Depolarisation | Area (strongest = 100) | Kinetic energy and motion |
| --- | --- | --- | --- | --- | --- | --- | --- | --- |
| 26.4 | A | 0.0032 | 0.0217 | 0.296 | 0.296 | 0.28 | 4.1 | Bi 55%, Cl 41% |
| 28.7 | A | 0.0022 | 0.0215 | 0.247 | 0.249 | 0.35 | 2.9 | Bi 62%, Cl 35% |
| 32.8 | A | 0.0008 | 0.0383 | 0.306 | 0.307 | 0.60 | 2.8 | Bi 66%, Cl 32% |
| 36.9 | A | 0.0013 | 0.0627 | 0.498 | 0.489 | 0.61 | 3.6 | Cl 49%, Bi 46% |
| 39.8 | A | 0.0013 | 0.0466 | 0.383 | 0.379 | 0.57 | 2.4 | Cl 50%, Bi 42% |
| 41.4 | A | 0.0003 | 0.0443 | 0.321 | 0.321 | 0.70 | 1.9 | Cl 56%, Bi 36% |
| 45.0 | A | 0 | 0.169 | 1.19 | 1.19 | 0.75 | 5.9 | Cl 47%, Bi 45% |
| 47.3 | A | 0.0003 | 0.0222 | 0.168 | 0.166 | 0.65 | 0.8 | Cl 60%, Bi 31% |
| 48.1 | A | 0.0001 | 0.0253 | 0.180 | 0.183 | 0.72 | 0.8 | Cl 74%, Bi 17% |
| 51.1 | A | 0 | 0.279 | 1.95 | 1.94 | 0.75 | 7.6 | Cl 52%, Bi 38% |
| 51.7 | A | 0.0001 | 0.182 | 1.28 | 1.28 | 0.75 | 4.9 | Bi 49%, Cl 44% |
| 59.9 | A | 0.0023 | 0.595 | 4.27 | 4.34 | 0.72 | 12.6 | Cl 72%, Bi 18% |
| 63.0 | A | 0 | 0.324 | 2.27 | 2.19 | 0.75 | 5.8 | Cl 81%; bends Al₁₀Cl₄₀ groups |
| 65.7 | A | 0.0025 | 0.309 | 2.28 | 2.32 | 0.69 | 5.7 | Cl 75%, Bi 19%; bends Al₁₀Cl₄₀ groups |
| 68.8 | A | 0.0049 | 0.555 | 4.11 | 4.05 | 0.68 | 9.0 | Cl 83% |
| 70.6 | A | 0.0001 | 0.164 | 1.15 | 1.15 | 0.74 | 2.5 | Cl 77%; bends Al₁₀Cl₄₀ groups |
| 71.2 | A | 0.0068 | 0.418 | 3.23 | 3.23 | 0.63 | 6.8 | Cl 65%, Bi 29%; bends Al₁₀Cl₄₀ groups |
| 73.4 | A | 0.0064 | 0.723 | 5.35 | 5.42 | 0.68 | 10.7 | Cl 62%, Bi 35% |
| 75.2 | A | 0.0015 | 0.580 | 4.13 | 4.03 | 0.73 | 7.7 | Cl 85%; bends Al₁₀Cl₄₀ groups |
| 78.7 | A | 0.0006 | 0.0143 | 0.125 | 0.168 | 0.52 | 0.3 | Cl 64%, Bi 28% |
| 80.8 | A | 0.0009 | 0.144 | 1.05 | 1.14 | 0.70 | 1.9 | Cl 79%, Bi 15%; bends Al₁₀Cl₄₀ groups |
| 83.2 | A | 0.0025 | 0.200 | 1.51 | 1.49 | 0.66 | 2.3 | Cl 65%, Bi 28%; bends Al₁₀Cl₄₀ groups |
| 83.7 | A | 0.0064 | 0.0491 | 0.632 | 0.746 | 0.30 | 1.2 | Cl 74%, Bi 19%; bends Al₁₀Cl₄₀ groups |
| 86.9 | A | 0.0004 | 0.794 | 5.58 | 5.46 | 0.75 | 7.9 | Cl 72%, Bi 21%; bends Al₁₀Cl₄₀ groups |
| 87.7 | A | 0.0002 | 0.479 | 3.36 | 3.48 | 0.75 | 5.0 | Cl 76%, Bi 20%; bends Al₁₀Cl₄₀ groups |
| 93.3 | A | 0.0075 | 0.706 | 5.28 | 5.25 | 0.67 | 6.7 | Cl 79%; bends Al₁₀Cl₄₀ groups |
| 95.6 | A | 0 | 0.0804 | 0.563 | 0.478 | 0.75 | 0.6 | Cl 87%; bends Al₁₀Cl₄₀ groups |
| 97.3 | A | 0.0019 | 0.338 | 2.45 | 2.34 | 0.71 | 2.8 | Cl 85%; bends Al₁₀Cl₄₀ groups |
| 101.0 | A | 0.0040 | 0.795 | 5.74 | 6.20 | 0.71 | 6.9 | Cl 92%; bends Al₁₀Cl₄₀ groups |
| 102.2 | A | 0.0001 | 0.360 | 2.53 | 2.80 | 0.75 | 3.0 | Cl 94%; bends Al₁₀Cl₄₀ groups |
| 102.6 | A | 0.0026 | 0.208 | 1.57 | 1.79 | 0.66 | 1.9 | Cl 87%; bends Al₁₀Cl₄₀ groups |
| 104.1 | A | 0.0005 | 0.455 | 3.21 | 3.25 | 0.74 | 3.4 | Cl 87%; bends Al₁₀Cl₄₀ groups |
| 105.9 | A | 0.0019 | 0.641 | 4.57 | 2.66 | 0.73 | 2.7 | Cl 94%; bends Al₁₀Cl₄₀ groups |
| 106.2 | A | 0.0059 | 0.531 | 3.99 | 3.55 | 0.67 | 3.6 | Cl 87%; bends Al₁₀Cl₄₀ groups |
| 107.1 | A | 0.0026 | 0.440 | 3.19 | 4.37 | 0.70 | 4.4 | Cl 89%; bends Al₁₀Cl₄₀ groups |
| 108.2 | A | 0.0001 | 0.344 | 2.41 | 2.82 | 0.75 | 2.8 | Cl 90%; bends Al₁₀Cl₄₀ groups |
| 110.8 | A | 0 | 0.178 | 1.25 | 1.25 | 0.75 | 1.2 | Cl 92%; bends Al₁₀Cl₄₀ groups |
| 113.1 | A | 0.0002 | 0.0587 | 0.419 | 0.476 | 0.73 | 0.4 | Cl 89%; bends Al₁₀Cl₄₀ groups |
| 114.7 | A | 0.0013 | 0.374 | 2.68 | 2.55 | 0.72 | 2.3 | Cl 83%; bends Al₁₀Cl₄₀ groups |
| 118.0 | A | 0.0047 | 0.504 | 3.74 | 3.30 | 0.68 | 2.8 | Cl 80%; bends Al₁₀Cl₄₀ groups |
| 119.0 | A | 0.0036 | 0.0667 | 0.627 | 0.794 | 0.47 | 0.7 | Cl 82%; bends Al₁₀Cl₄₀ groups |
| 120.1 | A | 0 | 0.314 | 2.20 | 2.06 | 0.75 | 1.7 | Cl 91%; bends Al₁₀Cl₄₀ groups |
| 122.6 | A | 0.0001 | 0.0284 | 0.202 | 0.518 | 0.73 | 0.4 | Cl 78%; bends Al₁₀Cl₄₀ groups |
| 123.0 | A | 0.0148 | 0.160 | 1.79 | 1.46 | 0.37 | 1.1 | Cl 87%; bends Al₁₀Cl₄₀ groups |
| 126.7 | A | 0.0175 | 0.219 | 2.32 | 2.40 | 0.40 | 1.8 | Cl 80%; bends Al₁₀Cl₄₀ groups |
| 128.0 | A | 0.0013 | 0.0869 | 0.669 | 0.731 | 0.64 | 0.5 | Cl 83%; bends Al₁₀Cl₄₀ groups |
| 129.2 | A | 0.0024 | 0.219 | 1.64 | 1.59 | 0.67 | 1.1 | Cl 79%; bends Al₁₀Cl₄₀ groups |
| 131.1 | A | 0.0001 | 0.0756 | 0.534 | 0.594 | 0.74 | 0.4 | Cl 84%; bends Al₁₀Cl₄₀ groups |
| 132.4 | A | 0.0061 | 0.470 | 3.56 | 3.68 | 0.65 | 2.5 | Cl 80%, Al 16%; bends Al₁₀Cl₄₀ groups |
| 133.5 | A | 0.0007 | 0.348 | 2.47 | 2.36 | 0.73 | 1.6 | Cl 89%; bends Al₁₀Cl₄₀ groups |
| 137.0 | A | 0.0018 | 0.169 | 1.27 | 1.12 | 0.67 | 0.7 | Cl 82%, Al 16%; bends Al₁₀Cl₄₀ groups |
| 138.1 | A | 0.0076 | 0.147 | 1.37 | 1.16 | 0.47 | 0.7 | Cl 80%, Al 17%; bends Al₁₀Cl₄₀ groups |
| 139.1 | A | 0 | 0.494 | 3.46 | 3.54 | 0.75 | 2.2 | Cl 88%; bends Al₁₀Cl₄₀ groups |
| 143.5 | A | 0.0062 | 0.187 | 1.59 | 1.55 | 0.55 | 0.9 | Cl 92%; bends Al₁₀Cl₄₀ groups |
| 145.5 | A | 0.0043 | 0.0640 | 0.640 | 0.804 | 0.43 | 0.5 | Cl 88%; bends Al₁₀Cl₄₀ groups |
| 146.6 | A | 0.0010 | 0.0567 | 0.443 | 0.511 | 0.62 | 0.3 | Cl 90%; bends Al₁₀Cl₄₀ groups |
| 147.3 | A | 0 | 0.153 | 1.07 | 1.26 | 0.75 | 0.7 | Cl 92%; bends Al₁₀Cl₄₀ groups |
| 150.6 | A | 0.0032 | 0.175 | 1.37 | 1.47 | 0.62 | 0.8 | Cl 93%; bends Al₁₀Cl₄₀ groups |
| 152.8 | A | 0.0206 | 0.418 | 3.86 | 3.35 | 0.48 | 1.8 | Cl 94%; bends Al₁₀Cl₄₀ groups |
| 154.1 | A | 0.0005 | 0.0988 | 0.713 | 1.17 | 0.71 | 0.6 | Cl 90%; bends Al₁₀Cl₄₀ groups |
| 156.5 | A | 0.0030 | 0.300 | 2.24 | 2.53 | 0.68 | 1.3 | Cl 83%; bends Al₁₀Cl₄₀ groups |
| 159.5 | A | 0.0002 | 0.575 | 4.04 | 4.98 | 0.75 | 2.5 | Cl 89%; bends Al₁₀Cl₄₀ groups |
| 160.7 | A | 0.0061 | 1.41 | 10.2 | 13.1 | 0.72 | 6.4 | Cl 85%; bends Al₁₀Cl₄₀ groups |
| 163.1 | A | 0.0647 | 3.56 | 27.9 | 23.8 | 0.62 | 11.4 | Cl 94%; bends Al₁₀Cl₄₀ groups |
| 167.6 | A | 0.0583 | 1.11 | 10.4 | 9.68 | 0.47 | 4.4 | Cl 84%; bends Al₁₀Cl₄₀ groups |
| 169.8 | A | 0.0231 | 0.821 | 6.79 | 5.67 | 0.57 | 2.5 | Cl 89%; bends Al₁₀Cl₄₀ groups |
| 172.0 | A | 0.0027 | 0.160 | 1.24 | 2.19 | 0.63 | 1.0 | Cl 88% |
| 175.4 | A | 0.0001 | 0.167 | 1.17 | 1.53 | 0.75 | 0.6 | Cl 87%; bends Al₁₀Cl₄₀ groups |
| 176.1 | A | 0.0146 | 0.0853 | 1.26 | 1.29 | 0.26 | 0.5 | Cl 82%, Al 16%; bends Al₁₀Cl₄₀ groups |
| 177.7 | A | 0.0222 | 0.102 | 1.71 | 1.60 | 0.22 | 0.7 | Cl 85%; bends Al₁₀Cl₄₀ groups |
| 178.5 | A | 0.0087 | 0.282 | 2.36 | 2.20 | 0.56 | 0.9 | Cl 85%; bends Al₁₀Cl₄₀ groups |
| 180.3 | A | 0.0015 | 0.0940 | 0.725 | 1.80 | 0.64 | 0.7 | Cl 87%; bends Al₁₀Cl₄₀ groups |
| 183.0 | A | 0.0012 | 0.415 | 2.96 | 2.45 | 0.73 | 1.0 | Cl 87%; bends Al₁₀Cl₄₀ groups |
| 185.0 | A | 0.0381 | 0.423 | 4.68 | 3.81 | 0.37 | 1.5 | Cl 85%; bends Al₁₀Cl₄₀ groups |
| 185.8 | A | 0.0029 | 0.0647 | 0.582 | 1.56 | 0.50 | 0.6 | Cl 92% |
| 189.1 | A | 0.0003 | 0.301 | 2.12 | 2.88 | 0.74 | 1.1 | Cl 90% |
| 191.2 | A | 0.0087 | 0.673 | 5.10 | 4.67 | 0.65 | 1.7 | Cl 94%; stretches Al–Cl out of phase |
| 191.9 | A | 0.101 | 1.01 | 11.6 | 8.79 | 0.35 | 3.2 | Cl 89%; bends Al₁₀Cl₄₀ groups |
| 193.6 | A | 0.0002 | 0.428 | 3.00 | 3.64 | 0.75 | 1.3 | Cl 90%; bends Al₁₀Cl₄₀ groups |
| 195.1 | A | 0.0062 | 0.282 | 2.25 | 2.40 | 0.60 | 0.9 | Cl 91%; stretches Al–Cl out of phase |
| 196.4 | A | 0.0006 | 0.490 | 3.46 | 3.78 | 0.74 | 1.3 | Cl 91% |
| 198.6 | A | 0.0223 | 0.581 | 5.07 | 4.22 | 0.52 | 1.5 | Cl 90%; bends Al₁₀Cl₄₀ groups |
| 199.3 | A | 0.0110 | 0.185 | 1.79 | 2.31 | 0.45 | 0.8 | Cl 92% |
| 201.5 | A | 0.0011 | 0.592 | 4.19 | 3.97 | 0.73 | 1.3 | Cl 88% |
| 202.1 | A | 0.0344 | 0.338 | 3.91 | 3.78 | 0.35 | 1.3 | Cl 93% |
| 203.3 | A | 0.0003 | 0.559 | 3.92 | 3.88 | 0.75 | 1.3 | Cl 89%; bends Al₁₀Cl₄₀ groups |
| 205.5 | A | 0.0060 | 0.778 | 5.71 | 5.75 | 0.69 | 1.9 | Cl 84%; bends Al₁₀Cl₄₀ groups |
| 206.3 | A | 0.0170 | 0.616 | 5.08 | 6.35 | 0.57 | 2.1 | Cl 89% |
| 207.3 | A | 0.0683 | 0.574 | 7.09 | 7.70 | 0.32 | 2.5 | Cl 90% |
| 208.5 | A | 0.227 | 1.42 | 20.2 | 16.4 | 0.27 | 5.2 | Cl 88% |
| 210.5 | A | 0.0169 | 1.08 | 8.33 | 9.12 | 0.64 | 2.9 | Cl 91% |
| 212.6 | A | 0.0069 | 0.725 | 5.39 | 8.18 | 0.68 | 2.5 | Cl 86%; bends Al₁₀Cl₄₀ groups |
| 215.0 | A | 0.0026 | 0.252 | 1.88 | 4.07 | 0.67 | 1.2 | Cl 86%; bends Al₁₀Cl₄₀ groups |
| 216.8 | A | 0.0022 | 1.14 | 8.11 | 8.08 | 0.73 | 2.4 | Cl 89% |
| 220.3 | A | 0.0158 | 0.166 | 1.87 | 3.64 | 0.36 | 1.1 | Cl 87% |
| 222.5 | A | 0.0210 | 0.341 | 3.33 | 2.08 | 0.44 | 0.6 | Cl 82%, Al 17%; bends Al₁₀Cl₄₀ groups |
| 223.7 | A | 0.119 | 0.957 | 12.0 | 8.92 | 0.31 | 2.5 | Cl 84%; bends Al₁₀Cl₄₀ groups |
| 226.2 | A | 0.0395 | 1.33 | 11.1 | 10.4 | 0.56 | 2.9 | Cl 88%; bends Al₁₀Cl₄₀ groups |
| 228.1 | A | 0.0025 | 0.828 | 5.91 | 5.84 | 0.73 | 1.6 | Cl 85%; bends Al₁₀Cl₄₀ groups |
| 230.4 | A | 0.0392 | 0.963 | 8.51 | 8.66 | 0.51 | 2.3 | Cl 89% |
| 232.0 | A | 0.170 | 1.72 | 19.7 | 15.3 | 0.36 | 4.1 | Cl 88%; stretches Bi–Cl |
| 234.4 | A | 0.0086 | 0.380 | 3.05 | 5.12 | 0.60 | 1.3 | Cl 95% |
| 236.6 | A | 0.0018 | 0.615 | 4.38 | 6.23 | 0.73 | 1.6 | Cl 92%; bends Al₁₀Cl₄₀ groups |
| 238.6 | A | 0.0362 | 1.33 | 11.0 | 8.63 | 0.57 | 2.2 | Cl 97% |
| 242.0 | A | 0.0038 | 0.955 | 6.85 | 6.57 | 0.72 | 1.6 | Cl 92%; bends Al₁₀Cl₄₀ groups |
| 242.3 | A | 0.0100 | 0.290 | 2.48 | 5.09 | 0.54 | 1.3 | Cl 93% |
| 243.2 | A | 0.0256 | 0.981 | 8.02 | 7.52 | 0.58 | 1.9 | Cl 90%; bends Al₁₀Cl₄₀ groups |
| 244.7 | A | 0.0209 | 0.946 | 7.56 | 6.48 | 0.60 | 1.6 | Cl 94%; bends Al₁₀Cl₄₀ groups |
| 246.2 | A | 0.0105 | 0.725 | 5.55 | 6.91 | 0.64 | 1.7 | Cl 89%; bends Al₁₀Cl₄₀ groups |
| 247.5 | A | 0.112 | 0.581 | 9.10 | 7.85 | 0.24 | 1.9 | Cl 94%; bends Al₁₀Cl₄₀ groups |
| 249.6 | A | 0.0524 | 0.197 | 3.74 | 4.40 | 0.19 | 1.1 | Cl 94%; bends Al₁₀Cl₄₀ groups |
| 251.4 | A | 0.0075 | 0.436 | 3.39 | 3.42 | 0.63 | 0.8 | Cl 95%; bends Al₁₀Cl₄₀ groups |
| 252.8 | A | 0.0022 | 0.707 | 5.05 | 5.69 | 0.72 | 1.3 | Cl 96%; bends Al₁₀Cl₄₀ groups |
| 254.7 | A | 0.0727 | 2.40 | 20.1 | 16.9 | 0.56 | 3.9 | Cl 94%; bends Al₁₀Cl₄₀ groups |
| 256.8 | A | 0.0254 | 0.271 | 3.04 | 5.81 | 0.37 | 1.3 | Cl 96%; bends Al₁₀Cl₄₀ groups |
| 258.4 | A | 0.0462 | 1.01 | 9.18 | 8.48 | 0.50 | 1.9 | Cl 95%; bends Al₁₀Cl₄₀ groups |
| 259.5 | A | 0.0001 | 0.880 | 6.17 | 5.77 | 0.75 | 1.3 | Cl 93%; bends Al₁₀Cl₄₀ groups |
| 263.1 | A | 0.0119 | 0.764 | 5.88 | 6.67 | 0.64 | 1.5 | Cl 93%; bends Al₁₀Cl₄₀ groups |
| 267.1 | A | 0.0889 | 3.03 | 25.2 | 24.7 | 0.56 | 5.3 | Cl 90%; bends Al₁₀Cl₄₀ groups |
| 268.9 | A | 0.266 | 1.38 | 21.7 | 19.9 | 0.24 | 4.2 | Cl 91%; bends Al₁₀Cl₄₀ groups |
| 270.4 | A | 2.06 | 0.373 | 95.5 | 96.8 | 0.01 | 20.4 | Cl 98%; bends Al₁₀Cl₄₀ groups |
| 272.7 | A | 0.631 | 0.264 | 30.2 | 33.5 | 0.03 | 7.0 | Cl 98%; bends Al₁₀Cl₄₀ groups |
| 276.2 | A | 13.7 | 0.241 | 619 | 490 | 0.00 | 100.0 | Cl 97%; bends Al₁₀Cl₄₀ groups |
| 276.3 | A | 0.204 | 0.199 | 10.6 | 143 | 0.06 | 29.3 | Cl 97%; bends Al₁₀Cl₄₀ groups |
| 278.6 | A | 1.05 | 0.824 | 52.9 | 42.7 | 0.05 | 8.6 | Cl 89%; bends Al₁₀Cl₄₀ groups |
| 293.0 | A | 0.0627 | 0.239 | 4.49 | 7.42 | 0.19 | 1.4 | Cl 90%; stretches Al–Cl |
| 293.2 | A | 0.177 | 1.71 | 19.9 | 17.1 | 0.35 | 3.2 | Cl 94%; stretches Al–Cl |
| 294.1 | A | 0.426 | 0.250 | 20.9 | 19.8 | 0.04 | 3.7 | Cl 66%, Al 34%; stretches Al–Cl out of phase |
| 295.7 | A | 0.0002 | 0.114 | 0.803 | 1.67 | 0.74 | 0.3 | Cl 94%; stretches Al–Cl |
| 296.4 | A | 0.0666 | 0.742 | 8.19 | 8.04 | 0.37 | 1.5 | Cl 93%; stretches Al–Cl |
| 298.3 | A | 0.0073 | 0.111 | 1.11 | 2.47 | 0.43 | 0.4 | Cl 92%; stretches Al–Cl |
| 298.8 | A | 0.0670 | 0.675 | 7.74 | 7.66 | 0.35 | 1.4 | Cl 89%; stretches Al–Cl |
| 299.3 | A | 0.0866 | 0.318 | 6.13 | 9.92 | 0.18 | 1.8 | Cl 93%; stretches Al–Cl |
| 301.1 | A | 1.24 | 6.44 | 101 | 96.7 | 0.24 | 17.3 | Cl 95%; stretches Al–Cl |
| 302.8 | A | 2.98 | 0.857 | 140 | 140 | 0.02 | 24.8 | Cl 98%; stretches Al–Cl |
| 304.8 | A | 0.0105 | 0.162 | 1.61 | 1.54 | 0.43 | 0.3 | Cl 96%; stretches Al–Cl |
| 311.9 | A | 0.0332 | 0.288 | 3.51 | 3.07 | 0.33 | 0.5 | Cl 55%, Al 44%; stretches Al–Cl out of phase |
| 314.0 | A | 0.0533 | 0.684 | 7.19 | 6.39 | 0.40 | 1.1 | Al 50%, Cl 49%; stretches Al–Cl out of phase |
| 317.1 | A | 0.0052 | 0.119 | 1.07 | 2.12 | 0.50 | 0.4 | Cl 52%, Al 48%; stretches Al–Cl out of phase |
| 321.4 | A | 0.0054 | 0.247 | 1.97 | 1.90 | 0.60 | 0.3 | Al 54%, Cl 45%; stretches Al–Cl out of phase |
| 324.0 | A | 0.0004 | 0.0900 | 0.647 | 1.31 | 0.72 | 0.2 | Al 56%, Cl 42%; stretches Al–Cl out of phase |
| 329.3 | A | 0.0157 | 0.512 | 4.29 | 3.35 | 0.56 | 0.5 | Al 52%, Cl 46%; stretches Al–Cl |
| 330.4 | A | 0.0062 | 0.469 | 3.56 | 2.57 | 0.65 | 0.4 | Al 57%, Cl 41%; stretches Al–Cl |
| 333.9 | A | 0.0001 | 0.0745 | 0.524 | 1.42 | 0.74 | 0.2 | Al 55%, Cl 44%; stretches Al–Cl |
| 338.9 | A | 0 | 0.706 | 4.94 | 3.02 | 0.75 | 0.5 | Al 64%, Cl 34%; stretches Al–Cl |
| 341.7 | A | 0.0026 | 0.448 | 3.25 | 4.14 | 0.70 | 0.6 | Al 61%, Cl 38%; stretches Al–Cl |
| 344.1 | A | 0.0056 | 0.314 | 2.45 | 4.43 | 0.62 | 0.6 | Al 62%, Cl 37%; stretches Al–Cl |
| 349.2 | A | 0.0670 | 0.139 | 3.99 | 4.32 | 0.12 | 0.6 | Al 62%, Cl 37%; stretches Al–Cl out of phase |
| 354.8 | A | 0.0698 | 1.46 | 13.3 | 11.6 | 0.49 | 1.6 | Al 67%, Cl 32%; stretches Al–Cl |
| 358.1 | A | 0.0017 | 1.00 | 7.10 | 5.73 | 0.74 | 0.8 | Al 70%, Cl 29%; stretches Al–Cl out of phase |
| 369.7 | A | 0.106 | 0.320 | 7.00 | 6.92 | 0.16 | 0.9 | Al 67%, Cl 33%; stretches Al–Cl |
| 373.2 | A | 0.0317 | 0.421 | 4.37 | 4.81 | 0.41 | 0.6 | Al 69%, Cl 31%; stretches Al–Cl |
| 385.2 | A | 0.0351 | 0.884 | 7.77 | 6.61 | 0.52 | 0.8 | Al 72%, Cl 27%; stretches Al–Cl |
| 388.6 | A | 0.0180 | 1.81 | 13.5 | 10.8 | 0.67 | 1.3 | Al 73%, Cl 26%; stretches Al–Cl |
| 391.5 | A | 0.0085 | 0.180 | 1.65 | 5.44 | 0.49 | 0.7 | Al 73%, Cl 26%; stretches Al–Cl |
| 394.0 | A | 0.115 | 2.49 | 22.6 | 20.7 | 0.49 | 2.5 | Al 74%, Cl 26%; stretches Al–Cl |
| 396.1 | A | 0.0549 | 2.06 | 16.9 | 17.2 | 0.58 | 2.1 | Al 73%, Cl 27%; stretches Al–Cl |
| 397.8 | A | 0.0726 | 1.05 | 10.6 | 11.6 | 0.42 | 1.4 | Al 74%, Cl 26%; stretches Al–Cl |
| 399.9 | A | 0.446 | 0.988 | 27.0 | 23.4 | 0.12 | 2.8 | Al 75%, Cl 24%; stretches Al–Cl |
| 406.6 | A | 0.165 | 0.801 | 13.0 | 11.5 | 0.23 | 1.3 | Al 75%, Cl 25%; stretches Al–Cl |
| 407.4 | A | 0.169 | 0.283 | 9.58 | 9.34 | 0.10 | 1.1 | Al 76%, Cl 24%; stretches Al–Cl |
| 411.3 | A | 0.0270 | 0.650 | 5.76 | 6.22 | 0.51 | 0.7 | Al 76%, Cl 24%; stretches Al–Cl |
| 422.6 | A | 0.0935 | 0.711 | 9.18 | 8.66 | 0.30 | 0.9 | Al 78%, Cl 22%; stretches Al–Cl |
| 425.1 | A | 0.0009 | 0.268 | 1.92 | 1.89 | 0.72 | 0.2 | Al 77%, Cl 23%; stretches Al–Cl |
| 430.8 | A | 0.0028 | 0.0511 | 0.486 | 0.682 | 0.46 | 0.1 | Al 78%, Cl 22%; stretches Al–Cl |

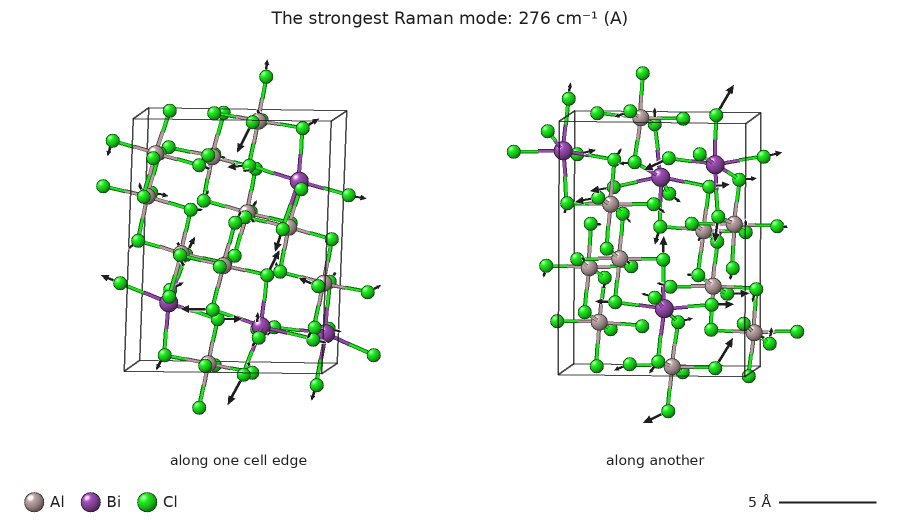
The strongest Raman mode of ordering F1-1 (P1), at 276 cm⁻¹ (A). Its kinetic energy and motion: Cl 97%; bends Al₁₀Cl₄₀ groups. The arrows give the atoms' displacements, much enlarged and seen along two edges of the cell. Those under 15% of the largest are left out.

With each line a Lorentzian of 6 cm⁻¹, an assumed width, the spectrum's peaks are as follows, in % of the tallest.

| cm⁻¹ | Height |
| --- | --- |
| 28 | 5.8 |
| 46 | 9.0 |
| 51 | 12.4 |
| 60 | 15.2 |
| 72 | 20.4 |
| 87 | 13.4 |
| 94 | 10.3 |
| 103 | 14.6 |
| 106 | 14.7 |
| 118 | 6.4 |
| 132 | 5.5 |
| 138 | 4.6 |
| 162 | 13.9 |
| 192 | 7.0 |
| 208 | 10.9 |
| 232 | 8.2 |
| 244 | 8.3 |
| 276 | 100.0 |
| 302 | 31.1 |
| 330 | 1.8 |
| 342 | 1.6 |
| 350 | 1.4 |
| 355 | 2.0 |
| 370 | 1.3 |
| 396 | 4.7 |
| 407 | 2.6 |
| 423 | 1.0 |

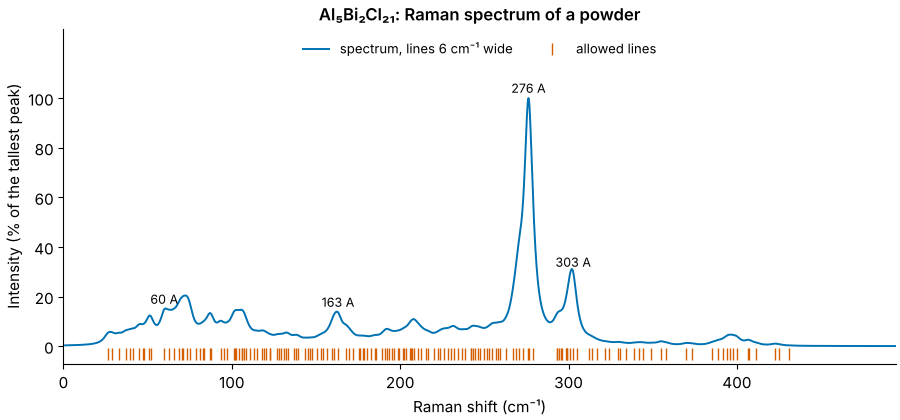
The Stokes Raman spectrum of a powder of ordering F1-1 (P1), for a laser at 532 nm and 300 K, with resonance left out, with an assumed width of 6 cm⁻¹. The ticks mark every real line that symmetry allows.

#### Error bars

The program's bound of 0.229 Å² is 2% of the largest slope, 11 Å². An area goes as a slope's square, so the strongest lines' areas are within about 5%, and weak lines' less well.

The error bars are numerical, and rounded up. They leave out the functional's own error, which is usually the larger, and all effects of temperature.

### Ordering F1-3 (P1)

#### The Raman tensors

A vibration scatters light if it changes the polarisability. The modes are from r²SCAN+rVV10. Third-order perturbation theory in r²SCAN, in our DFT code, gives how a shift of each atom changes the cell's polarisability. It bounds its own error by the change between its k-meshes and by a sum rule.

It returned these slopes of the polarisability in Å², for a shift of each atom along each axis, and 0.178 Å² as the bound on any one's error. They were then made to sum to zero over the atoms, and averaged over the symmetry.

| Atom | Shift | xx | yy | zz | yz | xz | xy |
| --- | --- | --- | --- | --- | --- | --- | --- |
| Al1 | x | -2.0536 | -1.7915 | -0.1061 | 2.1424 | 0.2263 | -0.4309 |
| Al1 | y | -0.8956 | -2.2073 | 1.8448 | 1.1747 | -0.0383 | -0.3576 |
| Al1 | z | 3.4090 | -1.5952 | -1.7283 | 1.2701 | 0.0678 | 0.7403 |
| Al2 | x | 2.0744 | 1.6321 | -0.4308 | -1.6764 | 0.0367 | 0.4513 |
| Al2 | y | -0.6035 | 0.5255 | 0.7284 | -0.2289 | 0.1187 | -0.1927 |
| Al2 | z | -2.4535 | 2.1391 | 3.0075 | -0.9072 | -0.2211 | 0.6614 |
| Al3 | x | -2.3087 | -1.4514 | 0.7688 | 1.3688 | 0.1694 | -0.5813 |
| Al3 | y | -0.9397 | -2.3882 | 0.0491 | 1.2991 | -0.5722 | -0.5877 |
| Al3 | z | 2.8993 | -2.3816 | 0.2310 | 0.9522 | 1.0464 | -0.3039 |
| Al4 | x | -0.1453 | 0.7093 | -0.1252 | -0.5369 | -0.0745 | 0.0666 |
| Al4 | y | 1.7347 | 1.1818 | -1.1833 | -0.8302 | 0.1950 | 0.2203 |
| Al4 | z | -1.7073 | 1.4659 | -2.2468 | -0.5914 | -0.7739 | -0.5503 |
| Al5 | x | -0.2039 | -2.7002 | 2.6851 | 1.5560 | 0.6113 | -0.3865 |
| Al5 | y | -0.7180 | 1.4453 | 1.4338 | -0.3109 | 0.7352 | 0.6355 |
| Al5 | z | 1.9684 | -1.7063 | -3.4401 | 0.6976 | -0.1709 | -0.6802 |
| Al6 | x | -0.2215 | 0.7274 | -0.8327 | -0.3292 | -0.0971 | 0.1016 |
| Al6 | y | 1.0365 | -0.4180 | -0.4413 | 0.0928 | 0.1814 | 0.1205 |
| Al6 | z | -0.5799 | 0.2427 | 0.7426 | -0.3142 | -0.0598 | 0.0565 |
| Al7 | x | 2.1288 | -1.7545 | 1.9690 | 0.5840 | 0.4727 | 0.0863 |
| Al7 | y | -1.4750 | 1.8192 | 2.7823 | -0.4294 | 0.8212 | 0.3110 |
| Al7 | z | 0.7525 | -0.5978 | -0.0729 | -0.1276 | -0.2922 | 0.0043 |
| Al8 | x | -0.3865 | -0.5726 | 1.1017 | -0.2416 | 0.0716 | -0.0938 |
| Al8 | y | -0.3749 | -0.0877 | 0.5822 | -0.0752 | 0.1227 | -0.0556 |
| Al8 | z | 0.2394 | -0.5662 | -0.7701 | 0.1280 | -0.0850 | -0.2161 |
| Al9 | x | -0.0105 | -0.1234 | 0.4017 | -0.0822 | -0.1803 | 0.1055 |
| Al9 | y | -2.4205 | -1.6680 | 2.4634 | 0.4958 | 0.0978 | -0.6858 |
| Al9 | z | 2.4723 | -0.6696 | 2.1570 | 0.5060 | 0.2554 | 1.1071 |
| Al10 | x | -0.2174 | 0.2487 | -0.2159 | -0.1300 | 0.1160 | -0.2494 |
| Al10 | y | -0.2579 | 0.8071 | -0.5709 | -0.1944 | -0.3071 | -0.1362 |
| Al10 | z | -1.2112 | 0.4988 | -0.6353 | -0.3440 | -0.0755 | -0.0321 |
| Cl1 | x | 0.2390 | 1.3209 | 0.0505 | -0.2005 | -0.9669 | -0.4285 |
| Cl1 | y | -1.9911 | -4.0305 | -2.2875 | -0.0911 | 0.3201 | 0.1638 |
| Cl1 | z | -1.6915 | -1.3927 | -1.3527 | -0.8799 | -0.0440 | -0.0853 |
| Cl2 | x | -1.0167 | -1.6865 | -0.8795 | -0.0538 | -0.7135 | 3.5590 |
| Cl2 | y | 4.6821 | 10.4710 | 3.1896 | -1.7345 | -0.4185 | 0.5322 |
| Cl2 | z | -0.5242 | 0.0069 | -2.1533 | 2.3365 | -0.2833 | -1.3940 |
| Cl3 | x | -2.6282 | -2.0162 | -1.3613 | -0.5237 | -0.2806 | 0.7410 |
| Cl3 | y | 1.5045 | 3.6539 | 1.7517 | -0.2987 | -0.7230 | -0.6574 |
| Cl3 | z | -0.1824 | 0.4152 | 0.2768 | 0.1562 | -0.4896 | -0.5074 |
| Cl4 | x | 3.3379 | 1.9718 | 1.2375 | 0.5838 | -0.6358 | -0.1909 |
| Cl4 | y | -0.9068 | -1.0940 | -0.6945 | -0.7829 | 0.3966 | 1.2365 |
| Cl4 | z | -1.6051 | -1.7266 | -2.1847 | -0.0595 | 0.4049 | 0.3905 |
| Cl5 | x | 7.0045 | 5.5979 | 1.7215 | 0.5405 | 1.6882 | -2.3136 |
| Cl5 | y | -4.5205 | -7.1576 | -2.9156 | 1.8331 | 1.1862 | 3.2638 |
| Cl5 | z | -0.4694 | -0.5571 | 0.8822 | -2.1457 | 1.8824 | 0.9877 |
| Cl6 | x | -9.2076 | -3.1137 | -3.3464 | -0.0857 | 0.2068 | -0.8947 |
| Cl6 | y | 1.7646 | -0.3316 | -0.1717 | 0.5673 | -0.5343 | -4.2527 |
| Cl6 | z | 1.9829 | 1.2029 | -0.2695 | -0.1590 | -2.8610 | -0.8520 |
| Cl7 | x | 0.1221 | 1.3146 | 1.0748 | 0.1464 | -0.3021 | -0.5393 |
| Cl7 | y | -2.0754 | -4.2588 | -3.0037 | -0.6918 | -0.2779 | -0.0454 |
| Cl7 | z | -1.2502 | -2.3209 | -2.4018 | -0.5484 | 0.1825 | -0.3196 |
| Cl8 | x | 0.1175 | 0.0205 | -1.3108 | -0.8278 | -0.9723 | 3.1069 |
| Cl8 | y | 3.5035 | 9.2341 | 4.3839 | -0.7129 | -0.0750 | 1.3170 |
| Cl8 | z | -0.0951 | 0.7595 | -1.8189 | 2.8049 | -0.2311 | -1.2239 |
| Cl9 | x | -2.4308 | -2.2369 | -2.1344 | -0.2308 | -0.4159 | 0.7401 |
| Cl9 | y | 1.6134 | 3.9577 | 2.3006 | -0.0536 | -0.6150 | -0.6429 |
| Cl9 | z | -0.5012 | 0.5393 | -0.8053 | 0.3423 | -0.8828 | -0.3886 |
| Cl10 | x | 2.9008 | 1.9314 | 2.3683 | 0.1155 | -0.8813 | -0.1534 |
| Cl10 | y | -0.5261 | -0.5234 | -1.7704 | -0.6357 | 0.1790 | 1.2404 |
| Cl10 | z | -1.9479 | -1.7777 | -2.7056 | -0.2821 | 0.4907 | 0.1162 |
| Cl11 | x | 3.0635 | 2.6234 | 1.8153 | 0.2852 | 0.2465 | -0.7474 |
| Cl11 | y | -1.5583 | -3.6242 | -2.3789 | -0.2929 | 0.2043 | 1.1329 |
| Cl11 | z | 0.1502 | -0.2359 | 0.8810 | -0.9562 | 0.8193 | 0.4814 |
| Cl12 | x | -2.8028 | -2.4220 | -2.3381 | 0.0269 | 0.8389 | 0.0547 |
| Cl12 | y | 0.6215 | 1.1361 | 1.4773 | 1.0621 | -0.1038 | -1.2808 |
| Cl12 | z | 1.8251 | 2.4551 | 2.8586 | 0.3725 | -0.2986 | 0.0215 |
| Cl13 | x | 0.7277 | 0.7307 | 1.1562 | 0.3642 | 0.8095 | -3.3644 |
| Cl13 | y | -3.9156 | -9.9315 | -3.5974 | 0.7983 | -0.1239 | -1.2543 |
| Cl13 | z | -0.1546 | -1.2371 | 2.3502 | -2.9196 | 0.7864 | 0.9056 |
| Cl14 | x | 0.6257 | 0.7907 | -1.5022 | -0.6819 | -1.1962 | 3.2789 |
| Cl14 | y | 3.0722 | 8.5544 | 4.1711 | -0.0728 | 0.1324 | 1.5003 |
| Cl14 | z | -0.1024 | 1.2731 | -2.7982 | 2.4396 | -0.7075 | -0.7312 |
| Cl15 | x | -10.3874 | -4.2212 | -3.0783 | -0.3078 | -0.9309 | -0.2540 |
| Cl15 | y | 1.1734 | 1.7487 | 0.5633 | 0.4306 | -1.2476 | -4.1155 |
| Cl15 | z | 1.2337 | 1.0452 | 1.1000 | 0.1386 | -1.9285 | -0.2729 |
| Cl16 | x | 7.0650 | 4.1197 | 4.0723 | 0.0431 | -1.5248 | 1.1864 |
| Cl16 | y | 0.7051 | 0.8939 | -1.0828 | -0.8371 | 0.0942 | 3.8021 |
| Cl16 | z | -2.3736 | -1.5588 | 0.3522 | -0.7888 | 2.6226 | 0.0414 |
| Cl17 | x | 2.8209 | 2.4100 | 1.2792 | 0.8661 | 0.1876 | -0.6443 |
| Cl17 | y | -0.6674 | -3.3421 | -2.4413 | -0.3140 | 0.5644 | 1.3090 |
| Cl17 | z | -0.0493 | -0.2096 | 0.1549 | -0.8760 | 0.5112 | 0.3332 |
| Cl18 | x | -3.4751 | -2.8008 | -1.2608 | -0.2423 | 0.9786 | -0.3718 |
| Cl18 | y | 0.6788 | 1.5158 | 0.7133 | 0.9707 | -0.3496 | -1.4215 |
| Cl18 | z | 1.5958 | 2.2134 | 1.8099 | 0.5274 | -0.4574 | -0.2703 |
| Cl19 | x | 0.2819 | 0.5100 | 0.3823 | 0.2926 | -0.5716 | -1.1584 |
| Cl19 | y | -2.5834 | -3.5683 | -2.2599 | -0.4260 | -0.0533 | 0.0303 |
| Cl19 | z | -1.2053 | -1.2938 | -2.3771 | -0.6239 | 0.0492 | 0.0682 |
| Cl20 | x | -0.3089 | -0.2854 | -1.3375 | -0.4350 | 0.4490 | 1.0176 |
| Cl20 | y | 2.4614 | 3.0793 | 2.7305 | 0.6534 | -0.1251 | -0.1444 |
| Cl20 | z | 1.8509 | 1.1811 | 2.9998 | 0.7717 | 0.0046 | -0.2832 |
| Cl21 | x | -8.9022 | -3.2176 | -2.9843 | -0.1858 | -0.9975 | -0.4318 |
| Cl21 | y | 1.7747 | 0.5660 | 0.7259 | 0.6199 | -1.0904 | -3.7358 |
| Cl21 | z | -0.0042 | 0.6292 | -0.3186 | 0.1062 | -3.1280 | -0.5730 |
| Cl22 | x | 9.1585 | 3.1361 | 4.7167 | 0.0144 | -0.5926 | 1.2748 |
| Cl22 | y | -0.5060 | -0.0135 | -1.1900 | -0.6490 | 0.4988 | 3.5274 |
| Cl22 | z | -1.4075 | -1.0168 | -0.4442 | -0.2123 | 3.1022 | 0.8726 |
| Cl23 | x | 3.8248 | 2.3230 | 1.6695 | 0.0034 | -0.3428 | -0.7485 |
| Cl23 | y | -2.7591 | -2.6394 | -2.1361 | -0.2918 | 0.2940 | 0.7964 |
| Cl23 | z | -0.7647 | -0.4730 | 1.0725 | -0.3966 | 0.7544 | 0.3736 |
| Cl24 | x | -0.9321 | -1.3605 | 0.7892 | -1.6396 | 2.5704 | 1.0323 |
| Cl24 | y | 1.7759 | 3.1520 | 2.2880 | 2.1083 | -0.4571 | -0.6451 |
| Cl24 | z | 2.8662 | 2.8983 | 10.3221 | -0.1963 | 0.9612 | -0.4628 |
| Cl25 | x | -0.9937 | 0.4340 | -0.5263 | -0.2292 | -3.1033 | -1.3403 |
| Cl25 | y | -1.7191 | -2.8069 | -1.5758 | -2.4004 | -0.1136 | 0.0341 |
| Cl25 | z | -2.9594 | -2.9768 | -6.7517 | -0.2958 | -1.2948 | -0.2244 |
| Cl26 | x | -0.7321 | -0.6349 | -0.2672 | -0.1588 | 0.6322 | 0.8171 |
| Cl26 | y | 2.0315 | 3.4194 | 1.9661 | 0.4492 | -0.3995 | -0.1667 |
| Cl26 | z | 1.5490 | 0.7511 | 1.8618 | 1.1027 | 0.3557 | -0.3989 |
| Cl27 | x | -5.1893 | -6.8488 | -1.6750 | -0.6223 | -0.8840 | 4.7263 |
| Cl27 | y | 6.0354 | 5.3344 | 2.4788 | 0.0619 | -0.9538 | -5.3044 |
| Cl27 | z | 0.1675 | 1.0613 | -1.9808 | 2.8653 | -2.3847 | -1.1024 |
| Cl28 | x | 11.0688 | 2.7573 | 3.2063 | 0.0020 | 0.0538 | 0.9118 |
| Cl28 | y | -2.7810 | -1.0774 | -0.5506 | -0.3368 | 0.7551 | 3.5576 |
| Cl28 | z | -1.1429 | -0.8665 | 0.1689 | -0.3869 | 2.6003 | 1.6102 |
| Cl29 | x | 4.1711 | 1.6465 | 2.0877 | 0.4797 | 0.1684 | -0.7854 |
| Cl29 | y | -3.2612 | -2.4451 | -1.6786 | -0.1494 | 0.3975 | 0.8903 |
| Cl29 | z | -1.1572 | 0.1489 | 0.4724 | -0.8102 | 0.7214 | 0.5391 |
| Cl30 | x | -0.5088 | -1.0448 | -0.4918 | -1.6796 | 3.2047 | 1.1805 |
| Cl30 | y | 1.4492 | 2.5646 | 1.4236 | 2.6182 | -0.5165 | -0.4880 |
| Cl30 | z | 2.6919 | 2.8658 | 9.5718 | -0.8878 | -0.0613 | -0.0271 |
| Cl31 | x | 0.2349 | 0.8351 | 0.5457 | 0.2628 | -3.4662 | -1.0183 |
| Cl31 | y | -1.3453 | -2.7723 | -2.2187 | -3.2038 | 0.9273 | 0.3361 |
| Cl31 | z | -3.5742 | -2.4653 | -7.3545 | -0.8130 | -1.3408 | -0.4116 |
| Cl32 | x | 0.7424 | -0.4735 | 0.6945 | 0.0413 | 2.7607 | 1.3114 |
| Cl32 | y | 1.6760 | 3.2821 | 1.2989 | 3.0536 | -0.1392 | 0.1326 |
| Cl32 | z | 2.4298 | 2.7949 | 7.9478 | 0.1604 | 1.6355 | 0.2866 |
| Cl33 | x | -2.6761 | -1.8919 | -2.1117 | -0.1934 | -0.2966 | 0.8640 |
| Cl33 | y | 2.0760 | 2.9729 | 2.1846 | 0.0599 | -0.2231 | -0.8734 |
| Cl33 | z | 0.0311 | 0.1097 | -0.9397 | 1.0503 | -0.8574 | -0.4781 |
| Cl34 | x | 2.6150 | 2.0313 | 1.8860 | 0.3635 | -0.7471 | -0.3386 |
| Cl34 | y | -0.8066 | -1.6314 | -0.7039 | -1.0108 | 0.4232 | 0.9273 |
| Cl34 | z | -1.1639 | -1.8531 | -3.3785 | 0.2820 | 0.6358 | 0.4350 |
| Cl35 | x | 0.8210 | 1.9772 | 0.6627 | 0.0858 | 0.4093 | -2.6573 |
| Cl35 | y | -4.5045 | -5.7602 | -2.7315 | 1.0099 | 0.1388 | 0.6964 |
| Cl35 | z | -0.2637 | 1.0345 | 3.4307 | -2.8879 | 0.2594 | 0.1721 |
| Cl36 | x | -0.5471 | -0.9534 | -2.2395 | -1.0478 | 3.4889 | 1.0458 |
| Cl36 | y | 2.1078 | 1.0806 | -0.1743 | 2.7233 | -0.6600 | -0.2362 |
| Cl36 | z | 3.7798 | 2.2655 | 8.5654 | -0.7547 | -0.4423 | -0.0670 |
| Cl37 | x | 0.8080 | 1.0773 | 0.2529 | 0.2828 | -2.6539 | -0.9005 |
| Cl37 | y | -1.6191 | -2.8074 | -1.3610 | -2.4917 | 1.2628 | 0.6403 |
| Cl37 | z | -2.9059 | -2.0832 | -9.5369 | -0.1988 | -1.8943 | 0.0380 |
| Cl38 | x | -0.1953 | -0.7090 | -0.3269 | -0.1360 | 0.6448 | 1.1975 |
| Cl38 | y | 2.3362 | 3.7639 | 2.1259 | 0.3730 | -0.0337 | 0.0276 |
| Cl38 | z | 1.3577 | 1.3204 | 2.4727 | 0.6454 | 0.1555 | -0.0538 |
| Cl39 | x | -3.2214 | -2.4085 | -1.7997 | 0.2007 | 0.5058 | 0.9655 |
| Cl39 | y | 3.4817 | 3.0584 | 1.5126 | -0.0423 | -0.1516 | -0.7116 |
| Cl39 | z | 1.3480 | 0.2441 | -0.8754 | 0.5725 | -0.4813 | -0.4396 |
| Cl40 | x | 0.1945 | 1.5460 | 0.6617 | 1.1818 | -2.9774 | -1.3490 |
| Cl40 | y | -1.4625 | -2.8026 | -0.6150 | -2.8723 | 0.2578 | 0.4198 |
| Cl40 | z | -2.6281 | -2.6852 | -9.5673 | 0.8703 | -0.7132 | 0.0065 |
| Cl41 | x | 0.0824 | 2.0082 | 0.5205 | 0.6364 | 0.5922 | -3.2651 |
| Cl41 | y | -3.1834 | -7.0250 | -3.6886 | 1.5032 | 0.3664 | 0.0973 |
| Cl41 | z | 0.2335 | 0.3421 | 3.0079 | -3.6555 | 0.1361 | 0.5402 |
| Cl42 | x | -3.1690 | -1.7011 | -2.6296 | -0.4396 | 0.6749 | 0.7015 |
| Cl42 | y | 2.4813 | 0.8475 | 0.4457 | 0.9615 | -0.6540 | -0.7557 |
| Cl42 | z | 2.0986 | 1.7622 | 3.4588 | 0.0715 | -0.9080 | -0.0556 |
| Bi1 | x | 4.9634 | 3.4238 | -0.2590 | 0.9277 | 1.8450 | -2.0345 |
| Bi1 | y | -2.4875 | -6.5297 | -4.0815 | -0.3355 | 1.5446 | 0.7744 |
| Bi1 | z | -3.0975 | -0.6056 | -4.8609 | 0.1630 | 0.3421 | 2.3107 |
| Bi2 | x | 0.0391 | -2.3823 | 0.9572 | -1.0010 | -1.8776 | 0.6053 |
| Bi2 | y | -0.9088 | 3.8466 | 2.0922 | 0.0948 | 0.3607 | 2.3653 |
| Bi2 | z | 1.6143 | -1.5968 | 0.9991 | -0.9181 | -1.0094 | -1.2157 |
| Bi3 | x | -0.7034 | 0.0379 | -2.4401 | 0.2142 | 1.4575 | -1.1318 |
| Bi3 | y | -0.5071 | -2.1716 | -2.5365 | -0.3906 | 0.1718 | -1.3247 |
| Bi3 | z | -0.1863 | 0.7125 | -1.7550 | 1.8049 | 1.4949 | 0.7891 |
| Bi4 | x | -5.6583 | 0.9096 | -2.7238 | 0.3066 | 1.5653 | -2.3258 |
| Bi4 | y | 2.5036 | 1.2012 | 0.3335 | -1.8275 | -1.7905 | -1.9662 |
| Bi4 | z | -1.1875 | 2.0707 | 2.3683 | 1.7992 | 2.1000 | -0.2683 |

Summing over the atoms with a mode's eigenvector, over the roots of the masses, gives its Raman tensor, in Å²/√amu. A degenerate mode has one for each partner.

| cm⁻¹ | Symmetry | xx | yy | zz | yz | xz | xy |
| --- | --- | --- | --- | --- | --- | --- | --- |
| 25.3 | A | 0.090 | 0.022 | 0.005 | 0.001 | -0.071 | -0.035 |
| 30.8 | A | -0.103 | -0.080 | -0.050 | -0.074 | 0.051 | 0.103 |
| 32.6 | A | 0.032 | 0.086 | 0.026 | 0.061 | 0.071 | -0.098 |
| 35.0 | A | 0.082 | 0.020 | -0.037 | 0.043 | -0.042 | -0.021 |
| 38.9 | A | -0.039 | -0.047 | -0.059 | 0.001 | 0.089 | 0.109 |
| 39.5 | A | -0.015 | 0.019 | 0.025 | -0.014 | -0.057 | 0.013 |
| 43.8 | A | 0.064 | -0.096 | -0.069 | 0.122 | 0.205 | 0.028 |
| 44.5 | A | 0.036 | -0.016 | -0.072 | -0.077 | -0.011 | 0.064 |
| 49.2 | A | -0.057 | -0.048 | 0.050 | -0.206 | 0.084 | -0.054 |
| 52.3 | A | -0.052 | -0.088 | 0.118 | -0.123 | 0.154 | -0.123 |
| 53.4 | A | 0.066 | -0.084 | 0.060 | -0.046 | 0.204 | -0.099 |
| 61.4 | A | -0.169 | 0.161 | -0.130 | 0.114 | 0.205 | 0.064 |
| 63.5 | A | -0.033 | -0.051 | 0.046 | -0.095 | 0.013 | 0.068 |
| 66.0 | A | 0.127 | -0.093 | 0.046 | -0.236 | -0.109 | -0.094 |
| 66.4 | A | -0.118 | -0.286 | 0.206 | -0.348 | 0.095 | 0.054 |
| 68.2 | A | 0.171 | 0.058 | -0.065 | -0.123 | 0.138 | -0.069 |
| 70.5 | A | -0.011 | -0.106 | 0.086 | -0.135 | -0.337 | -0.063 |
| 72.9 | A | 0.216 | 0.320 | -0.233 | 0.374 | -0.065 | -0.229 |
| 76.7 | A | 0.043 | 0.095 | 0.060 | 0.034 | -0.461 | -0.260 |
| 78.7 | A | 0.074 | -0.116 | -0.092 | 0.109 | 0.206 | -0.138 |
| 81.1 | A | -0.110 | -0.087 | 0.208 | -0.217 | -0.108 | 0.084 |
| 83.0 | A | 0.035 | 0.107 | -0.078 | -0.050 | 0.028 | 0.371 |
| 84.1 | A | 0.019 | 0.000 | 0.067 | 0.059 | 0.334 | 0.097 |
| 87.4 | A | -0.022 | 0.024 | 0.017 | 0.013 | 0.047 | -0.343 |
| 89.0 | A | 0.055 | 0.103 | -0.242 | 0.150 | -0.213 | -0.046 |
| 91.4 | A | -0.041 | 0.041 | -0.290 | 0.419 | -0.101 | -0.198 |
| 94.3 | A | -0.007 | -0.069 | 0.264 | -0.157 | 0.335 | -0.153 |
| 95.9 | A | -0.029 | -0.064 | 0.025 | -0.087 | -0.067 | -0.351 |
| 97.3 | A | -0.122 | -0.114 | -0.014 | -0.002 | 0.104 | -0.248 |
| 100.5 | A | -0.069 | 0.009 | 0.058 | -0.013 | 0.001 | -0.311 |
| 101.0 | A | 0.002 | 0.034 | 0.088 | -0.088 | -0.011 | 0.200 |
| 103.2 | A | -0.164 | -0.059 | -0.010 | 0.122 | -0.116 | -0.261 |
| 105.5 | A | -0.006 | 0.024 | -0.014 | -0.071 | -0.040 | -0.211 |
| 106.2 | A | 0.010 | -0.056 | 0.209 | -0.285 | -0.054 | 0.103 |
| 106.9 | A | -0.029 | -0.112 | 0.199 | -0.124 | 0.221 | -0.243 |
| 108.7 | A | 0.000 | 0.084 | 0.068 | 0.087 | 0.108 | -0.139 |
| 110.3 | A | -0.024 | 0.106 | -0.062 | 0.177 | -0.227 | -0.035 |
| 114.0 | A | 0.011 | 0.021 | -0.080 | -0.015 | -0.061 | 0.263 |
| 115.0 | A | 0.039 | -0.178 | 0.041 | -0.041 | -0.253 | -0.198 |
| 116.0 | A | -0.042 | -0.117 | -0.190 | 0.187 | -0.083 | -0.293 |
| 119.0 | A | 0.097 | 0.030 | 0.026 | 0.195 | 0.011 | -0.267 |
| 122.1 | A | 0.030 | 0.146 | -0.177 | 0.046 | -0.104 | 0.057 |
| 123.2 | A | -0.011 | 0.157 | -0.086 | 0.039 | -0.219 | -0.101 |
| 124.8 | A | -0.025 | 0.020 | -0.153 | 0.120 | -0.123 | -0.104 |
| 127.3 | A | -0.116 | -0.158 | -0.257 | 0.120 | -0.128 | -0.090 |
| 128.2 | A | 0.092 | -0.012 | 0.117 | -0.083 | 0.132 | 0.110 |
| 129.8 | A | 0.008 | 0.069 | 0.037 | -0.135 | 0.002 | 0.205 |
| 130.9 | A | 0.060 | -0.160 | 0.251 | -0.220 | 0.244 | 0.013 |
| 133.1 | A | -0.025 | -0.054 | 0.054 | -0.071 | -0.051 | -0.054 |
| 134.6 | A | -0.034 | -0.043 | -0.206 | 0.139 | 0.133 | 0.014 |
| 135.1 | A | 0.124 | -0.109 | -0.107 | 0.118 | 0.328 | 0.147 |
| 138.7 | A | 0.006 | 0.037 | -0.130 | 0.157 | -0.032 | -0.335 |
| 140.6 | A | -0.001 | -0.214 | 0.086 | -0.050 | 0.096 | -0.074 |
| 142.9 | A | 0.101 | -0.186 | -0.021 | -0.067 | -0.166 | -0.246 |
| 144.0 | A | -0.125 | 0.063 | 0.024 | 0.022 | 0.121 | -0.060 |
| 145.0 | A | -0.015 | -0.042 | -0.108 | 0.165 | -0.155 | -0.101 |
| 147.7 | A | 0.016 | 0.112 | -0.072 | 0.061 | 0.148 | -0.096 |
| 150.8 | A | 0.146 | -0.125 | 0.151 | -0.165 | 0.056 | 0.077 |
| 152.3 | A | 0.001 | 0.100 | 0.147 | -0.161 | -0.097 | -0.163 |
| 153.8 | A | -0.088 | -0.290 | -0.108 | 0.070 | 0.072 | -0.277 |
| 156.8 | A | 0.071 | -0.099 | 0.262 | -0.236 | 0.247 | 0.151 |
| 157.9 | A | -0.039 | 0.199 | -0.082 | 0.038 | -0.192 | -0.031 |
| 159.6 | A | 0.074 | -0.105 | 0.030 | 0.031 | -0.125 | 0.118 |
| 164.3 | A | 0.224 | 0.059 | 0.572 | -0.675 | 0.391 | 0.907 |
| 166.0 | A | 0.098 | -0.288 | 0.044 | -0.021 | 0.107 | 0.074 |
| 170.0 | A | -0.068 | -0.128 | 0.345 | -0.247 | 0.108 | 0.029 |
| 171.7 | A | -0.109 | 0.045 | -0.108 | -0.016 | -0.224 | -0.253 |
| 175.7 | A | -0.021 | 0.194 | -0.063 | -0.126 | 0.123 | 0.183 |
| 177.4 | A | -0.122 | -0.057 | -0.154 | -0.073 | -0.345 | -0.233 |
| 178.4 | A | 0.007 | -0.012 | 0.111 | -0.077 | -0.002 | 0.070 |
| 179.9 | A | -0.169 | -0.116 | 0.055 | 0.063 | 0.252 | -0.105 |
| 181.4 | A | -0.027 | -0.223 | -0.079 | -0.176 | -0.009 | -0.040 |
| 183.5 | A | 0.009 | 0.029 | 0.007 | 0.048 | 0.185 | 0.216 |
| 184.6 | A | 0.180 | 0.195 | 0.210 | 0.038 | -0.018 | 0.054 |
| 186.8 | A | 0.162 | 0.045 | 0.061 | -0.192 | -0.205 | 0.160 |
| 190.0 | A | 0.197 | -0.029 | -0.027 | 0.364 | 0.289 | -0.179 |
| 191.3 | A | -0.416 | -0.255 | -0.147 | 0.203 | -0.059 | 0.215 |
| 192.4 | A | -0.281 | 0.073 | -0.083 | -0.263 | -0.073 | 0.248 |
| 192.9 | A | -0.253 | 0.156 | -0.023 | -0.079 | -0.087 | 0.537 |
| 194.6 | A | 0.018 | 0.028 | -0.230 | 0.175 | 0.128 | -0.188 |
| 195.9 | A | -0.310 | 0.252 | 0.186 | -0.406 | -0.161 | -0.094 |
| 196.8 | A | -0.069 | 0.148 | 0.097 | 0.206 | 0.089 | -0.089 |
| 198.2 | A | -0.081 | 0.147 | -0.408 | 0.007 | -0.078 | 0.358 |
| 200.6 | A | 0.234 | -0.485 | -0.198 | 0.099 | -0.132 | 0.373 |
| 201.0 | A | -0.276 | -0.345 | 0.063 | -0.027 | -0.224 | 0.295 |
| 202.4 | A | -0.050 | 0.230 | -0.068 | -0.040 | -0.077 | -0.143 |
| 204.4 | A | -0.368 | -0.374 | 0.338 | 0.070 | 0.041 | 0.591 |
| 206.2 | A | -0.038 | 0.096 | 0.178 | 0.089 | -0.009 | -0.503 |
| 207.8 | A | -0.358 | -0.048 | 0.285 | -0.009 | -0.035 | 0.098 |
| 210.4 | A | 0.589 | 0.509 | -0.012 | 0.035 | 0.010 | -0.275 |
| 211.0 | A | -0.461 | -0.785 | -0.193 | 0.344 | 0.149 | 0.393 |
| 213.4 | A | 0.578 | -0.008 | -0.012 | 0.105 | 0.162 | -0.232 |
| 215.5 | A | 0.384 | -0.155 | -0.140 | 0.215 | 0.239 | 0.067 |
| 216.9 | A | -0.081 | -0.242 | -0.473 | 0.047 | -0.397 | 0.015 |
| 218.5 | A | -0.508 | -0.099 | -0.189 | 0.091 | -0.109 | 0.400 |
| 220.3 | A | -0.418 | -0.334 | 0.296 | -0.160 | -0.216 | 0.089 |
| 222.9 | A | 0.332 | 0.136 | -0.515 | 0.111 | -0.018 | 0.331 |
| 224.3 | A | -0.142 | -0.319 | 0.473 | 0.005 | 0.123 | -0.013 |
| 228.4 | A | 0.128 | -0.249 | 0.197 | 0.207 | -0.311 | -0.032 |
| 232.0 | A | -0.702 | -0.528 | -0.062 | 0.108 | 0.084 | 0.526 |
| 233.2 | A | -0.223 | 0.720 | 0.297 | -0.049 | 0.155 | -0.278 |
| 233.9 | A | -0.101 | -0.208 | 0.173 | 0.141 | -0.231 | -0.032 |
| 236.7 | A | -0.353 | -0.195 | -0.014 | -0.549 | 0.036 | 0.063 |
| 239.1 | A | 0.674 | 0.875 | -0.412 | -0.040 | -0.134 | -0.084 |
| 239.9 | A | 0.062 | 0.437 | -0.497 | -0.134 | -0.042 | -0.318 |
| 243.1 | A | 0.518 | 0.200 | -0.125 | 0.122 | -0.008 | 0.359 |
| 243.8 | A | -0.337 | 0.602 | 0.408 | 0.191 | 0.310 | 0.277 |
| 244.1 | A | 0.435 | -0.229 | 0.047 | 0.006 | 0.354 | 0.027 |
| 245.8 | A | 0.612 | -0.219 | -0.409 | 0.068 | 0.326 | -0.084 |
| 248.5 | A | -0.112 | 0.149 | -0.062 | -0.158 | -0.232 | 0.057 |
| 249.7 | A | 0.075 | 0.106 | -0.799 | 0.058 | -0.292 | -0.136 |
| 252.0 | A | 0.507 | 0.191 | -0.118 | 0.217 | -0.117 | 0.133 |
| 253.8 | A | 0.531 | -0.358 | -0.360 | 0.147 | -0.053 | 0.102 |
| 254.6 | A | -0.600 | -0.043 | -0.217 | -0.109 | -0.204 | -0.030 |
| 257.4 | A | -0.241 | -0.594 | 0.351 | 0.292 | 0.349 | 0.034 |
| 260.8 | A | 0.074 | 0.148 | -0.822 | 0.109 | -0.248 | 0.335 |
| 261.3 | A | 0.514 | 0.264 | -0.338 | 0.103 | -0.230 | 0.461 |
| 261.9 | A | -0.085 | 0.445 | -0.457 | 0.108 | -0.407 | 0.111 |
| 265.3 | A | -0.124 | 0.665 | 0.303 | -0.118 | -0.350 | -0.208 |
| 269.5 | A | -0.224 | -0.565 | 0.173 | 0.110 | 0.247 | -0.026 |
| 271.0 | A | 0.917 | 0.674 | 1.315 | 0.009 | -0.105 | -0.138 |
| 272.9 | A | 0.505 | 0.574 | 1.268 | -0.031 | -0.040 | -0.332 |
| 275.4 | A | -3.223 | -3.238 | -3.377 | -0.061 | -0.025 | 0.203 |
| 276.4 | A | -2.413 | -1.993 | -2.121 | -0.114 | 0.108 | 0.012 |
| 277.3 | A | -1.027 | -0.735 | 0.087 | -0.156 | 0.120 | -0.076 |
| 289.7 | A | -0.303 | -0.509 | -0.212 | -0.083 | 0.150 | 0.076 |
| 291.8 | A | -0.765 | -0.453 | -0.383 | 0.158 | 0.002 | 0.229 |
| 293.3 | A | -0.219 | 0.163 | 0.119 | -0.241 | 0.350 | 0.426 |
| 295.5 | A | 0.017 | 0.219 | -0.211 | 0.537 | -0.502 | -0.689 |
| 296.4 | A | -0.198 | -0.046 | 0.208 | -0.118 | 0.191 | -0.138 |
| 297.1 | A | -0.473 | -0.837 | -0.018 | -0.396 | 0.051 | 0.329 |
| 298.4 | A | -0.075 | -0.067 | 0.127 | 0.218 | -0.088 | -0.178 |
| 299.3 | A | 0.359 | 0.949 | 0.232 | 0.506 | -0.617 | -0.586 |
| 302.4 | A | 0.014 | 0.015 | 0.140 | -0.115 | 0.091 | 0.033 |
| 302.9 | A | -2.066 | -2.332 | -2.027 | -0.404 | 0.320 | 0.530 |
| 305.0 | A | 0.199 | 0.146 | 0.122 | 0.180 | -0.064 | -0.157 |
| 311.1 | A | -0.033 | 0.188 | 0.066 | -0.034 | 0.027 | 0.025 |
| 312.8 | A | -0.449 | -0.067 | 0.200 | 0.024 | 0.134 | 0.075 |
| 314.5 | A | -0.648 | 0.509 | 0.099 | -0.238 | -0.043 | -0.013 |
| 319.0 | A | 0.035 | 0.136 | 0.274 | -0.021 | -0.130 | 0.018 |
| 326.7 | A | 0.236 | -0.221 | -0.081 | 0.007 | -0.125 | -0.005 |
| 329.1 | A | 0.340 | -0.080 | 0.186 | 0.056 | 0.050 | 0.035 |
| 330.9 | A | 0.287 | 0.220 | -0.110 | 0.032 | -0.030 | -0.101 |
| 335.0 | A | -0.091 | 0.280 | -0.367 | -0.228 | 0.101 | 0.061 |
| 337.8 | A | -0.103 | -0.017 | -0.181 | -0.060 | -0.072 | 0.140 |
| 341.1 | A | -0.810 | 0.885 | -0.006 | -0.133 | 0.217 | 0.025 |
| 343.8 | A | 0.200 | -0.091 | -0.130 | 0.012 | -0.069 | -0.015 |
| 348.4 | A | 0.398 | 0.382 | -0.266 | -0.214 | -0.059 | -0.110 |
| 357.5 | A | 0.399 | 0.270 | 0.353 | -0.071 | 0.021 | 0.487 |
| 361.8 | A | -0.065 | -0.283 | -0.066 | 0.199 | -0.075 | 0.042 |
| 372.4 | A | -0.059 | -0.382 | 0.791 | 0.244 | -0.151 | 0.057 |
| 373.5 | A | 0.265 | 0.321 | 0.285 | -0.316 | 0.165 | -0.020 |
| 380.7 | A | -0.519 | 0.233 | -0.622 | -0.062 | -0.158 | 0.001 |
| 384.7 | A | -0.624 | 0.440 | 0.364 | 0.053 | 0.156 | 0.228 |
| 391.9 | A | -0.067 | 0.197 | 0.104 | -0.059 | 0.188 | 0.049 |
| 394.1 | A | 0.146 | 0.339 | 0.268 | -0.294 | 0.052 | 0.052 |
| 395.3 | A | -1.129 | -0.499 | 0.680 | 0.521 | -0.044 | -0.045 |
| 397.6 | A | 0.194 | 0.937 | 0.862 | -0.414 | 0.191 | 0.323 |
| 401.9 | A | -0.053 | 0.090 | 0.276 | -0.177 | 0.086 | 0.175 |
| 406.0 | A | 0.021 | 0.389 | -0.024 | -0.113 | 0.131 | 0.014 |
| 407.4 | A | 0.479 | 0.304 | -0.320 | -0.265 | -0.025 | 0.110 |
| 411.9 | A | 0.781 | -0.204 | 0.662 | 0.003 | 0.017 | 0.122 |
| 421.7 | A | -0.125 | 0.219 | -0.473 | 0.070 | -0.098 | -0.068 |
| 426.9 | A | 0.408 | -0.305 | -0.433 | 0.107 | -0.064 | -0.071 |
| 431.3 | A | 0.041 | 0.076 | 0.026 | -0.026 | -0.021 | 0.071 |

#### The lines of a powder

A powder sees only a tensor's mean a and its anisotropy γ, summed in squares over any partners. The activity, here for each primitive cell, is 45a² + 7γ², and the depolarisation ratio is 3γ²/(45a² + 4γ²), which is 0.75 unless the mode keeps the whole symmetry. For the strongest line, at 275 cm⁻¹ (A), a² = 10.7550 and γ² = 0.1584 Å⁴/amu, so 45a² + 7γ² = 485.08. A line's area is the activity times (ν₀ − ν)⁴ (n + 1)/ν, where ν₀ is the laser's 18,797 cm⁻¹ and n is the mode's occupation, here 0.364 at 300 K. These modes include polar ones. Light that is sent straight back makes a wave along its own path, whose field mixes those modes and moves some of their scattering to other frequencies. So the waves were found for 300 directions, and each one's scattering was shared among the modes that it is made of, with a weight of 1/(1 + (Δ/15 cm⁻¹)⁴) for its distance Δ from each. That usually lowers a polar line's activity, and mixing can raise it. The depolarisation ratios are those of the plain tensors. For this line the activity that is seen becomes 479.98. As the share of the light that is sent straight back, this line's is 118 × 10⁻⁹ per cm and steradian.

| cm⁻¹ | Symmetry | a² | γ² | Activity (Å⁴/amu) | Activity seen | Depolarisation | Area (strongest = 100) | Kinetic energy and motion |
| --- | --- | --- | --- | --- | --- | --- | --- | --- |
| 25.3 | A | 0.0015 | 0.0246 | 0.241 | 0.237 | 0.44 | 3.6 | Bi 54%, Cl 42% |
| 30.8 | A | 0.0060 | 0.0578 | 0.676 | 0.673 | 0.35 | 7.0 | Bi 61%, Cl 35% |
| 32.6 | A | 0.0023 | 0.0581 | 0.510 | 0.507 | 0.52 | 4.7 | Bi 61%, Cl 36% |
| 35.0 | A | 0.0005 | 0.0227 | 0.180 | 0.180 | 0.61 | 1.5 | Bi 57%, Cl 39% |
| 38.9 | A | 0.0023 | 0.0596 | 0.522 | 0.511 | 0.52 | 3.4 | Cl 51%, Bi 43% |
| 39.5 | A | 0.0001 | 0.0123 | 0.0905 | 0.115 | 0.69 | 0.7 | Cl 53%, Bi 41% |
| 43.8 | A | 0.0011 | 0.195 | 1.42 | 1.41 | 0.70 | 7.5 | Cl 52%, Bi 40% |
| 44.5 | A | 0.0003 | 0.0389 | 0.286 | 0.283 | 0.69 | 1.5 | Cl 63%, Bi 27% |
| 49.2 | A | 0.0003 | 0.167 | 1.19 | 1.18 | 0.73 | 5.0 | Cl 64%, Bi 27%; bends Al₁₀Cl₄₀ groups |
| 52.3 | A | 0.0001 | 0.198 | 1.39 | 1.40 | 0.75 | 5.3 | Bi 56%, Cl 38% |
| 53.4 | A | 0.0002 | 0.182 | 1.28 | 1.27 | 0.74 | 4.7 | Cl 65%, Bi 23% |
| 61.4 | A | 0.0021 | 0.275 | 2.02 | 2.05 | 0.69 | 5.8 | Cl 76% |
| 63.5 | A | 0.0002 | 0.0497 | 0.355 | 0.316 | 0.72 | 0.8 | Cl 79%; bends Al₁₀Cl₄₀ groups |
| 66.0 | A | 0.0007 | 0.267 | 1.90 | 2.21 | 0.73 | 5.4 | Cl 76%, Bi 17%; bends Al₁₀Cl₄₀ groups |
| 66.4 | A | 0.0044 | 0.587 | 4.30 | 3.95 | 0.69 | 9.6 | Cl 84% |
| 68.2 | A | 0.0030 | 0.159 | 1.24 | 1.24 | 0.62 | 2.9 | Cl 77%; bends Al₁₀Cl₄₀ groups |
| 70.5 | A | 0.0001 | 0.436 | 3.05 | 3.01 | 0.75 | 6.5 | Cl 82%; bends Al₁₀Cl₄₀ groups |
| 72.9 | A | 0.0102 | 0.849 | 6.40 | 6.58 | 0.66 | 13.4 | Cl 65%, Bi 31% |
| 76.7 | A | 0.0043 | 0.847 | 6.12 | 5.73 | 0.71 | 10.7 | Cl 72%, Bi 24% |
| 78.7 | A | 0.0020 | 0.252 | 1.85 | 2.50 | 0.69 | 4.4 | Cl 68%, Bi 25%; bends Al₁₀Cl₄₀ groups |
| 81.1 | A | 0 | 0.291 | 2.04 | 1.95 | 0.75 | 3.3 | Cl 73%, Bi 21%; bends Al₁₀Cl₄₀ groups |
| 83.0 | A | 0.0005 | 0.448 | 3.16 | 2.95 | 0.74 | 4.7 | Cl 78%; bends Al₁₀Cl₄₀ groups |
| 84.1 | A | 0.0008 | 0.378 | 2.68 | 2.80 | 0.73 | 4.4 | Cl 61%, Bi 32% |
| 87.4 | A | 0 | 0.363 | 2.54 | 2.30 | 0.75 | 3.4 | Cl 78%, Bi 16%; bends Al₁₀Cl₄₀ groups |
| 89.0 | A | 0.0008 | 0.314 | 2.24 | 2.78 | 0.73 | 3.9 | Cl 69%, Bi 25% |
| 91.4 | A | 0.0093 | 0.765 | 5.77 | 5.43 | 0.66 | 7.3 | Cl 76%, Bi 18%; bends Al₁₀Cl₄₀ groups |
| 94.3 | A | 0.0039 | 0.575 | 4.20 | 3.99 | 0.70 | 5.1 | Cl 87%; bends Al₁₀Cl₄₀ groups |
| 95.9 | A | 0.0005 | 0.411 | 2.90 | 2.78 | 0.74 | 3.4 | Cl 92%; bends Al₁₀Cl₄₀ groups |
| 97.3 | A | 0.0070 | 0.228 | 1.91 | 2.08 | 0.56 | 2.5 | Cl 91%; bends Al₁₀Cl₄₀ groups |
| 100.5 | A | 0 | 0.303 | 2.12 | 1.81 | 0.75 | 2.1 | Cl 84%; bends Al₁₀Cl₄₀ groups |
| 101.0 | A | 0.0017 | 0.150 | 1.13 | 1.24 | 0.67 | 1.4 | Cl 91%; bends Al₁₀Cl₄₀ groups |
| 103.2 | A | 0.0061 | 0.307 | 2.42 | 2.55 | 0.61 | 2.8 | Cl 94%; bends Al₁₀Cl₄₀ groups |
| 105.5 | A | 0 | 0.154 | 1.08 | 1.10 | 0.75 | 1.1 | Cl 92%; bends Al₁₀Cl₄₀ groups |
| 106.2 | A | 0.0030 | 0.342 | 2.52 | 2.48 | 0.68 | 2.6 | Cl 89%; bends Al₁₀Cl₄₀ groups |
| 106.9 | A | 0.0004 | 0.449 | 3.16 | 3.46 | 0.74 | 3.5 | Cl 85%; bends Al₁₀Cl₄₀ groups |
| 108.7 | A | 0.0025 | 0.122 | 0.966 | 1.09 | 0.61 | 1.1 | Cl 85%; bends Al₁₀Cl₄₀ groups |
| 110.3 | A | 0 | 0.275 | 1.93 | 1.74 | 0.75 | 1.7 | Cl 86%; bends Al₁₀Cl₄₀ groups |
| 114.0 | A | 0.0003 | 0.229 | 1.62 | 1.60 | 0.74 | 1.5 | Cl 86%; bends Al₁₀Cl₄₀ groups |
| 115.0 | A | 0.0011 | 0.362 | 2.59 | 2.62 | 0.73 | 2.3 | Cl 83%; bends Al₁₀Cl₄₀ groups |
| 116.0 | A | 0.0136 | 0.399 | 3.40 | 3.05 | 0.54 | 2.7 | Cl 88%; bends Al₁₀Cl₄₀ groups |
| 119.0 | A | 0.0026 | 0.334 | 2.46 | 2.56 | 0.69 | 2.1 | Cl 85%; bends Al₁₀Cl₄₀ groups |
| 122.1 | A | 0 | 0.128 | 0.898 | 0.850 | 0.75 | 0.7 | Cl 81%; bends Al₁₀Cl₄₀ groups |
| 123.2 | A | 0.0004 | 0.226 | 1.60 | 1.55 | 0.74 | 1.2 | Cl 80%; bends Al₁₀Cl₄₀ groups |
| 124.8 | A | 0.0028 | 0.145 | 1.14 | 1.39 | 0.62 | 1.1 | Cl 82%; bends Al₁₀Cl₄₀ groups |
| 127.3 | A | 0.0313 | 0.133 | 2.34 | 2.22 | 0.21 | 1.7 | Cl 86%; bends Al₁₀Cl₄₀ groups |
| 128.2 | A | 0.0043 | 0.123 | 1.05 | 1.03 | 0.54 | 0.8 | Cl 90%; bends Al₁₀Cl₄₀ groups |
| 129.8 | A | 0.0014 | 0.183 | 1.35 | 1.40 | 0.69 | 1.0 | Cl 81%, Al 16%; bends Al₁₀Cl₄₀ groups |
| 130.9 | A | 0.0025 | 0.453 | 3.28 | 3.18 | 0.71 | 2.3 | Cl 82%; bends Al₁₀Cl₄₀ groups |
| 133.1 | A | 0.0001 | 0.0406 | 0.288 | 0.333 | 0.74 | 0.2 | Cl 79%, Al 17%; bends Al₁₀Cl₄₀ groups |
| 134.6 | A | 0.0088 | 0.139 | 1.37 | 1.27 | 0.44 | 0.9 | Cl 91%; bends Al₁₀Cl₄₀ groups |
| 135.1 | A | 0.0009 | 0.483 | 3.42 | 3.42 | 0.73 | 2.3 | Cl 83%; bends Al₁₀Cl₄₀ groups |
| 138.7 | A | 0.0008 | 0.437 | 3.09 | 3.08 | 0.73 | 2.0 | Cl 89%; bends Al₁₀Cl₄₀ groups |
| 140.6 | A | 0.0019 | 0.123 | 0.947 | 1.02 | 0.64 | 0.6 | Cl 72%, Al 25%; bends Al₁₀Cl₄₀ groups |
| 142.9 | A | 0.0013 | 0.340 | 2.43 | 2.30 | 0.72 | 1.4 | Cl 89%; bends Al₁₀Cl₄₀ groups |
| 144.0 | A | 0.0002 | 0.0855 | 0.606 | 0.690 | 0.73 | 0.4 | Cl 93%; bends Al₁₀Cl₄₀ groups |
| 145.0 | A | 0.0030 | 0.191 | 1.47 | 1.51 | 0.64 | 0.9 | Cl 91%; bends Al₁₀Cl₄₀ groups |
| 147.7 | A | 0.0004 | 0.130 | 0.929 | 0.926 | 0.73 | 0.5 | Cl 95%; bends Al₁₀Cl₄₀ groups |
| 150.8 | A | 0.0033 | 0.183 | 1.43 | 1.38 | 0.62 | 0.8 | Cl 92%; bends Al₁₀Cl₄₀ groups |
| 152.3 | A | 0.0068 | 0.202 | 1.72 | 2.19 | 0.54 | 1.2 | Cl 87%; bends Al₁₀Cl₄₀ groups |
| 153.8 | A | 0.0262 | 0.297 | 3.26 | 3.43 | 0.38 | 1.8 | Cl 89%; bends Al₁₀Cl₄₀ groups |
| 156.8 | A | 0.0061 | 0.517 | 3.89 | 3.27 | 0.66 | 1.7 | Cl 87%; bends Al₁₀Cl₄₀ groups |
| 157.9 | A | 0.0007 | 0.187 | 1.34 | 1.15 | 0.72 | 0.6 | Cl 88%; bends Al₁₀Cl₄₀ groups |
| 159.6 | A | 0 | 0.117 | 0.820 | 0.991 | 0.75 | 0.5 | Cl 82%, Al 16%; bends Al₁₀Cl₄₀ groups |
| 164.3 | A | 0.0813 | 4.50 | 35.2 | 32.8 | 0.62 | 15.8 | Cl 94%; bends Al₁₀Cl₄₀ groups |
| 166.0 | A | 0.0023 | 0.184 | 1.39 | 3.84 | 0.66 | 1.8 | Cl 90% |
| 170.0 | A | 0.0025 | 0.419 | 3.05 | 2.71 | 0.70 | 1.2 | Cl 86% |
| 171.7 | A | 0.0033 | 0.367 | 2.71 | 2.62 | 0.68 | 1.2 | Cl 86%; bends Al₁₀Cl₄₀ groups |
| 175.7 | A | 0.0013 | 0.250 | 1.81 | 2.26 | 0.71 | 1.0 | Cl 86%; bends Al₁₀Cl₄₀ groups |
| 177.4 | A | 0.0124 | 0.543 | 4.36 | 3.87 | 0.60 | 1.6 | Cl 87%; bends Al₁₀Cl₄₀ groups |
| 178.4 | A | 0.0013 | 0.0456 | 0.376 | 0.514 | 0.57 | 0.2 | Cl 84%, Al 15%; bends Al₁₀Cl₄₀ groups |
| 179.9 | A | 0.0059 | 0.276 | 2.20 | 2.46 | 0.61 | 1.0 | Cl 87%; bends Al₁₀Cl₄₀ groups |
| 181.4 | A | 0.0121 | 0.129 | 1.45 | 1.88 | 0.37 | 0.8 | Cl 89%; bends Al₁₀Cl₄₀ groups |
| 183.5 | A | 0.0002 | 0.250 | 1.76 | 1.93 | 0.74 | 0.8 | Cl 87% |
| 184.6 | A | 0.0380 | 0.0148 | 1.81 | 1.86 | 0.03 | 0.7 | Cl 88% |
| 186.8 | A | 0.0080 | 0.326 | 2.64 | 1.85 | 0.59 | 0.7 | Cl 85%; bends Al₁₀Cl₄₀ groups |
| 190.0 | A | 0.0022 | 0.794 | 5.66 | 4.11 | 0.73 | 1.6 | Cl 88% |
| 191.3 | A | 0.0744 | 0.328 | 5.64 | 5.60 | 0.21 | 2.1 | Cl 89%; bends Al₁₀Cl₄₀ groups |
| 192.4 | A | 0.0094 | 0.502 | 3.94 | 4.34 | 0.62 | 1.6 | Cl 91% |
| 192.9 | A | 0.0016 | 1.03 | 7.30 | 6.08 | 0.74 | 2.2 | Cl 93% |
| 194.6 | A | 0.0038 | 0.311 | 2.35 | 2.43 | 0.66 | 0.9 | Cl 93% |
| 195.9 | A | 0.0018 | 0.882 | 6.26 | 7.07 | 0.73 | 2.5 | Cl 92% |
| 196.8 | A | 0.0034 | 0.213 | 1.65 | 1.94 | 0.64 | 0.7 | Cl 93%; stretches Al–Cl out of phase |
| 198.2 | A | 0.0130 | 0.635 | 5.03 | 5.38 | 0.61 | 1.9 | Cl 90% |
| 200.6 | A | 0.0224 | 0.892 | 7.25 | 6.42 | 0.58 | 2.2 | Cl 90%; stretches Al–Cl out of phase |
| 201.0 | A | 0.0346 | 0.556 | 5.45 | 5.64 | 0.44 | 1.9 | Cl 90% |
| 202.4 | A | 0.0014 | 0.168 | 1.24 | 1.11 | 0.69 | 0.4 | Cl 91%; bends Al₁₀Cl₄₀ groups |
| 204.4 | A | 0.0181 | 1.57 | 11.8 | 11.7 | 0.66 | 3.9 | Cl 89% |
| 206.2 | A | 0.0062 | 0.820 | 6.02 | 5.90 | 0.69 | 1.9 | Cl 87%; bends Al₁₀Cl₄₀ groups |
| 207.8 | A | 0.0016 | 0.343 | 2.47 | 3.03 | 0.71 | 1.0 | Cl 87%; bends Al₁₀Cl₄₀ groups |
| 210.4 | A | 0.131 | 0.550 | 9.75 | 12.4 | 0.20 | 4.0 | Cl 89% |
| 211.0 | A | 0.230 | 1.15 | 18.4 | 18.2 | 0.23 | 5.8 | Cl 91% |
| 213.4 | A | 0.0346 | 0.619 | 5.89 | 6.43 | 0.46 | 2.0 | Cl 90% |
| 215.5 | A | 0.0009 | 0.606 | 4.28 | 4.21 | 0.74 | 1.3 | Cl 86%; bends Al₁₀Cl₄₀ groups |
| 216.9 | A | 0.0704 | 0.597 | 7.34 | 8.37 | 0.32 | 2.5 | Cl 82%, Al 15%; bends Al₁₀Cl₄₀ groups |
| 218.5 | A | 0.0703 | 0.678 | 7.91 | 5.60 | 0.35 | 1.7 | Cl 87%; bends Al₁₀Cl₄₀ groups |
| 220.3 | A | 0.0232 | 0.699 | 5.93 | 5.87 | 0.55 | 1.7 | Cl 82%, Al 16%; bends Al₁₀Cl₄₀ groups |
| 222.9 | A | 0.0002 | 0.957 | 6.71 | 5.40 | 0.75 | 1.6 | Cl 85%; bends Al₁₀Cl₄₀ groups |
| 224.3 | A | 0 | 0.564 | 3.95 | 4.09 | 0.75 | 1.2 | Cl 82%; bends Al₁₀Cl₄₀ groups |
| 228.4 | A | 0.0006 | 0.595 | 4.20 | 3.88 | 0.74 | 1.1 | Cl 88% |
| 232.0 | A | 0.185 | 1.22 | 16.8 | 15.1 | 0.28 | 4.1 | Cl 90%; stretches Bi–Cl |
| 233.2 | A | 0.0702 | 0.981 | 10.0 | 10.2 | 0.42 | 2.8 | Cl 88%; bends Al₁₀Cl₄₀ groups |
| 233.9 | A | 0.0020 | 0.339 | 2.46 | 2.72 | 0.70 | 0.7 | Cl 93% |
| 236.7 | A | 0.0349 | 1.01 | 8.63 | 6.19 | 0.54 | 1.6 | Cl 95% |
| 239.1 | A | 0.144 | 1.52 | 17.1 | 18.7 | 0.36 | 4.9 | Cl 95% |
| 239.9 | A | 0 | 1.03 | 7.18 | 6.54 | 0.75 | 1.7 | Cl 91%; bends Al₁₀Cl₄₀ groups |
| 243.1 | A | 0.0390 | 0.741 | 6.94 | 7.42 | 0.47 | 1.9 | Cl 95%; bends Al₁₀Cl₄₀ groups |
| 243.8 | A | 0.0504 | 1.37 | 11.8 | 8.26 | 0.53 | 2.1 | Cl 90%; bends Al₁₀Cl₄₀ groups |
| 244.1 | A | 0.0071 | 0.713 | 5.31 | 7.58 | 0.67 | 1.9 | Cl 95% |
| 245.8 | A | 0 | 1.24 | 8.66 | 7.99 | 0.75 | 2.0 | Cl 91%; bends Al₁₀Cl₄₀ groups |
| 248.5 | A | 0.0001 | 0.304 | 2.13 | 6.17 | 0.75 | 1.5 | Cl 93%; bends Al₁₀Cl₄₀ groups |
| 249.7 | A | 0.0424 | 1.11 | 9.71 | 8.94 | 0.52 | 2.2 | Cl 91%; bends Al₁₀Cl₄₀ groups |
| 252.0 | A | 0.0374 | 0.528 | 5.38 | 5.15 | 0.42 | 1.2 | Cl 94%; bends Al₁₀Cl₄₀ groups |
| 253.8 | A | 0.0039 | 0.897 | 6.45 | 7.84 | 0.71 | 1.9 | Cl 96%; bends Al₁₀Cl₄₀ groups |
| 254.6 | A | 0.0822 | 0.407 | 6.55 | 8.55 | 0.23 | 2.0 | Cl 94%; bends Al₁₀Cl₄₀ groups |
| 257.4 | A | 0.0260 | 1.31 | 10.3 | 9.22 | 0.61 | 2.1 | Cl 95%; bends Al₁₀Cl₄₀ groups |
| 260.8 | A | 0.0399 | 1.43 | 11.8 | 12.4 | 0.57 | 2.8 | Cl 95%; bends Al₁₀Cl₄₀ groups |
| 261.3 | A | 0.0215 | 1.40 | 10.8 | 9.72 | 0.64 | 2.2 | Cl 87%; bends Al₁₀Cl₄₀ groups |
| 261.9 | A | 0.0010 | 1.18 | 8.34 | 8.80 | 0.74 | 2.0 | Cl 94%; bends Al₁₀Cl₄₀ groups |
| 265.3 | A | 0.0793 | 1.01 | 10.6 | 9.12 | 0.40 | 2.0 | Cl 93%; bends Al₁₀Cl₄₀ groups |
| 269.5 | A | 0.0421 | 0.630 | 6.30 | 8.92 | 0.43 | 1.9 | Cl 93%; bends Al₁₀Cl₄₀ groups |
| 271.0 | A | 0.938 | 0.404 | 45.0 | 45.4 | 0.03 | 9.7 | Cl 97%; bends Al₁₀Cl₄₀ groups |
| 272.9 | A | 0.612 | 0.873 | 33.6 | 33.3 | 0.08 | 7.0 | Cl 93%; bends Al₁₀Cl₄₀ groups |
| 275.4 | A | 10.8 | 0.158 | 485 | 480 | 0.00 | 100.0 | Cl 98%; bends Al₁₀Cl₄₀ groups |
| 276.4 | A | 4.73 | 0.214 | 214 | 217 | 0.00 | 45.0 | Cl 98%; bends Al₁₀Cl₄₀ groups |
| 277.3 | A | 0.312 | 1.13 | 22.0 | 22.3 | 0.18 | 4.6 | Cl 93%; bends Al₁₀Cl₄₀ groups |
| 289.7 | A | 0.117 | 0.175 | 6.47 | 7.00 | 0.09 | 1.4 | Cl 61%, Al 39%; stretches Al–Cl out of phase |
| 291.8 | A | 0.285 | 0.356 | 15.3 | 12.8 | 0.07 | 2.4 | Cl 92%; stretches Al–Cl |
| 293.3 | A | 0.0004 | 1.22 | 8.54 | 10.2 | 0.75 | 1.9 | Cl 94%; stretches Al–Cl |
| 295.5 | A | 0.0001 | 3.19 | 22.3 | 18.5 | 0.75 | 3.5 | Cl 96%; stretches Al–Cl |
| 296.4 | A | 0.0001 | 0.336 | 2.36 | 3.00 | 0.75 | 0.6 | Cl 92%; stretches Al–Cl |
| 297.1 | A | 0.196 | 1.31 | 18.0 | 17.9 | 0.28 | 3.3 | Cl 92%; stretches Al–Cl |
| 298.4 | A | 0 | 0.298 | 2.09 | 6.51 | 0.75 | 1.2 | Cl 91%; stretches Al–Cl |
| 299.3 | A | 0.264 | 3.38 | 35.5 | 32.0 | 0.40 | 5.9 | Cl 93%; stretches Al–Cl |
| 302.4 | A | 0.0032 | 0.0835 | 0.727 | 0.606 | 0.53 | 0.1 | Cl 97%; stretches Al–Cl |
| 302.9 | A | 4.59 | 1.72 | 218 | 218 | 0.02 | 39.3 | Cl 99%; stretches Al–Cl symmetrically |
| 305.0 | A | 0.0242 | 0.189 | 2.41 | 2.82 | 0.31 | 0.5 | Cl 98%; stretches Al–Cl |
| 311.1 | A | 0.0054 | 0.0443 | 0.553 | 0.571 | 0.32 | 0.1 | Cl 52%, Al 47%; stretches Al–Cl out of phase |
| 312.8 | A | 0.0112 | 0.392 | 3.25 | 3.35 | 0.57 | 0.6 | Cl 53%, Al 46%; stretches Al–Cl out of phase |
| 314.5 | A | 0.0002 | 1.21 | 8.47 | 6.34 | 0.75 | 1.1 | Al 49%, Cl 49%; stretches Al–Cl out of phase |
| 319.0 | A | 0.0220 | 0.0958 | 1.66 | 1.86 | 0.21 | 0.3 | Cl 50%, Al 49%; stretches Al–Cl out of phase |
| 326.7 | A | 0.0005 | 0.212 | 1.51 | 1.54 | 0.73 | 0.2 | Al 59%, Cl 39%; stretches Al–Cl out of phase |
| 329.1 | A | 0.0221 | 0.156 | 2.08 | 1.70 | 0.29 | 0.3 | Al 54%, Cl 45%; stretches Al–Cl |
| 330.9 | A | 0.0176 | 0.172 | 2.00 | 2.08 | 0.35 | 0.3 | Al 56%, Cl 44%; stretches Al–Cl out of phase |
| 335.0 | A | 0.0036 | 0.513 | 3.75 | 3.54 | 0.70 | 0.5 | Al 55%, Cl 44%; stretches Al–Cl |
| 337.8 | A | 0.0101 | 0.105 | 1.19 | 4.36 | 0.36 | 0.7 | Al 61%, Cl 38%; stretches Al–Cl |
| 341.1 | A | 0.0005 | 2.35 | 16.5 | 7.66 | 0.75 | 1.2 | Al 66%, Cl 32%; stretches Al–Cl out of phase |
| 343.8 | A | 0 | 0.113 | 0.794 | 0.831 | 0.75 | 0.1 | Al 61%, Cl 37%; stretches Al–Cl |
| 348.4 | A | 0.0294 | 0.616 | 5.63 | 5.19 | 0.49 | 0.8 | Al 63%, Cl 36%; stretches Al–Cl out of phase |
| 357.5 | A | 0.116 | 0.742 | 10.4 | 10.2 | 0.27 | 1.4 | Al 69%, Cl 31%; stretches Al–Cl |
| 361.8 | A | 0.0191 | 0.188 | 2.18 | 3.56 | 0.35 | 0.5 | Al 66%, Cl 33%; stretches Al–Cl |
| 372.4 | A | 0.0136 | 1.36 | 10.1 | 7.46 | 0.67 | 1.0 | Al 70%, Cl 29%; stretches Al–Cl out of phase |
| 373.5 | A | 0.0843 | 0.384 | 6.48 | 6.56 | 0.22 | 0.9 | Al 70%, Cl 29%; stretches Al–Cl |
| 380.7 | A | 0.0916 | 0.739 | 9.30 | 11.7 | 0.31 | 1.5 | Al 70%, Cl 30%; stretches Al–Cl |
| 384.7 | A | 0.0036 | 1.29 | 9.22 | 8.58 | 0.73 | 1.1 | Al 71%, Cl 29%; stretches Al–Cl |
| 391.9 | A | 0.0061 | 0.177 | 1.52 | 3.64 | 0.54 | 0.4 | Al 73%, Cl 26%; stretches Al–Cl |
| 394.1 | A | 0.0630 | 0.305 | 4.97 | 11.9 | 0.23 | 1.5 | Al 73%, Cl 26%; stretches Al–Cl |
| 395.3 | A | 0.0999 | 3.36 | 28.0 | 20.8 | 0.56 | 2.5 | Al 74%, Cl 26%; stretches Al–Cl |
| 397.6 | A | 0.441 | 1.44 | 29.9 | 18.9 | 0.17 | 2.3 | Al 75%, Cl 25%; stretches Al–Cl |
| 401.9 | A | 0.0108 | 0.290 | 2.52 | 7.83 | 0.53 | 0.9 | Al 75%, Cl 25%; stretches Al–Cl |
| 406.0 | A | 0.0165 | 0.245 | 2.46 | 3.10 | 0.43 | 0.4 | Al 76%, Cl 24%; stretches Al–Cl |
| 407.4 | A | 0.0239 | 0.778 | 6.52 | 7.04 | 0.56 | 0.8 | Al 76%, Cl 24%; stretches Al–Cl |
| 411.9 | A | 0.171 | 0.914 | 14.1 | 12.4 | 0.24 | 1.4 | Al 76%, Cl 24%; stretches Al–Cl |
| 421.7 | A | 0.0160 | 0.416 | 3.63 | 3.04 | 0.52 | 0.3 | Al 77%, Cl 22%; stretches Al–Cl |
| 426.9 | A | 0.0121 | 0.678 | 5.29 | 5.16 | 0.62 | 0.6 | Al 78%, Cl 22%; stretches Al–Cl |
| 431.3 | A | 0.0023 | 0.0206 | 0.246 | 0.459 | 0.34 | 0.0 | Al 77%, Cl 23%; stretches Al–Cl |

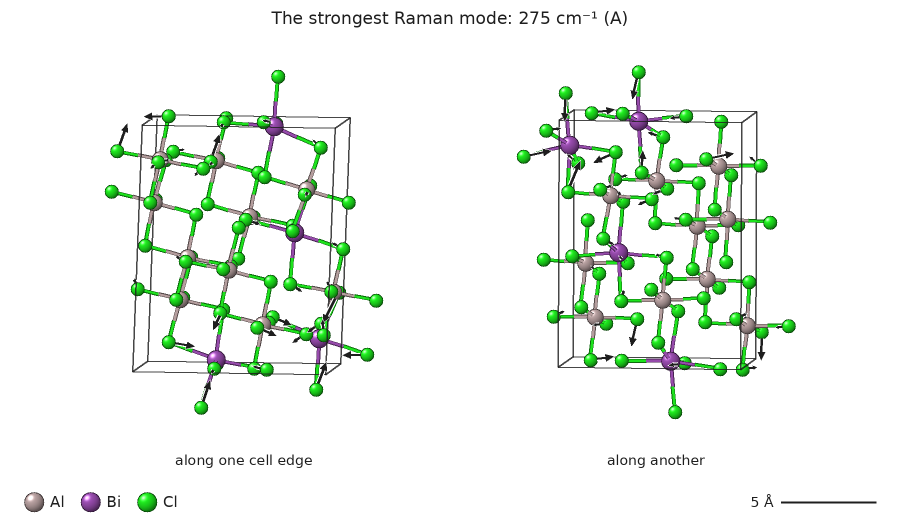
The strongest Raman mode of ordering F1-3 (P1), at 275 cm⁻¹ (A). Its kinetic energy and motion: Cl 98%; bends Al₁₀Cl₄₀ groups. The arrows give the atoms' displacements, much enlarged and seen along two edges of the cell. Those under 15% of the largest are left out.

With each line a Lorentzian of 6 cm⁻¹, an assumed width, the spectrum's peaks are as follows, in % of the tallest.

| cm⁻¹ | Height |
| --- | --- |
| 32 | 9.2 |
| 44 | 9.4 |
| 52 | 10.4 |
| 67 | 17.6 |
| 72 | 18.8 |
| 76 | 17.1 |
| 91 | 12.7 |
| 106 | 8.9 |
| 115 | 6.9 |
| 124 | 4.7 |
| 130 | 5.2 |
| 134 | 4.9 |
| 164 | 12.7 |
| 178 | 4.2 |
| 193 | 7.6 |
| 201 | 7.7 |
| 205 | 8.1 |
| 211 | 10.4 |
| 233 | 8.0 |
| 240 | 8.9 |
| 244 | 9.0 |
| 250 | 7.7 |
| 276 | 100.0 |
| 303 | 30.5 |
| 329 | 1.6 |
| 340 | 1.8 |
| 348 | 1.3 |
| 358 | 1.6 |
| 373 | 1.7 |
| 381 | 1.8 |
| 396 | 4.0 |
| 407 | 1.6 |
| 411 | 1.5 |
| 422 | 0.6 |
| 426 | 0.6 |

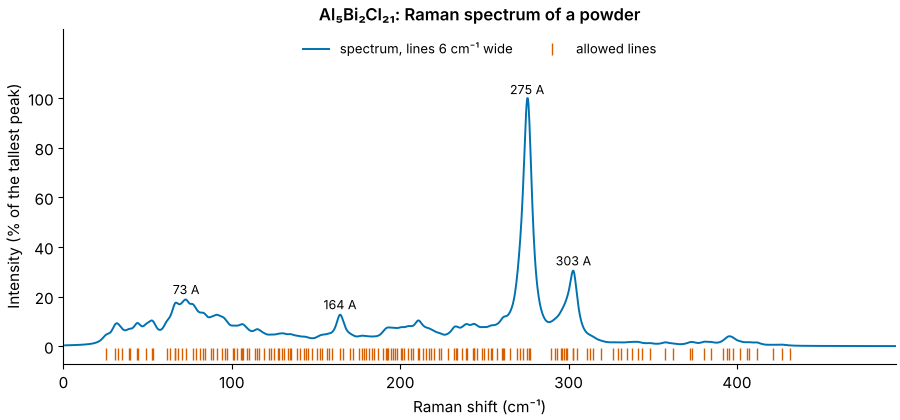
The Stokes Raman spectrum of a powder of ordering F1-3 (P1), for a laser at 532 nm and 300 K, with resonance left out, with an assumed width of 6 cm⁻¹. The ticks mark every real line that symmetry allows.

#### Error bars

The program's bound of 0.178 Å² is 2% of the largest slope, 11.1 Å². An area goes as a slope's square, so the strongest lines' areas are within about 4%, and weak lines' less well.

The error bars are numerical, and rounded up. They leave out the functional's own error, which is usually the larger, and all effects of temperature.

### Ordering F1-28 (P1)

#### The Raman tensors

A vibration scatters light if it changes the polarisability. The modes are from r²SCAN+rVV10. Third-order perturbation theory in r²SCAN, in our DFT code, gives how a shift of each atom changes the cell's polarisability. It bounds its own error by the change between its k-meshes and by a sum rule.

It returned these slopes of the polarisability in Å², for a shift of each atom along each axis, and 0.204 Å² as the bound on any one's error. They were then made to sum to zero over the atoms, and averaged over the symmetry.

| Atom | Shift | xx | yy | zz | yz | xz | xy |
| --- | --- | --- | --- | --- | --- | --- | --- |
| Al1 | x | 2.1663 | -1.6778 | 1.4317 | 0.1397 | 0.4088 | 0.1453 |
| Al1 | y | -1.7461 | 1.2366 | 1.7525 | -0.2653 | -0.0232 | -0.0028 |
| Al1 | z | 0.7772 | -1.0423 | -0.2320 | 0.1110 | -0.0561 | -0.2886 |
| Al2 | x | -2.3093 | 1.3647 | -1.5488 | -0.0044 | -0.3054 | -0.4980 |
| Al2 | y | 0.7913 | -0.6126 | -2.5752 | -0.1038 | -1.0916 | -0.5335 |
| Al2 | z | -1.4215 | 0.3415 | 0.7877 | 0.0620 | 0.7732 | -0.4041 |
| Al3 | x | -1.8895 | -1.1557 | 2.2344 | 1.0808 | -0.0844 | -0.7202 |
| Al3 | y | -0.9822 | 0.0588 | -0.7049 | -0.1192 | -0.6839 | -0.4764 |
| Al3 | z | 1.2451 | -2.1875 | -1.0559 | 0.3834 | 0.5514 | -1.1765 |
| Al4 | x | -0.1338 | 0.5173 | -0.3699 | -0.5946 | 0.0966 | 0.0766 |
| Al4 | y | 1.7552 | 1.3258 | -1.0048 | -1.0721 | 0.4480 | 0.2448 |
| Al4 | z | -2.1598 | 0.7182 | -1.9193 | -0.7659 | -0.7477 | -0.6304 |
| Al5 | x | 2.2544 | -1.8601 | 1.2743 | 1.0322 | 0.5751 | 0.2662 |
| Al5 | y | -0.8020 | 1.5301 | 1.5544 | -0.0950 | 0.6164 | 0.8031 |
| Al5 | z | 1.6371 | -0.7964 | -1.1035 | 0.3520 | -0.2067 | 0.0934 |
| Al6 | x | 2.0826 | 0.8560 | -1.4583 | -1.0878 | 0.3260 | 0.9609 |
| Al6 | y | 1.1323 | 0.1485 | -0.2421 | -0.0477 | 0.4425 | 0.5234 |
| Al6 | z | -1.5596 | 1.5294 | 2.7933 | -0.5596 | 0.1963 | 0.6461 |
| Al7 | x | -0.0531 | -0.1799 | 1.3883 | -0.1158 | 0.0532 | -0.0710 |
| Al7 | y | -0.2712 | -0.5472 | 1.5962 | 0.3035 | 0.8572 | -0.2961 |
| Al7 | z | -0.0748 | 0.1462 | -0.3026 | -0.4100 | -0.7173 | 0.0236 |
| Al8 | x | -0.1743 | 0.1694 | -0.1475 | -0.1628 | 0.0046 | -0.2574 |
| Al8 | y | -0.3174 | 0.2289 | 0.3016 | 0.1559 | 0.1788 | -0.2052 |
| Al8 | z | -1.3296 | 1.1007 | -0.2064 | -0.5027 | -0.5471 | 0.2169 |
| Al9 | x | -2.1150 | -1.7796 | 1.2278 | 1.6573 | 0.4443 | -0.5516 |
| Al9 | y | -0.8743 | -2.2004 | 0.4553 | 0.9951 | -0.4631 | -0.5250 |
| Al9 | z | 2.9229 | -1.5292 | -1.2036 | 0.6944 | 0.2540 | 0.1692 |
| Al10 | x | -0.2805 | 2.7563 | -2.1978 | -1.4718 | -0.7444 | 0.1146 |
| Al10 | y | 1.0412 | -0.7368 | -0.9318 | 0.1554 | -0.2455 | 0.1674 |
| Al10 | z | -1.9642 | 2.6304 | 2.6162 | -0.7508 | -0.1380 | 1.1688 |
| Bi1 | x | 3.5671 | 2.1027 | -0.8284 | 0.2098 | 2.0377 | -0.2506 |
| Bi1 | y | 0.3705 | -0.8494 | -2.1980 | -0.8878 | 1.8190 | -0.8805 |
| Bi1 | z | -1.0385 | 1.5265 | -2.1395 | 1.1955 | 1.3729 | 0.4749 |
| Bi2 | x | -1.0400 | -0.8838 | -0.7073 | 0.4262 | -1.9618 | 0.9433 |
| Bi2 | y | -1.3658 | -0.9476 | -1.5401 | 1.2054 | -0.5363 | 1.1056 |
| Bi2 | z | 1.0944 | -1.3188 | -1.4634 | -0.8219 | -1.3056 | -0.0528 |
| Bi3 | x | -5.2799 | -1.8444 | -2.5993 | -0.6372 | 1.0784 | -1.4128 |
| Bi3 | y | 1.2202 | 1.2310 | 0.9136 | -0.7599 | -0.4180 | -1.3600 |
| Bi3 | z | 1.0600 | 2.9598 | 5.6456 | 1.4566 | 1.6957 | 0.6379 |
| Bi4 | x | 2.0335 | 0.8276 | 1.6051 | 0.2345 | -1.8336 | 1.1288 |
| Bi4 | y | -3.3567 | -2.9699 | -0.1928 | 1.8437 | -1.5604 | 0.4204 |
| Bi4 | z | 2.8147 | -0.6827 | 1.2510 | -1.1047 | -0.9606 | 0.5915 |
| Cl1 | x | -0.0928 | 0.2907 | 1.2595 | 0.3458 | -0.2234 | -1.2881 |
| Cl1 | y | -2.8049 | -3.3635 | -2.4780 | -0.6230 | -0.4341 | -0.0320 |
| Cl1 | z | -1.1768 | -1.6312 | -2.7605 | -0.0816 | 0.3136 | 0.1172 |
| Cl2 | x | -0.4264 | -0.6635 | -0.1058 | -0.2299 | 1.0859 | 1.0441 |
| Cl2 | y | 2.4804 | 3.1762 | 2.3070 | 0.2360 | -0.1350 | -0.3417 |
| Cl2 | z | 2.2087 | 0.8260 | 2.7206 | 1.0738 | 0.6877 | -0.1232 |
| Cl3 | x | -6.9007 | -3.2291 | -2.6243 | -0.2210 | -1.2207 | -0.2110 |
| Cl3 | y | 1.6068 | 0.7350 | 1.1598 | 0.1040 | -0.4139 | -3.0813 |
| Cl3 | z | -0.9138 | 0.0046 | -1.7157 | 0.4041 | -3.0069 | -0.3853 |
| Cl4 | x | 10.5206 | 3.3455 | 3.4041 | 0.3339 | 0.4427 | 1.5474 |
| Cl4 | y | -0.8595 | -0.8334 | -0.3924 | -0.3258 | 0.8051 | 3.4413 |
| Cl4 | z | -0.7476 | -0.8884 | -0.2395 | -0.0195 | 2.7862 | 1.1356 |
| Cl5 | x | 3.8030 | 2.1977 | 1.8001 | 0.0873 | -0.0525 | -0.8458 |
| Cl5 | y | -3.0927 | -2.7653 | -1.6679 | 0.0589 | 0.4039 | 0.8237 |
| Cl5 | z | -0.6345 | -0.3409 | 0.6096 | -0.0968 | 0.8036 | 0.4883 |
| Cl6 | x | -0.4374 | -1.5504 | -0.5402 | -1.2925 | 2.9909 | 1.2588 |
| Cl6 | y | 1.7182 | 2.6354 | 1.6037 | 2.5674 | -0.3986 | -0.4971 |
| Cl6 | z | 2.8308 | 2.2029 | 9.0106 | 0.0162 | 0.5691 | -0.0292 |
| Cl7 | x | -0.5607 | 0.3493 | 0.3913 | 0.3906 | -2.1210 | -3.7335 |
| Cl7 | y | -2.4664 | -7.9472 | -3.6310 | -2.5114 | 0.4831 | -0.8251 |
| Cl7 | z | -2.3839 | -3.8467 | -4.1060 | -2.4132 | -1.5728 | 0.1635 |
| Cl8 | x | -0.6199 | -1.6250 | -0.1297 | 0.2364 | 0.6169 | 0.4275 |
| Cl8 | y | 2.0658 | 4.0734 | 2.3527 | 0.6958 | -0.2494 | -0.3258 |
| Cl8 | z | 1.0008 | 1.6458 | 1.7081 | 1.1577 | 0.2781 | -0.2065 |
| Cl9 | x | -0.2514 | -2.9901 | 0.0038 | -0.5818 | -0.0578 | 3.7572 |
| Cl9 | y | 3.4943 | 7.5700 | 4.5802 | -1.7216 | 0.1804 | -1.0185 |
| Cl9 | z | 0.2603 | -0.3729 | -2.5096 | 3.5735 | -0.0082 | -0.4231 |
| Cl10 | x | 3.6849 | 2.4868 | 1.4764 | -0.0242 | -0.6402 | -0.5411 |
| Cl10 | y | -2.7210 | -1.3323 | -0.1145 | -1.0182 | 0.4139 | 0.9676 |
| Cl10 | z | -2.2591 | -1.8610 | -2.4057 | -0.2276 | 0.2744 | 0.2654 |
| Cl11 | x | 2.7859 | 1.9397 | 1.7969 | 0.2252 | 0.0255 | -0.7602 |
| Cl11 | y | -2.8312 | -3.2299 | -1.5400 | 0.2065 | 0.1832 | 0.7597 |
| Cl11 | z | -1.0422 | 0.1918 | 0.3118 | -0.8639 | 0.3718 | 0.4404 |
| Cl12 | x | -0.2820 | -1.0499 | -2.9237 | -1.4219 | 3.3802 | 1.5420 |
| Cl12 | y | 1.7519 | 2.0123 | -0.5108 | 2.8416 | -0.7740 | -0.4128 |
| Cl12 | z | 3.0283 | 2.5358 | 6.6056 | -1.0261 | -0.9016 | -0.3455 |
| Cl13 | x | 1.0367 | 1.3474 | 0.6919 | 0.3437 | -2.4143 | -0.7125 |
| Cl13 | y | -1.4177 | -2.7926 | -1.3082 | -2.7094 | 1.0385 | 0.7016 |
| Cl13 | z | -3.5644 | -2.8885 | -10.4490 | -0.4953 | -1.7649 | -0.4633 |
| Cl14 | x | 0.1601 | -0.8848 | 0.3498 | 0.0282 | 2.7013 | 1.2596 |
| Cl14 | y | 1.6311 | 2.8382 | 1.2279 | 3.0180 | -0.2678 | -0.2297 |
| Cl14 | z | 2.5609 | 2.8114 | 9.1763 | -0.1233 | 1.7235 | 0.2982 |
| Cl15 | x | -2.9322 | -1.8917 | -2.0426 | -0.3121 | -0.2147 | 1.0035 |
| Cl15 | y | 2.2785 | 3.2014 | 1.3347 | 0.0520 | -0.4621 | -0.7203 |
| Cl15 | z | 0.1536 | -0.0238 | -0.5402 | 0.7041 | -0.7573 | -0.6736 |
| Cl16 | x | 2.5666 | 1.9832 | 2.0075 | 0.5339 | -0.5748 | -0.3774 |
| Cl16 | y | -0.9255 | -1.8507 | -0.7125 | -1.0362 | 0.4872 | 0.9531 |
| Cl16 | z | -1.0005 | -2.1184 | -3.6105 | 0.5009 | 0.7768 | 0.4191 |
| Cl17 | x | -0.2329 | 1.8926 | 0.5096 | 0.4186 | 0.5372 | -3.4877 |
| Cl17 | y | -3.8738 | -7.0748 | -2.9105 | 1.3256 | 0.0940 | 0.2332 |
| Cl17 | z | 0.2667 | 0.6178 | 2.8382 | -3.3556 | 0.1330 | 0.6069 |
| Cl18 | x | -2.9725 | -1.7436 | -2.1832 | -0.6642 | 0.5407 | 0.6291 |
| Cl18 | y | 2.3337 | 1.1472 | 0.7560 | 0.7794 | -0.5936 | -0.7230 |
| Cl18 | z | 1.5968 | 1.5011 | 3.3527 | 0.0706 | -0.9990 | -0.4115 |
| Cl19 | x | 0.8247 | 0.9887 | 0.1183 | 0.2252 | -0.4543 | -1.0699 |
| Cl19 | y | -2.2375 | -3.9071 | -1.3512 | 0.1805 | 0.7339 | 0.4174 |
| Cl19 | z | -1.1906 | -0.5212 | -2.8638 | -0.7254 | -0.6100 | 0.7253 |
| Cl20 | x | -0.4458 | -0.5418 | -0.5534 | -0.3249 | 0.6632 | 1.0658 |
| Cl20 | y | 2.1892 | 3.7118 | 1.9462 | -0.0335 | -0.6081 | 0.0514 |
| Cl20 | z | 1.5268 | 0.6368 | 2.1832 | 0.8657 | 0.1728 | -0.4327 |
| Cl21 | x | -0.3746 | -1.8287 | -0.6342 | -0.3618 | -0.0049 | 3.9412 |
| Cl21 | y | 5.5164 | 8.4599 | 3.2883 | -2.0273 | 0.1979 | 0.3778 |
| Cl21 | z | 1.1050 | -1.0740 | -2.7610 | 3.5252 | 0.0163 | -0.6309 |
| Cl22 | x | 0.5295 | 0.8145 | 1.8422 | 0.9549 | -2.5951 | -1.3525 |
| Cl22 | y | -2.4826 | -1.3348 | 0.6487 | -2.8709 | 0.4187 | -0.0100 |
| Cl22 | z | -3.3294 | -2.5494 | -8.7820 | 1.2781 | 0.1164 | -0.1620 |
| Cl23 | x | -0.1320 | 1.9328 | 0.5718 | 0.9636 | -0.0902 | -3.5569 |
| Cl23 | y | -3.5761 | -8.7500 | -4.5793 | 1.2674 | 0.5082 | -0.4438 |
| Cl23 | z | -0.5522 | -0.2321 | 2.1774 | -3.7360 | 0.1044 | 0.7971 |
| Cl24 | x | -3.1016 | -1.5696 | -1.9732 | -0.2580 | 0.4136 | 0.8470 |
| Cl24 | y | 2.5292 | 0.9723 | 0.0340 | 0.9836 | -0.4523 | -0.7729 |
| Cl24 | z | 2.0974 | 2.0063 | 3.5415 | -0.4419 | -0.4981 | -0.1204 |
| Cl25 | x | -0.0724 | 1.3606 | -0.0253 | -0.3848 | -1.0475 | -0.4418 |
| Cl25 | y | -1.9527 | -4.2773 | -2.8140 | -0.7472 | -0.2658 | -0.0429 |
| Cl25 | z | -1.8004 | -2.1594 | -1.6987 | -0.9759 | -0.1921 | -0.5389 |
| Cl26 | x | -0.7461 | -1.6478 | -0.6990 | -0.3820 | 1.6510 | 2.9907 |
| Cl26 | y | 3.4317 | 8.8782 | 3.8688 | 1.8769 | -0.5606 | 0.2960 |
| Cl26 | z | 1.2044 | 3.0760 | 4.7077 | 1.7554 | 1.0937 | -0.6621 |
| Cl27 | x | -2.6983 | -1.8467 | -1.6222 | -0.5085 | -0.5299 | 0.7255 |
| Cl27 | y | 1.5062 | 3.6628 | 1.5411 | -0.1414 | -0.7608 | -0.6457 |
| Cl27 | z | -0.3515 | 0.3462 | 0.0441 | 0.1654 | -0.5956 | -0.5091 |
| Cl28 | x | 3.2642 | 1.8370 | 1.8959 | 0.6945 | -0.9651 | -0.2354 |
| Cl28 | y | -0.8875 | -0.9562 | -1.0342 | -0.7068 | 0.4349 | 1.1948 |
| Cl28 | z | -1.4428 | -1.6190 | -2.6586 | -0.1811 | 0.9626 | 0.4502 |
| Cl29 | x | 9.4936 | 4.4928 | 2.9600 | -0.1542 | 1.3728 | -0.1750 |
| Cl29 | y | -0.9296 | -1.8278 | -0.4284 | -0.0564 | 0.7971 | 4.5973 |
| Cl29 | z | 0.2328 | -0.1478 | 0.4572 | -0.0638 | 2.7835 | 0.6591 |
| Cl30 | x | -8.7123 | -3.5193 | -2.5213 | -0.4133 | 0.1187 | -1.0250 |
| Cl30 | y | 1.1503 | 1.4673 | 0.5720 | 0.6588 | -0.6938 | -3.7975 |
| Cl30 | z | 0.9019 | 1.2773 | 0.2716 | 0.3930 | -2.4547 | -1.8133 |
| Cl31 | x | 0.3495 | 1.2847 | 0.8743 | 0.2102 | -0.3256 | -0.3403 |
| Cl31 | y | -2.0966 | -3.9197 | -2.6921 | -0.9174 | -0.0549 | 0.1205 |
| Cl31 | z | -0.9099 | -2.2675 | -2.4398 | -0.6883 | 0.0530 | -0.1221 |
| Cl32 | x | 1.0248 | 0.9804 | -1.2316 | -0.7811 | -0.9419 | 3.3158 |
| Cl32 | y | 3.4084 | 8.8801 | 4.4640 | 0.1578 | 0.1183 | 1.4907 |
| Cl32 | z | 0.1417 | 0.8549 | -1.4383 | 2.6588 | -0.0218 | -0.6770 |
| Cl33 | x | -3.0907 | -1.9410 | -1.8320 | -0.2179 | 0.2570 | 0.5205 |
| Cl33 | y | 2.6803 | 2.9582 | 1.9674 | 0.0323 | -0.1872 | -0.8857 |
| Cl33 | z | 1.2235 | -0.0876 | -1.1366 | 1.0176 | -0.5430 | -0.2690 |
| Cl34 | x | 0.2385 | 1.5664 | 1.0664 | 1.1874 | -3.7557 | -1.5645 |
| Cl34 | y | -1.8856 | -2.0719 | -0.6945 | -2.6651 | 0.7494 | 0.6112 |
| Cl34 | z | -3.6300 | -2.3668 | -8.8199 | 0.0635 | -0.0350 | 0.1838 |
| Cl35 | x | 3.0013 | 2.7896 | 1.7737 | 0.2431 | -0.0151 | -0.4652 |
| Cl35 | y | -1.3033 | -3.2149 | -2.9180 | -0.4831 | 0.0388 | 1.3384 |
| Cl35 | z | 0.0593 | -0.4251 | 1.0678 | -1.1530 | 0.8173 | 0.3052 |
| Cl36 | x | -3.0440 | -3.0568 | -2.3511 | 0.0615 | 1.0792 | -0.3291 |
| Cl36 | y | 0.3985 | 1.6894 | 1.7584 | 1.2461 | -0.2082 | -1.4457 |
| Cl36 | z | 2.1113 | 2.7116 | 2.3357 | 0.8706 | -0.1796 | 0.0400 |
| Cl37 | x | -0.0423 | 0.1050 | 0.5332 | 0.5647 | 0.5848 | -3.7627 |
| Cl37 | y | -4.0800 | -8.4112 | -3.2692 | 0.6754 | 0.1651 | -0.8849 |
| Cl37 | z | -0.1134 | -0.8529 | 2.0818 | -2.8680 | 0.2052 | 1.0349 |
| Cl38 | x | 0.2691 | -0.6128 | -1.1238 | -0.1703 | 0.3568 | 0.9269 |
| Cl38 | y | 2.7898 | 3.8388 | 3.0394 | 0.6779 | 0.3910 | 0.2877 |
| Cl38 | z | 1.4404 | 2.1898 | 1.5449 | 0.4836 | -0.5701 | 0.2859 |
| Cl39 | x | -10.1303 | -4.0745 | -2.6361 | -0.2133 | -1.0860 | -0.6325 |
| Cl39 | y | 1.1507 | 1.2584 | 0.8829 | 0.2720 | -0.9335 | -4.4606 |
| Cl39 | z | 0.2052 | 0.5357 | 0.2425 | 0.0358 | -2.6765 | -0.4901 |
| Cl40 | x | 7.4368 | 3.3552 | 3.7083 | -0.0758 | -0.9149 | 1.4525 |
| Cl40 | y | 0.0977 | 0.2119 | -1.1120 | -0.6819 | 0.0543 | 3.8219 |
| Cl40 | z | -2.2365 | -1.6850 | 0.0280 | -0.4217 | 2.6595 | 0.2725 |
| Cl41 | x | 7.8732 | 3.2341 | 2.5352 | 0.4961 | 1.1879 | 0.5455 |
| Cl41 | y | -0.5088 | -0.8482 | -0.9243 | -0.3533 | 1.2298 | 3.6671 |
| Cl41 | z | 0.2559 | -0.3594 | 0.4903 | -0.1345 | 2.5199 | 0.4412 |
| Cl42 | x | -9.3921 | -3.5205 | -3.1218 | -0.2573 | 0.1439 | -1.7665 |
| Cl42 | y | 0.1288 | 0.4347 | 0.5660 | 0.4078 | -0.8128 | -3.5407 |
| Cl42 | z | 0.8635 | 0.9515 | -0.0396 | 0.1399 | -2.9998 | -1.1111 |

Summing over the atoms with a mode's eigenvector, over the roots of the masses, gives its Raman tensor, in Å²/√amu. A degenerate mode has one for each partner.

| cm⁻¹ | Symmetry | xx | yy | zz | yz | xz | xy |
| --- | --- | --- | --- | --- | --- | --- | --- |
| 25.5 | A | -0.014 | 0.044 | 0.017 | 0.042 | -0.018 | 0.108 |
| 27.0 | A | 0.035 | 0.014 | 0.016 | -0.042 | 0.003 | -0.091 |
| 32.4 | A | -0.047 | 0.000 | -0.012 | 0.014 | -0.028 | -0.019 |
| 35.2 | A | 0.002 | -0.020 | 0.024 | 0.008 | -0.033 | 0.004 |
| 39.1 | A | 0.043 | -0.084 | -0.022 | -0.011 | -0.053 | 0.004 |
| 41.3 | A | 0.002 | 0.001 | 0.003 | -0.113 | -0.150 | 0.061 |
| 43.0 | A | -0.014 | 0.042 | -0.008 | -0.055 | -0.119 | -0.062 |
| 46.2 | A | 0.119 | 0.049 | -0.074 | 0.108 | 0.039 | 0.133 |
| 48.6 | A | -0.050 | 0.064 | -0.045 | -0.034 | -0.224 | 0.044 |
| 52.9 | A | 0.031 | 0.073 | -0.063 | 0.014 | -0.130 | 0.097 |
| 55.3 | A | 0.040 | 0.070 | -0.077 | 0.107 | 0.055 | -0.022 |
| 59.5 | A | 0.116 | -0.130 | 0.011 | -0.279 | 0.046 | -0.155 |
| 62.1 | A | -0.091 | 0.051 | -0.037 | 0.072 | 0.171 | -0.028 |
| 63.2 | A | 0.038 | -0.060 | 0.040 | -0.076 | -0.119 | 0.220 |
| 68.3 | A | 0.045 | -0.028 | -0.017 | 0.072 | 0.158 | 0.037 |
| 68.8 | A | 0.041 | -0.139 | 0.018 | -0.030 | -0.036 | 0.001 |
| 71.6 | A | -0.099 | 0.009 | -0.079 | 0.023 | -0.170 | 0.184 |
| 73.5 | A | 0.013 | 0.059 | -0.200 | 0.237 | -0.140 | 0.122 |
| 76.2 | A | -0.009 | 0.026 | -0.002 | 0.029 | 0.249 | 0.406 |
| 77.1 | A | 0.042 | -0.053 | 0.035 | -0.139 | 0.300 | 0.422 |
| 78.3 | A | 0.018 | -0.039 | -0.022 | 0.040 | -0.225 | -0.090 |
| 80.6 | A | 0.002 | 0.069 | -0.129 | 0.315 | 0.268 | -0.222 |
| 85.0 | A | 0.188 | 0.048 | -0.227 | 0.190 | 0.003 | 0.236 |
| 87.0 | A | -0.004 | 0.090 | -0.129 | 0.084 | -0.085 | 0.103 |
| 89.8 | A | -0.040 | -0.042 | -0.033 | -0.001 | -0.223 | -0.257 |
| 92.8 | A | -0.129 | -0.153 | 0.246 | -0.240 | -0.124 | -0.204 |
| 96.5 | A | -0.196 | -0.031 | 0.195 | -0.307 | -0.195 | -0.040 |
| 97.3 | A | -0.001 | 0.042 | 0.005 | 0.133 | -0.066 | -0.020 |
| 99.9 | A | 0.039 | -0.005 | 0.177 | -0.277 | 0.020 | 0.498 |
| 100.8 | A | 0.061 | -0.092 | 0.107 | -0.114 | 0.269 | 0.153 |
| 102.1 | A | -0.043 | -0.029 | -0.006 | 0.073 | 0.176 | -0.275 |
| 103.4 | A | 0.161 | 0.055 | -0.136 | 0.273 | -0.227 | 0.336 |
| 104.4 | A | 0.020 | -0.038 | -0.115 | 0.032 | 0.059 | 0.138 |
| 106.5 | A | 0.032 | 0.026 | -0.119 | 0.047 | 0.020 | 0.098 |
| 108.7 | A | 0.044 | 0.094 | -0.279 | 0.274 | 0.074 | -0.037 |
| 110.7 | A | -0.065 | -0.058 | 0.023 | 0.096 | 0.039 | -0.074 |
| 111.7 | A | -0.048 | 0.065 | 0.000 | -0.020 | 0.018 | -0.050 |
| 112.9 | A | 0.040 | -0.008 | 0.052 | -0.067 | 0.100 | 0.111 |
| 115.1 | A | 0.005 | 0.013 | -0.131 | 0.221 | -0.025 | -0.215 |
| 116.2 | A | 0.036 | 0.002 | -0.051 | 0.072 | 0.077 | 0.057 |
| 117.9 | A | 0.014 | -0.024 | -0.128 | 0.201 | -0.110 | -0.169 |
| 119.4 | A | 0.066 | 0.094 | -0.098 | 0.139 | 0.029 | 0.002 |
| 120.3 | A | 0.028 | -0.051 | -0.072 | 0.053 | -0.014 | -0.019 |
| 123.3 | A | 0.031 | -0.115 | -0.096 | 0.092 | -0.106 | -0.192 |
| 125.0 | A | 0.086 | 0.027 | 0.187 | -0.043 | 0.027 | 0.086 |
| 126.6 | A | 0.033 | 0.007 | -0.108 | 0.032 | -0.152 | -0.040 |
| 127.7 | A | 0.061 | 0.007 | 0.106 | -0.122 | 0.055 | 0.066 |
| 130.5 | A | 0.048 | 0.066 | -0.045 | 0.007 | 0.002 | 0.182 |
| 131.3 | A | 0.022 | 0.061 | -0.360 | 0.114 | -0.317 | -0.097 |
| 133.8 | A | 0.026 | 0.099 | -0.328 | 0.201 | -0.244 | -0.119 |
| 136.2 | A | 0.023 | -0.068 | 0.108 | -0.006 | 0.055 | 0.185 |
| 138.1 | A | 0.034 | 0.089 | -0.057 | 0.136 | -0.074 | 0.059 |
| 138.4 | A | -0.029 | 0.020 | -0.083 | 0.084 | -0.408 | -0.296 |
| 142.5 | A | 0.028 | 0.021 | -0.048 | -0.066 | -0.092 | 0.189 |
| 144.7 | A | 0.103 | -0.017 | -0.072 | 0.204 | 0.186 | 0.191 |
| 146.3 | A | 0.151 | 0.092 | -0.171 | 0.208 | 0.049 | 0.098 |
| 147.2 | A | -0.105 | 0.055 | -0.023 | 0.028 | -0.246 | 0.055 |
| 147.8 | A | 0.029 | 0.051 | 0.020 | -0.115 | 0.087 | 0.150 |
| 150.0 | A | 0.130 | 0.008 | 0.179 | -0.333 | 0.156 | 0.243 |
| 153.9 | A | -0.028 | -0.024 | -0.043 | 0.082 | -0.038 | -0.030 |
| 156.5 | A | 0.003 | 0.020 | 0.416 | -0.488 | 0.122 | 0.180 |
| 158.6 | A | -0.122 | -0.215 | -0.180 | 0.182 | 0.048 | -0.476 |
| 161.7 | A | 0.067 | -0.102 | 0.635 | -0.525 | 0.346 | 0.758 |
| 164.7 | A | 0.315 | -0.044 | 0.198 | -0.345 | 0.499 | 0.486 |
| 167.0 | A | 0.151 | 0.023 | 0.388 | -0.123 | 0.218 | 0.268 |
| 170.7 | A | -0.087 | 0.035 | -0.145 | -0.011 | -0.112 | 0.086 |
| 171.6 | A | -0.134 | -0.030 | -0.048 | 0.008 | 0.007 | 0.001 |
| 173.5 | A | -0.316 | -0.052 | -0.107 | -0.049 | -0.146 | -0.087 |
| 174.8 | A | -0.143 | -0.056 | 0.050 | -0.086 | 0.029 | -0.135 |
| 177.4 | A | 0.066 | -0.075 | -0.028 | 0.071 | -0.136 | 0.069 |
| 178.5 | A | 0.092 | -0.053 | 0.041 | 0.055 | 0.140 | -0.079 |
| 180.0 | A | 0.029 | -0.101 | -0.059 | -0.084 | 0.053 | -0.242 |
| 181.7 | A | 0.153 | 0.130 | 0.170 | -0.047 | -0.130 | 0.265 |
| 183.9 | A | 0.172 | 0.050 | 0.134 | 0.072 | 0.364 | 0.229 |
| 185.8 | A | -0.215 | -0.199 | -0.277 | 0.138 | -0.005 | -0.315 |
| 186.8 | A | -0.025 | 0.159 | -0.134 | 0.008 | -0.144 | 0.195 |
| 189.5 | A | 0.103 | 0.051 | -0.141 | 0.249 | -0.123 | 0.454 |
| 190.6 | A | -0.077 | 0.025 | -0.144 | 0.302 | 0.098 | -0.411 |
| 191.3 | A | 0.019 | 0.078 | -0.157 | -0.048 | -0.141 | -0.017 |
| 194.2 | A | -0.012 | 0.170 | -0.058 | -0.221 | -0.058 | 0.099 |
| 195.4 | A | 0.234 | -0.063 | -0.029 | -0.138 | -0.462 | 0.148 |
| 196.6 | A | 0.158 | 0.495 | -0.657 | -0.011 | 0.068 | 0.162 |
| 197.0 | A | -0.269 | 0.215 | -0.224 | -0.298 | -0.181 | 0.139 |
| 198.6 | A | 0.013 | -0.032 | -0.241 | -0.088 | -0.163 | -0.033 |
| 202.8 | A | 0.239 | 0.048 | 0.100 | -0.058 | 0.175 | 0.191 |
| 203.1 | A | -0.046 | 0.067 | -0.053 | -0.352 | -0.062 | 0.010 |
| 204.1 | A | -0.413 | -0.037 | 0.281 | -0.251 | -0.129 | -0.237 |
| 205.7 | A | -0.693 | -0.176 | 0.138 | -0.143 | -0.318 | -0.218 |
| 209.0 | A | 0.371 | 0.333 | -0.171 | 0.143 | 0.039 | 0.256 |
| 210.5 | A | -0.015 | 0.408 | 0.160 | -0.235 | -0.254 | 0.191 |
| 212.9 | A | 0.080 | -0.261 | -0.092 | -0.003 | 0.021 | 0.061 |
| 215.2 | A | -0.351 | -0.092 | 0.299 | -0.231 | -0.019 | 0.087 |
| 217.7 | A | -0.096 | 0.530 | 0.101 | 0.026 | -0.229 | 0.079 |
| 219.5 | A | 0.021 | -0.360 | 0.129 | 0.086 | 0.130 | 0.224 |
| 220.0 | A | -0.223 | 0.636 | 0.152 | -0.085 | -0.030 | -0.076 |
| 221.3 | A | 0.071 | -0.154 | -0.007 | 0.139 | -0.093 | -0.112 |
| 224.6 | A | 0.328 | 0.632 | 0.450 | 0.611 | 0.198 | 0.308 |
| 225.6 | A | -0.456 | 0.621 | 0.019 | 0.011 | 0.165 | 0.192 |
| 226.3 | A | 0.087 | -0.144 | -0.424 | -0.263 | -0.127 | 0.134 |
| 229.3 | A | 0.194 | -0.067 | -0.171 | -0.128 | -0.289 | 0.294 |
| 231.3 | A | -0.082 | -0.546 | -0.365 | -0.322 | 0.311 | 0.001 |
| 234.4 | A | -0.490 | 0.838 | 0.573 | 0.231 | 0.158 | -0.279 |
| 236.9 | A | 0.411 | 0.196 | 0.055 | 0.023 | 0.064 | 0.243 |
| 237.3 | A | 0.138 | 0.106 | 0.188 | 0.080 | -0.272 | -0.035 |
| 240.5 | A | -0.420 | -0.107 | 0.730 | 0.260 | -0.002 | -0.023 |
| 241.6 | A | -0.145 | 0.464 | 0.103 | -0.031 | 0.203 | -0.200 |
| 243.5 | A | 0.220 | -0.327 | -0.130 | -0.067 | -0.163 | -0.151 |
| 245.0 | A | -0.505 | 0.131 | 0.467 | 0.079 | -0.250 | -0.097 |
| 247.3 | A | -0.152 | -0.122 | -0.334 | -0.214 | 0.040 | -0.121 |
| 247.9 | A | -0.028 | 0.398 | 0.412 | -0.073 | -0.218 | -0.183 |
| 250.2 | A | -0.326 | 0.022 | 0.053 | -0.312 | -0.008 | -0.484 |
| 250.5 | A | 0.327 | -0.048 | -0.060 | 0.200 | -0.083 | -0.346 |
| 253.1 | A | 0.625 | 0.700 | -0.372 | 0.260 | -0.015 | 0.172 |
| 254.5 | A | 0.259 | -0.264 | -0.185 | -0.094 | 0.249 | -0.112 |
| 256.5 | A | 0.263 | 0.039 | 0.841 | 0.139 | 0.173 | -0.100 |
| 259.6 | A | -1.110 | -0.623 | -0.301 | -0.148 | -0.069 | -0.297 |
| 261.1 | A | 0.402 | -0.383 | 0.889 | 0.091 | 0.377 | -0.017 |
| 263.5 | A | -0.019 | 0.414 | -0.828 | -0.138 | -0.500 | 0.016 |
| 265.8 | A | 1.255 | 0.424 | -0.262 | 0.465 | 0.046 | 0.310 |
| 270.4 | A | 0.276 | 0.116 | 0.865 | -0.053 | 0.166 | 0.083 |
| 271.1 | A | -1.146 | -0.908 | -0.816 | 0.042 | 0.049 | 0.140 |
| 272.9 | A | -2.180 | -2.266 | -2.082 | -0.059 | 0.200 | 0.028 |
| 275.9 | A | 0.812 | 1.504 | 1.472 | -0.203 | -0.075 | 0.007 |
| 276.6 | A | 1.504 | 1.264 | 1.245 | -0.026 | 0.012 | -0.191 |
| 278.5 | A | 3.022 | 2.652 | 2.389 | 0.135 | -0.041 | -0.287 |
| 292.0 | A | -0.417 | -0.186 | -0.399 | 0.063 | 0.054 | -0.202 |
| 292.3 | A | -0.549 | -0.474 | -0.524 | 0.362 | -0.293 | -0.318 |
| 295.0 | A | -0.308 | -0.206 | -0.048 | 0.023 | -0.095 | -0.002 |
| 295.1 | A | 0.078 | -0.076 | -0.015 | 0.322 | -0.336 | -0.087 |
| 296.3 | A | -0.016 | 0.076 | 0.348 | -0.184 | -0.224 | -0.355 |
| 297.6 | A | 0.073 | 0.269 | -0.046 | 0.064 | 0.185 | -0.098 |
| 298.6 | A | -0.364 | -0.862 | -0.489 | -0.266 | 0.194 | 0.752 |
| 299.5 | A | 0.515 | 0.699 | 0.530 | 0.301 | -0.072 | -0.363 |
| 299.9 | A | -0.991 | -1.558 | -1.010 | -0.635 | 0.580 | 1.002 |
| 302.7 | A | -0.520 | -0.333 | -0.519 | -0.136 | 0.091 | 0.194 |
| 304.5 | A | 1.115 | 0.791 | 0.858 | 0.131 | 0.026 | -0.084 |
| 305.8 | A | -0.886 | -1.431 | -1.018 | -0.035 | 0.113 | 0.092 |
| 308.9 | A | -0.273 | -0.075 | -0.150 | -0.067 | 0.058 | -0.013 |
| 309.6 | A | 0.275 | 0.582 | 0.075 | -0.045 | -0.258 | -0.094 |
| 313.4 | A | -0.411 | -0.147 | 0.259 | -0.049 | 0.202 | 0.157 |
| 318.9 | A | -0.004 | 0.021 | -0.431 | -0.134 | 0.099 | 0.162 |
| 326.8 | A | 0.387 | -0.536 | 0.067 | 0.371 | 0.065 | -0.067 |
| 332.9 | A | 0.323 | -0.116 | 0.267 | 0.046 | -0.123 | -0.035 |
| 336.2 | A | -0.290 | 0.226 | 0.128 | 0.032 | -0.129 | -0.015 |
| 339.3 | A | 0.374 | 0.816 | -0.133 | -0.232 | -0.012 | -0.017 |
| 345.0 | A | 0.422 | -0.097 | 0.334 | -0.005 | 0.065 | -0.074 |
| 346.5 | A | 0.060 | -0.363 | 0.868 | 0.172 | -0.104 | 0.234 |
| 351.4 | A | -0.639 | -0.038 | -0.364 | -0.157 | -0.147 | -0.381 |
| 358.2 | A | 0.525 | 0.135 | 0.151 | -0.157 | -0.049 | 0.157 |
| 361.3 | A | -0.082 | -0.586 | -0.739 | 0.166 | -0.291 | -0.452 |
| 364.3 | A | 0.094 | -0.398 | -0.379 | 0.018 | 0.027 | -0.214 |
| 373.8 | A | -0.216 | -0.112 | -0.484 | -0.078 | -0.296 | -0.034 |
| 377.7 | A | 0.028 | -0.110 | -0.113 | 0.156 | 0.130 | 0.213 |
| 381.6 | A | -0.624 | 0.343 | 0.323 | 0.038 | 0.071 | 0.262 |
| 388.4 | A | -0.373 | -0.016 | 0.506 | 0.227 | -0.220 | 0.166 |
| 391.9 | A | 0.685 | -0.639 | -0.109 | 0.118 | -0.317 | -0.109 |
| 397.0 | A | 0.289 | 0.719 | -0.302 | -0.419 | -0.060 | 0.186 |
| 399.5 | A | 0.315 | -0.413 | -0.179 | -0.007 | -0.039 | -0.280 |
| 402.1 | A | 0.444 | 0.342 | 0.159 | -0.154 | 0.107 | 0.218 |
| 404.1 | A | -0.899 | 0.145 | 0.719 | 0.142 | -0.176 | -0.055 |
| 406.1 | A | 0.741 | 0.392 | 0.616 | -0.232 | 0.290 | 0.368 |
| 416.6 | A | -0.431 | 0.126 | 0.016 | -0.163 | 0.036 | -0.119 |
| 419.8 | A | 0.164 | 0.066 | 0.345 | -0.073 | 0.070 | 0.100 |
| 424.3 | A | 0.450 | -0.094 | 0.035 | -0.032 | -0.028 | 0.074 |
| 429.5 | A | 0.029 | -0.001 | 0.244 | 0.001 | 0.038 | 0.077 |

#### The lines of a powder

A powder sees only a tensor's mean a and its anisotropy γ, summed in squares over any partners. The activity, here for each primitive cell, is 45a² + 7γ², and the depolarisation ratio is 3γ²/(45a² + 4γ²), which is 0.75 unless the mode keeps the whole symmetry. For the strongest line, at 279 cm⁻¹ (A), a² = 7.2241 and γ² = 0.6099 Å⁴/amu, so 45a² + 7γ² = 329.35. A line's area is the activity times (ν₀ − ν)⁴ (n + 1)/ν, where ν₀ is the laser's 18,797 cm⁻¹ and n is the mode's occupation, here 0.357 at 300 K. These modes include polar ones. Light that is sent straight back makes a wave along its own path, whose field mixes those modes and moves some of their scattering to other frequencies. So the waves were found for 300 directions, and each one's scattering was shared among the modes that it is made of, with a weight of 1/(1 + (Δ/15 cm⁻¹)⁴) for its distance Δ from each. That usually lowers a polar line's activity, and mixing can raise it. The depolarisation ratios are those of the plain tensors. For this line the activity that is seen becomes 322.85. As the share of the light that is sent straight back, this line's is 77.8 × 10⁻⁹ per cm and steradian.

| cm⁻¹ | Symmetry | a² | γ² | Activity (Å⁴/amu) | Activity seen | Depolarisation | Area (strongest = 100) | Kinetic energy and motion |
| --- | --- | --- | --- | --- | --- | --- | --- | --- |
| 25.5 | A | 0.0002 | 0.0436 | 0.316 | 0.317 | 0.71 | 7.2 | Bi 65%, Cl 34% |
| 27.0 | A | 0.0005 | 0.0305 | 0.235 | 0.234 | 0.64 | 4.8 | Bi 61%, Cl 36% |
| 32.4 | A | 0.0004 | 0.0058 | 0.0578 | 0.0573 | 0.43 | 0.8 | Bi 63%, Cl 34% |
| 35.2 | A | 0 | 0.0050 | 0.0355 | 0.0373 | 0.74 | 0.5 | Bi 49%, Cl 46% |
| 39.1 | A | 0.0004 | 0.0211 | 0.167 | 0.163 | 0.61 | 1.6 | Cl 56%, Bi 35% |
| 41.3 | A | 0 | 0.117 | 0.822 | 0.866 | 0.75 | 7.8 | Bi 48%, Cl 46% |
| 43.0 | A | 0 | 0.0661 | 0.465 | 0.445 | 0.74 | 3.7 | Cl 56%, Bi 36% |
| 46.2 | A | 0.0010 | 0.121 | 0.891 | 0.892 | 0.69 | 6.5 | Cl 52%, Bi 41% |
| 48.6 | A | 0.0001 | 0.172 | 1.21 | 1.19 | 0.74 | 7.8 | Cl 50%, Bi 43% |
| 52.9 | A | 0.0002 | 0.0939 | 0.665 | 0.672 | 0.73 | 3.8 | Cl 64%, Bi 25% |
| 55.3 | A | 0.0001 | 0.0632 | 0.447 | 0.448 | 0.73 | 2.3 | Cl 75% |
| 59.5 | A | 0 | 0.358 | 2.51 | 2.55 | 0.75 | 11.5 | Cl 82% |
| 62.1 | A | 0.0006 | 0.121 | 0.877 | 0.870 | 0.71 | 3.6 | Cl 77% |
| 63.2 | A | 0 | 0.215 | 1.51 | 1.50 | 0.75 | 6.1 | Cl 74%, Bi 18% |
| 68.3 | A | 0 | 0.0994 | 0.696 | 0.701 | 0.75 | 2.4 | Cl 72%, Bi 22% |
| 68.8 | A | 0.0007 | 0.0350 | 0.277 | 0.274 | 0.61 | 0.9 | Cl 56%, Bi 37% |
| 71.6 | A | 0.0032 | 0.200 | 1.54 | 1.48 | 0.64 | 4.7 | Cl 68%, Bi 26% |
| 73.5 | A | 0.0018 | 0.330 | 2.39 | 2.43 | 0.71 | 7.4 | Cl 63%, Bi 31% |
| 76.2 | A | 0 | 0.684 | 4.79 | 5.00 | 0.75 | 14.2 | Cl 86% |
| 77.1 | A | 0.0001 | 0.870 | 6.09 | 5.98 | 0.75 | 16.7 | Cl 86% |
| 78.3 | A | 0.0002 | 0.183 | 1.29 | 1.14 | 0.74 | 3.1 | Cl 52%, Bi 42% |
| 80.6 | A | 0.0004 | 0.692 | 4.86 | 4.96 | 0.75 | 12.7 | Cl 85% |
| 85.0 | A | 0 | 0.409 | 2.86 | 2.68 | 0.75 | 6.2 | Cl 77%, Bi 17% |
| 87.0 | A | 0.0002 | 0.110 | 0.783 | 1.13 | 0.73 | 2.5 | Cl 81% |
| 89.8 | A | 0.0015 | 0.347 | 2.50 | 2.45 | 0.72 | 5.2 | Cl 80% |
| 92.8 | A | 0.0001 | 0.493 | 3.46 | 3.54 | 0.75 | 7.0 | Cl 84% |
| 96.5 | A | 0.0001 | 0.517 | 3.62 | 3.61 | 0.75 | 6.7 | Cl 81% |
| 97.3 | A | 0.0002 | 0.0687 | 0.491 | 0.501 | 0.72 | 0.9 | Cl 92% |
| 99.9 | A | 0.0050 | 1.00 | 7.23 | 7.76 | 0.71 | 13.5 | Cl 89% |
| 100.8 | A | 0.0006 | 0.358 | 2.54 | 2.82 | 0.74 | 4.8 | Cl 90% |
| 102.1 | A | 0.0007 | 0.337 | 2.39 | 1.97 | 0.73 | 3.3 | Cl 88% |
| 103.4 | A | 0.0007 | 0.784 | 5.52 | 4.34 | 0.74 | 7.1 | Cl 86% |
| 104.4 | A | 0.0020 | 0.0843 | 0.678 | 0.973 | 0.59 | 1.6 | Cl 84% |
| 106.5 | A | 0.0004 | 0.0586 | 0.428 | 0.504 | 0.70 | 0.8 | Cl 91% |
| 108.7 | A | 0.0022 | 0.369 | 2.68 | 2.80 | 0.70 | 4.2 | Cl 94% |
| 110.7 | A | 0.0011 | 0.0555 | 0.438 | 0.489 | 0.61 | 0.7 | Cl 84% |
| 111.7 | A | 0 | 0.0191 | 0.135 | 0.173 | 0.74 | 0.2 | Cl 86% |
| 112.9 | A | 0.0008 | 0.0840 | 0.624 | 0.763 | 0.68 | 1.1 | Cl 88% |
| 115.1 | A | 0.0014 | 0.307 | 2.21 | 2.09 | 0.71 | 2.8 | Cl 89% |
| 116.2 | A | 0 | 0.0488 | 0.343 | 0.459 | 0.75 | 0.6 | Cl 84% |
| 117.9 | A | 0.0021 | 0.260 | 1.91 | 1.49 | 0.69 | 1.9 | Cl 79% |
| 119.4 | A | 0.0004 | 0.0932 | 0.672 | 0.670 | 0.71 | 0.8 | Cl 80%, Al 16% |
| 120.3 | A | 0.0010 | 0.0182 | 0.172 | 0.567 | 0.46 | 0.7 | Cl 84% |
| 123.3 | A | 0.0036 | 0.189 | 1.48 | 1.32 | 0.62 | 1.6 | Cl 86% |
| 125.0 | A | 0.0100 | 0.0493 | 0.794 | 0.698 | 0.23 | 0.8 | Cl 77% |
| 126.6 | A | 0.0005 | 0.0940 | 0.681 | 0.723 | 0.71 | 0.8 | Cl 87% |
| 127.7 | A | 0.0034 | 0.0739 | 0.668 | 0.875 | 0.50 | 1.0 | Cl 86% |
| 130.5 | A | 0.0005 | 0.111 | 0.799 | 0.928 | 0.71 | 1.0 | Cl 80% |
| 131.3 | A | 0.0085 | 0.531 | 4.10 | 3.61 | 0.64 | 3.9 | Cl 84% |
| 133.8 | A | 0.0046 | 0.498 | 3.69 | 3.96 | 0.68 | 4.1 | Cl 83% |
| 136.2 | A | 0.0004 | 0.136 | 0.970 | 1.28 | 0.72 | 1.3 | Cl 91% |
| 138.1 | A | 0.0005 | 0.0987 | 0.712 | 1.36 | 0.71 | 1.3 | Cl 83% |
| 138.4 | A | 0.0009 | 0.791 | 5.58 | 4.38 | 0.74 | 4.3 | Cl 91% |
| 142.5 | A | 0 | 0.151 | 1.06 | 1.05 | 0.75 | 1.0 | Cl 95% |
| 144.7 | A | 0 | 0.362 | 2.53 | 2.31 | 0.75 | 2.1 | Cl 83% |
| 146.3 | A | 0.0006 | 0.254 | 1.80 | 2.00 | 0.73 | 1.8 | Cl 89% |
| 147.2 | A | 0.0006 | 0.212 | 1.51 | 1.34 | 0.73 | 1.2 | Cl 88% |
| 147.8 | A | 0.0011 | 0.130 | 0.962 | 1.01 | 0.68 | 0.9 | Cl 87% |
| 150.0 | A | 0.0111 | 0.605 | 4.74 | 4.72 | 0.62 | 4.0 | Cl 91% |
| 153.9 | A | 0.0010 | 0.0275 | 0.238 | 0.910 | 0.53 | 0.7 | Cl 83% |
| 156.5 | A | 0.0214 | 1.02 | 8.09 | 7.79 | 0.61 | 6.2 | Cl 90% |
| 158.6 | A | 0.0297 | 0.793 | 6.89 | 10.4 | 0.53 | 8.0 | Cl 89% |
| 161.7 | A | 0.0400 | 3.36 | 25.3 | 22.1 | 0.66 | 16.5 | Cl 93% |
| 164.7 | A | 0.0244 | 1.91 | 14.5 | 12.0 | 0.66 | 8.7 | Cl 86% |
| 167.0 | A | 0.0351 | 0.505 | 5.11 | 6.56 | 0.42 | 4.6 | Cl 89% |
| 170.7 | A | 0.0043 | 0.0855 | 0.791 | 0.730 | 0.48 | 0.5 | Cl 84% |
| 171.6 | A | 0.0050 | 0.0096 | 0.293 | 0.961 | 0.11 | 0.6 | Cl 86% |
| 173.5 | A | 0.0251 | 0.152 | 2.20 | 1.72 | 0.26 | 1.1 | Cl 90% |
| 174.8 | A | 0.0025 | 0.107 | 0.860 | 1.45 | 0.60 | 1.0 | Cl 86% |
| 177.4 | A | 0.0002 | 0.101 | 0.714 | 0.815 | 0.74 | 0.5 | Cl 87% |
| 178.5 | A | 0.0007 | 0.103 | 0.751 | 1.16 | 0.70 | 0.7 | Cl 85% |
| 180.0 | A | 0.0019 | 0.218 | 1.61 | 1.68 | 0.68 | 1.0 | Cl 87% |
| 181.7 | A | 0.0228 | 0.270 | 2.91 | 2.44 | 0.38 | 1.5 | Cl 88% |
| 183.9 | A | 0.0141 | 0.582 | 4.71 | 3.55 | 0.59 | 2.1 | Cl 85% |
| 185.8 | A | 0.0531 | 0.359 | 4.90 | 4.70 | 0.28 | 2.8 | Cl 88% |
| 186.8 | A | 0 | 0.242 | 1.70 | 2.04 | 0.75 | 1.2 | Cl 90% |
| 189.5 | A | 0 | 0.898 | 6.29 | 6.26 | 0.75 | 3.6 | Cl 96% |
| 190.6 | A | 0.0043 | 0.829 | 6.00 | 5.48 | 0.71 | 3.1 | Cl 93% |
| 191.3 | A | 0.0004 | 0.112 | 0.804 | 1.37 | 0.72 | 0.8 | Cl 84% |
| 194.2 | A | 0.0011 | 0.230 | 1.66 | 1.73 | 0.71 | 0.9 | Cl 91% |
| 195.4 | A | 0.0022 | 0.844 | 6.01 | 6.14 | 0.73 | 3.3 | Cl 94% |
| 196.6 | A | 0 | 1.15 | 8.02 | 7.23 | 0.75 | 3.9 | Cl 94% |
| 197.0 | A | 0.0085 | 0.636 | 4.83 | 4.54 | 0.65 | 2.4 | Cl 93% |
| 198.6 | A | 0.0076 | 0.161 | 1.47 | 2.00 | 0.49 | 1.1 | Cl 90% |
| 202.8 | A | 0.0167 | 0.240 | 2.43 | 2.48 | 0.42 | 1.3 | Cl 86% |
| 203.1 | A | 0.0001 | 0.397 | 2.78 | 4.06 | 0.75 | 2.1 | Cl 89% |
| 204.1 | A | 0.0032 | 0.770 | 5.53 | 5.15 | 0.72 | 2.6 | Cl 86% |
| 205.7 | A | 0.0593 | 1.03 | 9.91 | 9.63 | 0.46 | 4.8 | Cl 85% |
| 209.0 | A | 0.0317 | 0.537 | 5.18 | 4.85 | 0.45 | 2.4 | Cl 85% |
| 210.5 | A | 0.0340 | 0.605 | 5.76 | 5.23 | 0.46 | 2.5 | Cl 90% |
| 212.9 | A | 0.0083 | 0.1000 | 1.07 | 1.59 | 0.39 | 0.8 | Cl 89% |
| 215.2 | A | 0.0023 | 0.505 | 3.64 | 3.21 | 0.71 | 1.5 | Cl 85% |
| 217.7 | A | 0.0317 | 0.486 | 4.83 | 5.60 | 0.43 | 2.6 | Cl 86% |
| 219.5 | A | 0.0049 | 0.422 | 3.17 | 3.96 | 0.66 | 1.8 | Cl 82% |
| 220.0 | A | 0.0355 | 0.598 | 5.78 | 4.47 | 0.45 | 2.0 | Cl 85% |
| 221.3 | A | 0.0009 | 0.161 | 1.17 | 3.22 | 0.71 | 1.4 | Cl 87% |
| 224.6 | A | 0.221 | 1.59 | 21.1 | 21.7 | 0.29 | 9.4 | Cl 89% |
| 225.6 | A | 0.0037 | 1.07 | 7.63 | 5.32 | 0.72 | 2.3 | Cl 91% |
| 226.3 | A | 0.0258 | 0.506 | 4.70 | 5.25 | 0.48 | 2.3 | Cl 88% |
| 229.3 | A | 0.0002 | 0.665 | 4.66 | 6.36 | 0.75 | 2.7 | Cl 83%, Al 16% |
| 231.3 | A | 0.110 | 0.766 | 10.3 | 8.43 | 0.29 | 3.5 | Cl 89% |
| 234.4 | A | 0.0941 | 1.95 | 17.9 | 15.7 | 0.49 | 6.4 | Cl 91% |
| 236.9 | A | 0.0487 | 0.288 | 4.21 | 4.27 | 0.26 | 1.7 | Cl 92% |
| 237.3 | A | 0.0207 | 0.250 | 2.68 | 3.60 | 0.39 | 1.4 | Cl 92% |
| 240.5 | A | 0.0046 | 1.26 | 9.06 | 8.83 | 0.72 | 3.4 | Cl 91% |
| 241.6 | A | 0.0198 | 0.528 | 4.59 | 4.69 | 0.53 | 1.8 | Cl 91% |
| 243.5 | A | 0.0063 | 0.392 | 3.03 | 2.93 | 0.64 | 1.1 | Cl 96% |
| 245.0 | A | 0.0010 | 0.966 | 6.80 | 5.52 | 0.74 | 2.1 | Cl 95% |
| 247.3 | A | 0.0411 | 0.226 | 3.43 | 4.34 | 0.25 | 1.6 | Cl 91% |
| 247.9 | A | 0.0681 | 0.447 | 6.19 | 5.37 | 0.28 | 2.0 | Cl 92% |
| 250.2 | A | 0.0070 | 1.13 | 8.21 | 8.23 | 0.70 | 3.0 | Cl 94% |
| 250.5 | A | 0.0053 | 0.645 | 4.75 | 5.90 | 0.69 | 2.2 | Cl 92% |
| 253.1 | A | 0.101 | 1.37 | 14.1 | 13.0 | 0.41 | 4.7 | Cl 94% |
| 254.5 | A | 0.0041 | 0.488 | 3.60 | 4.52 | 0.69 | 1.6 | Cl 97% |
| 256.5 | A | 0.145 | 0.692 | 11.4 | 9.36 | 0.22 | 3.3 | Cl 95% |
| 259.6 | A | 0.460 | 0.843 | 26.6 | 26.0 | 0.11 | 9.0 | Cl 94% |
| 261.1 | A | 0.0917 | 1.69 | 15.9 | 22.8 | 0.47 | 7.8 | Cl 94% |
| 263.5 | A | 0.0209 | 2.00 | 14.9 | 11.9 | 0.67 | 4.0 | Cl 90% |
| 265.8 | A | 0.223 | 2.67 | 28.8 | 28.6 | 0.39 | 9.5 | Cl 88% |
| 270.4 | A | 0.176 | 0.579 | 12.0 | 12.5 | 0.17 | 4.0 | Cl 88% |
| 271.1 | A | 0.915 | 0.158 | 42.3 | 50.0 | 0.01 | 16.2 | Cl 99% |
| 272.9 | A | 4.74 | 0.158 | 214 | 200 | 0.00 | 63.8 | Cl 97% |
| 275.9 | A | 1.59 | 0.599 | 76.0 | 102 | 0.02 | 32.2 | Cl 93% |
| 276.6 | A | 1.79 | 0.175 | 81.7 | 63.1 | 0.01 | 19.8 | Cl 98% |
| 278.5 | A | 7.22 | 0.610 | 329 | 323 | 0.01 | 100.0 | Cl 94% |
| 292.0 | A | 0.112 | 0.193 | 6.38 | 7.76 | 0.10 | 2.2 | Cl 90%; stretches Al–Cl |
| 292.3 | A | 0.266 | 0.958 | 18.7 | 14.7 | 0.18 | 4.2 | Cl 92% |
| 295.0 | A | 0.0351 | 0.0802 | 2.14 | 7.40 | 0.13 | 2.1 | Cl 69%, Al 30%; stretches Al–Cl |
| 295.1 | A | 0 | 0.691 | 4.84 | 5.06 | 0.75 | 1.4 | Cl 90%; stretches Al–Cl |
| 296.3 | A | 0.0185 | 0.737 | 5.99 | 6.98 | 0.58 | 2.0 | Cl 92% |
| 297.6 | A | 0.0098 | 0.220 | 1.98 | 3.07 | 0.50 | 0.9 | Cl 92%; stretches Al–Cl |
| 298.6 | A | 0.327 | 2.22 | 30.2 | 35.4 | 0.28 | 9.9 | Cl 79%, Al 21%; stretches Al–Cl |
| 299.5 | A | 0.338 | 0.713 | 20.2 | 36.6 | 0.12 | 10.1 | Cl 88%; stretches Al–Cl |
| 299.9 | A | 1.41 | 5.54 | 102 | 73.3 | 0.19 | 20.3 | Cl 93% |
| 302.7 | A | 0.209 | 0.228 | 11.0 | 15.1 | 0.07 | 4.1 | Cl 83%, Al 17%; stretches Al–Cl |
| 304.5 | A | 0.848 | 0.162 | 39.3 | 60.0 | 0.01 | 16.2 | Cl 81%, Al 18%; stretches Al–Cl |
| 305.8 | A | 1.24 | 0.310 | 57.8 | 28.9 | 0.02 | 7.8 | Cl 76%, Al 23%; stretches Al–Cl |
| 308.9 | A | 0.0275 | 0.0539 | 1.62 | 4.91 | 0.11 | 1.3 | Cl 68%, Al 32%; stretches Al–Cl |
| 309.6 | A | 0.0963 | 0.428 | 7.33 | 6.14 | 0.21 | 1.6 | Cl 54%, Al 45%; stretches Al–Cl |
| 313.4 | A | 0.0099 | 0.546 | 4.27 | 5.33 | 0.62 | 1.4 | Cl 52%, Al 47%; stretches Al–Cl |
| 318.9 | A | 0.0190 | 0.355 | 3.34 | 4.63 | 0.47 | 1.2 | Cl 51%, Al 48%; stretches Al–Cl |
| 326.8 | A | 0.0007 | 1.10 | 7.72 | 5.55 | 0.74 | 1.3 | Al 53%, Cl 46%; stretches Al–Cl |
| 332.9 | A | 0.0249 | 0.227 | 2.71 | 3.62 | 0.34 | 0.9 | Al 58%, Cl 41%; stretches Al–Cl |
| 336.2 | A | 0.0004 | 0.279 | 1.97 | 2.62 | 0.74 | 0.6 | Al 54%, Cl 45%; stretches Al–Cl |
| 339.3 | A | 0.124 | 0.840 | 11.5 | 9.99 | 0.28 | 2.3 | Al 60%, Cl 39%; stretches Al–Cl |
| 345.0 | A | 0.0482 | 0.261 | 4.00 | 6.96 | 0.24 | 1.6 | Al 63%, Cl 36%; stretches Al–Cl |
| 346.5 | A | 0.0356 | 1.46 | 11.8 | 8.32 | 0.59 | 1.9 | Al 67%, Cl 31%; stretches Al–Cl |
| 351.4 | A | 0.120 | 0.845 | 11.3 | 11.5 | 0.29 | 2.5 | Al 63%, Cl 36%; stretches Al–Cl |
| 358.2 | A | 0.0731 | 0.301 | 5.39 | 5.63 | 0.20 | 1.2 | Al 69%, Cl 30%; stretches Al–Cl |
| 361.3 | A | 0.220 | 1.30 | 19.0 | 14.6 | 0.26 | 3.1 | Al 67%, Cl 31%; stretches Al–Cl |
| 364.3 | A | 0.0518 | 0.373 | 4.94 | 7.05 | 0.29 | 1.5 | Al 68%, Cl 31%; stretches Al–Cl |
| 373.8 | A | 0.0733 | 0.394 | 6.06 | 5.72 | 0.24 | 1.1 | Al 69%, Cl 30%; stretches Al–Cl |
| 377.7 | A | 0.0042 | 0.280 | 2.15 | 3.55 | 0.64 | 0.7 | Al 68%, Cl 31%; stretches Al–Cl |
| 381.6 | A | 0.0002 | 1.14 | 8.00 | 8.47 | 0.75 | 1.6 | Al 72%, Cl 28%; stretches Al–Cl |
| 388.4 | A | 0.0015 | 0.968 | 6.85 | 7.12 | 0.74 | 1.3 | Al 72%, Cl 28%; stretches Al–Cl |
| 391.9 | A | 0.0004 | 1.71 | 12.0 | 9.68 | 0.75 | 1.8 | Al 73%, Cl 27%; stretches Al–Cl |
| 397.0 | A | 0.0553 | 1.43 | 12.5 | 10.4 | 0.52 | 1.9 | Al 74%, Cl 25%; stretches Al–Cl |
| 399.5 | A | 0.0086 | 0.654 | 4.97 | 6.28 | 0.65 | 1.1 | Al 74%, Cl 26%; stretches Al–Cl |
| 402.1 | A | 0.0992 | 0.311 | 6.64 | 9.17 | 0.16 | 1.7 | Al 76%, Cl 24%; stretches Al–Cl |
| 404.1 | A | 0.0001 | 2.18 | 15.3 | 11.0 | 0.75 | 2.0 | Al 75%, Cl 25%; stretches Al–Cl |
| 406.1 | A | 0.340 | 0.914 | 21.7 | 18.2 | 0.14 | 3.2 | Al 76%, Cl 24%; stretches Al–Cl |
| 416.6 | A | 0.0093 | 0.388 | 3.14 | 3.12 | 0.59 | 0.5 | Al 77%, Cl 23%; stretches Al–Cl |
| 419.8 | A | 0.0367 | 0.121 | 2.50 | 3.50 | 0.17 | 0.6 | Al 77%, Cl 23%; stretches Al–Cl |
| 424.3 | A | 0.0170 | 0.264 | 2.62 | 2.32 | 0.43 | 0.4 | Al 77%, Cl 23%; stretches Al–Cl |
| 429.5 | A | 0.0082 | 0.0756 | 0.900 | 0.965 | 0.34 | 0.2 | Al 77%, Cl 23%; stretches Al–Cl |

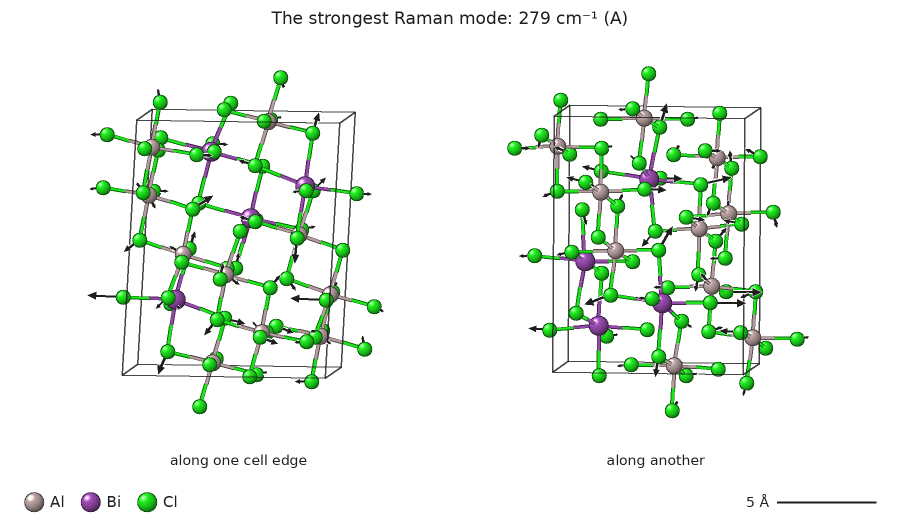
The strongest Raman mode of ordering F1-28 (P1), at 279 cm⁻¹ (A). Its kinetic energy and motion: Cl 94%. The arrows give the atoms' displacements, much enlarged and seen along two edges of the cell. Those under 15% of the largest are left out.

With each line a Lorentzian of 6 cm⁻¹, an assumed width, the spectrum's peaks are as follows, in % of the tallest.

| cm⁻¹ | Height |
| --- | --- |
| 26 | 8.2 |
| 42 | 11.1 |
| 47 | 11.8 |
| 60 | 13.9 |
| 77 | 29.0 |
| 100 | 20.1 |
| 115 | 6.6 |
| 133 | 7.8 |
| 138 | 7.6 |
| 150 | 7.6 |
| 162 | 18.6 |
| 190 | 8.7 |
| 196 | 10.0 |
| 205 | 9.3 |
| 225 | 12.8 |
| 234 | 10.2 |
| 241 | 9.1 |
| 278 | 100.0 |
| 300 | 34.8 |
| 326 | 2.7 |
| 339 | 3.2 |
| 346 | 3.5 |
| 351 | 3.2 |
| 361 | 3.5 |
| 374 | 1.8 |
| 382 | 2.0 |
| 392 | 2.6 |
| 405 | 4.2 |
| 417 | 1.1 |

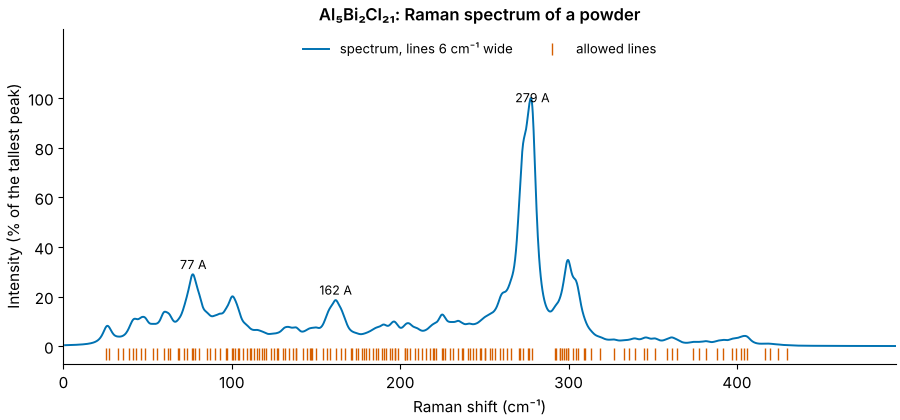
The Stokes Raman spectrum of a powder of ordering F1-28 (P1), for a laser at 532 nm and 300 K, with resonance left out, with an assumed width of 6 cm⁻¹. The ticks mark every real line that symmetry allows.

#### Error bars

The program's bound of 0.204 Å² is 2% of the largest slope, 10.5 Å². An area goes as a slope's square, so the strongest lines' areas are within about 4%, and weak lines' less well.

The error bars are numerical, and rounded up. They leave out the functional's own error, which is usually the larger, and all effects of temperature.

### The polymorph's average

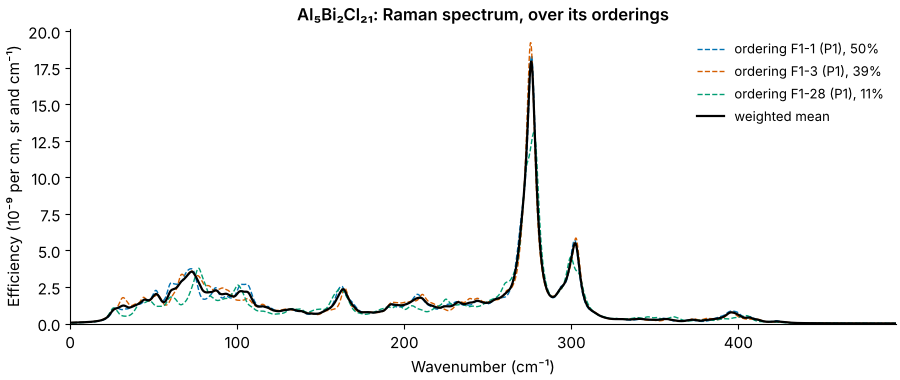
The Raman spectrum of each ordering that was calculated, with the share of the polymorph that it stands for at 300 K, and their mean, weighted by those shares alone. Real disorder would also widen the lines.

```
Our DFT code, r²SCAN, the Raman tensors by third-order perturbation theory: 56 atoms (P1 at rest), 2×2×2 k-points, 500 eV, 10.1 min on one NVIDIA GB200 GPU
Our DFT code, r²SCAN, the Raman tensors by third-order perturbation theory: 56 atoms (P1 at rest), 2×2×2 k-points, 500 eV, 10.4 min on one NVIDIA GB200 GPU
Our DFT code, r²SCAN, the Raman tensors by third-order perturbation theory: 56 atoms (P1 at rest), 2×2×2 k-points, 500 eV, 10.1 min on one NVIDIA GB200 GPU
```

### Limits

The polarisability is the static one. Widths are assumed, and overtones and longitudinal lines are left out.
